# Simulated properties of Mn2Si3S9O, polymorph F3 (part 1 of 3)

The nominal charges in Mn2Si3S9O are Mn +4, Si +4, S -2 and O -2. A structure search gave the polymorphs and their orderings their names. “The learned potential” is the interatomic potential of that search. PET-MAD and PET-OMat are open learned potentials, and are named wherever they're used. Our DFT code, like VASP, is a plane-wave DFT code. r²SCAN+EpsX is a hybrid whose share of exact exchange is set by the crystal's calculated ε∞. These logs supplement a report on the compound, whose other calculations supply the inputs that aren't derived here.

F3-1, one ordering of polymorph F3, as relaxed in r²SCAN+rVV10 with no U, in fractional coordinates:
P1; a 9.628, b 11.673, c 13.258, α 76.4, β 72.2, γ 81.8
Mn 0.175 0.379 0.519
Mn 0.095 0.222 0.768
Mn 0.681 0.894 0.524
Mn 0.598 0.240 0.277
Mn 0.166 0.872 0.021
Mn 0.096 0.722 0.270
Mn 0.670 0.384 0.019
Mn 0.593 0.729 0.767
Si 0.292 0.926 0.763
Si 0.171 0.018 0.197
Si 0.329 0.751 0.588
Si 0.811 0.939 0.269
Si 0.636 0.028 0.719
Si 0.815 0.258 0.600
Si 0.286 0.423 0.261
Si 0.168 0.515 0.707
Si 0.336 0.249 0.084
Si 0.810 0.439 0.763
Si 0.640 0.524 0.208
Si 0.804 0.763 0.103
S 0.676 0.895 0.186
S 0.144 0.029 0.867
S 0.328 0.974 0.376
S 0.545 0.720 0.598
S 0.335 0.792 0.419
S 0.119 0.032 0.362
S 0.976 0.039 0.143
S 0.877 0.800 0.381
S 0.286 0.857 0.164
S 0.181 0.880 0.664
S 0.680 0.053 0.370
S 0.779 0.997 0.902
S 0.031 0.207 0.606
S 0.845 0.301 0.429
S 0.565 0.025 0.889
S 0.456 0.039 0.650
S 0.344 0.278 0.373
S 0.774 0.878 0.679
S 0.687 0.403 0.667
S 0.135 0.525 0.363
S 0.324 0.488 0.883
S 0.543 0.209 0.112
S 0.374 0.307 0.910
S 0.109 0.520 0.874
S 0.982 0.540 0.644
S 0.865 0.292 0.874
S 0.287 0.356 0.668
S 0.179 0.373 0.161
S 0.681 0.551 0.867
S 0.626 0.337 0.436
S 0.018 0.705 0.113
S 0.829 0.817 0.931
S 0.587 0.517 0.380
S 0.454 0.532 0.146
S 0.356 0.783 0.874
S 0.784 0.380 0.163
O 0.263 0.623 0.630
O 0.716 0.146 0.651
O 0.262 0.124 0.113
O 0.706 0.649 0.145
Mn has 4 or 5 S at 2.37–2.90 Å (uncounted ones from 2.89); Si has 4 S/O at 1.61–2.18 Å; S–S contacts of 2.06–2.09 Å.
By those neighbours, the Mn polyhedra share corners and edges with one another and form sheets; the Si polyhedra share corners with one another and form chains. All the bonds between cations and anions together form isolated groups and a three-dimensional network.

A calculation below may use another cell or other axes, or relax the structure again.

## Magnetism of Mn2Si3S9O, polymorph F3

These runs look for the magnetic ground state. They fix a Hubbard U, try several fillings of the open shells, and go on to compare spin orders where there are any to compare.

Starting structure, polymorph F3 (state F3-1), as r²SCAN+rVV10 relaxed it
atoms  volume (Å³ an atom)
60     22.914

Our DFT code, linear response in r²SCAN+U, polymorph F3, in a first state, with U in = Mn 4.0 eV, cell repeated 1×1×1
Crystal: 60 atoms, lattice volume = 1374.866 Å³
Mn (atom 52 and its equivalents): n₀ = 5.2178, χ₀ = -0.0643 eV⁻¹, χ = -0.0531 eV⁻¹, U = 3.277 eV
Mn (atom 53 and its equivalents): n₀ = 5.2151, χ₀ = -0.0671 eV⁻¹, χ = -0.0543 eV⁻¹, U = 3.511 eV
Mn (atom 54 and its equivalents): n₀ = 5.2217, χ₀ = -0.0659 eV⁻¹, χ = -0.0540 eV⁻¹, U = 3.341 eV
Mn (atom 55 and its equivalents): n₀ = 5.2272, χ₀ = -0.0694 eV⁻¹, χ = -0.0557 eV⁻¹, U = 3.534 eV
Mn (atom 56 and its equivalents): n₀ = 5.2181, χ₀ = -0.0645 eV⁻¹, χ = -0.0532 eV⁻¹, U = 3.292 eV
Mn (atom 57 and its equivalents): n₀ = 5.2152, χ₀ = -0.0674 eV⁻¹, χ = -0.0545 eV⁻¹, U = 3.508 eV
Mn (atom 58 and its equivalents): n₀ = 5.2202, χ₀ = -0.0654 eV⁻¹, χ = -0.0538 eV⁻¹, U = 3.310 eV
Mn (atom 59 and its equivalents): n₀ = 5.2152, χ₀ = -0.0671 eV⁻¹, χ = -0.0543 eV⁻¹, U = 3.515 eV

Our DFT code, linear response in r²SCAN+U, polymorph F3, in the lowest state of the search below, with U in = Mn 3.41 eV, cell repeated 1×1×1
Crystal: 60 atoms, lattice volume = 1374.866 Å³
Mn (atom 52 and its equivalents): n₀ = 5.2311, χ₀ = -0.0702 eV⁻¹, χ = -0.0569 eV⁻¹, U = 3.337 eV
Mn (atom 53 and its equivalents): n₀ = 5.2288, χ₀ = -0.0735 eV⁻¹, χ = -0.0583 eV⁻¹, U = 3.562 eV
Mn (atom 54 and its equivalents): n₀ = 5.2352, χ₀ = -0.0719 eV⁻¹, χ = -0.0578 eV⁻¹, U = 3.398 eV
Mn (atom 55 and its equivalents): n₀ = 5.2411, χ₀ = -0.0759 eV⁻¹, χ = -0.0596 eV⁻¹, U = 3.590 eV
Mn (atom 56 and its equivalents): n₀ = 5.2315, χ₀ = -0.0705 eV⁻¹, χ = -0.0570 eV⁻¹, U = 3.352 eV
Mn (atom 57 and its equivalents): n₀ = 5.2289, χ₀ = -0.0739 eV⁻¹, χ = -0.0585 eV⁻¹, U = 3.561 eV
Mn (atom 58 and its equivalents): n₀ = 5.2337, χ₀ = -0.0715 eV⁻¹, χ = -0.0576 eV⁻¹, U = 3.370 eV
Mn (atom 59 and its equivalents): n₀ = 5.2289, χ₀ = -0.0736 eV⁻¹, χ = -0.0583 eV⁻¹, U = 3.565 eV

U by element, polymorph F3. The U used comes from the state before the last search, as the mean over that element's sites, and the last column is how far it moves when recalculated in that search's lowest state
element  U used (eV)  from             change (eV)
Mn       3.41         linear response  0.06

Occupation-matrix control in r²SCAN+U, polymorph F3, Mn with 3 electrons: 12 of 12 starts converged, and the lowest 10 end within 1 meV an ion of each other
above lowest (eV an ion)  gap (eV)  moments (μB)
0.0000                    2.57      Mn |m| 4.34 to 4.41

Our DFT code, U-ramping in r²SCAN+U, polymorph F3 (some columns)
ramp step   1: up U = 0.0000 eV  F+E_penalty+E_count = -73827.91630910 eV  (n_scf = 24, accepted)
ramp step   2: up U = 0.2500 eV  F+E_penalty+E_count = -73827.53261164 eV  (n_scf = 12, accepted)
ramp step   3: up U = 0.5000 eV  F+E_penalty+E_count = -73827.15847285 eV  (n_scf = 12, accepted)
ramp step   4: up U = 1.0000 eV  F+E_penalty+E_count = -73826.43781459 eV  (n_scf = 12, accepted)
ramp step   5: up U = 1.5000 eV  F+E_penalty+E_count = -73825.75231338 eV  (n_scf = 12, accepted)
ramp step   6: up U = 2.2500 eV  F+E_penalty+E_count = -73824.78587682 eV  (n_scf = 13, accepted)
ramp step   7: up U = 3.0000 eV  F+E_penalty+E_count = -73823.88838795 eV  (n_scf = 13, accepted)
ramp step   8: up U = 3.4100 eV  F+E_penalty+E_count = -73823.42492923 eV  (n_scf = 12, accepted)

The routes to the ground state at that U, polymorph F3. Each is named for its start, which the run is free to leave. The fillings tried have the nominal charge's count of electrons, or one within an electron of it. Where none of them beat the state that the search began with, an element's lowest filling is that state's
route                          E (eV)        gap (eV)  moments (μB)
lowest of all                  -73823.69699  2.754     Mn -4.38,+4.31,-4.35,+4.33,-4.38,+4.31,-4.36,+4.31
each element's lowest filling  -73823.42493  2.574     Mn +4.41,+4.34,+4.38,+4.35,+4.40,+4.34,+4.38,+4.34
Our code's search              -73823.69699  2.754     Mn -4.38,+4.31,-4.35,+4.33,-4.38,+4.31,-4.36,+4.31
U-ramping                      -73823.42493  2.573     Mn +4.41,+4.34,+4.38,+4.35,+4.40,+4.34,+4.38,+4.34

Unlike fillings after relaxation of the cell and atoms in r²SCAN+U+D4, polymorph F3. The spin orders are calculated on filling 1
state      atoms  volume (Å³ an atom)  space group  E (eV)        gap (eV)  moments (μB)
filling 1  60     23.544               P1           -73829.84077  2.625     Mn +4.44,+4.40,+4.41,+4.40,+4.44,+4.39,+4.42,+4.39
filling 2  60     22.821               P1           -73820.43632  1.959     Mn +2.76,+4.37,+2.72,+2.73,+2.75,+4.38,+2.74,+4.39

The same in HSE06+D4, polymorph F3
state      E (eV)        gap (eV)  moments (μB)
filling 1  -73638.49444  3.274     Mn +4.40,+4.35,+4.37,+4.35,+4.40,+4.35,+4.38,+4.35
filling 2  -73630.45211  2.186     Mn +2.74,+4.33,+2.71,+2.70,+2.73,+4.33,+2.72,+4.34

The primitive cell to which the supercells and wavevectors below refer, and its spins, polymorph F3
a =   9.6924  -0.0575  -0.0253  (Å; length 9.693)
b =   1.6418  11.6336  -0.0103  (Å; length 11.749)
c =   4.0725   2.5846  12.5056  (Å; length 13.404)
element  fractional position   moment (μB)
Mn       0.1747 0.3815 0.5177  +4.44
Mn       0.0979 0.2225 0.7670  +4.40
Mn       0.6835 0.8962 0.5228  +4.42
Mn       0.5969 0.2386 0.2752  +4.40
Mn       0.1674 0.8722 0.0190  +4.44
Mn       0.0966 0.7221 0.2694  +4.39
Mn       0.6734 0.3853 0.0172  +4.42
Mn       0.5937 0.7297 0.7659  +4.39

Collinear spin orders in r²SCAN+U, polymorph F3: the lowest 14 of 28, each against parallel spins in its own supercell (rows of the matrix on the primitive cell)
supercell    spins             above parallel (meV a primitive cell)  gap (eV)
100/010/001  udududud          -207.827                               2.74
100/010/001  udddduuu          -183.627                               2.75
100/010/001  ududduud          -176.289                               2.75
110/020/001  duuududduddduduu  -174.627                               2.78
100/010/001  udduuddu          -171.158                               2.73
100/010/001  uuududud          -159.562                               2.78
100/010/001  udduduuu          -156.555                               2.70
100/010/001  ududddud          -154.320                               2.73
100/010/001  uddduddu          -148.454                               2.73
110/020/001  dudddduuuduuuudd  -143.300                               2.72
100/010/001  uduududd          -137.818                               2.70
100/010/001  udduudud          -128.023                               2.73
100/010/001  uuuududd          -122.243                               2.67
100/010/001  uuudddud          -119.716                               2.78

The order that is called the lowest from here on, polymorph F3
udududud in 100/010/001

Heisenberg fit, E = −Σ J s·s′ over pairs of unit spins within 8.25 Å, polymorph F3: 28 orders, rms energy 126.610 meV, rms miss of an order that is left out 6.703 meV
pair   distance (Å)  pairs a cell  J (meV)         error (meV)
Mn–Mn  3.31–3.39     4             -16.916         0.317
Mn–Mn  4.71–4.79     5             -4.145          0.271
Mn–Mn  4.87–4.96     3             -5.511          0.400
Mn–Mn  6.82–6.89     3             0.057           0.345
Mn–Mn  6.96–7.02     11            -0.102          0.156
Mn–Mn  7.07–7.11     2             not determined
Mn–Mn  7.18–7.24     4             not determined
Mn–Mn  7.71–7.80     5             not determined
Mn–Mn  7.82–7.92     8             not determined
Mn–Mn  7.92–7.95     4             not determined
Mn–Mn  8.07–8.14     3             not determined
Mn–Mn  8.24–8.24     1             not determined

Our DFT code, HSE06, polymorph F3, the lowest order, run in supercell 100/010/001
Crystal: 60 atoms, lattice volume = 1412.632 Å³
Magnetization: 0.0000 μB (204.0000 up, 204.0000 down)
Absolute magnetization: 38.9960 μB (∫|ρ↑−ρ↓|, with the PAW one-centre terms)
E sigma→0 (E₀):  -73624.569884 eV

Our DFT code, HSE06, polymorph F3, a rival (udddduuu in 100/010/001), run in supercell 100/010/001
Crystal: 60 atoms, lattice volume = 1412.632 Å³
Magnetization: 0.0000 μB (204.0000 up, 204.0000 down)
Absolute magnetization: 39.2212 μB (∫|ρ↑−ρ↓|, with the PAW one-centre terms)
E sigma→0 (E₀):  -73624.509160 eV

That rival above the lowest order, polymorph F3. It is the closest among the orders that fit one supercell with the lowest, kept their moments before the hybrid and differ from it in the fitted pairs' alignments. The hybrid's difference is rounded to a hundredth of a meV
functional  meV a primitive cell
r²SCAN+U    24.200
HSE06       60.720

Classical Monte Carlo on the fitted couplings, without anisotropy, polymorph F3. Those that aren't determined keep the damped fit's own values. The order parameter m is the root of the spins' share in their strongest wavevector, and the other columns are the largest cell's. χ is from the net moment's mean square with nothing subtracted, so in a cell with a net moment it grows with the cell
T (K)  m, 512 spins  m, 1152 spins  m, 3840 spins  C (k_B a spin)  χ (μB/T a spin)  net moment / saturation  wavevector
8.28   0.820         0.881          0.870          1.18            0.016            0.003                    0.5 0.5 0.5
10.2   0.790         0.849          0.841          0.97            0.0128           0.003                    0.5 0.5 0.5
13.6   0.689         0.805          0.768          1.14            0.0152           0.003                    0.5 0.5 0.5
18     0.687         0.664          0.679          1.26            0.0166           0.004                    0.5 0.5 0.5
22.3   0.611         0.616          0.568          1.20            0.0147           0.004                    0.5 0.5 0.5
29.6   0.467         0.358          0.255          1.50            0.0166           0.005                    0.5 0.5 0.5
39.3   0.306         0.214          0.133          1.18            0.0166           0.006                    0.2 0.125 0.167
50     0.248         0.176          0.107          0.83            0.0183           0.007                    0.4 0.375 0.333
64.5   0.230         0.162          0.094          0.73            0.0181           0.008                    0.2 0.125 0.167

Peaks in that Monte Carlo, polymorph F3
spins  peak of m's variance (K)  maximum of smoothed C (K)  its height (k_B a spin)
512    11.79                     34.1                       1.35
1152   27.7                      29.6                       1.37
3840   26.77                     27.6                       1.37
peak of m's variance for 8 sets of couplings drawn from the fit's errors, each cooled through half as many temperatures, 512 spins (K): 17.64, 7.92, 28.44, 29.86, 23.55, 13.43, 21.94, 10.67
their standard deviation (K): 8.12
m at the lowest temperature (2 K), from the smallest cell to the largest: 0.956, 0.973, 0.969
the largest cell's strongest wavevector at the 40 temperatures below the peak: 0.5 0.5 0.5 at 40
its highest m there: 0.969

The lowest order after its own relaxation in r²SCAN+U+D4, polymorph F3
state         atoms  volume (Å³ an atom)  space group  E (eV)        gap (eV)  moments (μB)
lowest order  60     23.412               P1           -73830.07389  2.763     Mn +4.42,-4.36,+4.39,-4.37,+4.41,-4.36,+4.40,-4.36



Our DFT code, the lowest of the runs with spin–orbit coupling, polymorph F3. Fully relativistic potentials give this energy a zero of its own
Magnetization: |M| = 0.0005 μB,  M = (+0.0003, +0.0003, -0.0003) μB
E sigma→0 (E₀):  -73801.939201 eV
--- Hubbard shell moments (per corrected site; Tr N in electrons; μ in μ_B) ---
  shell 0 (Mn): Tr N=5.2330  μ_S=(-2.6839, +3.3361, +1.9689)  μ_L=(-0.0017, +0.0023, +0.0008)  μ=(-2.6856, +3.3384, +1.9698)
  shell 1 (Mn): Tr N=5.2307  μ_S=(+2.6785, -3.3294, -1.9650)  μ_L=(+0.0013, -0.0020, -0.0013)  μ=(+2.6798, -3.3314, -1.9664)
  shell 2 (Mn): Tr N=5.2379  μ_S=(-2.6778, +3.3286, +1.9645)  μ_L=(-0.0019, +0.0025, +0.0009)  μ=(-2.6797, +3.3311, +1.9654)
  shell 3 (Mn): Tr N=5.2384  μ_S=(+2.6751, -3.3251, -1.9625)  μ_L=(+0.0012, -0.0020, -0.0012)  μ=(+2.6763, -3.3271, -1.9637)
  shell 4 (Mn): Tr N=5.2337  μ_S=(-2.6828, +3.3347, +1.9681)  μ_L=(-0.0017, +0.0024, +0.0008)  μ=(-2.6845, +3.3371, +1.9690)
  (the other shells' lines are left out)

Our DFT code, high-frequency dielectric tensor by linear response in HSE06, polymorph F3, and the hybrid's share of exact exchange
  4.014   -0.251    0.206
 -0.251    3.718   -0.006
  0.206   -0.006    4.056
3 / trace = 3 / 11.788 = 0.254
Our DFT code warned that the k-mesh looks too coarse for this response.

On the structure relaxed in r2SCAN+EpsX+D4, polymorph F3 (60 atoms, P1, 22.915 Å³ an atom). The gaps are between the points of a coarse k-mesh, and so are upper limits
method and order                E (eV)        gap (eV)  net moment (μB)  moments (μB)
r2SCAN+EpsX+D4, lowest order    -73818.56732  4.628     0.0              Mn +4.39,-4.34,+4.36,-4.35,+4.39,-4.33,+4.38,-4.34
r2SCAN+EpsX+D4, parallel spins  -73818.15229  4.394     40.0             Mn +4.42,+4.37,+4.39,+4.38,+4.42,+4.36,+4.40,+4.37
HSE06+D4, lowest order          -73639.17198  3.557     0.0              Mn +4.33,-4.28,+4.30,-4.29,+4.33,-4.27,+4.32,-4.27

The lowest order's own cell after that relaxation, and its moments over 0.3 μB, polymorph F3
a =   9.6577  -0.0213  -0.0028  (Å; length 9.658)
b =   1.6788  11.5385   0.0359  (Å; length 11.660)
c =   4.0965   2.6227  12.3414  (Å; length 13.265)
element  fractional position   moment (μB)
Mn       0.1764 0.3780 0.5191  +4.39
Mn       0.0969 0.2214 0.7640  -4.34
Mn       0.6849 0.8924 0.5232  +4.36
Mn       0.5986 0.2379 0.2722  -4.35
Mn       0.1703 0.8704 0.0204  +4.39
Mn       0.0954 0.7213 0.2650  -4.33
Mn       0.6762 0.3836 0.0181  +4.38
Mn       0.5949 0.7298 0.7621  -4.34

### Limits

An order is the lowest only among the collinear ones that were tried, and on the one state of the open shells that they started from. Any temperature is for classical spins with fitted couplings. For an open f shell that isn't half filled, those leave out the shell's large anisotropy, and the temperature is no prediction.

## Charges and bonding of Mn2Si3S9O in polymorph F3

Values are for ordering F3-1 (P1) alone. It stands for 100% of this polymorph's weight at 300 K, which includes any orderings that have no DFT of their own.

Bader's analysis divides space at the surfaces across which the electron density has no gradient, so that each nucleus has a basin. The basins were found in the density of all electrons, rebuilt from the projector-augmented waves, with the weights of Yu and Trinkle in critic2. The smooth valence density was then added up in them, since a grid can't resolve the cusps at the nuclei.

The cell has 60 atoms, and these vectors in Å, which fix the axes x, y and z and all fractional coordinates: a₁ = (9.6280, -0.0106, -0.0171); a₂ = (1.6867, 11.5503, -0.0126); a₃ = (4.0681, 2.5798, 12.3519). The density is that of r²SCAN+rVV10 in VASP at 600 eV, on a 2×2×2 mesh of k-points, and is tabulated on a grid of 162×200×240 points. A Hubbard U − J of 1.8 eV on the d shell of Mn is added, as calculated in VASP for this composition, chosen within the range tried to match HSE06's moment, and the structure is kept as it was relaxed, without a U and with the relaxation's own spins. The spins are in the lowest collinear order that was found for a cell of 60 atoms, with opposed sublattices.

```
       N       E                     dE             d eps       ncg     rms          rms(c)
DAV:   1     0.664949030356E+04    0.66495E+04   -0.17563E+05  9184   0.172E+03
DAV:   2     0.102035657113E+04   -0.56291E+04   -0.53920E+04 13576   0.940E+02
DAV:   3    -0.345828158310E+03   -0.13662E+04   -0.12694E+04 16528   0.575E+02
DAV:   4    -0.646585964807E+03   -0.30076E+03   -0.28608E+03 16640   0.382E+02
DAV:   5    -0.704478713081E+03   -0.57893E+02   -0.56044E+02 16640   0.213E+02
DAV:   6    -0.716696789367E+03   -0.12218E+02   -0.11805E+02 16640   0.843E+01    0.592E+01
DAV:   7    -0.579702937696E+03    0.13699E+03   -0.28448E+02 16120   0.125E+02    0.326E+01
DAV:   8    -0.584743679853E+03   -0.50407E+01   -0.44817E+01 16208   0.425E+01    0.236E+01
DAV:   9    -0.585871758486E+03   -0.11281E+01   -0.20329E+01 16144   0.258E+01    0.121E+01
DAV:  10    -0.586684633933E+03   -0.81288E+00   -0.94884E+00 14792   0.265E+01    0.589E+00
DAV:  11    -0.586851238806E+03   -0.16660E+00   -0.14451E+00 16088   0.107E+01    0.287E+00
DAV:  12    -0.586785941522E+03    0.65297E-01   -0.64980E-01 16152   0.458E+00    0.138E+00
DAV:  13    -0.586793617746E+03   -0.76762E-02   -0.16933E-01 15888   0.308E+00    0.703E-01
DAV:  14    -0.586798252013E+03   -0.46343E-02   -0.32655E-02 15792   0.799E-01    0.385E-01
DAV:  15    -0.586797710006E+03    0.54201E-03   -0.13440E-02 15816   0.865E-01    0.152E-01
DAV:  16    -0.586798328362E+03   -0.61836E-03   -0.71963E-03 15888   0.382E-01    0.134E-01
DAV:  17    -0.586798217370E+03    0.11099E-03   -0.98751E-04 15360   0.241E-01    0.790E-02
DAV:  18    -0.586798222878E+03   -0.55079E-05   -0.73016E-04 14612   0.148E-01    0.307E-02
DAV:  19    -0.586798242902E+03   -0.20024E-04   -0.55879E-05  8248   0.689E-02    0.175E-02
DAV:  20    -0.586798277199E+03   -0.34296E-04   -0.18514E-05  7004   0.781E-02    0.658E-03
DAV:  21    -0.586798286827E+03   -0.96283E-05   -0.51613E-05  8480   0.379E-02
   1 F= -.58679829E+03 E0= -.58679829E+03  d E =-.306057E-22  mag=    -0.0000
```

This is critic2's table, with the atoms in order of atomic number. Volumes are in bohr³, each of 0.14818 Å³. The last column has the valence electrons in each basin, and the columns cp, ncp and mult, which label the sites, aren't used. Nor are Pop and Lap, the sums of the whole density and its Laplacian, which the cusps spoil.

```
* Integrated atomic properties
# Integrable properties 1 to 4
# Id   cp   ncp   Name  Z   mult     Volume            Pop             Lap          electrons
  1    1    1      O    8   --   1.19517496E+02  9.63654418E+00  2.26388770E-01  7.63672773E+00
  2    2    2      O    8   --   1.18918640E+02  9.66733760E+00 -8.08460319E-02  7.64025659E+00
  3    3    3      O    8   --   1.20456828E+02  9.65151418E+00  2.30580929E-01  7.63489320E+00
  4    4    4      O    8   --   1.27059892E+02  9.65382747E+00  2.60104282E-02  7.63662801E+00
  5    5    5      Si   14  --   4.05531245E+01  1.12911994E+01  1.12270547E-02  1.42207837E+00
  6    6    6      Si   14  --   3.53571911E+01  1.10655082E+01 -3.37881026E-01  1.24354550E+00
  7    7    7      Si   14  --   3.65403109E+01  1.12127205E+01 -2.62211386E-01  1.23946601E+00
  8    8    8      Si   14  --   4.01678967E+01  1.13389409E+01 -3.35181159E-02  1.41333582E+00
  9    9    9      Si   14  --   3.51423676E+01  1.11004847E+01 -2.93001936E-01  1.23770585E+00
  10   10   10     Si   14  --   3.52458633E+01  1.13008456E+01  2.14067319E-01  1.21978113E+00
  11   11   11     Si   14  --   4.05176574E+01  1.12370293E+01 -6.73616108E-02  1.41948118E+00
  12   12   12     Si   14  --   3.50093357E+01  1.11864097E+01 -2.49296774E-01  1.23480514E+00
  13   13   13     Si   14  --   3.66221408E+01  1.11876221E+01 -1.85584037E-01  1.25235682E+00
  14   14   14     Si   14  --   4.03010694E+01  1.16822698E+01 -1.58637452E-01  1.41809642E+00
  15   15   15     Si   14  --   3.66291575E+01  1.13089351E+01 -8.49907100E-01  1.25558024E+00
  16   16   16     Si   14  --   3.71529278E+01  1.11072733E+01  5.48613408E-02  1.25063287E+00
  17   17   17     S    16  --   2.20074194E+02  1.71384928E+01  3.83019504E-01  7.30261134E+00
  18   18   18     S    16  --   2.11267731E+02  1.73712130E+01  3.32120484E-01  7.28012721E+00
  19   19   19     S    16  --   1.65579139E+02  1.61249826E+01 -3.75374525E-01  5.97647898E+00
  20   20   20     S    16  --   2.16020648E+02  1.71568162E+01  4.54765516E+00  7.28101895E+00
  21   21   21     S    16  --   2.12391885E+02  1.64839506E+01  2.73026638E-01  6.67050957E+00
  22   22   22     S    16  --   2.13069901E+02  1.64506194E+01  5.43639048E-02  6.66070020E+00
  23   23   23     S    16  --   2.23964880E+02  1.75614444E+01 -1.54372405E-01  7.32826908E+00
  24   24   24     S    16  --   2.35176967E+02  1.73687084E+01 -1.15390566E-02  7.27978135E+00
  25   25   25     S    16  --   2.18418645E+02  1.69899124E+01 -4.74901559E-01  7.25280434E+00
  26   26   26     S    16  --   2.34870640E+02  1.72281806E+01 -4.41764272E-01  7.30118325E+00
  27   27   27     S    16  --   2.07013950E+02  1.71878397E+01  7.22877134E-02  7.28195858E+00
  28   28   28     S    16  --   1.66767472E+02  1.57661406E+01  6.47112439E-01  5.96829099E+00
  29   29   29     S    16  --   2.16472822E+02  1.71369844E+01 -8.25861084E-01  7.27882388E+00
  30   30   30     S    16  --   2.07549251E+02  1.69441574E+01  3.39375967E-01  6.62159744E+00
  31   31   31     S    16  --   2.06290361E+02  1.66352508E+01 -5.62337398E-01  6.67987494E+00
  32   32   32     S    16  --   2.12907983E+02  1.80705854E+01  1.63935695E-01  7.32904288E+00
  33   33   33     S    16  --   2.00303609E+02  1.71090246E+01  3.72019332E-01  7.26192685E+00
  34   34   34     S    16  --   2.26456717E+02  1.70022370E+01 -5.31706369E-01  7.25254359E+00
  35   35   35     S    16  --   2.26208433E+02  1.71159902E+01  9.23624153E-01  7.30468428E+00
  36   36   36     S    16  --   2.27073815E+02  1.77585015E+01 -2.34897620E-01  7.28003292E+00
  37   37   37     S    16  --   1.64614982E+02  1.57187601E+01  6.99665854E-02  5.98521163E+00
  38   38   38     S    16  --   2.07345849E+02  1.75792969E+01 -8.40034560E-01  7.28161877E+00
  39   39   39     S    16  --   2.03085695E+02  1.63725629E+01 -4.32671419E-01  6.65063370E+00
  40   40   40     S    16  --   2.21965979E+02  1.66123389E+01  1.95522428E-01  6.68183769E+00
  41   41   41     S    16  --   2.25973470E+02  1.73871708E+01 -1.09441410E-01  7.33154571E+00
  42   42   42     S    16  --   2.19168098E+02  1.71489478E+01 -6.35411941E-02  7.27806674E+00
  43   43   43     S    16  --   2.09737119E+02  1.70094204E+01 -1.42775153E-01  7.25491825E+00
  44   44   44     S    16  --   2.29590210E+02  1.71725237E+01  7.81978898E-01  7.30087081E+00
  45   45   45     S    16  --   2.13950649E+02  1.71784026E+01 -9.20101389E-02  7.28065485E+00
  46   46   46     S    16  --   1.47080334E+02  1.57768237E+01 -2.22735350E-01  6.07043330E+00
  47   47   47     S    16  --   2.25626907E+02  1.86447788E+01  6.16194849E-01  7.28244060E+00
  48   48   48     S    16  --   2.12039511E+02  1.64153731E+01  2.41205880E-01  6.65314850E+00
  49   49   49     S    16  --   2.27462125E+02  1.64915571E+01  8.06990434E-01  6.62565457E+00
  50   50   50     S    16  --   2.17785774E+02  1.71257870E+01  2.93487488E-01  7.32736687E+00
  51   51   51     S    16  --   2.15758239E+02  1.69863480E+01  9.88143954E-02  7.27440079E+00
  52   52   52     S    16  --   2.28408203E+02  1.82218521E+01 -1.08201458E+00  7.25299261E+00
  53   53   53     Mn   25  --   9.13983377E+01  2.31277484E+01  2.27593941E-03  1.37143461E+01
  54   54   54     Mn   25  --   9.40587676E+01  2.27852377E+01  3.88653141E-01  1.37194608E+01
  55   55   55     Mn   25  --   9.11680347E+01  2.33139205E+01  5.21593413E-01  1.37139377E+01
  56   56   56     Mn   25  --   8.39127156E+01  2.34619082E+01  6.55213454E-01  1.37116531E+01
  57   57   57     Mn   25  --   8.96263468E+01  2.36811064E+01  3.16016611E-01  1.37097135E+01
  58   58   58     Mn   25  --   9.31722131E+01  2.29279849E+01 -8.85883457E-02  1.37209995E+01
  59   59   59     Mn   25  --   8.92304861E+01  2.29405277E+01  2.60690120E-01  1.37092022E+01
  60   60   60     Mn   25  --   9.28268184E+01  2.62604125E+01 -4.91546856E+00  1.37212602E+01
------------------------------------------------------------------------------------------------
  Sum                            9.27805780E+03  9.74570284E+02 -1.53015378E-11  4.08000000E+02
```

critic2 took 35.0 s, reading the grids included, with 16 threads (Intel(R) Xeon(R) Processor @ 2.80GHz).

The basins hold 408.000 of the cell's 408 valence electrons, and fill 1374.87 of its 1374.87 Å³. An atom's charge is the valence count that the calculation gives it, less the electrons N in its basin. Its radius is that of a sphere of the basin's volume.

The moments are sums of VASP's spin density in soft-edged spheres round the atoms, as large as can be without overlapping (radii Mn 1.08 Å). They miss the spin between the spheres, so they can lie below VASP's projected moments.

| Site | Atoms | Fractional position | Valence | N | Charge (e) | Volume (Å³) | Radius (Å) | Moment in a sphere (μB) |
| --- | --- | --- | --- | --- | --- | --- | --- | --- |
| Mn1 | 1 | 0.175 0.379 0.519 | 15 | 13.714 | +1.286 | 13.54 | 1.48 | +4.29 |
| Mn2 | 1 | 0.095 0.222 0.768 | 15 | 13.720 | +1.280 | 13.94 | 1.49 | -4.26 |
| Mn3 | 1 | 0.681 0.894 0.524 | 15 | 13.714 | +1.286 | 13.51 | 1.48 | +4.28 |
| Mn4 | 1 | 0.598 0.240 0.277 | 15 | 13.712 | +1.288 | 12.43 | 1.44 | -4.27 |
| Mn5 | 1 | 0.166 0.872 0.021 | 15 | 13.710 | +1.290 | 13.28 | 1.47 | +4.29 |
| Mn6 | 1 | 0.096 0.722 0.270 | 15 | 13.721 | +1.279 | 13.81 | 1.49 | -4.26 |
| Mn7 | 1 | 0.670 0.384 0.019 | 15 | 13.709 | +1.291 | 13.22 | 1.47 | +4.29 |
| Mn8 | 1 | 0.593 0.729 0.767 | 15 | 13.721 | +1.279 | 13.76 | 1.49 | -4.26 |
| Si1 | 1 | 0.292 0.926 0.763 | 4 | 1.422 | +2.578 | 6.01 | 1.13 | 0.00 |
| Si2 | 1 | 0.171 0.018 0.197 | 4 | 1.244 | +2.756 | 5.24 | 1.08 | 0.00 |
| Si3 | 1 | 0.329 0.751 0.588 | 4 | 1.240 | +2.760 | 5.41 | 1.09 | 0.00 |
| Si4 | 1 | 0.811 0.939 0.269 | 4 | 1.413 | +2.587 | 5.95 | 1.12 | 0.00 |
| Si5 | 1 | 0.636 0.028 0.719 | 4 | 1.238 | +2.762 | 5.21 | 1.08 | 0.00 |
| Si6 | 1 | 0.815 0.258 0.600 | 4 | 1.220 | +2.780 | 5.22 | 1.08 | 0.00 |
| Si7 | 1 | 0.286 0.423 0.261 | 4 | 1.419 | +2.580 | 6.00 | 1.13 | 0.00 |
| Si8 | 1 | 0.168 0.515 0.707 | 4 | 1.235 | +2.765 | 5.19 | 1.07 | 0.00 |
| Si9 | 1 | 0.336 0.249 0.084 | 4 | 1.252 | +2.748 | 5.43 | 1.09 | 0.00 |
| Si10 | 1 | 0.810 0.439 0.763 | 4 | 1.418 | +2.582 | 5.97 | 1.13 | 0.00 |
| Si11 | 1 | 0.640 0.524 0.208 | 4 | 1.256 | +2.744 | 5.43 | 1.09 | 0.00 |
| Si12 | 1 | 0.804 0.763 0.103 | 4 | 1.251 | +2.749 | 5.51 | 1.10 | 0.00 |
| S1 | 1 | 0.676 0.895 0.186 | 6 | 7.303 | -1.303 | 32.61 | 1.98 | 0.00 |
| S2 | 1 | 0.144 0.029 0.867 | 6 | 7.280 | -1.280 | 31.31 | 1.96 | 0.00 |
| S3 | 1 | 0.328 0.974 0.376 | 6 | 5.976 | +0.024 | 24.54 | 1.80 | 0.00 |
| S4 | 1 | 0.545 0.720 0.598 | 6 | 7.281 | -1.281 | 32.01 | 1.97 | 0.00 |
| S5 | 1 | 0.335 0.791 0.419 | 6 | 6.670 | -0.670 | 31.47 | 1.96 | 0.00 |
| S6 | 1 | 0.119 0.032 0.362 | 6 | 6.661 | -0.661 | 31.57 | 1.96 | 0.00 |
| S7 | 1 | 0.976 0.039 0.143 | 6 | 7.328 | -1.328 | 33.19 | 1.99 | +0.02 |
| S8 | 1 | 0.877 0.800 0.381 | 6 | 7.280 | -1.280 | 34.85 | 2.03 | 0.00 |
| S9 | 1 | 0.286 0.857 0.164 | 6 | 7.253 | -1.253 | 32.37 | 1.98 | +0.01 |
| S10 | 1 | 0.181 0.880 0.664 | 6 | 7.301 | -1.301 | 34.80 | 2.03 | 0.00 |
| S11 | 1 | 0.680 0.053 0.370 | 6 | 7.282 | -1.282 | 30.68 | 1.94 | 0.00 |
| S12 | 1 | 0.779 0.997 0.902 | 6 | 5.968 | +0.032 | 24.71 | 1.81 | 0.00 |
| S13 | 1 | 0.031 0.207 0.606 | 6 | 7.279 | -1.279 | 32.08 | 1.97 | 0.00 |
| S14 | 1 | 0.845 0.301 0.429 | 6 | 6.622 | -0.622 | 30.76 | 1.94 | 0.00 |
| S15 | 1 | 0.565 0.025 0.889 | 6 | 6.680 | -0.680 | 30.57 | 1.94 | 0.00 |
| S16 | 1 | 0.456 0.039 0.650 | 6 | 7.329 | -1.329 | 31.55 | 1.96 | +0.02 |
| S17 | 1 | 0.344 0.278 0.373 | 6 | 7.262 | -1.262 | 29.68 | 1.92 | 0.00 |
| S18 | 1 | 0.774 0.878 0.679 | 6 | 7.253 | -1.253 | 33.56 | 2.00 | 0.00 |
| S19 | 1 | 0.687 0.403 0.667 | 6 | 7.305 | -1.305 | 33.52 | 2.00 | 0.00 |
| S20 | 1 | 0.135 0.525 0.363 | 6 | 7.280 | -1.280 | 33.65 | 2.00 | 0.00 |
| S21 | 1 | 0.324 0.488 0.883 | 6 | 5.985 | +0.015 | 24.39 | 1.80 | 0.00 |
| S22 | 1 | 0.543 0.209 0.112 | 6 | 7.282 | -1.282 | 30.73 | 1.94 | -0.01 |
| S23 | 1 | 0.374 0.307 0.910 | 6 | 6.651 | -0.651 | 30.09 | 1.93 | 0.00 |
| S24 | 1 | 0.109 0.520 0.874 | 6 | 6.682 | -0.682 | 32.89 | 1.99 | 0.00 |
| S25 | 1 | 0.982 0.540 0.644 | 6 | 7.332 | -1.332 | 33.49 | 2.00 | +0.02 |
| S26 | 1 | 0.865 0.292 0.874 | 6 | 7.278 | -1.278 | 32.48 | 1.98 | 0.00 |
| S27 | 1 | 0.287 0.356 0.668 | 6 | 7.255 | -1.255 | 31.08 | 1.95 | 0.00 |
| S28 | 1 | 0.179 0.373 0.161 | 6 | 7.301 | -1.301 | 34.02 | 2.01 | 0.00 |
| S29 | 1 | 0.681 0.551 0.867 | 6 | 7.281 | -1.281 | 31.70 | 1.96 | 0.00 |
| S30 | 1 | 0.626 0.337 0.436 | 6 | 6.070 | -0.070 | 21.80 | 1.73 | -0.02 |
| S31 | 1 | 0.018 0.705 0.113 | 6 | 7.282 | -1.282 | 33.43 | 2.00 | -0.01 |
| S32 | 1 | 0.829 0.817 0.931 | 6 | 6.653 | -0.653 | 31.42 | 1.96 | 0.00 |
| S33 | 1 | 0.587 0.517 0.380 | 6 | 6.626 | -0.626 | 33.71 | 2.00 | 0.00 |
| S34 | 1 | 0.454 0.532 0.146 | 6 | 7.327 | -1.327 | 32.27 | 1.98 | +0.01 |
| S35 | 1 | 0.356 0.783 0.874 | 6 | 7.274 | -1.274 | 31.97 | 1.97 | 0.00 |
| S36 | 1 | 0.783 0.380 0.163 | 6 | 7.253 | -1.253 | 33.85 | 2.01 | +0.01 |
| O1 | 1 | 0.263 0.623 0.630 | 6 | 7.637 | -1.637 | 17.71 | 1.62 | 0.00 |
| O2 | 1 | 0.716 0.146 0.651 | 6 | 7.640 | -1.640 | 17.62 | 1.61 | 0.00 |
| O3 | 1 | 0.262 0.124 0.113 | 6 | 7.635 | -1.635 | 17.85 | 1.62 | 0.00 |
| O4 | 1 | 0.706 0.649 0.145 | 6 | 7.637 | -1.637 | 18.83 | 1.65 | 0.00 |

For an error bar the charges were found again in r²SCAN+U with lighter settings: 500 eV, a 1×1×1 mesh, a grid of 144×162×192 points and no rVV10.

```
* Integrated atomic properties
# Integrable properties 1 to 4
# Id   cp   ncp   Name  Z   mult     Volume            Pop             Lap          electrons
  1    1    1      O    8   --   1.19020511E+02  9.76868058E+00  2.17105898E-01  7.63097196E+00
  2    2    2      O    8   --   1.18432014E+02  9.67356590E+00 -3.02384143E-01  7.63426440E+00
  3    3    3      O    8   --   1.20034403E+02  9.65737093E+00 -1.16277771E-02  7.62940458E+00
  4    4    4      O    8   --   1.26758169E+02  9.65152978E+00  4.73632126E-01  7.63123672E+00
  5    5    5      Si   14  --   4.06311044E+01  1.14965703E+01 -3.03415477E-01  1.42973599E+00
  6    6    6      Si   14  --   3.54172555E+01  1.11123315E+01  5.57589960E-01  1.24983692E+00
  7    7    7      Si   14  --   3.69771008E+01  1.11246496E+01 -1.06822085E+00  1.25212984E+00
  8    8    8      Si   14  --   4.03059640E+01  1.13281275E+01  1.07400571E-01  1.42185892E+00
  9    9    9      Si   14  --   3.52238283E+01  1.09549070E+01  2.82597249E-01  1.24521458E+00
  10   10   10     Si   14  --   3.58387877E+01  1.10931600E+01  4.64172020E-01  1.23358153E+00
  11   11   11     Si   14  --   4.06126078E+01  1.12041047E+01  1.06584986E-01  1.42796713E+00
  12   12   12     Si   14  --   3.50731073E+01  1.10162774E+01  4.24889917E-01  1.24144099E+00
  13   13   13     Si   14  --   3.70802410E+01  1.09814600E+01 -2.17139578E-01  1.26548445E+00
  14   14   14     Si   14  --   4.03548123E+01  1.12015810E+01 -1.11756243E-01  1.42536472E+00
  15   15   15     Si   14  --   3.66439222E+01  1.20006497E+01  5.95679732E-01  1.26328227E+00
  16   16   16     Si   14  --   3.76711163E+01  1.10041211E+01 -3.56409502E-01  1.26411084E+00
  17   17   17     S    16  --   2.20087856E+02  1.72873594E+01  6.23589368E-01  7.29538598E+00
  18   18   18     S    16  --   2.11299728E+02  1.70004613E+01  2.81163041E-01  7.27606713E+00
  19   19   19     S    16  --   1.65743301E+02  1.60979464E+01 -5.00803103E-01  5.97746303E+00
  20   20   20     S    16  --   2.16293533E+02  1.68518392E+01  4.75259094E-01  7.28093382E+00
  21   21   21     S    16  --   2.11855670E+02  1.63968894E+01  1.12819582E+00  6.66785644E+00
  22   22   22     S    16  --   2.13221321E+02  1.64891299E+01 -7.37219486E-01  6.65816023E+00
  23   23   23     S    16  --   2.24701448E+02  1.69391887E+01  1.19321230E-01  7.33160060E+00
  24   24   24     S    16  --   2.35428375E+02  1.70574380E+01  1.11414727E-01  7.28113126E+00
  25   25   25     S    16  --   2.18560535E+02  1.70247825E+01 -1.08563854E+00  7.25099589E+00
  26   26   26     S    16  --   2.34885847E+02  1.69173606E+01  4.00598055E-01  7.29463245E+00
  27   27   27     S    16  --   2.06855748E+02  1.71050110E+01 -6.39778114E-02  7.27863507E+00
  28   28   28     S    16  --   1.66775304E+02  1.57384983E+01  2.25426168E-01  5.96914222E+00
  29   29   29     S    16  --   2.16705524E+02  1.67859774E+01  4.86248872E-01  7.27866124E+00
  30   30   30     S    16  --   2.07716274E+02  1.67040704E+01 -5.62742331E-02  6.61644587E+00
  31   31   31     S    16  --   2.06577881E+02  1.65930731E+01 -3.93998322E-01  6.67659198E+00
  32   32   32     S    16  --   2.13573861E+02  1.70671270E+01 -2.44555044E-01  7.33299801E+00
  33   33   33     S    16  --   2.00539522E+02  1.70165178E+01  5.48599922E-01  7.26282860E+00
  34   34   34     S    16  --   2.26746393E+02  1.69272418E+01 -5.68283581E-01  7.25108728E+00
  35   35   35     S    16  --   2.26128654E+02  1.81996376E+01 -4.72090766E-01  7.29810521E+00
  36   36   36     S    16  --   2.26595754E+02  1.74502792E+01 -1.22387610E-01  7.28087930E+00
  37   37   37     S    16  --   1.64672272E+02  1.57991237E+01 -2.64782914E-01  5.98574244E+00
  38   38   38     S    16  --   2.07393577E+02  1.71365337E+01 -1.66995982E+00  7.28134010E+00
  39   39   39     S    16  --   2.02589707E+02  1.66116800E+01 -9.99554250E-02  6.64890204E+00
  40   40   40     S    16  --   2.22256244E+02  1.66716116E+01 -1.32595452E-01  6.67990658E+00
  41   41   41     S    16  --   2.26644345E+02  1.69188082E+01  1.56160604E-01  7.33516105E+00
  42   42   42     S    16  --   2.18964341E+02  1.68975697E+01  6.69163883E-02  7.28038107E+00
  43   43   43     S    16  --   2.10118237E+02  1.69653243E+01  1.84512623E-01  7.25402215E+00
  44   44   44     S    16  --   2.29600357E+02  1.71026594E+01  1.39906955E-01  7.29501134E+00
  45   45   45     S    16  --   2.13934062E+02  1.70001630E+01  1.79970412E-02  7.27698775E+00
  46   46   46     S    16  --   1.47145928E+02  1.58272743E+01 -6.88929452E-02  6.07183254E+00
  47   47   47     S    16  --   2.25992558E+02  1.70817993E+01 -7.61726720E+00  7.28234667E+00
  48   48   48     S    16  --   2.11520998E+02  1.63650641E+01  8.75045135E-01  6.65017199E+00
  49   49   49     S    16  --   2.26960709E+02  1.64857780E+01 -1.27842329E-01  6.62216463E+00
  50   50   50     S    16  --   2.18491227E+02  1.73104385E+01 -3.03644442E-01  7.32908811E+00
  51   51   51     S    16  --   2.15497897E+02  1.76227405E+01  4.66385163E-01  7.27589777E+00
  52   52   52     S    16  --   2.28792615E+02  1.70086560E+01 -1.67132352E-01  7.25214216E+00
  53   53   53     Mn   25  --   9.06223058E+01  2.27403145E+01  1.64822766E-01  1.37060268E+01
  54   54   54     Mn   25  --   9.38676894E+01  2.29674131E+01 -2.17207008E-01  1.37158686E+01
  55   55   55     Mn   25  --   9.02177954E+01  2.30720935E+01  2.65070208E-02  1.37061929E+01
  56   56   56     Mn   25  --   8.35200411E+01  2.49189584E+01  1.80932886E+00  1.37063065E+01
  57   57   57     Mn   25  --   8.89285778E+01  2.53634440E+01  6.38687548E-02  1.37022644E+01
  58   58   58     Mn   25  --   9.28273093E+01  3.01956111E+01  5.65521173E+00  1.37173871E+01
  59   59   59     Mn   25  --   8.84542892E+01  2.28300281E+01 -1.02440111E-01  1.37011660E+01
  60   60   60     Mn   25  --   9.26772465E+01  2.28080424E+01  1.31770267E-01  1.37181995E+01
------------------------------------------------------------------------------------------------
  Sum                            9.27805780E+03  9.74620046E+02  1.48103751E-13  4.07999998E+02
```

critic2 took 21.6 s, reading the grids included, with 16 threads (Intel(R) Xeon(R) Processor @ 2.80GHz).

Then they were found with those settings in the hybrid HSE06, with no U.

```
       N       E                     dE             d eps       ncg     rms          rms(c)
DAV:   1    -0.457331748033E+03   -0.45733E+03   -0.55192E+00  1776   0.137E+01    0.288E+00
DAV:   2    -0.457413937726E+03   -0.82190E-01   -0.63363E-01  1968   0.427E+00    0.329E+00
DAV:   3    -0.457417523830E+03   -0.35861E-02   -0.51789E-02  1984   0.189E+00    0.270E+00
DAV:   4    -0.457415522720E+03    0.20011E-02   -0.22500E-03   896   0.532E-01    0.205E+00
DAV:   5    -0.457414567463E+03    0.95526E-03   -0.63384E-03  1248   0.389E-01    0.155E+00
DAV:   6    -0.457414174332E+03    0.39313E-03   -0.13006E-03   896   0.328E-01    0.118E+00
DAV:   7    -0.457414004269E+03    0.17006E-03   -0.11696E-03   896   0.376E-01    0.890E-01
DAV:   8    -0.457414047104E+03   -0.42835E-04   -0.17540E-03   832   0.329E-01    0.677E-01
DAV:   9    -0.457414116044E+03   -0.68940E-04   -0.10202E-03   800   0.368E-01    0.514E-01
DAV:  10    -0.457414205858E+03   -0.89814E-04   -0.97804E-04   800   0.304E-01    0.393E-01
DAV:  11    -0.457414295477E+03   -0.89619E-04   -0.82070E-04   800   0.343E-01    0.300E-01
DAV:  12    -0.457414381148E+03   -0.85672E-04   -0.73949E-04   800   0.266E-01    0.231E-01
DAV:  13    -0.457414454498E+03   -0.73349E-04   -0.60560E-04   800   0.299E-01    0.178E-01
DAV:  14    -0.457414517692E+03   -0.63194E-04   -0.52354E-04   752   0.227E-01
   1 F= -.45741452E+03 E0= -.45741452E+03  d E =-.331854E-17  mag=     0.0000
```

```
* Integrated atomic properties
# Integrable properties 1 to 4
# Id   cp   ncp   Name  Z   mult     Volume            Pop             Lap          electrons
  1    1    1      O    8   --   1.18913871E+02  9.76917935E+00  2.13288492E-01  7.63105910E+00
  2    2    2      O    8   --   1.18289796E+02  9.67348157E+00 -2.80840710E-01  7.63376929E+00
  3    3    3      O    8   --   1.19938849E+02  9.65792933E+00 -9.28423090E-03  7.62963278E+00
  4    4    4      O    8   --   1.26658439E+02  9.65219560E+00  4.51141577E-01  7.63144208E+00
  5    5    5      Si   14  --   4.11225838E+01  1.15196162E+01 -2.94284985E-01  1.45234358E+00
  6    6    6      Si   14  --   3.57647455E+01  1.11312802E+01  5.06521051E-01  1.26830074E+00
  7    7    7      Si   14  --   3.73140260E+01  1.11434836E+01 -1.13369151E+00  1.27047113E+00
  8    8    8      Si   14  --   4.08072805E+01  1.13515816E+01  1.15867087E-01  1.44486563E+00
  9    9    9      Si   14  --   3.55872886E+01  1.09743324E+01  2.39453110E-01  1.26414514E+00
  10   10   10     Si   14  --   3.62097566E+01  1.11135967E+01  4.54159658E-01  1.25349610E+00
  11   11   11     Si   14  --   4.10992937E+01  1.12270234E+01  1.04051361E-01  1.45045618E+00
  12   12   12     Si   14  --   3.54431031E+01  1.10359323E+01  3.58298167E-01  1.26059614E+00
  13   13   13     Si   14  --   3.73970971E+01  1.09994300E+01 -2.46876597E-01  1.28300088E+00
  14   14   14     Si   14  --   4.08549285E+01  1.12249922E+01 -1.32372614E-01  1.44832714E+00
  15   15   15     Si   14  --   3.69414245E+01  1.20180939E+01  4.62246878E-01  1.28020431E+00
  16   16   16     Si   14  --   3.79963089E+01  1.10225373E+01 -3.97182790E-01  1.28203626E+00
  17   17   17     S    16  --   2.19797428E+02  1.72747867E+01  5.75217566E-01  7.28329622E+00
  18   18   18     S    16  --   2.10976936E+02  1.69915739E+01  2.60412445E-01  7.26738807E+00
  19   19   19     S    16  --   1.65720280E+02  1.60982208E+01 -5.24908851E-01  5.97789181E+00
  20   20   20     S    16  --   2.15775251E+02  1.68389077E+01  4.75145820E-01  7.26848503E+00
  21   21   21     S    16  --   2.11843220E+02  1.63910289E+01  1.06504207E+00  6.66210095E+00
  22   22   22     S    16  --   2.13073725E+02  1.64812214E+01 -7.20460652E-01  6.65055893E+00
  23   23   23     S    16  --   2.24548380E+02  1.69275387E+01  9.06151620E-02  7.32019323E+00
  24   24   24     S    16  --   2.35081763E+02  1.70460851E+01  1.36429696E-01  7.27057495E+00
  25   25   25     S    16  --   2.18249267E+02  1.70125631E+01 -8.87284912E-01  7.23912754E+00
  26   26   26     S    16  --   2.34669775E+02  1.69050166E+01  3.70516508E-01  7.28282846E+00
  27   27   27     S    16  --   2.06493009E+02  1.70956029E+01 -2.60503815E-02  7.26947295E+00
  28   28   28     S    16  --   1.66762961E+02  1.57388623E+01  2.33640561E-01  5.96962209E+00
  29   29   29     S    16  --   2.16311847E+02  1.67739492E+01  4.42180961E-01  7.26692679E+00
  30   30   30     S    16  --   2.07495865E+02  1.66948108E+01  5.90133427E-03  6.60717550E+00
  31   31   31     S    16  --   2.06372964E+02  1.65846744E+01 -3.58512862E-01  6.66840308E+00
  32   32   32     S    16  --   2.13332757E+02  1.70555721E+01 -2.35635795E-01  7.32160272E+00
  33   33   33     S    16  --   2.00217373E+02  1.70071772E+01  5.63355063E-01  7.25366835E+00
  34   34   34     S    16  --   2.26390553E+02  1.69146348E+01 -5.62999837E-01  7.23893490E+00
  35   35   35     S    16  --   2.25877706E+02  1.81868760E+01 -4.87546047E-01  7.28579289E+00
  36   36   36     S    16  --   2.26195690E+02  1.74396553E+01 -1.37402302E-01  7.27078131E+00
  37   37   37     S    16  --   1.64620017E+02  1.57986570E+01 -2.22980604E-01  5.98550685E+00
  38   38   38     S    16  --   2.06985637E+02  1.71245559E+01 -1.91706139E+00  7.26971178E+00
  39   39   39     S    16  --   2.02537801E+02  1.66058067E+01 -8.55328080E-02  6.64317395E+00
  40   40   40     S    16  --   2.22119908E+02  1.66626723E+01 -6.11982449E-02  6.67130914E+00
  41   41   41     S    16  --   2.26435476E+02  1.69068335E+01  1.88414335E-01  7.32339045E+00
  42   42   42     S    16  --   2.18620844E+02  1.68868800E+01  8.05948461E-02  7.27009214E+00
  43   43   43     S    16  --   2.09727714E+02  1.69530618E+01  2.23329347E-01  7.24204422E+00
  44   44   44     S    16  --   2.29380346E+02  1.70907696E+01  9.94507618E-02  7.28369441E+00
  45   45   45     S    16  --   2.13608972E+02  1.69911679E+01 -3.06344819E-02  7.26821302E+00
  46   46   46     S    16  --   1.47110549E+02  1.58286891E+01 -1.11550446E-01  6.07313584E+00
  47   47   47     S    16  --   2.25543347E+02  1.70694872E+01 -7.32696634E+00  7.27052393E+00
  48   48   48     S    16  --   2.11426510E+02  1.63592571E+01  8.78514657E-01  6.64444218E+00
  49   49   49     S    16  --   2.26906074E+02  1.64760630E+01  2.51081067E-03  6.61245162E+00
  50   50   50     S    16  --   2.18247310E+02  1.72991234E+01 -3.04010920E-01  7.31796041E+00
  51   51   51     S    16  --   2.15132241E+02  1.76122775E+01  4.55145457E-01  7.26586866E+00
  52   52   52     S    16  --   2.28402226E+02  1.69960968E+01 -1.15668823E-01  7.23976665E+00
  53   53   53     Mn   25  --   9.11634663E+01  2.27511467E+01  1.18215781E-01  1.37165079E+01
  54   54   54     Mn   25  --   9.43921924E+01  2.29781895E+01 -1.77512462E-01  1.37260728E+01
  55   55   55     Mn   25  --   9.08029621E+01  2.30832459E+01  1.36524151E-02  1.37170351E+01
  56   56   56     Mn   25  --   8.41809920E+01  2.49316873E+01  2.03201625E+00  1.37190577E+01
  57   57   57     Mn   25  --   8.94940161E+01  2.53742111E+01 -2.26154065E-02  1.37127093E+01
  58   58   58     Mn   25  --   9.34231371E+01  3.02066204E+01  5.54967286E+00  1.37278242E+01
  59   59   59     Mn   25  --   8.90389928E+01  2.28412912E+01 -1.02915577E-01  1.37120947E+01
  60   60   60     Mn   25  --   9.32315293E+01  2.28187846E+01  1.48980505E-01  1.37284385E+01
------------------------------------------------------------------------------------------------
  Sum                            9.27805780E+03  9.74620019E+02 -1.10997600E-11  4.07999998E+02
```

The error bar is the root of the sum of the squares of the two changes in each element's mean. It covers the settings and the choice between these two functionals, and not the choice of how to divide space.

| Element | First run (e) | Lighter settings (e) | HSE06 (e) | ± |
| --- | --- | --- | --- | --- |
| Mn | +1.285 | +1.291 | +1.280 | 0.012 |
| Si | +2.699 | +2.690 | +2.670 | 0.022 |
| S | -1.003 | -1.002 | -0.993 | 0.009 |
| O | -1.637 | -1.631 | -1.631 | 0.006 |

Hirshfeld's rule divides space otherwise. It shares the density at each point among the atoms in proportion to their free, neutral densities, and usually gives smaller charges. Here it was applied to the smooth valence density of the first run.

```
* Integrated atomic properties
# Integrable properties 1 to 4
# Id   cp   ncp   Name  Z   mult     Volume            Pop             Lap          electrons
  1    1    1      O    8   --   6.41179943E+01  8.27957868E+00 -2.99687854E+00  6.25842322E+00
  2    2    2      O    8   --   6.34167064E+01  8.30699272E+00 -3.00655803E+00  6.25850104E+00
  3    3    3      O    8   --   6.50548073E+01  8.29780512E+00 -2.97715922E+00  6.26059494E+00
  4    4    4      O    8   --   6.62440162E+01  8.29610560E+00 -2.99646314E+00  6.25769973E+00
  5    5    5      Si   14  --   1.31342057E+02  1.36560514E+01  1.88365862E+00  3.79620691E+00
  6    6    6      Si   14  --   1.36591717E+02  1.35419422E+01  2.91651693E+00  3.73647896E+00
  7    7    7      Si   14  --   1.47783871E+02  1.36846733E+01  2.93177491E+00  3.72684273E+00
  8    8    8      Si   14  --   1.31570317E+02  1.37154147E+01  1.88932205E+00  3.79913647E+00
  9    9    9      Si   14  --   1.36432208E+02  1.35816892E+01  2.93817609E+00  3.73579006E+00
  10   10   10     Si   14  --   1.43239443E+02  1.37957518E+01  2.95593024E+00  3.73016702E+00
  11   11   11     Si   14  --   1.32126441E+02  1.36059431E+01  1.89131495E+00  3.79764708E+00
  12   12   12     Si   14  --   1.38048813E+02  1.36749706E+01  2.92950204E+00  3.74022468E+00
  13   13   13     Si   14  --   1.43655093E+02  1.36513481E+01  2.91489114E+00  3.73122629E+00
  14   14   14     Si   14  --   1.30888015E+02  1.40549235E+01  1.88662145E+00  3.80003803E+00
  15   15   15     Si   14  --   1.46156620E+02  1.37641326E+01  2.90356269E+00  3.72817291E+00
  16   16   16     Si   14  --   1.52156906E+02  1.35640856E+01  2.91124176E+00  3.72269595E+00
  17   17   17     S    16  --   1.70634932E+02  1.59545641E+01 -9.21483114E-01  6.11546070E+00
  18   18   18     S    16  --   1.51773324E+02  1.62616738E+01 -9.39043617E-01  6.17861722E+00
  19   19   19     S    16  --   1.60801159E+02  1.61062136E+01 -1.33825419E-01  5.95804905E+00
  20   20   20     S    16  --   1.59448865E+02  1.60408924E+01 -9.09011898E-01  6.17258098E+00
  21   21   21     S    16  --   1.75402608E+02  1.58711950E+01 -5.48011543E-01  6.05669900E+00
  22   22   22     S    16  --   1.84238067E+02  1.58294705E+01 -5.24725487E-01  6.03824646E+00
  23   23   23     S    16  --   1.67159481E+02  1.63300148E+01 -1.08197148E+00  6.09568441E+00
  24   24   24     S    16  --   1.72634879E+02  1.62639009E+01 -9.44989861E-01  6.18181550E+00
  25   25   25     S    16  --   1.65902986E+02  1.58911103E+01 -8.67557786E-01  6.16098000E+00
  26   26   26     S    16  --   1.83107849E+02  1.60436962E+01 -9.37226654E-01  6.11350399E+00
  27   27   27     S    16  --   1.49008516E+02  1.60801266E+01 -9.27606884E-01  6.18251916E+00
  28   28   28     S    16  --   1.62337783E+02  1.57526034E+01 -1.21600104E-01  5.95507980E+00
  29   29   29     S    16  --   1.59409241E+02  1.60173758E+01 -9.40990286E-01  6.16596031E+00
  30   30   30     S    16  --   1.79272208E+02  1.63627012E+01 -5.04673665E-01  6.03909292E+00
  31   31   31     S    16  --   1.75256346E+02  1.59935975E+01 -5.58967551E-01  6.03697777E+00
  32   32   32     S    16  --   1.59207929E+02  1.68411507E+01 -1.09471647E+00  6.09853377E+00
  33   33   33     S    16  --   1.50593839E+02  1.60169806E+01 -9.26449340E-01  6.17641154E+00
  34   34   34     S    16  --   1.71220252E+02  1.59025200E+01 -8.66017958E-01  6.15982607E+00
  35   35   35     S    16  --   1.74706525E+02  1.59352611E+01 -9.28805326E-01  6.12085949E+00
  36   36   36     S    16  --   1.63082204E+02  1.66503943E+01 -9.29552421E-01  6.18001271E+00
  37   37   37     S    16  --   1.59034216E+02  1.56938519E+01 -1.43564043E-01  5.96070376E+00
  38   38   38     S    16  --   1.53562036E+02  1.64684489E+01 -9.24249802E-01  6.17767994E+00
  39   39   39     S    16  --   1.69937060E+02  1.57763458E+01 -5.29392664E-01  6.05338501E+00
  40   40   40     S    16  --   1.89267177E+02  1.59755232E+01 -5.39644228E-01  6.04370141E+00
  41   41   41     S    16  --   1.68907716E+02  1.61521818E+01 -1.09275382E+00  6.09546814E+00
  42   42   42     S    16  --   1.60253704E+02  1.60427757E+01 -9.51794181E-01  6.17866586E+00
  43   43   43     S    16  --   1.59360209E+02  1.59119284E+01 -8.63127640E-01  6.16442910E+00
  44   44   44     S    16  --   1.79871809E+02  1.59924383E+01 -9.32264840E-01  6.11761374E+00
  45   45   45     S    16  --   1.54261455E+02  1.60675788E+01 -9.37411998E-01  6.17788945E+00
  46   46   46     S    16  --   1.42463758E+02  1.56319553E+01 -2.43764677E-01  5.92798232E+00
  47   47   47     S    16  --   1.63886393E+02  1.75290225E+01 -9.44744149E-01  6.17362016E+00
  48   48   48     S    16  --   1.78222835E+02  1.58171800E+01 -5.33194040E-01  6.05387338E+00
  49   49   49     S    16  --   1.91227439E+02  1.58903883E+01 -5.40597348E-01  6.02341617E+00
  50   50   50     S    16  --   1.62518805E+02  1.58996330E+01 -1.09721161E+00  6.10024223E+00
  51   51   51     S    16  --   1.58516512E+02  1.58804220E+01 -9.36715215E-01  6.17543720E+00
  52   52   52     S    16  --   1.73839349E+02  1.71199214E+01 -8.74452604E-01  6.15741189E+00
  53   53   53     Mn   25  --   1.65760084E+02  2.42015170E+01  1.11875507E+00  1.47668668E+01
  54   54   54     Mn   25  --   1.74793264E+02  2.38480011E+01  1.05225578E+00  1.47605760E+01
  55   55   55     Mn   25  --   1.71830230E+02  2.43884274E+01  1.08773060E+00  1.47664462E+01
  56   56   56     Mn   25  --   1.53180680E+02  2.45700712E+01  1.14265842E+00  1.47973687E+01
  57   57   57     Mn   25  --   1.65500796E+02  2.47576074E+01  1.11357112E+00  1.47646975E+01
  58   58   58     Mn   25  --   1.79737374E+02  2.39921920E+01  1.05825004E+00  1.47637273E+01
  59   59   59     Mn   25  --   1.66187112E+02  2.40214211E+01  1.11410860E+00  1.47682584E+01
  60   60   60     Mn   25  --   1.71913772E+02  2.73246005E+01  1.02932616E+00  1.47637825E+01
------------------------------------------------------------------------------------------------
  Sum                            9.27805780E+03  9.74570284E+02  5.18630694E-10  4.08000000E+02
```

critic2 took 45.8 s, reading the grids included, with 16 threads (Intel(R) Xeon(R) Processor @ 2.80GHz).

| Element | Valence | Mean N | Hirshfeld charge (e) | Bader charge (e) |
| --- | --- | --- | --- | --- |
| Mn | 15 | 14.769 | +0.231 | +1.285 |
| Si | 4 | 3.754 | +0.246 | +2.699 |
| S | 6 | 6.105 | -0.105 | -1.003 |
| O | 6 | 6.259 | -0.259 | -1.637 |

The nominal charges are oxidation states that were assumed with the composition, and not calculated, so they need not be this structure's. Against them the mean Bader charges are Mn +1.28 for +4 (32%), Si +2.70 for +4 (67%), S -1.00 for -2 (50%) and O -1.64 for -2 (82%).

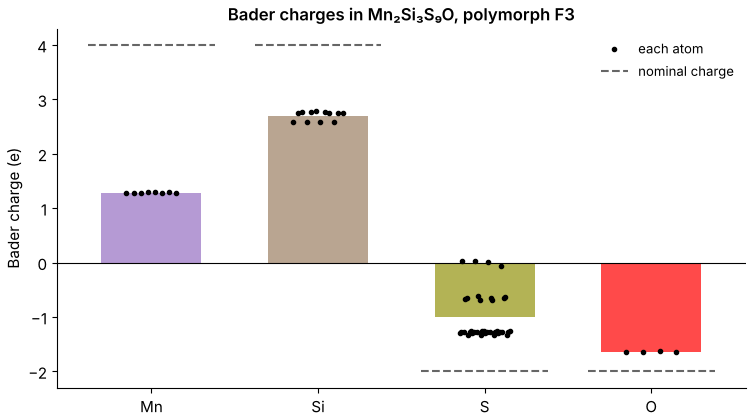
The Bader charge of each atom (dots) and each element's mean (bars), with the assumed nominal charges (dashed).

Neighbours are pairs with no third atom in the sphere that they span, and within 1.2 times either atom's nearest distance, with each distance scaled by the two covalent radii. A contact with under a fifth of the density of the densest one between the same elements is left out, as is one whose line dips twice. Along each pair's straight line the density of all electrons was interpolated, and its least value found. That lies close to the bond critical point of an unbent bond. It is low where closed shells touch, and higher where electrons are shared. Its place divides the distance into two radii.

| Pair | Distance (Å) | In the cell | Least density (e/Å³) | First radius (Å) | Second radius (Å) |
| --- | --- | --- | --- | --- | --- |
| Si11–O4 | 1.612 | 1 | 1.056 | 0.68 | 0.93 |
| Si5–O2 | 1.614 | 1 | 1.045 | 0.68 | 0.94 |
| Si8–O1 | 1.615 | 1 | 1.050 | 0.68 | 0.94 |
| Si2–O3 | 1.620 | 1 | 1.043 | 0.68 | 0.94 |
| Si6–O2 | 1.621 | 1 | 1.027 | 0.68 | 0.94 |
| Si3–O1 | 1.622 | 1 | 1.029 | 0.68 | 0.94 |
| Si9–O3 | 1.629 | 1 | 1.017 | 0.68 | 0.94 |
| Si12–O4 | 1.629 | 1 | 1.008 | 0.68 | 0.94 |
| S12–S32 | 2.061 | 1 | 1.011 | 1.03 | 1.03 |
| S21–S23 | 2.063 | 1 | 1.007 | 1.03 | 1.03 |
| S14–S30 | 2.067 | 1 | 1.004 | 1.01 | 1.05 |
| S3–S5 | 2.073 | 1 | 0.993 | 1.04 | 1.04 |
| S3–S6 | 2.076 | 1 | 0.982 | 1.04 | 1.04 |
| S30–S33 | 2.077 | 1 | 0.985 | 1.04 | 1.04 |
| S12–S15 | 2.086 | 1 | 0.963 | 1.04 | 1.04 |
| S21–S24 | 2.089 | 1 | 0.958 | 1.04 | 1.04 |
| Si11–S36 | 2.094 | 1 | 0.757 | 0.77 | 1.32 |
| Si4–S8 | 2.096 | 1 | 0.747 | 0.78 | 1.32 |
| Si6–S13 | 2.098 | 1 | 0.741 | 0.76 | 1.34 |
| Si7–S17 | 2.098 | 1 | 0.746 | 0.78 | 1.32 |
| Si10–S26 | 2.100 | 1 | 0.743 | 0.78 | 1.32 |
| Si1–S35 | 2.102 | 1 | 0.741 | 0.78 | 1.32 |
| Si9–S22 | 2.105 | 1 | 0.733 | 0.76 | 1.35 |
| Si3–S4 | 2.107 | 1 | 0.730 | 0.76 | 1.35 |
| Si4–S11 | 2.109 | 1 | 0.726 | 0.76 | 1.35 |
| Si7–S20 | 2.109 | 1 | 0.731 | 0.76 | 1.35 |
| Si1–S2 | 2.111 | 1 | 0.728 | 0.76 | 1.35 |
| Si12–S31 | 2.111 | 1 | 0.726 | 0.76 | 1.35 |
| Si2–S9 | 2.112 | 1 | 0.738 | 0.76 | 1.35 |
| Si5–S18 | 2.112 | 1 | 0.738 | 0.76 | 1.35 |
| Si8–S27 | 2.112 | 1 | 0.738 | 0.76 | 1.35 |
| Si10–S29 | 2.113 | 1 | 0.724 | 0.76 | 1.35 |
| Si12–S1 | 2.123 | 1 | 0.721 | 0.76 | 1.36 |
| Si10–S19 | 2.127 | 1 | 0.710 | 0.77 | 1.36 |
| Si4–S1 | 2.129 | 1 | 0.704 | 0.77 | 1.36 |
| Si7–S28 | 2.129 | 1 | 0.706 | 0.77 | 1.36 |
| Si3–S10 | 2.130 | 1 | 0.713 | 0.77 | 1.36 |
| Si1–S10 | 2.131 | 1 | 0.706 | 0.77 | 1.36 |
| Si8–S24 | 2.131 | 1 | 0.738 | 0.77 | 1.36 |
| Si9–S28 | 2.134 | 1 | 0.708 | 0.77 | 1.37 |
| Si5–S15 | 2.137 | 1 | 0.732 | 0.77 | 1.37 |
| Si6–S19 | 2.139 | 1 | 0.704 | 0.77 | 1.37 |
| Si2–S6 | 2.140 | 1 | 0.731 | 0.77 | 1.37 |
| Si6–S14 | 2.148 | 1 | 0.710 | 0.77 | 1.37 |
| Si8–S25 | 2.159 | 1 | 0.671 | 0.78 | 1.38 |
| Si3–S5 | 2.162 | 1 | 0.699 | 0.78 | 1.38 |
| Si4–S7 | 2.163 | 1 | 0.664 | 0.78 | 1.38 |
| Si2–S7 | 2.164 | 1 | 0.666 | 0.78 | 1.38 |
| Si10–S25 | 2.165 | 1 | 0.661 | 0.78 | 1.39 |
| Si5–S16 | 2.167 | 1 | 0.663 | 0.78 | 1.39 |
| Si11–S33 | 2.167 | 1 | 0.696 | 0.78 | 1.39 |
| Si12–S32 | 2.170 | 1 | 0.696 | 0.78 | 1.39 |
| Si1–S16 | 2.171 | 1 | 0.655 | 0.78 | 1.39 |
| Si9–S23 | 2.171 | 1 | 0.695 | 0.78 | 1.39 |
| Si11–S34 | 2.172 | 1 | 0.659 | 0.78 | 1.39 |
| Si7–S34 | 2.177 | 1 | 0.648 | 0.78 | 1.39 |
| Mn6–S8 | 2.373 | 1 | 0.448 | 1.07 | 1.31 |
| Mn8–S35 | 2.377 | 1 | 0.445 | 1.07 | 1.31 |
| Mn2–S26 | 2.378 | 1 | 0.445 | 1.07 | 1.31 |
| Mn6–S20 | 2.378 | 1 | 0.441 | 1.07 | 1.31 |
| Mn8–S29 | 2.382 | 1 | 0.437 | 1.07 | 1.31 |
| Mn2–S2 | 2.384 | 1 | 0.434 | 1.07 | 1.31 |
| Mn4–S11 | 2.392 | 1 | 0.426 | 1.08 | 1.32 |
| Mn7–S22 | 2.403 | 1 | 0.437 | 1.08 | 1.32 |
| Mn3–S11 | 2.411 | 1 | 0.410 | 1.08 | 1.33 |
| Mn4–S17 | 2.413 | 1 | 0.418 | 1.09 | 1.33 |
| Mn3–S4 | 2.416 | 1 | 0.421 | 1.09 | 1.33 |
| Mn5–S31 | 2.434 | 1 | 0.409 | 1.10 | 1.34 |
| Mn5–S2 | 2.439 | 1 | 0.386 | 1.10 | 1.34 |
| Mn7–S29 | 2.440 | 1 | 0.386 | 1.10 | 1.34 |
| Mn1–S20 | 2.441 | 1 | 0.388 | 1.10 | 1.34 |
| Mn2–S27 | 2.447 | 1 | 0.403 | 1.10 | 1.35 |
| Mn6–S9 | 2.450 | 1 | 0.400 | 1.10 | 1.35 |
| Mn3–S18 | 2.452 | 1 | 0.399 | 1.10 | 1.35 |
| Mn8–S4 | 2.454 | 1 | 0.388 | 1.10 | 1.35 |
| Mn1–S13 | 2.458 | 1 | 0.388 | 1.11 | 1.35 |
| Mn8–S18 | 2.466 | 1 | 0.389 | 1.11 | 1.36 |
| Mn2–S13 | 2.467 | 1 | 0.377 | 1.11 | 1.36 |
| Mn7–S36 | 2.468 | 1 | 0.384 | 1.11 | 1.36 |
| Mn5–S9 | 2.470 | 1 | 0.386 | 1.11 | 1.36 |
| Mn1–S27 | 2.472 | 1 | 0.384 | 1.11 | 1.36 |
| Mn6–S31 | 2.485 | 1 | 0.364 | 1.12 | 1.37 |
| Mn4–S36 | 2.492 | 1 | 0.368 | 1.12 | 1.37 |
| Mn4–S22 | 2.521 | 1 | 0.338 | 1.13 | 1.39 |
| Mn1–S17 | 2.530 | 1 | 0.333 | 1.14 | 1.39 |
| Mn5–S35 | 2.541 | 1 | 0.320 | 1.14 | 1.40 |
| Mn3–S8 | 2.557 | 1 | 0.308 | 1.15 | 1.41 |
| Mn7–S26 | 2.559 | 1 | 0.308 | 1.15 | 1.41 |
| Mn4–S30 | 2.717 | 1 | 0.238 | 1.20 | 1.52 |
| Mn1–S25 | 2.880 | 1 | 0.174 | 1.30 | 1.58 |
| Mn7–S34 | 2.892 | 1 | 0.170 | 1.30 | 1.59 |
| Mn5–S7 | 2.899 | 1 | 0.168 | 1.30 | 1.59 |
| Mn3–S16 | 2.907 | 1 | 0.165 | 1.31 | 1.60 |
| Mn5–Mn6 | 3.272 | 1 | 0.127 | 1.64 | 1.64 |
| Mn3–Mn8 | 3.274 | 1 | 0.131 | 1.64 | 1.64 |
| Mn1–Mn2 | 3.299 | 1 | 0.127 | 1.65 | 1.65 |

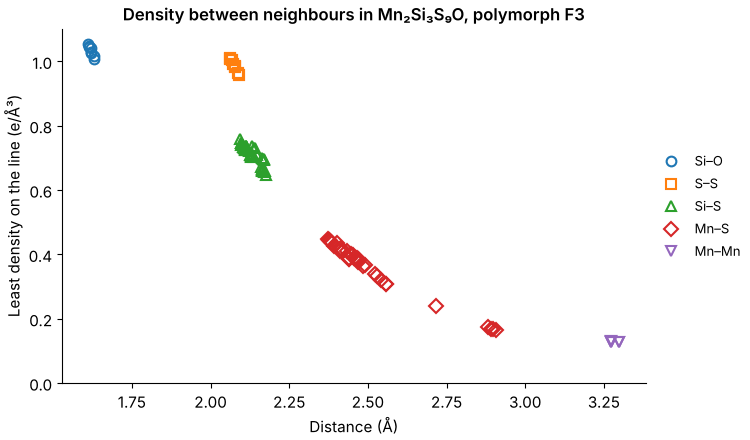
The least electron density on the straight line between each pair of neighbours, against their distance.

This is the density in e/Å³ along the densest contact of each pair of elements, against the share of the way from the first atom to the second.

| Share | Si–O, 1.61 Å | S–S, 2.06 Å | Si–S, 2.09 Å | Mn–S, 2.37 Å | Mn–Mn, 3.27 Å |
| --- | --- | --- | --- | --- | --- |
| 0.15 | 35.9 | 14.9 | 16.4 | 17.6 | 8.01 |
| 0.20 | 15 | 3.82 | 4.91 | 8.96 | 2.48 |
| 0.25 | 5.94 | 1.7 | 1.69 | 3.89 | 0.81 |
| 0.30 | 2.53 | 1.32 | 0.905 | 1.69 | 0.337 |
| 0.35 | 1.37 | 1.19 | 0.762 | 0.832 | 0.198 |
| 0.40 | 1.07 | 1.09 | 0.772 | 0.524 | 0.153 |
| 0.45 | 1.1 | 1.03 | 0.823 | 0.448 | 0.136 |
| 0.50 | 1.28 | 1.01 | 0.9 | 0.483 | 0.131 |
| 0.55 | 1.59 | 1.04 | 1 | 0.588 | 0.135 |
| 0.60 | 2.04 | 1.1 | 1.13 | 0.75 | 0.151 |
| 0.65 | 2.67 | 1.2 | 1.26 | 0.959 | 0.196 |
| 0.70 | 3.54 | 1.33 | 1.41 | 1.19 | 0.332 |
| 0.75 | 4.65 | 1.7 | 1.73 | 1.44 | 0.803 |
| 0.80 | 5.96 | 3.82 | 3.59 | 2.18 | 2.46 |
| 0.85 | 8.2 | 14.9 | 13.9 | 7.7 | 7.96 |

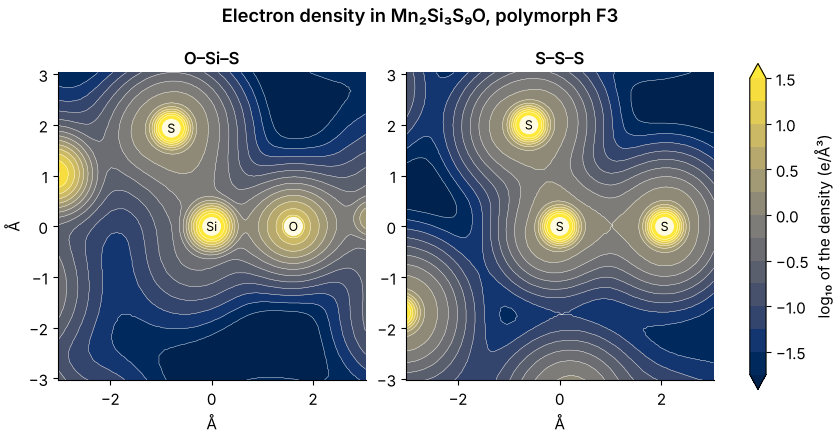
The density of all electrons in planes through O–Si–S and S–S–S, with contours a quarter of a decade apart. Atoms within 0.35 Å of a plane are labelled.

The electron localisation function, ELF, is near 1 where electrons pair, 0.5 in a uniform gas, and near 0 between closed shells. It was found from the smooth valence orbitals, as the mean of the two spins', on a grid of 60×70×80 points, so it is only qualitative near a nucleus, and means nothing inside the cores. These are its values along the same lines.

| Share | Si–O | S–S | Si–S | Mn–S | Mn–Mn |
| --- | --- | --- | --- | --- | --- |
| 0.25 | 0.27 | 0.58 | 0.70 | 0.62 | 0.23 |
| 0.30 | 0.45 | 0.72 | 0.83 | 0.39 | 0.11 |
| 0.35 | 0.62 | 0.79 | 0.88 | 0.19 | 0.09 |
| 0.40 | 0.73 | 0.81 | 0.90 | 0.15 | 0.11 |
| 0.45 | 0.79 | 0.82 | 0.90 | 0.29 | 0.14 |
| 0.50 | 0.82 | 0.82 | 0.89 | 0.53 | 0.14 |
| 0.55 | 0.84 | 0.82 | 0.88 | 0.73 | 0.14 |
| 0.60 | 0.85 | 0.81 | 0.86 | 0.84 | 0.11 |
| 0.65 | 0.84 | 0.78 | 0.83 | 0.88 | 0.09 |
| 0.70 | 0.81 | 0.71 | 0.76 | 0.87 | 0.10 |
| 0.75 | 0.74 | 0.57 | 0.63 | 0.81 | 0.23 |

| Pair | Mean ELF where the density is least |
| --- | --- |
| Si–O | 0.76 |
| S–S | 0.81 |
| Si–S | 0.89 |
| Mn–S | 0.29 |
| Mn–Mn | 0.14 |

Only the outer shell of Si counts in this ELF, which raises it beside that element even where a bond is ionic. A high value there doesn't show covalent bonding.

Its maxima above 0.6 that lie over 0.45 Å from every nucleus mark bonding pairs, lone pairs, or the closed outer shell of an anion or a cation. One this close to a heavy atom can lie inside its core. In a void with almost no density the function is unreliable. Those over 0.5 Å beyond the nearest atom's covalent radius aren't listed. This is the highest beside each site.

| Nearest site | ELF | Fractional position | Distance (Å) | Next nearest | Its distance (Å) |
| --- | --- | --- | --- | --- | --- |
| S30 | 0.97 | 0.583 0.329 0.500 | 0.81 | S33 | 2.39 |
| S12 | 0.97 | 0.767 0.014 0.962 | 0.85 | S15 | 2.40 |
| S3 | 0.97 | 0.383 0.986 0.312 | 0.84 | S5 | 2.39 |
| S21 | 0.96 | 0.317 0.514 0.938 | 0.83 | S24 | 2.38 |
| S6 | 0.95 | 0.050 0.986 0.412 | 0.92 | S3 | 2.56 |
| S24 | 0.95 | 0.067 0.457 0.912 | 0.86 | S21 | 2.46 |
| S15 | 0.95 | 0.517 0.971 0.925 | 0.80 | S12 | 2.50 |
| S5 | 0.95 | 0.417 0.771 0.375 | 0.86 | S3 | 2.40 |
| S14 | 0.95 | 0.867 0.243 0.400 | 0.83 | S30 | 2.37 |
| S32 | 0.95 | 0.917 0.800 0.888 | 0.89 | S12 | 2.50 |
| S33 | 0.95 | 0.500 0.529 0.412 | 0.82 | S30 | 2.39 |
| S23 | 0.95 | 0.467 0.300 0.875 | 0.87 | S21 | 2.42 |
| S25 | 0.94 | 0.950 0.614 0.625 | 0.88 | Si10 | 2.62 |
| S34 | 0.94 | 0.417 0.600 0.125 | 0.85 | Si7 | 2.59 |
| S7 | 0.94 | 0.950 0.114 0.125 | 0.88 | Si2 | 2.59 |
| S19 | 0.94 | 0.600 0.386 0.700 | 0.85 | Si6 | 2.57 |
| S10 | 0.94 | 0.150 0.943 0.625 | 0.87 | Si1 | 2.56 |
| S16 | 0.94 | 0.417 0.114 0.638 | 0.90 | Si1 | 2.62 |
| S28 | 0.94 | 0.150 0.429 0.112 | 0.88 | Si9 | 2.57 |
| S1 | 0.94 | 0.633 0.957 0.150 | 0.89 | Si4 | 2.62 |
| S18 | 0.93 | 0.867 0.871 0.675 | 0.87 | Si5 | 2.67 |
| S27 | 0.93 | 0.383 0.343 0.662 | 0.90 | Si8 | 2.70 |
| S9 | 0.93 | 0.383 0.843 0.162 | 0.92 | Si2 | 2.69 |
| S36 | 0.93 | 0.867 0.371 0.175 | 0.85 | Si11 | 2.61 |
| S4 | 0.93 | 0.583 0.657 0.575 | 0.85 | Si3 | 2.51 |
| S13 | 0.93 | 0.067 0.143 0.575 | 0.91 | Si6 | 2.56 |
| Si9 | 0.93 | 0.350 0.271 0.012 | 0.89 | S23 | 1.28 |
| Si3 | 0.93 | 0.333 0.771 0.512 | 0.96 | S5 | 1.21 |
| S31 | 0.93 | 0.050 0.643 0.088 | 0.85 | Si12 | 2.55 |
| Si12 | 0.92 | 0.817 0.786 0.025 | 0.98 | S32 | 1.19 |
| S22 | 0.92 | 0.583 0.143 0.088 | 0.90 | Si9 | 2.53 |
| Si2 | 0.92 | 0.150 0.029 0.262 | 0.87 | S6 | 1.27 |
| Si5 | 0.92 | 0.600 0.029 0.788 | 0.87 | S15 | 1.27 |
| S17 | 0.92 | 0.300 0.214 0.375 | 0.90 | Si7 | 2.55 |
| Si6 | 0.92 | 0.817 0.271 0.525 | 0.97 | S14 | 1.19 |
| Si11 | 0.92 | 0.617 0.514 0.288 | 0.99 | S33 | 1.18 |
| Si8 | 0.92 | 0.133 0.529 0.775 | 0.91 | S24 | 1.24 |
| S35 | 0.92 | 0.300 0.729 0.875 | 0.88 | Si1 | 2.44 |
| S26 | 0.92 | 0.817 0.229 0.875 | 0.93 | Si10 | 2.56 |
| S8 | 0.92 | 0.833 0.743 0.388 | 0.81 | Si4 | 2.48 |
| S20 | 0.92 | 0.050 0.500 0.375 | 0.86 | Si7 | 2.49 |
| S29 | 0.91 | 0.750 0.571 0.888 | 0.87 | Si10 | 2.41 |
| S2 | 0.91 | 0.067 0.000 0.888 | 0.81 | Mn5 | 2.37 |
| S11 | 0.91 | 0.733 0.071 0.400 | 0.82 | Mn3 | 2.33 |
| Si7 | 0.91 | 0.367 0.471 0.212 | 1.00 | S34 | 1.19 |
| Si4 | 0.90 | 0.900 0.986 0.212 | 1.07 | S7 | 1.11 |
| Si10 | 0.90 | 0.900 0.486 0.712 | 1.05 | S25 | 1.13 |
| Si1 | 0.90 | 0.250 0.900 0.712 | 1.01 | S10 | 1.14 |
| O3 | 0.87 | 0.300 0.100 0.075 | 0.62 | Si2 | 1.86 |
| O1 | 0.86 | 0.317 0.600 0.600 | 0.62 | Si3 | 1.75 |
| O4 | 0.86 | 0.650 0.671 0.138 | 0.59 | Si11 | 1.75 |
| O2 | 0.85 | 0.667 0.171 0.638 | 0.58 | Si6 | 1.75 |
| Mn1 | 0.72 | 0.133 0.400 0.538 | 0.47 | S20 | 2.42 |
| Mn5 | 0.72 | 0.133 0.900 0.038 | 0.47 | S2 | 2.38 |
| Mn2 | 0.72 | 0.100 0.229 0.800 | 0.46 | S26 | 2.27 |
| Mn8 | 0.72 | 0.600 0.729 0.800 | 0.46 | S29 | 2.19 |
| Mn7 | 0.72 | 0.700 0.414 0.000 | 0.46 | S29 | 2.12 |
| Mn3 | 0.72 | 0.650 0.914 0.550 | 0.47 | S18 | 2.30 |
| Mn6 | 0.72 | 0.133 0.700 0.250 | 0.46 | S20 | 2.23 |
| Mn4 | 0.72 | 0.600 0.243 0.312 | 0.48 | S30 | 2.27 |

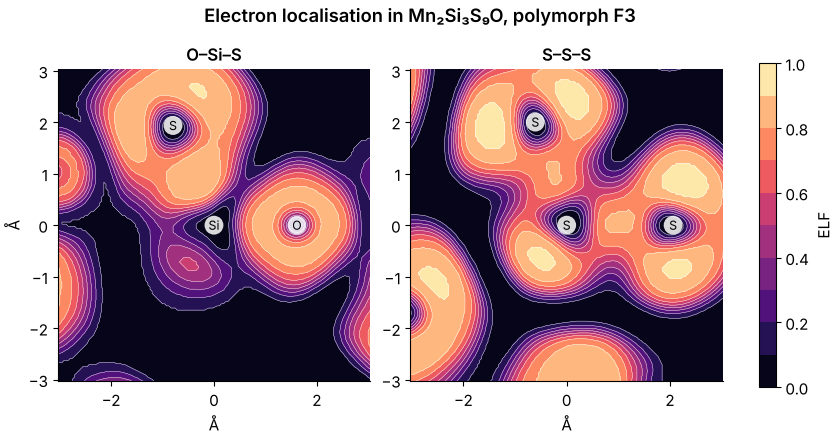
The electron localisation function of the valence electrons in planes through O–Si–S and S–S–S. Atoms within 0.35 Å of a plane are labelled, and values inside their cores mean nothing. Any specks or ragged edges where the density is low are numerical noise.

VASP averages an electron's electrostatic energy in the smooth density over a small sphere round each nucleus. Between atoms of one element, a lower energy tends to bind the core electrons more tightly. It isn't a core level, which also feels exchange and correlation, and the true shape of the atom's own shells inside its sphere. So calculated core levels can split by more or less. These are VASP's values in eV, with the atoms in order of atomic number.

```
 average (electrostatic) potential at core
       1-121.9281       2-121.9523       3-121.8766       4-121.9908       5 -89.9797
       6 -89.9758       7 -89.9273       8 -89.9185       9 -90.0208      10 -89.9608
      11 -89.9348      12 -89.9733      13 -89.8634      14 -89.9496      15 -90.0757
      16 -89.9194      17-140.9929      18-140.8897      19-142.2584      20-140.7419
      21-141.5414      22-141.6094      23-141.3583      24-140.6808      25-140.8444
      26-141.0508      27-140.8426      28-142.2541      29-140.8175      30-141.6128
      31-141.6168      32-141.3815      33-140.7218      34-140.8226      35-140.9944
      36-140.8166      37-142.2495      38-140.6502      39-141.4966      40-141.6054
      41-141.3528      42-140.7631      43-140.8419      44-140.9990      45-140.9066
      46-142.6809      47-140.7523      48-141.4747      49-141.8716      50-141.3654
      51-140.7900      52-140.8626      53 -95.7674      54 -95.8496      55 -95.7460
      56 -95.7174      57 -95.7834      58 -95.7921      59 -95.7550      60 -95.8305
```

| Site | Energy at the core (eV) | Below the element's mean (eV) | Madelung potential of the Bader charges (V) | Of the nominal charges (V) |
| --- | --- | --- | --- | --- |
| Mn1 | -95.767 | -0.01 | -10.63 | -24.20 |
| Mn2 | -95.850 | +0.07 | -11.24 | -25.81 |
| Mn3 | -95.746 | -0.03 | -10.83 | -24.14 |
| Mn4 | -95.717 | -0.06 | -11.08 | -29.03 |
| Mn5 | -95.783 | 0.00 | -10.66 | -23.71 |
| Mn6 | -95.792 | +0.01 | -11.43 | -24.13 |
| Mn7 | -95.755 | -0.03 | -10.63 | -24.67 |
| Mn8 | -95.831 | +0.05 | -11.29 | -25.36 |
| Si1 | -89.980 | +0.02 | -21.08 | -28.76 |
| Si2 | -89.976 | +0.02 | -25.00 | -37.89 |
| Si3 | -89.927 | -0.03 | -25.61 | -40.18 |
| Si4 | -89.918 | -0.04 | -21.30 | -28.90 |
| Si5 | -90.021 | +0.06 | -25.12 | -38.44 |
| Si6 | -89.961 | 0.00 | -25.84 | -41.06 |
| Si7 | -89.935 | -0.02 | -21.16 | -28.95 |
| Si8 | -89.973 | +0.02 | -25.03 | -37.43 |
| Si9 | -89.863 | -0.09 | -25.34 | -40.82 |
| Si10 | -89.950 | -0.01 | -21.07 | -28.34 |
| Si11 | -90.076 | +0.12 | -24.88 | -36.26 |
| Si12 | -89.919 | -0.04 | -25.66 | -39.30 |
| S1 | -140.993 | -0.24 | +14.96 | +20.05 |
| S2 | -140.890 | -0.35 | +13.82 | +28.39 |
| S3 | -142.258 | +1.02 | -2.85 | -1.01 |
| S4 | -140.742 | -0.49 | +14.31 | +28.31 |
| S5 | -141.541 | +0.30 | +6.37 | +7.58 |
| S6 | -141.609 | +0.37 | +7.01 | +8.12 |
| S7 | -141.358 | +0.12 | +16.39 | +28.50 |
| S8 | -140.681 | -0.56 | +14.33 | +31.17 |
| S9 | -140.844 | -0.39 | +13.18 | +25.63 |
| S10 | -141.051 | -0.19 | +15.05 | +20.75 |
| S11 | -140.843 | -0.39 | +13.85 | +26.94 |
| S12 | -142.254 | +1.02 | -2.98 | -0.78 |
| S13 | -140.817 | -0.42 | +14.19 | +26.98 |
| S14 | -141.613 | +0.38 | +5.82 | +7.49 |
| S15 | -141.617 | +0.38 | +7.24 | +8.26 |
| S16 | -141.381 | +0.15 | +16.43 | +27.99 |
| S17 | -140.722 | -0.51 | +14.26 | +26.69 |
| S18 | -140.823 | -0.41 | +13.18 | +25.75 |
| S19 | -140.994 | -0.24 | +14.99 | +20.14 |
| S20 | -140.817 | -0.42 | +13.76 | +30.36 |
| S21 | -142.250 | +1.01 | -2.55 | +0.39 |
| S22 | -140.650 | -0.59 | +14.31 | +25.96 |
| S23 | -141.497 | +0.26 | +6.41 | +6.85 |
| S24 | -141.605 | +0.37 | +7.24 | +9.38 |
| S25 | -141.353 | +0.12 | +16.55 | +30.14 |
| S26 | -140.763 | -0.47 | +14.58 | +29.18 |
| S27 | -140.842 | -0.39 | +13.32 | +24.57 |
| S28 | -140.999 | -0.24 | +14.86 | +20.50 |
| S29 | -140.907 | -0.33 | +13.87 | +28.96 |
| S30 | -142.681 | +1.44 | -1.39 | +3.03 |
| S31 | -140.752 | -0.48 | +14.21 | +28.82 |
| S32 | -141.475 | +0.24 | +6.04 | +7.66 |
| S33 | -141.872 | +0.64 | +6.63 | +9.27 |
| S34 | -141.365 | +0.13 | +16.53 | +29.46 |
| S35 | -140.790 | -0.45 | +14.51 | +29.51 |
| S36 | -140.863 | -0.37 | +13.17 | +25.30 |
| O1 | -121.928 | -0.01 | +26.79 | +33.35 |
| O2 | -121.952 | +0.02 | +26.88 | +31.70 |
| O3 | -121.877 | -0.06 | +26.37 | +32.18 |
| O4 | -121.991 | +0.05 | +26.37 | +34.33 |

The Madelung potentials are Ewald sums over point charges at the other nuclei. A higher one binds electrons more tightly, but it leaves out the atom's own charge and the shapes of its neighbours, so it need not follow small shifts. Their energy, E = ½ Σ qV, is -12.90 eV per atom with the Bader charges and -34.88 with the nominal ones.

## Vibrations at the zone centre, in DFT: polymorph F3 of Mn2Si3S9O

The state of this polymorph that was run is F3-1.

### The relaxed cell

A calculation with spin can converge on a state that isn't the lowest. With a U, here 3.41 eV on Mn, several fillings of a partly filled shell can each be self-consistent too. So a single point in r²SCAN+rVV10+U came before the relaxation, on a coarse k-mesh and with scf.lower_state_search set to standard. At that setting our DFT code can try other magnetic orders of the same cell and keep a lower one. It doesn't always try any, and no setting proves that a state is the lowest.

That run ended at an energy of -73788.7915 eV, with a net moment of 0.00 μB in its cell. The magnetic atoms kept the relative signs that they started with. The relaxed cell has a net moment of 0.00 μB, with opposed moments (4 Mn up, 4 Mn down). The table has each atom that was given a starting moment or ended either run with at least 0.3 μB. These moments needn't add up to the cell's.

| Atom | Start (μB) | After the single point (μB) | Relaxed (μB) |
|---|---:|---:|---:|
| Mn1 | 4.41 | 4.41 | 4.41 |
| Mn2 | -4.36 | -4.36 | -4.36 |
| Mn3 | 4.41 | 4.39 | 4.38 |
| Mn4 | -4.36 | -4.37 | -4.37 |
| Mn5 | 4.41 | 4.41 | 4.41 |
| Mn6 | -4.36 | -4.35 | -4.35 |
| Mn7 | 4.41 | 4.40 | 4.40 |
| Mn8 | -4.36 | -4.36 | -4.36 |

Frequencies are curvatures of the energy at its minimum, and a low one moves a lot with a small error in the structure. So the cell and the atoms were relaxed again with the settings that give the forces: r²SCAN+rVV10 with a Hubbard U of 3.41 eV on Mn in our DFT code, with projector-augmented waves up to 500 eV and a mesh of 3×2×2 k-points through Γ. All the runs here are without spin–orbit coupling. Our DFT code's steps follow, between which the energy can also shift slightly as the basis follows the cell. The aim was forces under 0.004 eV/Å and stresses under 0.01 GPa.

| Step | Energy above the lowest (meV/atom) | Largest force component (eV/Å) | Pressure (GPa) |
| --- | --- | --- | --- |
| 1 | 0.119 | 0.0553 | 0.035 |
| 2 | 0.033 | 0.0328 | 0.041 |
| 3 | 0.019 | 0.0182 | 0.004 |
| 4 | 0.007 | 0.0166 | -0.001 |
| 5 | 0.002 | 0.0103 | -0.001 |
| 6 | 0.001 | 0.0068 | 0.001 |
| 7 | 0.000 | 0.0050 | 0.001 |
| 8 | 0.000 | 0.0036 | 0.000 |
| 9 | 0.024 | 0.0036 | 0.000 |

The volume went from 23.412 to 23.283 Å³ per atom. The total energy at rest is -1229.8133 eV per atom, which compares only with runs of the same build and settings and the same U. The space group is P1 and the point group 1. The gap on this mesh is 2.74 eV. The primitive cell that it returned, averaged over that symmetry, has these vectors, as rows in Å. They fix the Cartesian axes x, y and z of every tensor below:

```
 9.6716   0.0123   0.0038
 1.6513  11.6172  -0.0079
 4.1112   2.6545  12.4352
```

| Atom | Fractional coordinates in the primitive cell | Moment (μB) |
| --- | --- | --- |
| O1 | 0.26183 0.62534 0.63229 | 0.00 |
| O2 | 0.71317 0.14937 0.65418 | 0.00 |
| O3 | 0.26229 0.12459 0.11454 | 0.00 |
| O4 | 0.70252 0.65096 0.14902 | 0.00 |
| Si1 | 0.29180 0.92608 0.76381 | 0.00 |
| Si2 | 0.17166 0.01755 0.19747 | 0.00 |
| Si3 | 0.32906 0.75287 0.58743 | 0.00 |
| Si4 | 0.81222 0.93866 0.26972 | 0.00 |
| Si5 | 0.63541 0.03008 0.72033 | 0.00 |
| Si6 | 0.81391 0.25983 0.60086 | 0.00 |
| Si7 | 0.28654 0.42099 0.26195 | 0.00 |
| Si8 | 0.16949 0.51600 0.70706 | 0.00 |
| Si9 | 0.33607 0.24942 0.08352 | 0.00 |
| Si10 | 0.81117 0.43955 0.76255 | 0.00 |
| Si11 | 0.63979 0.52490 0.21019 | 0.00 |
| Si12 | 0.80169 0.76356 0.10425 | 0.00 |
| S1 | 0.67812 0.89594 0.18569 | 0.00 |
| S2 | 0.14170 0.02727 0.86625 | 0.00 |
| S3 | 0.32779 0.97379 0.37593 | 0.00 |
| S4 | 0.54589 0.71907 0.59516 | 0.00 |
| S5 | 0.33319 0.79163 0.41977 | 0.00 |
| S6 | 0.12003 0.03120 0.36211 | 0.00 |
| S7 | 0.97819 0.03783 0.14375 | 0.01 |
| S8 | 0.87857 0.79995 0.38026 | 0.00 |
| S9 | 0.28976 0.85845 0.16382 | 0.01 |
| S10 | 0.18358 0.88200 0.66263 | 0.00 |
| S11 | 0.67999 0.05150 0.36858 | 0.00 |
| S12 | 0.77478 0.99584 0.90370 | 0.00 |
| S13 | 0.02929 0.20567 0.60382 | 0.00 |
| S14 | 0.84311 0.30101 0.43023 | 0.00 |
| S15 | 0.56338 0.02508 0.88941 | 0.00 |
| S16 | 0.45667 0.03964 0.65183 | 0.01 |
| S17 | 0.34505 0.27744 0.37234 | 0.00 |
| S18 | 0.77758 0.88326 0.67962 | 0.00 |
| S19 | 0.68974 0.40492 0.66576 | 0.00 |
| S20 | 0.13303 0.52262 0.36187 | 0.00 |
| S21 | 0.32325 0.48567 0.88306 | 0.00 |
| S22 | 0.54375 0.20784 0.10818 | -0.01 |
| S23 | 0.36978 0.30572 0.91090 | 0.00 |
| S24 | 0.10908 0.51924 0.87408 | 0.00 |
| S25 | 0.98378 0.53958 0.64432 | 0.01 |
| S26 | 0.86642 0.29300 0.87191 | 0.00 |
| S27 | 0.29112 0.36028 0.66771 | 0.00 |
| S28 | 0.18165 0.37310 0.16066 | 0.00 |
| S29 | 0.68195 0.55076 0.86460 | 0.00 |
| S30 | 0.62534 0.33580 0.43698 | -0.01 |
| S31 | 0.01608 0.70307 0.11002 | -0.01 |
| S32 | 0.82190 0.81608 0.93328 | 0.00 |
| S33 | 0.58538 0.51510 0.38184 | 0.00 |
| S34 | 0.45525 0.53059 0.14793 | 0.01 |
| S35 | 0.35541 0.78218 0.87206 | 0.00 |
| S36 | 0.78661 0.38457 0.16356 | 0.01 |
| Mn1 | 0.17599 0.37967 0.51956 | 4.41 |
| Mn2 | 0.09861 0.22208 0.76416 | -4.36 |
| Mn3 | 0.68354 0.89452 0.52430 | 4.38 |
| Mn4 | 0.59974 0.23903 0.27242 | -4.37 |
| Mn5 | 0.16825 0.87114 0.02101 | 4.41 |
| Mn6 | 0.09746 0.72098 0.26541 | -4.35 |
| Mn7 | 0.67409 0.38476 0.01867 | 4.40 |
| Mn8 | 0.59641 0.73147 0.76280 | -4.36 |

The spins are collinear and not all parallel, with 0.0 μB in the cell: opposed moments (4 Mn up, 4 Mn down); started from the lowest order of the magnetic calculations.

The U is the same as in the magnetic calculations, where it is calculated by linear response. A U belongs to its program's projectors, so this one is our DFT code's alone.

The tensors are averaged over the crystal's symmetry without its spins, which this order may break slightly.

### Displaced cells and force constants

Each atom that symmetry doesn't relate to an earlier one was moved by 0.015 Å, in as many directions as its site's symmetry needs, and in both senses unless symmetry turns one into the other. That takes 360 cells, where there would be 360 without symmetry. Our DFT code returned these energies in eV (at zero smearing) and forces along x, y and z in eV/Å, with the shifts in Å:

```
at rest; energy -73788.798585
O1 -0.00039 -0.00134 0.00127
O2 -0.00105 -0.00105 0.00136
O3 0.00004 -0.00117 -0.00166
O4 0.00097 0.00244 -0.00364
Si1 0.00021 -0.00043 0.00173
Si2 0.00038 -0.00071 0.00199
Si3 0.00004 0.00215 -0.00069
Si4 0.00065 -0.00003 0.00164
Si5 0.00086 0.00123 -0.00111
Si6 -0.00062 0.00050 -0.00088
Si7 0.00074 -0.00025 0.00073
Si8 0.00101 -0.00019 -0.00093
Si9 -0.00071 -0.00042 0.00006
Si10 0.00004 -0.00119 0.00044
Si11 -0.00017 -0.00175 0.00274
Si12 -0.00230 -0.00110 0.00086
S1 0.00047 -0.00011 0.00031
S2 -0.00100 0.00014 -0.00051
S3 0.00158 -0.00037 0.00135
S4 0.00058 0.00029 0.00048
S5 -0.00043 0.00019 -0.00054
S6 -0.00039 0.00022 0.00093
S7 0.00021 0.00028 -0.00190
S8 0.00048 0.00024 0.00003
S9 -0.00072 0.00046 -0.00079
S10 0.00021 -0.00023 -0.00066
S11 0.00037 -0.00004 -0.00094
S12 0.00042 0.00003 0.00016
S13 -0.00011 0.00030 -0.00069
S14 0.00042 0.00034 -0.00088
S15 0.00029 -0.00040 0.00161
S16 0.00099 -0.00063 -0.00045
S17 0.00088 -0.00077 -0.00085
S18 -0.00150 -0.00019 -0.00105
S19 0.00129 0.00067 0.00087
S20 -0.00040 0.00165 -0.00115
S21 0.00059 0.00045 -0.00049
S22 -0.00057 0.00009 0.00044
S23 0.00003 0.00087 -0.00005
S24 0.00001 0.00004 0.00122
S25 0.00052 -0.00041 -0.00124
S26 -0.00039 0.00145 0.00027
S27 -0.00182 -0.00011 -0.00045
S28 -0.00052 -0.00066 0.00048
S29 0.00058 -0.00056 0.00019
S30 0.00011 -0.00001 0.00033
S31 0.00002 -0.00044 -0.00008
S32 -0.00007 0.00084 -0.00056
S33 -0.00053 0.00052 0.00083
S34 0.00063 -0.00007 0.00050
S35 0.00034 -0.00007 -0.00067
S36 0.00036 0.00023 -0.00047
Mn1 0.00012 -0.00062 -0.00015
Mn2 0.00002 -0.00065 0.00058
Mn3 0.00030 0.00017 -0.00071
Mn4 -0.00003 -0.00015 -0.00001
Mn5 -0.00080 0.00021 -0.00021
Mn6 -0.00089 0.00069 0.00052
Mn7 -0.00093 -0.00006 0.00042
Mn8 -0.00044 -0.00051 0.00005

O1 moved by 0.01500 0.00002 0.00001; energy -73788.796819
O1 -0.23459 -0.28393 0.17855
O2 0.00023 0.00235 0.00048
O3 0.00100 0.00058 -0.00309
O4 0.00051 0.00153 -0.00358
Si1 -0.00106 -0.00356 -0.00073
Si2 -0.00007 -0.00119 0.00405
Si3 0.08330 0.12441 -0.05131
Si4 0.00126 -0.00041 0.00295
Si5 0.00069 -0.00258 -0.00161
Si6 -0.00080 -0.00374 -0.00235
Si7 0.00143 -0.00060 0.00077
Si8 0.10747 0.11247 -0.09903
Si9 -0.00090 -0.00207 0.00221
Si10 -0.00749 -0.00436 0.01410
Si11 0.00030 -0.00082 0.00328
Si12 -0.00222 0.00004 0.00125
S1 0.00035 -0.00051 -0.00005
S2 -0.00130 0.00192 -0.00023
S3 0.00088 -0.00124 0.00074
S4 0.03398 0.02355 -0.00650
S5 -0.00272 0.00338 -0.00068
S6 -0.00094 0.00033 -0.00030
S7 0.00021 0.00041 -0.00263
S8 0.00168 -0.00029 -0.00241
S9 -0.00087 0.00041 -0.00121
S10 -0.00340 0.00362 -0.00061
S11 0.00025 0.00116 -0.00233
S12 0.00033 -0.00013 0.00040
S13 0.00031 0.00173 -0.00050
S14 0.00084 0.00061 -0.00029
S15 0.00048 -0.00006 0.00200
S16 0.00085 0.00091 0.00034
S17 0.00051 -0.00034 -0.00048
S18 -0.00002 0.00278 0.00074
S19 0.00613 0.00490 0.00117
S20 -0.00045 0.00125 0.00000
S21 0.00227 -0.00098 0.00095
S22 -0.00081 0.00046 -0.00034
S23 -0.00063 0.00220 -0.00097
S24 -0.00089 0.00339 -0.00682
S25 0.02613 0.01781 -0.01818
S26 0.00023 0.00253 -0.00220
S27 -0.00457 0.00536 -0.00158
S28 -0.00067 -0.00061 0.00036
S29 0.00253 -0.00251 -0.00125
S30 -0.00020 0.00028 0.00021
S31 -0.00017 -0.00093 -0.00026
S32 -0.00010 0.00098 -0.00066
S33 -0.00064 0.00064 0.00080
S34 0.00031 -0.00019 0.00033
S35 -0.00001 0.00062 0.00111
S36 0.00043 -0.00007 -0.00100
Mn1 0.00046 -0.00372 -0.00361
Mn2 -0.00046 -0.00362 0.00139
Mn3 -0.00294 -0.00594 0.00268
Mn4 0.00057 -0.00131 0.00062
Mn5 -0.00025 0.00012 -0.00034
Mn6 -0.00130 0.00246 0.00055
Mn7 -0.00122 0.00011 0.00174
Mn8 -0.00422 0.00040 -0.00669

O1 moved by -0.01500 -0.00002 -0.00001; energy -73788.796825
O1 0.23486 0.28226 -0.17865
O2 -0.00234 -0.00446 0.00223
O3 -0.00092 -0.00291 -0.00023
O4 0.00144 0.00335 -0.00371
Si1 0.00160 0.00270 0.00427
Si2 0.00081 -0.00024 -0.00008
Si3 -0.08338 -0.11511 0.04774
Si4 0.00005 0.00034 0.00035
Si5 0.00106 0.00503 -0.00061
Si6 -0.00046 0.00479 0.00061
Si7 0.00006 0.00013 0.00069
Si8 -0.10643 -0.11871 0.10209
Si9 -0.00051 0.00123 -0.00208
Si10 0.00761 0.00202 -0.01336
Si11 -0.00064 -0.00268 0.00219
Si12 -0.00238 -0.00224 0.00047
S1 0.00058 0.00029 0.00066
S2 -0.00070 -0.00164 -0.00081
S3 0.00224 0.00050 0.00199
S4 -0.03200 -0.02253 0.00728
S5 0.00182 -0.00308 -0.00035
S6 0.00018 0.00011 0.00215
S7 0.00022 0.00014 -0.00117
S8 -0.00072 0.00077 0.00246
S9 -0.00057 0.00051 -0.00036
S10 0.00369 -0.00429 -0.00077
S11 0.00050 -0.00124 0.00044
S12 0.00051 0.00020 -0.00009
S13 -0.00050 -0.00116 -0.00089
S14 0.00000 0.00007 -0.00148
S15 0.00009 -0.00075 0.00122
S16 0.00110 -0.00215 -0.00124
S17 0.00126 -0.00120 -0.00121
S18 -0.00296 -0.00315 -0.00283
S19 -0.00362 -0.00361 0.00055
S20 -0.00036 0.00204 -0.00231
S21 -0.00103 0.00185 -0.00188
S22 -0.00034 -0.00028 0.00122
S23 0.00069 -0.00045 0.00087
S24 0.00103 -0.00327 0.00916
S25 -0.02587 -0.01910 0.01591
S26 -0.00101 0.00035 0.00277
S27 0.00108 -0.00545 0.00064
S28 -0.00038 -0.00071 0.00059
S29 -0.00138 0.00139 0.00166
S30 0.00042 -0.00030 0.00045
S31 0.00020 0.00006 0.00010
S32 -0.00003 0.00069 -0.00046
S33 -0.00041 0.00040 0.00085
S34 0.00094 0.00005 0.00068
S35 0.00066 -0.00074 -0.00246
S36 0.00030 0.00053 0.00006
Mn1 -0.00026 0.00252 0.00332
Mn2 0.00046 0.00235 -0.00021
Mn3 0.00355 0.00624 -0.00408
Mn4 -0.00063 0.00102 -0.00065
Mn5 -0.00135 0.00029 -0.00007
Mn6 -0.00049 -0.00109 0.00049
Mn7 -0.00063 -0.00023 -0.00092
Mn8 0.00333 -0.00145 0.00673

O1 moved by 0.00211 0.01485 -0.00001; energy -73788.793959
O1 -0.31511 -0.57897 0.30668
O2 0.00234 0.00443 -0.00052
O3 0.00217 0.00305 -0.00539
O4 -0.00004 0.00008 -0.00288
Si1 -0.01404 -0.00668 -0.01270
Si2 0.00050 -0.00141 0.00768
Si3 0.13627 0.29482 -0.11419
Si4 0.00140 -0.00041 0.00233
Si5 -0.00110 -0.00349 -0.00200
Si6 -0.00219 -0.00380 -0.00177
Si7 0.00180 -0.00004 0.00089
Si8 0.12230 0.19350 -0.14253
Si9 -0.00108 -0.00436 0.00482
Si10 -0.00609 -0.00462 0.01134
Si11 0.00005 0.00036 0.00183
Si12 -0.00218 0.00154 0.00123
S1 0.00045 -0.00075 -0.00014
S2 -0.00068 0.00576 0.00161
S3 0.00357 -0.00197 -0.00357
S4 0.02504 0.01072 -0.00308
S5 0.00261 0.01252 -0.01116
S6 -0.00230 -0.00012 -0.00071
S7 -0.00049 0.00025 -0.00290
S8 0.00116 -0.00026 -0.00198
S9 -0.00136 0.00013 -0.00184
S10 0.01077 0.03252 0.00719
S11 0.00023 0.00144 -0.00215
S12 0.00063 -0.00040 0.00047
S13 0.00311 0.00244 0.00001
S14 0.00086 0.00060 -0.00021
S15 0.00042 0.00000 0.00209
S16 0.00411 0.00198 0.00098
S17 0.00029 0.00017 0.00041
S18 -0.00047 0.00209 0.00049
S19 0.00515 0.00429 0.00121
S20 -0.00016 0.00034 0.00072
S21 0.00376 -0.00060 -0.00087
S22 -0.00117 0.00098 -0.00103
S23 -0.00026 0.00166 -0.00186
S24 0.00053 0.00029 -0.00980
S25 0.02068 0.00825 -0.01354
S26 0.00129 0.00174 -0.00226
S27 0.01219 0.03819 -0.01132
S28 -0.00086 -0.00059 -0.00023
S29 0.00254 -0.00306 -0.00120
S30 0.00016 -0.00027 0.00009
S31 -0.00032 -0.00142 -0.00024
S32 -0.00008 0.00109 -0.00065
S33 -0.00051 0.00104 0.00141
S34 0.00033 -0.00034 0.00053
S35 0.00185 -0.00008 0.00272
S36 0.00056 0.00005 -0.00071
Mn1 -0.00466 -0.00404 -0.00846
Mn2 -0.00675 -0.00794 0.00590
Mn3 -0.00218 -0.00455 0.00166
Mn4 0.00066 -0.00230 0.00081
Mn5 0.00034 0.00057 -0.00030
Mn6 -0.00058 0.00381 0.00060
Mn7 -0.00139 0.00020 0.00219
Mn8 -0.00410 0.00157 -0.00570

O1 moved by -0.00211 -0.01485 0.00001; energy -73788.794066
O1 0.31110 0.56349 -0.30533
O2 -0.00443 -0.00650 0.00323
O3 -0.00209 -0.00536 0.00205
O4 0.00198 0.00479 -0.00441
Si1 0.01429 0.00583 0.01603
Si2 0.00025 -0.00003 -0.00368
Si3 -0.12200 -0.26608 0.10019
Si4 -0.00009 0.00035 0.00094
Si5 0.00279 0.00595 -0.00024
Si6 0.00097 0.00476 0.00000
Si7 -0.00030 -0.00046 0.00058
Si8 -0.13137 -0.20575 0.15476
Si9 -0.00034 0.00350 -0.00465
Si10 0.00612 0.00227 -0.01040
Si11 -0.00039 -0.00383 0.00364
Si12 -0.00242 -0.00373 0.00048
S1 0.00048 0.00052 0.00076
S2 -0.00130 -0.00546 -0.00255
S3 -0.00046 0.00120 0.00626
S4 -0.02365 -0.01024 0.00401
S5 -0.00342 -0.01210 0.00974
S6 0.00154 0.00057 0.00256
S7 0.00090 0.00031 -0.00090
S8 -0.00021 0.00074 0.00205
S9 -0.00009 0.00078 0.00027
S10 -0.01025 -0.03210 -0.00835
S11 0.00052 -0.00152 0.00027
S12 0.00021 0.00046 -0.00016
S13 -0.00335 -0.00184 -0.00140
S14 -0.00002 0.00009 -0.00155
S15 0.00015 -0.00080 0.00114
S16 -0.00209 -0.00323 -0.00187
S17 0.00148 -0.00170 -0.00211
S18 -0.00252 -0.00249 -0.00259
S19 -0.00255 -0.00294 0.00053
S20 -0.00066 0.00296 -0.00302
S21 -0.00248 0.00147 -0.00007
S22 0.00002 -0.00079 0.00190
S23 0.00031 0.00009 0.00171
S24 -0.00050 -0.00001 0.01200
S25 -0.01975 -0.00893 0.01105
S26 -0.00208 0.00119 0.00280
S27 -0.01591 -0.03934 0.01063
S28 -0.00020 -0.00073 0.00117
S29 -0.00138 0.00193 0.00158
S30 0.00005 0.00025 0.00058
S31 0.00035 0.00054 0.00009
S32 -0.00005 0.00059 -0.00047
S33 -0.00054 0.00001 0.00024
S34 0.00092 0.00021 0.00048
S35 -0.00115 -0.00009 -0.00403
S36 0.00017 0.00041 -0.00022
Mn1 0.00493 0.00278 0.00819
Mn2 0.00685 0.00661 -0.00476
Mn3 0.00278 0.00489 -0.00307
Mn4 -0.00073 0.00200 -0.00082
Mn5 -0.00194 -0.00015 -0.00013
Mn6 -0.00121 -0.00243 0.00043
Mn7 -0.00046 -0.00032 -0.00135
Mn8 0.00321 -0.00259 0.00579

O1 moved by 0.00461 0.00298 0.01396; energy -73788.797995
O1 0.03815 0.07022 -0.11274
O2 -0.00067 -0.00054 0.00091
O3 -0.00098 -0.00334 0.00104
O4 0.00077 0.00247 -0.00298
Si1 -0.00124 -0.00211 0.00031
Si2 -0.00014 -0.00107 -0.00214
Si3 0.00560 -0.00179 0.03093
Si4 0.00064 -0.00018 0.00154
Si5 0.00027 0.00113 -0.00081
Si6 -0.00030 0.00017 -0.00013
Si7 0.00023 -0.00135 -0.00105
Si8 -0.03432 -0.05438 0.07528
Si9 -0.00111 0.00089 -0.00405
Si10 -0.00121 -0.00215 0.00419
Si11 -0.00023 -0.00248 0.00130
Si12 -0.00188 -0.00183 -0.00030
S1 0.00045 0.00026 0.00068
S2 -0.00115 0.00034 -0.00037
S3 -0.00236 0.00117 0.00609
S4 0.00400 0.00330 -0.00668
S5 -0.00330 -0.01709 0.00565
S6 0.00200 0.00079 0.00223
S7 0.00077 0.00054 -0.00125
S8 0.00121 0.00024 -0.00043
S9 -0.00035 0.00081 0.00018
S10 0.00004 0.00930 -0.00398
S11 0.00023 0.00000 -0.00103
S12 0.00031 0.00010 0.00019
S13 -0.00058 0.00054 -0.00115
S14 0.00012 0.00056 -0.00119
S15 0.00048 -0.00040 0.00148
S16 0.00151 -0.00049 -0.00050
S17 0.00109 -0.00089 -0.00037
S18 -0.00134 -0.00037 -0.00126
S19 0.00206 0.00119 0.00079
S20 -0.00028 0.00232 -0.00038
S21 -0.00561 0.00268 -0.00159
S22 0.00025 -0.00018 0.00155
S23 0.00075 -0.00027 0.00256
S24 -0.00388 -0.01065 0.02088
S25 0.00647 0.00300 -0.00952
S26 -0.00073 0.00163 -0.00075
S27 -0.00302 0.00098 -0.00618
S28 -0.00006 -0.00010 0.00156
S29 0.00130 -0.00089 -0.00080
S30 0.00024 -0.00030 0.00072
S31 0.00019 -0.00009 0.00041
S32 0.00012 0.00075 -0.00030
S33 -0.00016 0.00070 0.00128
S34 0.00066 0.00014 0.00091
S35 0.00052 0.00045 -0.00046
S36 0.00012 0.00065 0.00020
Mn1 -0.00032 -0.00239 0.00067
Mn2 0.00004 -0.00056 0.00086
Mn3 -0.00030 -0.00070 0.00015
Mn4 0.00009 0.00012 -0.00077
Mn5 -0.00097 -0.00036 -0.00145
Mn6 -0.00191 0.00036 -0.00038
Mn7 -0.00079 -0.00004 -0.00012
Mn8 -0.00147 -0.00082 0.00049

O1 moved by -0.00461 -0.00298 -0.01396; energy -73788.797965
O1 -0.03717 -0.07001 0.11545
O2 -0.00144 -0.00157 0.00180
O3 0.00105 0.00100 -0.00436
O4 0.00118 0.00241 -0.00431
Si1 0.00171 0.00124 0.00321
Si2 0.00090 -0.00034 0.00613
Si3 -0.00661 0.00368 -0.03120
Si4 0.00067 0.00012 0.00174
Si5 0.00147 0.00134 -0.00139
Si6 -0.00093 0.00083 -0.00165
Si7 0.00124 0.00086 0.00250
Si8 0.03577 0.05346 -0.07856
Si9 -0.00032 -0.00174 0.00416
Si10 0.00129 -0.00023 -0.00323
Si11 -0.00011 -0.00102 0.00418
Si12 -0.00272 -0.00037 0.00202
S1 0.00048 -0.00049 -0.00007
S2 -0.00085 -0.00006 -0.00066
S3 0.00553 -0.00191 -0.00342
S4 -0.00292 -0.00282 0.00764
S5 0.00247 0.01767 -0.00694
S6 -0.00278 -0.00035 -0.00038
S7 -0.00035 0.00001 -0.00255
S8 -0.00026 0.00025 0.00051
S9 -0.00110 0.00010 -0.00175
S10 0.00030 -0.00980 0.00258
S11 0.00052 -0.00009 -0.00084
S12 0.00053 -0.00004 0.00012
S13 0.00037 0.00005 -0.00023
S14 0.00074 0.00013 -0.00057
S15 0.00010 -0.00041 0.00173
S16 0.00046 -0.00076 -0.00041
S17 0.00068 -0.00064 -0.00132
S18 -0.00166 -0.00003 -0.00085
S19 0.00054 0.00016 0.00095
S20 -0.00053 0.00097 -0.00193
S21 0.00678 -0.00181 0.00068
S22 -0.00138 0.00037 -0.00067
S23 -0.00069 0.00202 -0.00264
S24 0.00379 0.01054 -0.01802
S25 -0.00536 -0.00373 0.00696
S26 -0.00006 0.00128 0.00127
S27 -0.00057 -0.00113 0.00521
S28 -0.00098 -0.00122 -0.00060
S29 -0.00014 -0.00023 0.00116
S30 -0.00003 0.00029 -0.00006
S31 -0.00016 -0.00078 -0.00057
S32 -0.00025 0.00093 -0.00083
S33 -0.00090 0.00034 0.00038
S34 0.00060 -0.00027 0.00010
S35 0.00016 -0.00058 -0.00089
S36 0.00061 -0.00019 -0.00114
Mn1 0.00058 0.00118 -0.00100
Mn2 -0.00001 -0.00073 0.00032
Mn3 0.00092 0.00107 -0.00160
Mn4 -0.00016 -0.00041 0.00074
Mn5 -0.00063 0.00077 0.00105
Mn6 0.00013 0.00100 0.00142
Mn7 -0.00106 -0.00008 0.00097
Mn8 0.00059 -0.00021 -0.00036

O2 moved by 0.01500 0.00002 0.00001; energy -73788.796534
O1 0.00090 0.00191 0.00056
O2 -0.27278 -0.30372 0.19408
O3 -0.00035 -0.00231 -0.00182
O4 0.00208 0.00449 -0.00515
Si1 -0.00747 -0.00473 0.01501
Si2 0.00076 0.00015 0.00252
Si3 0.00045 -0.00245 -0.00254
Si4 0.00111 -0.00021 0.00193
Si5 0.08963 0.11194 -0.07632
Si6 0.13933 0.14318 -0.08246
Si7 0.00132 -0.00080 0.00229
Si8 0.00000 -0.00327 -0.00142
Si9 -0.00052 0.00127 0.00069
Si10 -0.00386 -0.00465 -0.00365
Si11 -0.00072 -0.00313 0.00483
Si12 -0.00253 -0.00249 0.00346
S1 0.00030 -0.00017 0.00002
S2 0.00107 -0.00163 -0.00181
S3 0.00141 0.00014 0.00124
S4 0.00049 0.00208 0.00066
S5 -0.00038 0.00019 0.00012
S6 -0.00033 0.00037 0.00087
S7 -0.00007 0.00016 -0.00202
S8 0.00009 0.00060 0.00039
S9 -0.00053 0.00028 -0.00145
S10 0.00459 0.00440 -0.00002
S11 0.00034 -0.00073 0.00003
S12 0.00266 -0.00162 0.00145
S13 0.03089 0.01684 -0.00962
S14 -0.00195 0.00449 -0.00830
S15 -0.00092 0.00432 -0.00825
S16 0.02457 0.01998 -0.01485
S17 0.00166 -0.00087 -0.00335
S18 -0.00548 0.00326 -0.00107
S19 0.00096 0.01018 0.00116
S20 -0.00065 0.00284 -0.00260
S21 0.00052 0.00018 -0.00044
S22 -0.00094 -0.00048 0.00010
S23 -0.00021 0.00125 0.00011
S24 0.00041 0.00025 0.00159
S25 0.00146 0.00081 -0.00045
S26 -0.00019 0.00213 0.00224
S27 -0.00009 0.00232 0.00107
S28 -0.00062 -0.00119 -0.00010
S29 0.00036 0.00153 0.00097
S30 0.00353 -0.00205 0.00020
S31 -0.00042 -0.00004 -0.00095
S32 -0.00091 0.00238 -0.00184
S33 -0.00155 0.00214 -0.00009
S34 0.00072 0.00018 -0.00023
S35 0.00082 0.00124 -0.00309
S36 0.00019 0.00025 -0.00083
Mn1 -0.00305 -0.00649 0.00329
Mn2 -0.00439 0.00058 -0.00557
Mn3 0.00113 -0.00261 -0.00416
Mn4 -0.00059 0.00162 0.00040
Mn5 -0.00119 0.00035 0.00109
Mn6 -0.00041 -0.00072 0.00132
Mn7 -0.00031 -0.00011 0.00011
Mn8 -0.00032 -0.00378 0.00065

O2 moved by -0.01500 -0.00002 -0.00001; energy -73788.796587
O1 -0.00167 -0.00458 0.00197
O2 0.26644 0.29697 -0.18885
O3 0.00043 -0.00003 -0.00151
O4 -0.00013 0.00040 -0.00215
Si1 0.00791 0.00390 -0.01164
Si2 -0.00001 -0.00156 0.00147
Si3 -0.00041 0.00677 0.00119
Si4 0.00020 0.00016 0.00135
Si5 -0.08791 -0.11429 0.07742
Si6 -0.13648 -0.13265 0.07520
Si7 0.00018 0.00030 -0.00083
Si8 0.00204 0.00284 -0.00045
Si9 -0.00091 -0.00211 -0.00056
Si10 0.00401 0.00224 0.00456
Si11 0.00037 -0.00037 0.00065
Si12 -0.00206 0.00029 -0.00173
S1 0.00063 -0.00006 0.00059
S2 -0.00308 0.00190 0.00083
S3 0.00175 -0.00089 0.00146
S4 0.00071 -0.00151 0.00031
S5 -0.00047 0.00018 -0.00120
S6 -0.00045 0.00006 0.00099
S7 0.00049 0.00039 -0.00178
S8 0.00087 -0.00012 -0.00032
S9 -0.00091 0.00063 -0.00012
S10 -0.00421 -0.00491 -0.00133
S11 0.00041 0.00064 -0.00191
S12 -0.00177 0.00165 -0.00110
S13 -0.03023 -0.01593 0.00798
S14 0.00271 -0.00386 0.00659
S15 0.00163 -0.00507 0.01137
S16 -0.02320 -0.02170 0.01404
S17 0.00012 -0.00066 0.00164
S18 0.00262 -0.00340 -0.00108
S19 0.00146 -0.00892 0.00054
S20 -0.00016 0.00047 0.00028
S21 0.00066 0.00072 -0.00053
S22 -0.00020 0.00067 0.00078
S23 0.00027 0.00049 -0.00021
S24 -0.00038 -0.00017 0.00085
S25 -0.00044 -0.00160 -0.00202
S26 -0.00061 0.00079 -0.00170
S27 -0.00354 -0.00249 -0.00196
S28 -0.00043 -0.00013 0.00105
S29 0.00079 -0.00264 -0.00061
S30 -0.00336 0.00206 0.00045
S31 0.00044 -0.00082 0.00079
S32 0.00077 -0.00070 0.00071
S33 0.00050 -0.00109 0.00174
S34 0.00055 -0.00031 0.00123
S35 -0.00013 -0.00140 0.00178
S36 0.00054 0.00021 -0.00011
Mn1 0.00328 0.00519 -0.00354
Mn2 0.00442 -0.00189 0.00665
Mn3 -0.00058 0.00297 0.00272
Mn4 0.00051 -0.00191 -0.00042
Mn5 -0.00042 0.00007 -0.00151
Mn6 -0.00137 0.00208 -0.00028
Mn7 -0.00154 -0.00002 0.00074
Mn8 -0.00064 0.00274 -0.00052

O2 moved by 0.00211 0.01485 -0.00001; energy -73788.794206
O1 0.00316 0.00410 -0.00046
O2 -0.33751 -0.54002 0.30398
O3 -0.00079 -0.00350 -0.00129
O4 0.00320 0.00682 -0.00712
Si1 -0.00624 -0.00482 0.01261
Si2 0.00086 0.00071 0.00209
Si3 -0.00129 -0.00316 -0.00219
Si4 0.00128 0.00052 0.00182
Si5 0.11795 0.23378 -0.13955
Si6 0.16223 0.21842 -0.11356
Si7 0.00117 -0.00072 0.00190
Si8 -0.00205 -0.00372 -0.00187
Si9 -0.00069 0.00278 0.00001
Si10 -0.01659 -0.00634 -0.01535
Si11 -0.00044 -0.00403 0.00716
Si12 -0.00277 -0.00423 0.00555
S1 0.00012 -0.00031 -0.00042
S2 0.00101 -0.00199 -0.00172
S3 0.00148 0.00026 0.00128
S4 0.00334 0.00293 0.00121
S5 -0.00014 0.00006 0.00027
S6 -0.00020 0.00046 0.00091
S7 -0.00019 -0.00003 -0.00188
S8 -0.00017 0.00079 0.00133
S9 -0.00046 0.00026 -0.00156
S10 0.00380 0.00399 0.00006
S11 0.00072 -0.00190 0.00084
S12 0.00404 -0.00118 0.00046
S13 0.01743 0.00353 -0.00434
S14 0.00148 0.00584 -0.01816
S15 0.00159 0.00141 -0.01138
S16 0.02153 0.01190 -0.01162
S17 0.00078 -0.00083 -0.00270
S18 0.00836 0.03705 -0.00861
S19 0.01971 0.03888 0.00831
S20 -0.00065 0.00303 -0.00245
S21 0.00077 -0.00021 -0.00036
S22 -0.00105 -0.00088 0.00027
S23 -0.00003 0.00125 0.00016
S24 0.00047 0.00028 0.00169
S25 0.00484 0.00109 0.00015
S26 0.00151 0.00134 0.00376
S27 -0.00065 0.00107 0.00066
S28 -0.00048 -0.00135 0.00001
S29 0.00091 0.00558 0.00275
S30 0.00596 -0.00276 0.00055
S31 -0.00074 0.00031 -0.00134
S32 -0.00065 0.00203 -0.00240
S33 -0.00140 0.00145 -0.00165
S34 0.00021 0.00002 -0.00039
S35 0.00183 0.00063 -0.00316
S36 -0.00031 0.00018 -0.00178
Mn1 -0.00191 -0.00385 0.00209
Mn2 -0.00368 0.00210 -0.00389
Mn3 -0.00349 -0.00286 -0.00920
Mn4 0.00030 0.00323 0.00091
Mn5 -0.00130 0.00044 0.00149
Mn6 -0.00005 -0.00146 0.00153
Mn7 0.00027 0.00023 0.00001
Mn8 -0.00640 -0.00862 0.00456

O2 moved by -0.00211 -0.01485 0.00001; energy -73788.794229
O1 -0.00393 -0.00678 0.00300
O2 0.33269 0.54093 -0.30519
O3 0.00087 0.00116 -0.00204
O4 -0.00125 -0.00194 -0.00018
Si1 0.00664 0.00399 -0.00917
Si2 -0.00011 -0.00213 0.00190
Si3 0.00139 0.00745 0.00082
Si4 0.00003 -0.00058 0.00147
Si5 -0.12839 -0.24880 0.15264
Si6 -0.14843 -0.20292 0.10037
Si7 0.00031 0.00024 -0.00046
Si8 0.00404 0.00337 0.00000
Si9 -0.00073 -0.00363 0.00011
Si10 0.01653 0.00401 0.01612
Si11 0.00010 0.00052 -0.00170
Si12 -0.00182 0.00204 -0.00382
S1 0.00081 0.00008 0.00104
S2 -0.00302 0.00229 0.00073
S3 0.00168 -0.00101 0.00143
S4 -0.00221 -0.00236 -0.00025
S5 -0.00072 0.00032 -0.00135
S6 -0.00058 -0.00003 0.00095
S7 0.00061 0.00058 -0.00191
S8 0.00113 -0.00031 -0.00128
S9 -0.00098 0.00066 -0.00002
S10 -0.00339 -0.00447 -0.00139
S11 0.00003 0.00182 -0.00272
S12 -0.00312 0.00121 -0.00012
S13 -0.01774 -0.00314 0.00297
S14 -0.00060 -0.00528 0.01628
S15 -0.00102 -0.00203 0.01446
S16 -0.01987 -0.01319 0.01078
S17 0.00098 -0.00071 0.00103
S18 -0.01134 -0.03835 0.00668
S19 -0.01691 -0.03652 -0.00648
S20 -0.00016 0.00025 0.00015
S21 0.00042 0.00112 -0.00062
S22 -0.00009 0.00106 0.00061
S23 0.00009 0.00048 -0.00026
S24 -0.00044 -0.00021 0.00075
S25 -0.00375 -0.00192 -0.00263
S26 -0.00228 0.00153 -0.00320
S27 -0.00300 -0.00131 -0.00158
S28 -0.00057 0.00003 0.00095
S29 0.00026 -0.00670 -0.00231
S30 -0.00577 0.00276 0.00009
S31 0.00076 -0.00118 0.00118
S32 0.00051 -0.00035 0.00124
S33 0.00036 -0.00041 0.00333
S34 0.00104 -0.00015 0.00141
S35 -0.00116 -0.00076 0.00183
S36 0.00104 0.00029 0.00085
Mn1 0.00216 0.00266 -0.00240
Mn2 0.00374 -0.00340 0.00509
Mn3 0.00412 0.00318 0.00784
Mn4 -0.00036 -0.00353 -0.00093
Mn5 -0.00030 -0.00003 -0.00191
Mn6 -0.00175 0.00284 -0.00049
Mn7 -0.00212 -0.00034 0.00081
Mn8 0.00558 0.00758 -0.00449

O2 moved by 0.00461 0.00298 0.01396; energy -73788.798062
O1 -0.00013 -0.00099 0.00090
O2 0.03513 0.06795 -0.10171
O3 -0.00019 -0.00082 -0.00091
O4 -0.00015 0.00008 -0.00102
Si1 -0.00126 -0.00178 0.00600
Si2 0.00077 -0.00138 0.00091
Si3 0.00064 0.00169 -0.00047
Si4 0.00068 -0.00150 0.00020
Si5 -0.01892 -0.04550 0.05753
Si6 -0.00472 -0.01063 0.03392
Si7 0.00065 -0.00023 0.00014
Si8 0.00035 0.00013 -0.00041
Si9 -0.00058 -0.00164 -0.00115
Si10 -0.00142 -0.00282 -0.00061
Si11 -0.00050 -0.00120 -0.00072
Si12 -0.00241 -0.00025 -0.00298
S1 0.00081 0.00056 0.00121
S2 -0.00030 -0.00012 -0.00171
S3 0.00158 -0.00050 0.00147
S4 0.00000 0.00063 0.00010
S5 -0.00061 0.00034 -0.00065
S6 -0.00025 0.00020 0.00113
S7 0.00006 0.00053 -0.00158
S8 0.00038 0.00055 0.00035
S9 -0.00113 0.00059 -0.00016
S10 0.00101 0.00061 -0.00067
S11 0.00007 0.00107 -0.00025
S12 -0.00559 0.00182 -0.00141
S13 0.00144 0.00179 -0.00701
S14 -0.00274 -0.01308 0.01530
S15 -0.00378 -0.01170 0.01960
S16 0.00750 0.00454 -0.00850
S17 0.00182 -0.00087 -0.00091
S18 -0.00276 0.00080 -0.00677
S19 0.00200 0.00986 -0.00414
S20 -0.00055 0.00130 -0.00097
S21 0.00069 0.00049 -0.00036
S22 -0.00016 0.00048 0.00100
S23 0.00043 0.00064 -0.00003
S24 -0.00008 0.00008 0.00099
S25 0.00111 -0.00044 -0.00134
S26 -0.00006 0.00190 0.00040
S27 -0.00169 -0.00048 -0.00078
S28 -0.00050 -0.00010 0.00102
S29 0.00047 -0.00042 0.00017
S30 -0.00603 0.00276 -0.00077
S31 0.00083 -0.00063 0.00080
S32 0.00082 -0.00029 0.00197
S33 0.00058 -0.00036 0.00352
S34 0.00106 0.00012 0.00112
S35 0.00002 0.00014 -0.00181
S36 0.00091 0.00048 0.00083
Mn1 -0.00037 -0.00109 0.00065
Mn2 -0.00088 -0.00071 0.00132
Mn3 0.00024 -0.00176 -0.00017
Mn4 -0.00127 -0.00106 -0.00143
Mn5 -0.00045 0.00026 -0.00045
Mn6 -0.00094 0.00115 -0.00018
Mn7 -0.00120 -0.00067 -0.00079
Mn8 -0.00045 -0.00053 0.00023

O2 moved by -0.00461 -0.00298 -0.01396; energy -73788.798036
O1 -0.00065 -0.00169 0.00164
O2 -0.03579 -0.06888 0.10462
O3 0.00027 -0.00151 -0.00242
O4 0.00210 0.00479 -0.00627
Si1 0.00167 0.00092 -0.00248
Si2 -0.00002 -0.00005 0.00307
Si3 -0.00057 0.00260 -0.00092
Si4 0.00061 0.00145 0.00308
Si5 0.02069 0.04851 -0.06142
Si6 0.00211 0.00986 -0.03425
Si7 0.00084 -0.00026 0.00131
Si8 0.00168 -0.00052 -0.00143
Si9 -0.00084 0.00079 0.00128
Si10 0.00156 0.00043 0.00155
Si11 0.00017 -0.00228 0.00621
Si12 -0.00220 -0.00195 0.00468
S1 0.00012 -0.00079 -0.00059
S2 -0.00169 0.00040 0.00069
S3 0.00157 -0.00025 0.00123
S4 0.00118 -0.00006 0.00087
S5 -0.00024 0.00003 -0.00042
S6 -0.00053 0.00023 0.00073
S7 0.00036 0.00003 -0.00221
S8 0.00058 -0.00007 -0.00028
S9 -0.00032 0.00032 -0.00141
S10 -0.00058 -0.00107 -0.00066
S11 0.00068 -0.00116 -0.00163
S12 0.00641 -0.00179 0.00177
S13 -0.00173 -0.00127 0.00565
S14 0.00366 0.01396 -0.01735
S15 0.00424 0.01071 -0.01602
S16 -0.00551 -0.00575 0.00755
S17 -0.00006 -0.00066 -0.00077
S18 -0.00017 -0.00110 0.00461
S19 0.00049 -0.00857 0.00582
S20 -0.00026 0.00199 -0.00133
S21 0.00050 0.00041 -0.00061
S22 -0.00098 -0.00029 -0.00012
S23 -0.00036 0.00109 -0.00008
S24 0.00011 -0.00001 0.00145
S25 -0.00008 -0.00037 -0.00114
S26 -0.00073 0.00101 0.00012
S27 -0.00196 0.00026 -0.00013
S28 -0.00055 -0.00122 -0.00007
S29 0.00069 -0.00070 0.00018
S30 0.00624 -0.00274 0.00141
S31 -0.00079 -0.00024 -0.00095
S32 -0.00095 0.00198 -0.00307
S33 -0.00164 0.00139 -0.00189
S34 0.00019 -0.00025 -0.00012
S35 0.00065 -0.00028 0.00046
S36 -0.00018 -0.00002 -0.00177
Mn1 0.00063 -0.00012 -0.00098
Mn2 0.00093 -0.00059 -0.00013
Mn3 0.00036 0.00213 -0.00128
Mn4 0.00122 0.00076 0.00141
Mn5 -0.00116 0.00016 0.00005
Mn6 -0.00085 0.00023 0.00121
Mn7 -0.00065 0.00055 0.00165
Mn8 -0.00046 -0.00050 -0.00011

O3 moved by 0.01500 0.00002 0.00001; energy -73788.796764
O1 0.00057 0.00068 -0.00058
O2 -0.00144 -0.00184 0.00141
O3 -0.24272 -0.28316 0.16197
O4 0.00217 0.00593 -0.00419
Si1 0.00131 -0.00103 0.00166
Si2 0.09541 0.09514 -0.09513
Si3 0.00012 0.00067 0.00190
Si4 -0.00611 -0.00288 0.01600
Si5 0.00153 0.00202 -0.00018
Si6 -0.00069 0.00141 -0.00058
Si7 -0.00031 -0.00323 -0.00183
Si8 0.00068 -0.00071 0.00145
Si9 0.10330 0.13798 -0.03911
Si10 0.00047 -0.00141 0.00148
Si11 0.00009 -0.00587 0.00226
Si12 -0.00281 -0.00535 -0.00121
S1 0.00536 0.00404 0.00017
S2 -0.00114 -0.00008 0.00083
S3 0.00217 -0.00088 0.00146
S4 0.00026 0.00060 -0.00031
S5 -0.00103 0.00119 -0.00188
S6 -0.00248 0.00253 -0.00496
S7 0.02499 0.01792 -0.02088
S8 0.00095 0.00114 -0.00266
S9 -0.00359 0.00600 -0.00238
S10 -0.00005 -0.00014 -0.00085
S11 0.00228 -0.00216 -0.00244
S12 -0.00017 0.00059 0.00006
S13 -0.00021 -0.00014 -0.00080
S14 0.00055 0.00035 -0.00105
S15 0.00082 -0.00037 0.00105
S16 0.00050 -0.00074 -0.00061
S17 0.00045 -0.00009 0.00101
S18 -0.00143 -0.00057 -0.00178
S19 0.00126 0.00033 0.00052
S20 -0.00071 0.00347 -0.00084
S21 0.00161 0.00023 -0.00250
S22 0.03250 0.02246 -0.00242
S23 -0.00294 0.00585 -0.00086
S24 -0.00076 -0.00022 0.00040
S25 0.00051 -0.00028 -0.00197
S26 0.00060 0.00092 -0.00170
S27 -0.00199 -0.00024 -0.00086
S28 -0.00408 0.00285 0.00055
S29 0.00049 0.00035 -0.00100
S30 0.00006 0.00039 0.00059
S31 0.00054 0.00109 0.00019
S32 0.00017 0.00058 0.00009
S33 -0.00050 0.00054 0.00135
S34 0.00028 0.00152 0.00131
S35 -0.00026 0.00060 -0.00027
S36 0.00226 0.00381 0.00115
Mn1 0.00058 -0.00077 -0.00019
Mn2 -0.00052 0.00104 0.00029
Mn3 0.00000 0.00043 0.00070
Mn4 -0.00366 0.00012 -0.00696
Mn5 -0.00060 -0.00314 -0.00360
Mn6 -0.00145 -0.00227 0.00130
Mn7 -0.00330 -0.00558 0.00467
Mn8 0.00016 -0.00159 0.00077

O3 moved by -0.01500 -0.00002 -0.00001; energy -73788.796768
O1 -0.00135 -0.00335 0.00311
O2 -0.00066 -0.00026 0.00130
O3 0.24164 0.27822 -0.16730
O4 -0.00022 -0.00106 -0.00310
Si1 -0.00088 0.00019 0.00180
Si2 -0.09496 -0.10110 0.10340
Si3 -0.00003 0.00363 -0.00325
Si4 0.00743 0.00285 -0.01286
Si5 0.00019 0.00044 -0.00203
Si6 -0.00055 -0.00040 -0.00118
Si7 0.00191 0.00273 0.00335
Si8 0.00133 0.00032 -0.00331
Si9 -0.10345 -0.13161 0.03697
Si10 -0.00037 -0.00098 -0.00059
Si11 -0.00039 0.00236 0.00320
Si12 -0.00181 0.00319 0.00294
S1 -0.00450 -0.00431 0.00044
S2 -0.00085 0.00035 -0.00184
S3 0.00106 0.00009 0.00130
S4 0.00089 -0.00002 0.00127
S5 0.00017 -0.00080 0.00079
S6 0.00182 -0.00205 0.00663
S7 -0.02531 -0.01779 0.01734
S8 0.00002 -0.00069 0.00276
S9 0.00230 -0.00496 0.00078
S10 0.00047 -0.00034 -0.00048
S11 -0.00154 0.00207 0.00060
S12 0.00100 -0.00053 0.00026
S13 -0.00001 0.00073 -0.00059
S14 0.00030 0.00034 -0.00071
S15 -0.00024 -0.00043 0.00217
S16 0.00148 -0.00051 -0.00029
S17 0.00129 -0.00143 -0.00270
S18 -0.00156 0.00018 -0.00032
S19 0.00132 0.00101 0.00122
S20 -0.00011 -0.00017 -0.00149
S21 -0.00045 0.00067 0.00153
S22 -0.03275 -0.02181 0.00326
S23 0.00293 -0.00413 0.00079
S24 0.00080 0.00030 0.00203
S25 0.00055 -0.00053 -0.00051
S26 -0.00138 0.00199 0.00222
S27 -0.00165 0.00003 -0.00005
S28 0.00289 -0.00438 0.00034
S29 0.00067 -0.00147 0.00137
S30 0.00016 -0.00040 0.00007
S31 -0.00048 -0.00198 -0.00034
S32 -0.00030 0.00109 -0.00121
S33 -0.00056 0.00050 0.00031
S34 0.00094 -0.00164 -0.00030
S35 0.00094 -0.00074 -0.00107
S36 -0.00151 -0.00331 -0.00207
Mn1 -0.00034 -0.00047 -0.00011
Mn2 0.00056 -0.00233 0.00089
Mn3 0.00060 -0.00008 -0.00214
Mn4 0.00359 -0.00044 0.00687
Mn5 -0.00104 0.00359 0.00319
Mn6 -0.00039 0.00366 -0.00025
Mn7 0.00145 0.00541 -0.00379
Mn8 -0.00103 0.00055 -0.00067

O3 moved by 0.00211 0.01485 -0.00001; energy -73788.794183
O1 0.00148 0.00292 -0.00274
O2 -0.00224 -0.00333 0.00257
O3 -0.31552 -0.54941 0.26016
O4 0.00431 0.00815 -0.00521
Si1 0.00157 -0.00072 0.00164
Si2 0.10335 0.17292 -0.14181
Si3 0.00021 -0.00143 0.00406
Si4 -0.00475 -0.00295 0.01280
Si5 0.00135 0.00278 -0.00193
Si6 -0.00056 0.00298 -0.00086
Si7 -0.01334 -0.00574 -0.01365
Si8 0.00105 -0.00099 0.00487
Si9 0.15386 0.28672 -0.07588
Si10 0.00037 -0.00120 0.00098
Si11 -0.00185 -0.00688 0.00192
Si12 -0.00410 -0.00519 -0.00057
S1 0.00432 0.00318 0.00029
S2 -0.00085 -0.00091 0.00165
S3 0.00348 -0.00140 0.00180
S4 0.00004 0.00101 -0.00078
S5 -0.00082 0.00097 -0.00218
S6 0.00051 -0.00073 -0.00820
S7 0.01939 0.00846 -0.01537
S8 0.00199 0.00022 -0.00271
S9 0.01272 0.03759 -0.01379
S10 -0.00018 -0.00012 -0.00124
S11 0.00233 -0.00268 -0.00238
S12 0.00004 0.00061 0.00037
S13 -0.00032 -0.00059 -0.00069
S14 0.00076 0.00024 -0.00110
S15 0.00109 -0.00019 0.00168
S16 0.00060 -0.00084 -0.00034
S17 0.00218 -0.00069 0.00255
S18 -0.00139 -0.00027 -0.00145
S19 0.00153 0.00001 0.00031
S20 0.00007 0.00746 0.00149
S21 0.00372 -0.00113 -0.00534
S22 0.02206 0.00899 -0.00043
S23 0.00454 0.01398 -0.00961
S24 -0.00223 -0.00026 0.00014
S25 -0.00004 -0.00045 -0.00216
S26 0.00023 0.00077 -0.00123
S27 -0.00235 -0.00058 -0.00138
S28 0.01156 0.03154 0.01112
S29 0.00057 0.00065 -0.00096
S30 -0.00006 0.00022 0.00068
S31 0.00337 0.00163 0.00059
S32 0.00017 0.00043 -0.00005
S33 -0.00026 0.00055 0.00137
S34 0.00363 0.00230 0.00186
S35 -0.00058 0.00124 0.00065
S36 0.00168 0.00272 0.00087
Mn1 0.00103 -0.00024 -0.00027
Mn2 0.00001 0.00235 0.00025
Mn3 -0.00028 0.00054 0.00103
Mn4 -0.00344 0.00122 -0.00552
Mn5 -0.00564 -0.00344 -0.00815
Mn6 -0.00755 -0.00633 0.00606
Mn7 -0.00309 -0.00401 0.00309
Mn8 0.00031 -0.00264 0.00106

O3 moved by -0.00211 -0.01485 0.00001; energy -73788.794298
O1 -0.00224 -0.00556 0.00524
O2 0.00013 0.00122 0.00015
O3 0.30804 0.53197 -0.26794
O4 -0.00234 -0.00324 -0.00208
Si1 -0.00113 -0.00014 0.00183
Si2 -0.11161 -0.18385 0.15921
Si3 -0.00012 0.00571 -0.00538
Si4 0.00600 0.00292 -0.00946
Si5 0.00037 -0.00030 -0.00029
Si6 -0.00068 -0.00196 -0.00091
Si7 0.01465 0.00526 0.01498
Si8 0.00097 0.00059 -0.00670
Si9 -0.13889 -0.26330 0.06717
Si10 -0.00028 -0.00116 -0.00011
Si11 0.00148 0.00339 0.00353
Si12 -0.00048 0.00295 0.00228
S1 -0.00338 -0.00339 0.00032
S2 -0.00115 0.00120 -0.00266
S3 -0.00022 0.00059 0.00095
S4 0.00111 -0.00043 0.00173
S5 -0.00005 -0.00057 0.00105
S6 -0.00125 0.00135 0.00974
S7 -0.01909 -0.00779 0.01159
S8 -0.00104 0.00028 0.00277
S9 -0.01421 -0.03755 0.01250
S10 0.00060 -0.00035 -0.00009
S11 -0.00158 0.00259 0.00052
S12 0.00080 -0.00055 -0.00006
S13 0.00010 0.00117 -0.00069
S14 0.00009 0.00044 -0.00067
S15 -0.00052 -0.00062 0.00154
S16 0.00138 -0.00041 -0.00056
S17 -0.00039 -0.00087 -0.00421
S18 -0.00160 -0.00011 -0.00065
S19 0.00106 0.00132 0.00143
S20 -0.00087 -0.00413 -0.00372
S21 -0.00255 0.00200 0.00433
S22 -0.02304 -0.00893 0.00134
S23 -0.00437 -0.01208 0.00915
S24 0.00226 0.00034 0.00229
S25 0.00108 -0.00037 -0.00031
S26 -0.00102 0.00213 0.00178
S27 -0.00130 0.00037 0.00047
S28 -0.01247 -0.03197 -0.00992
S29 0.00060 -0.00177 0.00133
S30 0.00027 -0.00023 -0.00002
S31 -0.00336 -0.00249 -0.00075
S32 -0.00031 0.00126 -0.00108
S33 -0.00079 0.00048 0.00029
S34 -0.00234 -0.00243 -0.00085
S35 0.00126 -0.00137 -0.00200
S36 -0.00095 -0.00227 -0.00181
Mn1 -0.00079 -0.00098 -0.00005
Mn2 0.00003 -0.00363 0.00090
Mn3 0.00087 -0.00020 -0.00245
Mn4 0.00336 -0.00151 0.00548
Mn5 0.00407 0.00383 0.00777
Mn6 0.00581 0.00766 -0.00505
Mn7 0.00123 0.00390 -0.00225
Mn8 -0.00120 0.00161 -0.00095

O3 moved by 0.00461 0.00298 0.01396; energy -73788.797806
O1 -0.00108 -0.00324 0.00381
O2 -0.00154 -0.00135 0.00234
O3 0.02446 0.04027 -0.12597
O4 0.00144 0.00320 -0.00422
Si1 -0.00003 -0.00177 -0.00019
Si2 -0.04208 -0.06830 0.10101
Si3 -0.00076 0.00272 -0.00475
Si4 -0.00022 -0.00095 0.00491
Si5 0.00094 0.00079 -0.00297
Si6 -0.00006 -0.00004 -0.00221
Si7 -0.00117 -0.00170 -0.00137
Si8 0.00068 -0.00020 -0.00444
Si9 0.02617 0.03248 0.02023
Si10 0.00020 -0.00137 0.00016
Si11 -0.00073 -0.00207 0.00287
Si12 -0.00198 -0.00144 0.00199
S1 0.00105 0.00027 0.00011
S2 -0.00095 0.00103 0.00055
S3 -0.00424 0.00280 -0.00130
S4 0.00134 0.00021 0.00139
S5 0.00050 -0.00141 0.00210
S6 -0.00498 -0.00902 0.02174
S7 0.00450 0.00266 -0.00952
S8 0.00004 0.00040 -0.00093
S9 -0.00238 0.00104 -0.00601
S10 0.00061 0.00053 0.00035
S11 0.00095 -0.00035 -0.00176
S12 0.00083 -0.00026 0.00062
S13 0.00012 0.00055 -0.00014
S14 0.00057 0.00026 -0.00051
S15 -0.00007 -0.00028 0.00228
S16 0.00106 -0.00042 0.00008
S17 0.00115 -0.00037 -0.00049
S18 -0.00177 0.00031 -0.00025
S19 0.00112 0.00106 0.00134
S20 -0.00050 0.00189 -0.00081
S21 -0.00405 0.00158 0.00325
S22 0.00580 0.00527 -0.00723
S23 -0.00326 -0.01417 0.00490
S24 0.00222 0.00059 0.00197
S25 0.00093 -0.00019 -0.00063
S26 0.00025 0.00138 -0.00023
S27 -0.00156 0.00016 0.00044
S28 -0.00013 0.01028 -0.00181
S29 0.00038 -0.00053 0.00011
S30 0.00012 -0.00002 0.00027
S31 -0.00045 -0.00019 -0.00064
S32 -0.00038 0.00138 -0.00105
S33 -0.00060 0.00068 0.00086
S34 0.00124 0.00014 0.00058
S35 0.00045 -0.00023 -0.00026
S36 0.00065 0.00036 -0.00040
Mn1 -0.00002 -0.00105 -0.00138
Mn2 -0.00101 -0.00062 -0.00054
Mn3 0.00059 0.00014 -0.00140
Mn4 -0.00081 -0.00025 -0.00012
Mn5 -0.00126 -0.00168 0.00097
Mn6 -0.00080 0.00063 0.00077
Mn7 -0.00125 -0.00131 0.00207
Mn8 -0.00022 -0.00032 -0.00062

O3 moved by -0.00461 -0.00298 -0.01396; energy -73788.797848
O1 0.00030 0.00055 -0.00126
O2 -0.00056 -0.00074 0.00037
O3 -0.02138 -0.03852 0.12315
O4 0.00051 0.00167 -0.00306
Si1 0.00044 0.00092 0.00366
Si2 0.04126 0.06501 -0.09760
Si3 0.00083 0.00158 0.00336
Si4 0.00152 0.00088 -0.00157
Si5 0.00079 0.00167 0.00076
Si6 -0.00117 0.00104 0.00046
Si7 0.00270 0.00120 0.00287
Si8 0.00134 -0.00018 0.00257
Si9 -0.02893 -0.03558 -0.02015
Si10 -0.00011 -0.00101 0.00071
Si11 0.00039 -0.00142 0.00262
Si12 -0.00262 -0.00075 -0.00029
S1 -0.00010 -0.00049 0.00050
S2 -0.00104 -0.00076 -0.00158
S3 0.00734 -0.00354 0.00403
S4 -0.00017 0.00037 -0.00043
S5 -0.00134 0.00177 -0.00316
S6 0.00411 0.00928 -0.01938
S7 -0.00401 -0.00203 0.00562
S8 0.00091 0.00008 0.00099
S9 0.00099 -0.00008 0.00437
S10 -0.00018 -0.00100 -0.00168
S11 -0.00020 0.00026 -0.00013
S12 0.00000 0.00032 -0.00032
S13 -0.00034 0.00005 -0.00125
S14 0.00028 0.00042 -0.00126
S15 0.00065 -0.00053 0.00094
S16 0.00093 -0.00084 -0.00098
S17 0.00061 -0.00116 -0.00123
S18 -0.00122 -0.00071 -0.00185
S19 0.00146 0.00027 0.00040
S20 -0.00031 0.00140 -0.00152
S21 0.00526 -0.00069 -0.00422
S22 -0.00696 -0.00514 0.00806
S23 0.00335 0.01605 -0.00516
S24 -0.00220 -0.00052 0.00046
S25 0.00011 -0.00062 -0.00185
S26 -0.00104 0.00153 0.00077
S27 -0.00208 -0.00037 -0.00135
S28 -0.00102 -0.01157 0.00267
S29 0.00079 -0.00060 0.00027
S30 0.00010 0.00001 0.00039
S31 0.00049 -0.00068 0.00049
S32 0.00025 0.00029 -0.00006
S33 -0.00046 0.00036 0.00079
S34 0.00000 -0.00027 0.00042
S35 0.00023 0.00009 -0.00108
S36 0.00007 0.00009 -0.00055
Mn1 0.00026 -0.00019 0.00109
Mn2 0.00106 -0.00068 0.00172
Mn3 0.00001 0.00020 -0.00002
Mn4 0.00075 -0.00005 0.00012
Mn5 -0.00033 0.00212 -0.00141
Mn6 -0.00101 0.00074 0.00027
Mn7 -0.00060 0.00120 -0.00126
Mn8 -0.00067 -0.00070 0.00072

O4 moved by 0.01500 0.00002 0.00001; energy -73788.796721
O1 -0.00085 -0.00229 0.00141
O2 0.00005 0.00106 -0.00067
O3 0.00124 0.00204 -0.00225
O4 -0.25003 -0.29438 0.14831
Si1 0.00061 -0.00047 0.00292
Si2 -0.00056 -0.00368 0.00166
Si3 0.00038 0.00333 -0.00031
Si4 -0.00328 -0.00349 -0.00192
Si5 0.00062 0.00026 0.00147
Si6 -0.00059 -0.00060 0.00193
Si7 -0.00774 -0.00350 0.01468
Si8 0.00142 0.00050 -0.00069
Si9 -0.00018 -0.00509 -0.00199
Si10 0.00082 -0.00168 0.00068
Si11 0.07160 0.10073 -0.05965
Si12 0.13657 0.14229 -0.06691
S1 0.00070 0.00961 0.00133
S2 -0.00111 0.00111 -0.00189
S3 0.00163 -0.00049 0.00142
S4 0.00028 -0.00016 0.00032
S5 -0.00064 0.00027 -0.00053
S6 -0.00009 0.00030 0.00125
S7 0.00123 0.00149 -0.00122
S8 0.00070 0.00112 0.00185
S9 0.00142 0.00298 0.00057
S10 0.00012 -0.00067 -0.00106
S11 0.00017 0.00224 0.00004
S12 0.00140 -0.00011 -0.00184
S13 -0.00059 0.00062 -0.00161
S14 -0.00060 0.00038 -0.00174
S15 -0.00061 -0.00060 0.00077
S16 0.00091 -0.00048 -0.00120
S17 0.00145 0.00036 -0.00354
S18 -0.00169 -0.00023 -0.00146
S19 0.00108 0.00067 0.00057
S20 0.00184 -0.00048 -0.00244
S21 0.00034 0.00101 -0.00057
S22 -0.00086 0.00200 0.00058
S23 0.00009 0.00073 0.00050
S24 0.00015 0.00021 0.00121
S25 0.00017 -0.00047 -0.00128
S26 -0.00083 0.00207 0.00049
S27 -0.00177 -0.00030 -0.00096
S28 0.00403 0.00389 0.00100
S29 0.00046 -0.00096 0.00124
S30 0.00120 -0.00016 -0.00182
S31 0.03303 0.01631 -0.00726
S32 -0.00259 0.00525 -0.00210
S33 -0.00325 0.00589 -0.00034
S34 0.02453 0.02178 -0.01326
S35 0.00138 -0.00056 -0.00268
S36 -0.00465 0.00182 0.00006
Mn1 -0.00018 -0.00024 0.00103
Mn2 0.00046 -0.00188 0.00143
Mn3 0.00091 0.00004 -0.00108
Mn4 0.00023 -0.00357 0.00028
Mn5 -0.00412 -0.00542 0.00371
Mn6 -0.00554 0.00173 -0.00559
Mn7 0.00016 -0.00314 -0.00278
Mn8 -0.00101 0.00102 -0.00010

O4 moved by -0.01500 -0.00002 -0.00001; energy -73788.796720
O1 0.00007 -0.00039 0.00113
O2 -0.00215 -0.00314 0.00337
O3 -0.00115 -0.00435 -0.00109
O4 0.24646 0.29243 -0.15248
Si1 -0.00018 -0.00040 0.00056
Si2 0.00134 0.00221 0.00232
Si3 -0.00031 0.00097 -0.00107
Si4 0.00464 0.00339 0.00521
Si5 0.00109 0.00219 -0.00369
Si6 -0.00063 0.00160 -0.00366
Si7 0.00923 0.00303 -0.01329
Si8 0.00061 -0.00089 -0.00117
Si9 -0.00128 0.00425 0.00212
Si10 -0.00072 -0.00068 0.00019
Si11 -0.07100 -0.10727 0.06696
Si12 -0.13686 -0.13465 0.06402
S1 0.00007 -0.00987 -0.00073
S2 -0.00089 -0.00081 0.00086
S3 0.00152 -0.00026 0.00129
S4 0.00089 0.00074 0.00064
S5 -0.00021 0.00010 -0.00054
S6 -0.00069 0.00013 0.00061
S7 -0.00084 -0.00091 -0.00257
S8 0.00023 -0.00062 -0.00177
S9 -0.00284 -0.00203 -0.00213
S10 0.00031 0.00020 -0.00027
S11 0.00057 -0.00231 -0.00193
S12 -0.00060 0.00016 0.00217
S13 0.00035 -0.00003 0.00022
S14 0.00143 0.00030 -0.00002
S15 0.00120 -0.00020 0.00244
S16 0.00108 -0.00077 0.00030
S17 0.00034 -0.00191 0.00187
S18 -0.00130 -0.00015 -0.00064
S19 0.00150 0.00065 0.00116
S20 -0.00266 0.00376 0.00017
S21 0.00084 -0.00011 -0.00040
S22 -0.00024 -0.00182 0.00030
S23 -0.00003 0.00101 -0.00060
S24 -0.00012 -0.00013 0.00123
S25 0.00087 -0.00035 -0.00120
S26 0.00004 0.00083 0.00005
S27 -0.00187 0.00009 0.00005
S28 -0.00512 -0.00524 -0.00006
S29 0.00071 -0.00017 -0.00086
S30 -0.00092 0.00014 0.00244
S31 -0.03203 -0.01685 0.00691
S32 0.00238 -0.00360 0.00100
S33 0.00227 -0.00476 0.00191
S34 -0.02382 -0.02236 0.01431
S35 -0.00069 0.00042 0.00131
S36 0.00549 -0.00111 -0.00105
Mn1 0.00042 -0.00098 -0.00135
Mn2 -0.00041 0.00058 -0.00027
Mn3 -0.00030 0.00029 -0.00034
Mn4 -0.00037 0.00326 -0.00028
Mn5 0.00251 0.00576 -0.00407
Mn6 0.00373 -0.00038 0.00654
Mn7 -0.00207 0.00303 0.00359
Mn8 0.00011 -0.00204 0.00021

O4 moved by 0.00211 0.01485 -0.00001; energy -73788.793896
O1 -0.00135 -0.00370 0.00209
O2 0.00112 0.00334 -0.00297
O3 0.00366 0.00448 -0.00318
O4 -0.32619 -0.58668 0.27310
Si1 0.00031 -0.00009 0.00262
Si2 -0.00263 -0.00453 0.00143
Si3 0.00014 0.00500 -0.00104
Si4 -0.01664 -0.00530 -0.01209
Si5 0.00098 -0.00058 0.00484
Si6 -0.00044 -0.00222 0.00476
Si7 -0.00675 -0.00393 0.01329
Si8 0.00146 0.00129 -0.00120
Si9 -0.00180 -0.00614 -0.00219
Si10 0.00120 -0.00120 0.00075
Si11 0.10541 0.26716 -0.13832
Si12 0.16049 0.22261 -0.09321
S1 0.02115 0.03649 0.00969
S2 -0.00092 0.00132 -0.00195
S3 0.00195 -0.00091 0.00132
S4 0.00019 -0.00057 0.00050
S5 -0.00055 0.00039 -0.00024
S6 -0.00012 0.00034 0.00139
S7 0.00440 0.00198 -0.00095
S8 0.00246 0.00040 0.00316
S9 0.00051 0.00196 0.00027
S10 0.00034 -0.00091 -0.00100
S11 0.00083 0.00655 0.00233
S12 0.00290 -0.00155 -0.00392
S13 -0.00098 0.00101 -0.00221
S14 -0.00097 0.00093 -0.00170
S15 -0.00210 -0.00047 0.00040
S16 0.00036 -0.00066 -0.00159
S17 0.00237 -0.00001 -0.00342
S18 -0.00205 -0.00046 -0.00195
S19 0.00095 0.00051 0.00023
S20 0.00200 -0.00098 -0.00251
S21 0.00044 0.00117 -0.00041
S22 0.00217 0.00282 0.00130
S23 0.00029 0.00049 0.00052
S24 0.00030 0.00022 0.00118
S25 0.00009 -0.00065 -0.00119
S26 -0.00111 0.00256 0.00131
S27 -0.00164 -0.00030 -0.00112
S28 0.00351 0.00391 0.00116
S29 0.00077 -0.00189 0.00209
S30 0.00202 -0.00152 -0.00354
S31 0.01881 0.00270 -0.00289
S32 0.00577 0.01066 -0.01285
S33 0.00230 0.00792 -0.00844
S34 0.02312 0.01437 -0.01143
S35 0.00094 -0.00072 -0.00210
S36 0.00773 0.03490 -0.00768
Mn1 -0.00059 -0.00024 0.00156
Mn2 0.00072 -0.00287 0.00187
Mn3 0.00138 0.00042 -0.00128
Mn4 -0.00548 -0.00797 0.00496
Mn5 -0.00317 -0.00288 0.00225
Mn6 -0.00474 0.00341 -0.00386
Mn7 -0.00472 -0.00361 -0.00782
Mn8 -0.00056 0.00224 -0.00012

O4 moved by -0.00211 -0.01485 0.00001; energy -73788.793791
O1 0.00058 0.00102 0.00044
O2 -0.00323 -0.00544 0.00568
O3 -0.00359 -0.00683 -0.00014
O4 0.32412 0.59793 -0.28685
Si1 0.00011 -0.00076 0.00083
Si2 0.00335 0.00315 0.00254
Si3 -0.00006 -0.00071 -0.00034
Si4 0.01778 0.00527 0.01529
Si5 0.00074 0.00303 -0.00706
Si6 -0.00080 0.00324 -0.00649
Si7 0.00822 0.00349 -0.01188
Si8 0.00056 -0.00167 -0.00065
Si9 0.00039 0.00529 0.00232
Si10 -0.00110 -0.00118 0.00013
Si11 -0.11739 -0.29312 0.16002
Si12 -0.14928 -0.20876 0.08500
S1 -0.01992 -0.03574 -0.00886
S2 -0.00107 -0.00105 0.00094
S3 0.00122 0.00017 0.00137
S4 0.00097 0.00115 0.00047
S5 -0.00030 -0.00002 -0.00083
S6 -0.00066 0.00009 0.00047
S7 -0.00394 -0.00144 -0.00285
S8 -0.00148 0.00005 -0.00308
S9 -0.00196 -0.00109 -0.00186
S10 0.00009 0.00045 -0.00032
S11 -0.00007 -0.00660 -0.00414
S12 -0.00211 0.00158 0.00424
S13 0.00076 -0.00042 0.00082
S14 0.00178 -0.00026 -0.00006
S15 0.00270 -0.00032 0.00282
S16 0.00162 -0.00059 0.00070
S17 -0.00060 -0.00152 0.00174
S18 -0.00094 0.00007 -0.00015
S19 0.00163 0.00083 0.00151
S20 -0.00283 0.00429 0.00023
S21 0.00075 -0.00028 -0.00056
S22 -0.00333 -0.00263 -0.00043
S23 -0.00023 0.00125 -0.00063
S24 -0.00028 -0.00015 0.00126
S25 0.00096 -0.00016 -0.00129
S26 0.00033 0.00034 -0.00078
S27 -0.00200 0.00009 0.00021
S28 -0.00458 -0.00525 -0.00020
S29 0.00039 0.00077 -0.00172
S30 -0.00173 0.00151 0.00416
S31 -0.01891 -0.00380 0.00276
S32 -0.00580 -0.00899 0.01141
S33 -0.00338 -0.00668 0.01021
S34 -0.02224 -0.01459 0.01253
S35 -0.00027 0.00058 0.00078
S36 -0.00694 -0.03530 0.00686
Mn1 0.00083 -0.00099 -0.00186
Mn2 -0.00068 0.00158 -0.00070
Mn3 -0.00077 -0.00007 -0.00017
Mn4 0.00546 0.00767 -0.00504
Mn5 0.00158 0.00334 -0.00268
Mn6 0.00296 -0.00204 0.00494
Mn7 0.00290 0.00348 0.00872
Mn8 -0.00031 -0.00328 0.00021

O4 moved by 0.00461 0.00298 0.01396; energy -73788.798074
O1 -0.00065 -0.00136 0.00197
O2 -0.00170 -0.00265 0.00367
O3 0.00059 -0.00054 -0.00224
O4 0.00700 0.04520 -0.08204
Si1 0.00025 -0.00064 0.00112
Si2 -0.00050 -0.00047 0.00251
Si3 0.00004 0.00148 -0.00186
Si4 -0.00306 -0.00113 -0.00084
Si5 0.00038 0.00147 -0.00473
Si6 -0.00107 0.00081 -0.00471
Si7 -0.00103 -0.00166 0.00534
Si8 0.00144 -0.00061 -0.00191
Si9 -0.00028 -0.00103 0.00037
Si10 -0.00003 -0.00230 -0.00126
Si11 -0.01287 -0.04525 0.05783
Si12 0.00842 0.00627 0.02716
S1 0.00381 0.01313 -0.00215
S2 -0.00120 0.00010 -0.00031
S3 0.00169 -0.00048 0.00139
S4 0.00089 0.00050 0.00098
S5 -0.00017 0.00031 -0.00025
S6 -0.00049 0.00029 0.00075
S7 0.00132 0.00029 -0.00191
S8 0.00105 0.00023 0.00044
S9 -0.00054 0.00009 -0.00100
S10 0.00025 0.00019 -0.00021
S11 0.00054 0.00002 -0.00056
S12 -0.00396 0.00089 0.00387
S13 0.00069 0.00017 0.00023
S14 0.00246 0.00077 -0.00032
S15 0.00243 0.00022 0.00222
S16 0.00135 -0.00048 0.00030
S17 0.00030 -0.00036 -0.00215
S18 -0.00126 0.00003 -0.00018
S19 0.00149 0.00139 0.00177
S20 0.00000 0.00149 -0.00222
S21 0.00061 0.00031 -0.00038
S22 -0.00099 0.00049 -0.00002
S23 -0.00014 0.00111 -0.00013
S24 0.00008 0.00006 0.00140
S25 0.00032 -0.00024 -0.00084
S26 -0.00049 0.00134 0.00076
S27 -0.00202 0.00008 -0.00001
S28 0.00041 0.00027 0.00039
S29 0.00040 0.00022 0.00099
S30 -0.00474 0.00073 0.00407
S31 0.00284 0.00145 -0.00717
S32 -0.00377 -0.01299 0.00559
S33 -0.00367 -0.01502 0.00853
S34 0.00783 0.00509 -0.00788
S35 0.00090 -0.00010 -0.00085
S36 -0.00072 0.00399 -0.00632
Mn1 0.00058 -0.00069 -0.00047
Mn2 0.00024 -0.00040 -0.00017
Mn3 0.00016 -0.00003 -0.00194
Mn4 0.00009 0.00003 0.00177
Mn5 -0.00131 -0.00056 0.00070
Mn6 -0.00168 0.00083 0.00102
Mn7 -0.00118 -0.00169 0.00080
Mn8 -0.00131 -0.00064 -0.00095

O4 moved by -0.00461 -0.00298 -0.01396; energy -73788.798145
O1 -0.00012 -0.00131 0.00057
O2 -0.00041 0.00054 -0.00095
O3 -0.00051 -0.00180 -0.00108
O4 -0.00349 -0.03941 0.07562
Si1 0.00017 -0.00022 0.00234
Si2 0.00126 -0.00095 0.00149
Si3 0.00004 0.00282 0.00048
Si4 0.00440 0.00106 0.00416
Si5 0.00135 0.00100 0.00251
Si6 -0.00018 0.00020 0.00293
Si7 0.00251 0.00116 -0.00383
Si8 0.00058 0.00022 0.00005
Si9 -0.00114 0.00018 -0.00026
Si10 0.00010 -0.00006 0.00214
Si11 0.01275 0.04280 -0.05409
Si12 -0.01464 -0.01047 -0.02461
S1 -0.00296 -0.01330 0.00269
S2 -0.00079 0.00018 -0.00069
S3 0.00147 -0.00027 0.00131
S4 0.00027 0.00008 -0.00002
S5 -0.00068 0.00006 -0.00082
S6 -0.00029 0.00014 0.00111
S7 -0.00091 0.00026 -0.00189
S8 -0.00010 0.00025 -0.00038
S9 -0.00091 0.00081 -0.00058
S10 0.00018 -0.00066 -0.00111
S11 0.00020 -0.00011 -0.00134
S12 0.00483 -0.00084 -0.00357
S13 -0.00090 0.00042 -0.00161
S14 -0.00160 -0.00008 -0.00144
S15 -0.00186 -0.00103 0.00100
S16 0.00063 -0.00077 -0.00120
S17 0.00146 -0.00118 0.00045
S18 -0.00173 -0.00042 -0.00192
S19 0.00110 -0.00006 -0.00004
S20 -0.00082 0.00181 -0.00009
S21 0.00058 0.00059 -0.00059
S22 -0.00015 -0.00030 0.00090
S23 0.00020 0.00063 0.00003
S24 -0.00006 0.00002 0.00104
S25 0.00074 -0.00057 -0.00164
S26 -0.00029 0.00157 -0.00022
S27 -0.00162 -0.00029 -0.00089
S28 -0.00145 -0.00157 0.00056
S29 0.00077 -0.00136 -0.00063
S30 0.00490 -0.00073 -0.00337
S31 -0.00289 -0.00240 0.00701
S32 0.00366 0.01485 -0.00690
S33 0.00255 0.01583 -0.00659
S34 -0.00657 -0.00517 0.00884
S35 -0.00023 -0.00004 -0.00048
S36 0.00149 -0.00347 0.00534
Mn1 -0.00033 -0.00054 0.00017
Mn2 -0.00020 -0.00089 0.00133
Mn3 0.00044 0.00037 0.00052
Mn4 -0.00017 -0.00032 -0.00177
Mn5 -0.00028 0.00100 -0.00113
Mn6 -0.00010 0.00054 0.00004
Mn7 -0.00067 0.00159 0.00002
Mn8 0.00043 -0.00040 0.00106

Si1 moved by 0.01500 0.00002 0.00001; energy -73788.796575
O1 -0.00169 -0.01543 0.00313
O2 -0.00867 -0.00642 0.00349
O3 0.00113 0.00004 -0.00254
O4 0.00137 0.00249 -0.00375
Si1 -0.26790 0.02870 -0.01829
Si2 0.00026 0.00053 0.00397
Si3 -0.02652 0.03267 0.01067
Si4 0.00310 -0.00078 -0.00034
Si5 0.03100 0.00639 0.00137
Si6 0.00576 0.00434 -0.00307
Si7 0.00020 0.00008 0.00124
Si8 0.00450 0.00560 -0.00623
Si9 -0.00171 -0.00181 0.00099
Si10 0.00154 -0.00276 -0.00020
Si11 -0.00007 -0.00187 0.00281
Si12 -0.00316 -0.00009 0.00085
S1 0.00040 -0.00027 0.00039
S2 0.04662 -0.04753 -0.03829
S3 0.00162 -0.00313 0.00067
S4 0.00995 0.00070 0.00234
S5 0.00144 -0.00326 -0.00837
S6 -0.00067 -0.00009 0.00047
S7 -0.00185 -0.00019 -0.00025
S8 -0.00036 0.00063 0.00094
S9 -0.00090 -0.00107 -0.00226
S10 0.11558 0.02359 0.05970
S11 -0.00037 0.00103 0.00220
S12 0.00251 -0.00271 -0.00139
S13 -0.00297 0.00088 -0.00147
S14 -0.00001 -0.00003 -0.00022
S15 -0.00439 0.00071 0.00128
S16 0.04955 0.03165 -0.04277
S17 0.00106 -0.00099 -0.00114
S18 -0.00643 0.00309 -0.00051
S19 0.00019 0.00032 0.00060
S20 -0.00040 0.00135 -0.00156
S21 -0.00069 -0.00125 -0.00084
S22 -0.00034 0.00019 0.00038
S23 0.00051 0.00253 -0.00001
S24 0.00085 -0.00035 0.00235
S25 -0.00005 -0.00062 -0.00057
S26 -0.00181 0.00297 0.00060
S27 -0.00168 -0.00091 -0.00088
S28 -0.00032 -0.00049 0.00050
S29 -0.00020 0.00126 -0.00011
S30 0.00039 0.00028 -0.00082
S31 0.00098 -0.00134 -0.00070
S32 -0.00055 0.00198 -0.00084
S33 -0.00094 0.00068 0.00146
S34 0.00072 -0.00012 0.00035
S35 0.04979 -0.04847 0.03832
S36 0.00027 0.00031 -0.00034
Mn1 -0.00066 -0.00031 0.00044
Mn2 0.00219 -0.00744 0.00574
Mn3 0.00386 -0.00746 -0.00724
Mn4 -0.00047 0.00022 -0.00056
Mn5 -0.00872 0.01206 -0.00103
Mn6 0.00022 0.00118 0.00107
Mn7 -0.00058 -0.00077 0.00032
Mn8 0.00754 -0.01050 -0.00210

Si1 moved by -0.01500 -0.00002 -0.00001; energy -73788.796559
O1 0.00095 0.01283 -0.00059
O2 0.00671 0.00441 -0.00076
O3 -0.00106 -0.00237 -0.00079
O4 0.00058 0.00240 -0.00355
Si1 0.27018 -0.02904 0.02695
Si2 0.00048 -0.00195 0.00001
Si3 0.02663 -0.02852 -0.01206
Si4 -0.00178 0.00073 0.00362
Si5 -0.02921 -0.00378 -0.00386
Si6 -0.00703 -0.00336 0.00133
Si7 0.00129 -0.00057 0.00021
Si8 -0.00251 -0.00603 0.00440
Si9 0.00028 0.00096 -0.00087
Si10 -0.00145 0.00038 0.00110
Si11 -0.00028 -0.00163 0.00267
Si12 -0.00143 -0.00211 0.00089
S1 0.00053 0.00003 0.00022
S2 -0.04850 0.04905 0.03823
S3 0.00154 0.00239 0.00205
S4 -0.00882 -0.00010 -0.00138
S5 -0.00228 0.00366 0.00729
S6 -0.00011 0.00052 0.00139
S7 0.00227 0.00074 -0.00354
S8 0.00132 -0.00015 -0.00087
S9 -0.00054 0.00198 0.00069
S10 -0.11922 -0.02660 -0.06543
S11 0.00112 -0.00112 -0.00407
S12 -0.00165 0.00277 0.00171
S13 0.00276 -0.00029 0.00008
S14 0.00086 0.00071 -0.00154
S15 0.00495 -0.00150 0.00195
S16 -0.04563 -0.03109 0.03933
S17 0.00071 -0.00055 -0.00055
S18 0.00347 -0.00351 -0.00157
S19 0.00239 0.00102 0.00114
S20 -0.00041 0.00195 -0.00075
S21 0.00189 0.00218 -0.00013
S22 -0.00080 -0.00001 0.00050
S23 -0.00045 -0.00081 -0.00009
S24 -0.00083 0.00043 0.00008
S25 0.00111 -0.00018 -0.00192
S26 0.00101 -0.00005 -0.00007
S27 -0.00195 0.00070 -0.00004
S28 -0.00072 -0.00083 0.00046
S29 0.00137 -0.00238 0.00047
S30 -0.00017 -0.00030 0.00150
S31 -0.00094 0.00047 0.00053
S32 0.00042 -0.00031 -0.00030
S33 -0.00011 0.00037 0.00019
S34 0.00054 -0.00002 0.00065
S35 -0.04928 0.04723 -0.03869
S36 0.00046 0.00015 -0.00060
Mn1 0.00090 -0.00093 -0.00074
Mn2 -0.00214 0.00612 -0.00452
Mn3 -0.00324 0.00784 0.00581
Mn4 0.00041 -0.00051 0.00054
Mn5 0.00713 -0.01164 0.00053
Mn6 -0.00201 0.00019 -0.00004
Mn7 -0.00127 0.00065 0.00052
Mn8 -0.00840 0.00938 0.00225

Si1 moved by 0.00211 0.01485 -0.00001; energy -73788.796476
O1 -0.00365 -0.00914 0.00202
O2 -0.00635 -0.00558 0.00245
O3 -0.00041 -0.00120 -0.00297
O4 0.00100 0.00279 -0.00394
Si1 -0.00860 -0.28259 0.00282
Si2 0.00424 -0.00219 0.00571
Si3 0.00055 0.02566 0.01500
Si4 0.00040 -0.00337 0.00255
Si5 0.02421 0.00151 0.00787
Si6 0.00006 0.00447 -0.00205
Si7 0.00106 0.00056 0.00005
Si8 0.00261 0.00718 -0.00121
Si9 -0.00108 -0.00001 -0.00016
Si10 -0.00053 0.00197 0.00039
Si11 -0.00121 -0.00171 0.00236
Si12 -0.00113 -0.00236 0.00328
S1 0.00025 0.00062 0.00024
S2 -0.04541 0.09665 0.05797
S3 0.00119 -0.00283 0.00061
S4 0.00617 -0.00002 -0.00310
S5 -0.00077 -0.00019 -0.00438
S6 -0.00088 0.00052 0.00086
S7 -0.00098 0.00091 -0.00410
S8 0.00001 0.00140 -0.00053
S9 -0.00219 0.00241 -0.00103
S10 0.04971 0.03362 0.03481
S11 0.00032 0.00122 0.00088
S12 -0.00328 -0.00200 0.00007
S13 0.00108 -0.00055 0.00062
S14 0.00084 -0.00024 -0.00070
S15 0.00108 0.00163 0.00153
S16 0.03109 0.04891 -0.04855
S17 0.00099 -0.00115 -0.00029
S18 -0.00613 0.00750 -0.00370
S19 0.00130 -0.00072 0.00057
S20 -0.00042 0.00113 -0.00084
S21 -0.00002 0.00297 -0.00152
S22 -0.00023 -0.00009 0.00050
S23 0.00003 -0.00021 0.00101
S24 0.00027 -0.00140 0.00114
S25 0.00061 -0.00158 -0.00124
S26 0.00143 -0.00139 0.00027
S27 -0.00165 -0.00372 -0.00017
S28 -0.00033 -0.00087 0.00049
S29 0.00204 -0.00372 0.00029
S30 0.00012 0.00059 -0.00009
S31 -0.00211 0.00075 -0.00021
S32 0.00129 0.00238 -0.00178
S33 -0.00047 0.00048 0.00150
S34 0.00075 -0.00036 0.00086
S35 -0.03762 0.09071 -0.06525
S36 0.00065 -0.00018 -0.00034
Mn1 -0.00019 0.00047 -0.00111
Mn2 -0.00536 0.01228 -0.00310
Mn3 0.00163 -0.01014 -0.00377
Mn4 -0.00048 0.00055 -0.00054
Mn5 0.00929 -0.01855 0.00104
Mn6 -0.00015 0.00104 0.00041
Mn7 -0.00144 0.00129 0.00027
Mn8 -0.01318 0.00389 0.00622

Si1 moved by -0.00211 -0.01485 0.00001; energy -73788.796493
O1 0.00290 0.00645 0.00054
O2 0.00437 0.00355 0.00028
O3 0.00049 -0.00113 -0.00036
O4 0.00096 0.00209 -0.00335
Si1 0.00909 0.28059 -0.00272
Si2 -0.00349 0.00078 -0.00171
Si3 -0.00069 -0.02133 -0.01653
Si4 0.00090 0.00332 0.00073
Si5 -0.02253 0.00105 -0.01020
Si6 -0.00133 -0.00349 0.00031
Si7 0.00043 -0.00105 0.00140
Si8 -0.00060 -0.00756 -0.00066
Si9 -0.00034 -0.00084 0.00029
Si10 0.00061 -0.00435 0.00050
Si11 0.00086 -0.00178 0.00312
Si12 -0.00348 0.00017 -0.00155
S1 0.00068 -0.00085 0.00037
S2 0.04085 -0.09354 -0.05560
S3 0.00197 0.00207 0.00211
S4 -0.00500 0.00061 0.00409
S5 -0.00005 0.00054 0.00324
S6 0.00009 -0.00009 0.00099
S7 0.00140 -0.00037 0.00029
S8 0.00094 -0.00092 0.00061
S9 0.00074 -0.00151 -0.00055
S10 -0.05078 -0.03431 -0.03749
S11 0.00043 -0.00131 -0.00275
S12 0.00416 0.00206 0.00025
S13 -0.00127 0.00114 -0.00200
S14 0.00001 0.00092 -0.00107
S15 -0.00054 -0.00246 0.00169
S16 -0.02729 -0.04947 0.04573
S17 0.00078 -0.00038 -0.00140
S18 0.00310 -0.00790 0.00159
S19 0.00128 0.00206 0.00117
S20 -0.00039 0.00217 -0.00146
S21 0.00122 -0.00206 0.00055
S22 -0.00091 0.00028 0.00037
S23 0.00003 0.00194 -0.00112
S24 -0.00024 0.00148 0.00130
S25 0.00045 0.00077 -0.00124
S26 -0.00222 0.00430 0.00026
S27 -0.00199 0.00350 -0.00074
S28 -0.00071 -0.00045 0.00046
S29 -0.00088 0.00259 0.00007
S30 0.00010 -0.00061 0.00076
S31 0.00215 -0.00162 0.00003
S32 -0.00141 -0.00070 0.00065
S33 -0.00058 0.00056 0.00015
S34 0.00050 0.00023 0.00014
S35 0.04061 -0.09317 0.06743
S36 0.00008 0.00064 -0.00060
Mn1 0.00044 -0.00171 0.00080
Mn2 0.00534 -0.01352 0.00432
Mn3 -0.00101 0.01049 0.00232
Mn4 0.00041 -0.00084 0.00052
Mn5 -0.01089 0.01895 -0.00151
Mn6 -0.00163 0.00033 0.00063
Mn7 -0.00041 -0.00141 0.00057
Mn8 0.01233 -0.00491 -0.00608

Si1 moved by 0.00461 0.00298 0.01396; energy -73788.796164
O1 -0.00370 -0.02000 0.00407
O2 0.00815 0.00501 0.00051
O3 0.00019 -0.00092 -0.00406
O4 0.00219 0.00321 -0.00485
Si1 -0.09390 -0.04131 -0.30800
Si2 0.00158 0.00184 0.00782
Si3 -0.01594 0.04067 0.02250
Si4 0.00016 -0.00017 0.00478
Si5 -0.01110 0.00508 -0.01859
Si6 -0.00210 -0.00257 0.00129
Si7 0.00101 -0.00063 0.00258
Si8 0.00516 0.00890 -0.00910
Si9 -0.00039 -0.00043 0.00202
Si10 -0.00047 -0.00097 -0.00628
Si11 -0.00019 -0.00205 0.00470
Si12 -0.00548 0.00052 0.00242
S1 0.00085 -0.00098 -0.00058
S2 -0.03384 0.06357 0.07921
S3 0.00165 -0.00289 0.00017
S4 0.01002 -0.00386 0.00230
S5 0.00004 -0.00119 -0.00626
S6 -0.00124 -0.00053 -0.00052
S7 0.00009 -0.00043 -0.00387
S8 0.00088 -0.00008 -0.00225
S9 -0.00170 -0.00093 -0.00477
S10 0.10509 0.03335 0.07612
S11 0.00067 0.00047 -0.00257
S12 -0.00138 -0.00224 0.00261
S13 0.00176 0.00068 0.00082
S14 0.00041 0.00051 -0.00109
S15 0.00299 0.00085 0.00362
S16 -0.01094 -0.02217 0.05368
S17 0.00061 -0.00026 -0.00167
S18 0.00009 -0.00249 0.00287
S19 0.00149 0.00150 0.00204
S20 -0.00061 0.00174 -0.00207
S21 -0.00202 -0.00169 -0.00088
S22 -0.00081 0.00030 -0.00036
S23 0.00060 0.00189 -0.00049
S24 0.00144 -0.00010 0.00341
S25 -0.00044 -0.00134 0.00080
S26 0.00155 -0.00064 0.00191
S27 -0.00238 -0.00302 0.00182
S28 -0.00065 -0.00092 -0.00018
S29 -0.00020 0.00062 0.00222
S30 0.00027 -0.00028 0.00030
S31 0.00207 -0.00013 -0.00248
S32 0.00106 0.00183 -0.00166
S33 -0.00072 0.00080 0.00024
S34 0.00069 0.00003 -0.00028
S35 0.04042 -0.06255 0.08921
S36 0.00030 0.00018 -0.00121
Mn1 -0.00016 -0.00098 -0.00017
Mn2 -0.00182 0.00766 -0.01080
Mn3 -0.00331 -0.00013 0.00355
Mn4 0.00003 -0.00060 0.00122
Mn5 -0.00372 0.00045 0.02386
Mn6 -0.00037 0.00111 0.00316
Mn7 -0.00111 0.00009 0.00215
Mn8 0.00722 -0.00340 -0.01495

Si1 moved by -0.00461 -0.00298 -0.01396; energy -73788.796097
O1 0.00296 0.01736 -0.00152
O2 -0.01019 -0.00707 0.00222
O3 -0.00012 -0.00142 0.00073
O4 -0.00024 0.00168 -0.00244
Si1 0.10198 0.04465 0.31220
Si2 -0.00083 -0.00324 -0.00383
Si3 0.01585 -0.03655 -0.02406
Si4 0.00114 0.00012 -0.00149
Si5 0.01271 -0.00267 0.01624
Si6 0.00082 0.00356 -0.00304
Si7 0.00048 0.00013 -0.00113
Si8 -0.00316 -0.00932 0.00726
Si9 -0.00103 -0.00041 -0.00190
Si10 0.00056 -0.00140 0.00716
Si11 -0.00015 -0.00145 0.00078
Si12 0.00087 -0.00271 -0.00070
S1 0.00008 0.00075 0.00120
S2 0.02961 -0.06048 -0.07851
S3 0.00150 0.00214 0.00256
S4 -0.00888 0.00445 -0.00130
S5 -0.00085 0.00156 0.00513
S6 0.00046 0.00096 0.00238
S7 0.00034 0.00097 0.00006
S8 0.00008 0.00056 0.00231
S9 0.00026 0.00183 0.00318
S10 -0.11180 -0.03743 -0.08228
S11 0.00008 -0.00056 0.00068
S12 0.00225 0.00229 -0.00228
S13 -0.00196 -0.00010 -0.00219
S14 0.00044 0.00017 -0.00068
S15 -0.00242 -0.00164 -0.00040
S16 0.01329 0.02126 -0.05444
S17 0.00116 -0.00128 -0.00002
S18 -0.00305 0.00206 -0.00495
S19 0.00110 -0.00016 -0.00030
S20 -0.00020 0.00156 -0.00023
S21 0.00322 0.00262 -0.00009
S22 -0.00033 -0.00012 0.00124
S23 -0.00054 -0.00017 0.00039
S24 -0.00142 0.00018 -0.00098
S25 0.00149 0.00053 -0.00328
S26 -0.00233 0.00354 -0.00137
S27 -0.00126 0.00281 -0.00272
S28 -0.00040 -0.00040 0.00113
S29 0.00137 -0.00175 -0.00185
S30 -0.00005 0.00027 0.00037
S31 -0.00203 -0.00074 0.00231
S32 -0.00118 -0.00015 0.00052
S33 -0.00033 0.00025 0.00142
S34 0.00057 -0.00016 0.00129
S35 -0.03821 0.05880 -0.08836
S36 0.00043 0.00028 0.00027
Mn1 0.00041 -0.00025 -0.00013
Mn2 0.00189 -0.00895 0.01196
Mn3 0.00392 0.00054 -0.00496
Mn4 -0.00009 0.00031 -0.00124
Mn5 0.00204 -0.00007 -0.02397
Mn6 -0.00142 0.00026 -0.00212
Mn7 -0.00074 -0.00021 -0.00131
Mn8 -0.00811 0.00243 0.01504

Si2 moved by 0.01500 0.00002 0.00001; energy -73788.796272
O1 -0.00082 -0.00112 0.00079
O2 -0.00067 -0.00062 0.00156
O3 0.09531 0.09589 -0.10028
O4 0.00003 -0.00046 -0.00366
Si1 0.00011 0.00349 0.00225
Si2 -0.30680 -0.06710 0.08321
Si3 0.00274 0.00244 0.00136
Si4 0.03072 0.01625 -0.03012
Si5 -0.00010 0.00037 -0.00202
Si6 -0.00141 0.00046 -0.00120
Si7 0.00411 0.00075 0.00358
Si8 0.00026 -0.00072 -0.00218
Si9 0.02252 0.03311 -0.01534
Si10 0.00014 -0.00205 0.00083
Si11 0.00290 -0.00093 0.00225
Si12 -0.00402 0.00703 0.00474
S1 -0.00655 -0.00689 -0.00055
S2 -0.00006 -0.00102 -0.00304
S3 0.01796 -0.00088 0.01309
S4 -0.00124 -0.00005 0.00084
S5 -0.00129 -0.00090 -0.00194
S6 0.01099 0.00079 -0.00657
S7 0.11279 -0.02329 0.04702
S8 0.00119 -0.00500 0.00727
S9 0.05148 -0.05268 -0.01364
S10 -0.00042 -0.00127 -0.00189
S11 -0.00484 0.00191 0.00662
S12 0.00135 -0.00034 0.00106
S13 0.00006 0.00025 -0.00104
S14 0.00041 0.00055 -0.00053
S15 0.00011 -0.00057 0.00137
S16 0.00132 -0.00093 -0.00005
S17 -0.00003 -0.00060 -0.00166
S18 -0.00139 0.00017 -0.00015
S19 0.00123 0.00085 0.00087
S20 -0.00030 0.00159 -0.00277
S21 -0.00076 0.00119 0.00076
S22 -0.00713 -0.00246 0.00052
S23 -0.00077 -0.00223 0.00210
S24 0.00094 0.00015 0.00148
S25 0.00095 -0.00023 -0.00124
S26 -0.00085 0.00219 0.00032
S27 -0.00159 0.00019 -0.00038
S28 -0.00306 -0.00717 -0.00196
S29 0.00038 -0.00059 0.00047
S30 0.00008 -0.00011 0.00028
S31 0.00471 -0.00436 0.00024
S32 -0.00024 0.00063 -0.00172
S33 -0.00057 0.00063 0.00089
S34 -0.00145 -0.00015 0.00015
S35 0.00066 -0.00089 0.00029
S36 -0.00133 0.00044 -0.00061
Mn1 0.00008 -0.00072 0.00050
Mn2 0.00006 -0.00189 0.00170
Mn3 0.00055 0.00062 -0.00482
Mn4 0.00464 -0.00324 0.00192
Mn5 -0.01352 0.01373 0.00470
Mn6 -0.01070 0.00524 0.00517
Mn7 0.00135 0.00064 -0.00032
Mn8 -0.00019 -0.00009 -0.00056

Si2 moved by -0.01500 -0.00002 -0.00001; energy -73788.796204
O1 0.00006 -0.00150 0.00170
O2 -0.00144 -0.00149 0.00115
O3 -0.09505 -0.09422 0.09294
O4 0.00193 0.00533 -0.00364
Si1 0.00034 -0.00435 0.00124
Si2 0.31886 0.06185 -0.06982
Si3 -0.00264 0.00184 -0.00269
Si4 -0.02978 -0.01635 0.03340
Si5 0.00184 0.00211 -0.00019
Si6 0.00017 0.00055 -0.00056
Si7 -0.00267 -0.00125 -0.00218
Si8 0.00176 0.00031 0.00037
Si9 -0.02421 -0.03387 0.01531
Si10 -0.00005 -0.00032 0.00005
Si11 -0.00326 -0.00256 0.00322
Si12 -0.00062 -0.00922 -0.00302
S1 0.00741 0.00658 0.00121
S2 -0.00194 0.00130 0.00205
S3 -0.01493 0.00011 -0.01070
S4 0.00240 0.00063 0.00011
S5 0.00046 0.00117 0.00086
S6 -0.01223 -0.00041 0.00751
S7 -0.12247 0.02453 -0.05448
S8 -0.00023 0.00551 -0.00723
S9 -0.05339 0.05273 0.01176
S10 0.00083 0.00080 0.00052
S11 0.00563 -0.00200 -0.00854
S12 -0.00052 0.00041 -0.00075
S13 -0.00028 0.00034 -0.00034
S14 0.00044 0.00013 -0.00124
S15 0.00046 -0.00023 0.00185
S16 0.00066 -0.00032 -0.00086
S17 0.00182 -0.00094 -0.00003
S18 -0.00160 -0.00057 -0.00196
S19 0.00136 0.00049 0.00087
S20 -0.00050 0.00171 0.00049
S21 0.00198 -0.00029 -0.00176
S22 0.00603 0.00261 0.00038
S23 0.00085 0.00403 -0.00223
S24 -0.00093 -0.00008 0.00095
S25 0.00010 -0.00058 -0.00124
S26 0.00006 0.00071 0.00022
S27 -0.00205 -0.00040 -0.00054
S28 0.00204 0.00592 0.00295
S29 0.00079 -0.00054 -0.00010
S30 0.00014 0.00009 0.00038
S31 -0.00466 0.00351 -0.00039
S32 0.00011 0.00105 0.00060
S33 -0.00048 0.00041 0.00077
S34 0.00272 0.00001 0.00086
S35 0.00001 0.00076 -0.00165
S36 0.00207 0.00001 -0.00033
Mn1 0.00017 -0.00052 -0.00081
Mn2 -0.00002 0.00061 -0.00053
Mn3 0.00007 -0.00028 0.00342
Mn4 -0.00471 0.00298 -0.00196
Mn5 0.01206 -0.01330 -0.00511
Mn6 0.00898 -0.00385 -0.00415
Mn7 -0.00320 -0.00076 0.00116
Mn8 -0.00069 -0.00095 0.00068

Si2 moved by 0.00211 0.01485 -0.00001; energy -73788.795311
O1 -0.00092 -0.00194 0.00111
O2 -0.00015 0.00031 0.00012
O3 0.11486 0.18141 -0.16012
O4 -0.00207 -0.00140 -0.00170
Si1 0.00142 -0.00153 0.00444
Si2 -0.11422 -0.42434 0.10831
Si3 0.00201 0.00568 0.00203
Si4 0.00819 0.00058 0.00205
Si5 0.00017 0.00104 0.00001
Si6 -0.00070 -0.00067 -0.00023
Si7 0.00700 0.00635 0.00784
Si8 0.00037 -0.00062 -0.00328
Si9 0.03460 0.05448 -0.02643
Si10 -0.00002 -0.00081 0.00042
Si11 0.00002 0.00314 0.00181
Si12 0.00279 -0.00368 0.00072
S1 0.00259 0.00204 0.00019
S2 -0.00187 0.00243 -0.00316
S3 0.01017 -0.00461 0.00497
S4 -0.00061 -0.00038 0.00010
S5 -0.00282 0.00270 -0.00800
S6 -0.00248 0.03534 0.04381
S7 0.00378 0.01694 -0.00041
S8 -0.00331 0.00299 0.00362
S9 -0.05885 0.13055 0.02421
S10 -0.00062 -0.00071 -0.00140
S11 -0.00175 0.00234 0.00053
S12 0.00064 -0.00079 -0.00006
S13 -0.00026 0.00067 -0.00073
S14 0.00033 0.00063 -0.00098
S15 -0.00040 -0.00113 0.00099
S16 0.00129 -0.00025 -0.00097
S17 0.00069 -0.00266 -0.00245
S18 -0.00125 -0.00001 -0.00107
S19 0.00117 0.00077 0.00089
S20 0.00026 -0.00432 -0.00082
S21 -0.00132 0.00251 0.00114
S22 -0.01197 -0.00534 0.00056
S23 -0.00035 -0.00389 0.00228
S24 0.00146 0.00018 0.00182
S25 0.00088 -0.00036 -0.00075
S26 -0.00082 0.00179 0.00115
S27 -0.00145 0.00023 -0.00002
S28 -0.00490 -0.01043 -0.00413
S29 0.00063 -0.00157 0.00068
S30 -0.00014 0.00016 0.00016
S31 -0.00795 -0.00145 -0.00138
S32 -0.00043 0.00207 -0.00084
S33 -0.00046 0.00000 0.00080
S34 -0.00078 -0.00248 0.00001
S35 0.00104 -0.00104 -0.00531
S36 -0.00027 -0.00185 -0.00112
Mn1 -0.00087 0.00002 -0.00074
Mn2 0.00006 -0.00278 0.00093
Mn3 0.00073 -0.00118 -0.00231
Mn4 0.00267 -0.00052 0.00287
Mn5 0.01360 0.00449 0.01894
Mn6 0.01182 0.01710 -0.01059
Mn7 0.00063 0.00281 -0.00116
Mn8 -0.00187 0.00105 0.00060

Si2 moved by -0.00211 -0.01485 0.00001; energy -73788.795339
O1 0.00014 -0.00073 0.00143
O2 -0.00195 -0.00241 0.00259
O3 -0.10616 -0.17448 0.14371
O4 0.00402 0.00626 -0.00559
Si1 -0.00101 0.00069 -0.00099
Si2 0.10063 0.42306 -0.08859
Si3 -0.00196 -0.00138 -0.00337
Si4 -0.00685 -0.00047 0.00109
Si5 0.00155 0.00142 -0.00223
Si6 -0.00053 0.00168 -0.00152
Si7 -0.00545 -0.00682 -0.00637
Si8 0.00165 0.00024 0.00144
Si9 -0.03567 -0.05522 0.02599
Si10 0.00011 -0.00157 0.00046
Si11 -0.00036 -0.00664 0.00366
Si12 -0.00745 0.00153 0.00100
S1 -0.00170 -0.00232 0.00042
S2 -0.00012 -0.00216 0.00215
S3 -0.00691 0.00393 -0.00222
S4 0.00177 0.00096 0.00085
S5 0.00193 -0.00231 0.00687
S6 0.00177 -0.03540 -0.04191
S7 -0.00240 -0.01637 -0.00313
S8 0.00433 -0.00256 -0.00355
S9 0.06185 -0.13872 -0.02808
S10 0.00105 0.00024 0.00007
S11 0.00249 -0.00243 -0.00237
S12 0.00019 0.00085 0.00038
S13 0.00003 -0.00007 -0.00065
S14 0.00052 0.00005 -0.00079
S15 0.00098 0.00032 0.00224
S16 0.00070 -0.00101 0.00008
S17 0.00106 0.00113 0.00075
S18 -0.00174 -0.00038 -0.00104
S19 0.00141 0.00057 0.00084
S20 -0.00108 0.00764 -0.00150
S21 0.00253 -0.00159 -0.00214
S22 0.01087 0.00554 0.00035
S23 0.00039 0.00568 -0.00238
S24 -0.00144 -0.00010 0.00061
S25 0.00016 -0.00045 -0.00173
S26 0.00003 0.00112 -0.00061
S27 -0.00219 -0.00045 -0.00090
S28 0.00379 0.00908 0.00509
S29 0.00053 0.00044 -0.00031
S30 0.00035 -0.00017 0.00050
S31 0.00806 0.00057 0.00124
S32 0.00031 -0.00040 -0.00029
S33 -0.00059 0.00105 0.00086
S34 0.00202 0.00234 0.00100
S35 -0.00037 0.00091 0.00401
S36 0.00101 0.00233 0.00018
Mn1 0.00111 -0.00126 0.00046
Mn2 -0.00002 0.00149 0.00024
Mn3 -0.00013 0.00155 0.00089
Mn4 -0.00273 0.00021 -0.00291
Mn5 -0.01531 -0.00408 -0.01952
Mn6 -0.01370 -0.01593 0.01170
Mn7 -0.00249 -0.00294 0.00200
Mn8 0.00099 -0.00208 -0.00050

Si2 moved by 0.00461 0.00298 0.01396; energy -73788.796040
O1 0.00131 0.00369 -0.00477
O2 -0.00028 -0.00064 -0.00008
O3 -0.04280 -0.06625 0.09838
O4 -0.00020 0.00039 -0.00255
Si1 0.00229 0.00367 0.00695
Si2 -0.03664 -0.02443 -0.35157
Si3 0.00435 0.00243 0.01350
Si4 0.00920 0.01078 -0.02490
Si5 0.00068 0.00223 0.00216
Si6 -0.00218 0.00120 0.00036
Si7 -0.00227 0.00196 -0.00422
Si8 -0.00079 -0.00284 0.00280
Si9 -0.00873 -0.01460 0.00575
Si10 0.00039 -0.00155 0.00232
Si11 0.00050 -0.00125 -0.00097
Si12 -0.00096 0.00057 0.00248
S1 -0.00403 -0.00366 0.00050
S2 -0.00114 -0.00071 -0.00472
S3 0.03151 -0.01603 0.00595
S4 -0.00353 -0.00017 -0.00230
S5 -0.00285 0.00862 -0.01023
S6 -0.01007 0.05705 0.16359
S7 0.07184 -0.01031 0.05886
S8 0.00166 -0.00038 0.00655
S9 -0.01313 0.03618 0.02979
S10 -0.00164 -0.00267 -0.00414
S11 -0.00386 0.00070 0.00708
S12 0.00041 -0.00013 -0.00028
S13 -0.00054 -0.00049 -0.00163
S14 0.00062 0.00111 -0.00107
S15 -0.00027 -0.00072 0.00085
S16 0.00056 -0.00110 -0.00132
S17 0.00070 -0.00332 0.00123
S18 -0.00116 -0.00104 -0.00221
S19 0.00140 0.00016 0.00011
S20 0.00052 -0.00006 0.00141
S21 0.00141 -0.00051 -0.00039
S22 0.00444 0.00239 0.00064
S23 0.00027 0.00166 -0.00091
S24 -0.00066 0.00031 -0.00005
S25 0.00077 -0.00021 -0.00203
S26 -0.00046 0.00184 -0.00107
S27 -0.00182 0.00026 -0.00128
S28 0.00046 0.00386 0.00336
S29 0.00043 -0.00014 -0.00088
S30 -0.00043 0.00042 0.00070
S31 -0.00183 -0.00229 -0.00011
S32 -0.00023 0.00088 -0.00096
S33 0.00000 -0.00017 0.00169
S34 0.00085 -0.00069 0.00184
S35 0.00053 -0.00091 -0.00295
S36 0.00038 0.00101 0.00062
Mn1 -0.00005 0.00055 -0.00032
Mn2 0.00079 -0.00134 0.00278
Mn3 0.00034 0.00091 -0.00185
Mn4 0.00177 -0.00119 -0.00320
Mn5 0.00166 0.01444 0.01247
Mn6 0.00181 0.00213 -0.00560
Mn7 -0.00110 -0.00125 0.00182
Mn8 -0.00020 -0.00036 0.00200

Si2 moved by -0.00461 -0.00298 -0.01396; energy -73788.796047
O1 -0.00207 -0.00630 0.00725
O2 -0.00183 -0.00147 0.00279
O3 0.04427 0.06559 -0.10113
O4 0.00216 0.00450 -0.00474
Si1 -0.00181 -0.00454 -0.00347
Si2 0.03868 0.01728 0.34305
Si3 -0.00424 0.00184 -0.01470
Si4 -0.00792 -0.01097 0.02817
Si5 0.00106 0.00025 -0.00435
Si6 0.00095 -0.00020 -0.00212
Si7 0.00371 -0.00245 0.00558
Si8 0.00279 0.00242 -0.00461
Si9 0.00719 0.01354 -0.00549
Si10 -0.00030 -0.00083 -0.00143
Si11 -0.00086 -0.00225 0.00641
Si12 -0.00363 -0.00279 -0.00076
S1 0.00493 0.00343 0.00015
S2 -0.00086 0.00099 0.00373
S3 -0.02796 0.01507 -0.00335
S4 0.00465 0.00075 0.00322
S5 0.00201 -0.00819 0.00904
S6 0.00937 -0.05275 -0.14966
S7 -0.07454 0.01139 -0.06304
S8 -0.00070 0.00090 -0.00645
S9 0.01172 -0.03509 -0.03093
S10 0.00204 0.00221 0.00277
S11 0.00460 -0.00078 -0.00900
S12 0.00041 0.00019 0.00059
S13 0.00032 0.00109 0.00025
S14 0.00023 -0.00043 -0.00071
S15 0.00084 -0.00009 0.00236
S16 0.00141 -0.00016 0.00041
S17 0.00106 0.00174 -0.00289
S18 -0.00183 0.00064 0.00010
S19 0.00118 0.00118 0.00163
S20 -0.00132 0.00336 -0.00368
S21 -0.00021 0.00140 -0.00059
S22 -0.00548 -0.00216 0.00024
S23 -0.00020 0.00010 0.00078
S24 0.00067 -0.00023 0.00247
S25 0.00028 -0.00060 -0.00046
S26 -0.00032 0.00106 0.00160
S27 -0.00182 -0.00047 0.00036
S28 -0.00148 -0.00510 -0.00236
S29 0.00073 -0.00098 0.00124
S30 0.00065 -0.00043 -0.00003
S31 0.00184 0.00143 -0.00006
S32 0.00010 0.00081 -0.00017
S33 -0.00106 0.00121 -0.00003
S34 0.00042 0.00055 -0.00081
S35 0.00013 0.00078 0.00160
S36 0.00036 -0.00054 -0.00154
Mn1 0.00029 -0.00177 0.00002
Mn2 -0.00076 0.00007 -0.00162
Mn3 0.00029 -0.00057 0.00043
Mn4 -0.00185 0.00091 0.00312
Mn5 -0.00330 -0.01425 -0.01294
Mn6 -0.00355 -0.00070 0.00655
Mn7 -0.00076 0.00111 -0.00095
Mn8 -0.00067 -0.00067 -0.00187

Si3 moved by 0.01500 0.00002 0.00001; energy -73788.795816
O1 0.08303 0.11513 -0.04414
O2 -0.00064 -0.00248 0.00217
O3 0.00011 -0.00101 -0.00257
O4 0.00133 0.00250 -0.00377
Si1 -0.02637 0.00398 -0.00743
Si2 0.00307 0.00092 0.00538
Si3 -0.37167 -0.06022 0.03592
Si4 -0.00048 0.00134 -0.00318
Si5 -0.00315 0.00802 0.00031
Si6 0.00260 -0.00062 -0.00313
Si7 0.00000 -0.00068 0.00122
Si8 0.02287 0.02994 -0.02114
Si9 -0.00171 -0.00070 -0.00028
Si10 0.00637 -0.00227 -0.00293
Si11 -0.00067 -0.00115 0.00220
Si12 -0.00238 -0.00114 0.00107
S1 0.00108 0.00021 0.00082
S2 0.00158 0.00241 0.00518
S3 0.00520 -0.00287 -0.00468
S4 0.17154 -0.04629 0.00344
S5 0.02723 0.00481 0.03592
S6 -0.00263 -0.00051 0.00249
S7 -0.00151 -0.00053 -0.00056
S8 -0.00278 0.00083 0.00586
S9 -0.00131 -0.00044 -0.00087
S10 0.06836 -0.05217 -0.02045
S11 0.00072 -0.00276 0.00292
S12 0.00114 -0.00025 -0.00046
S13 -0.00263 0.00040 -0.00063
S14 0.00033 0.00032 -0.00053
S15 -0.00018 -0.00106 0.00078
S16 0.00747 -0.00355 -0.00173
S17 0.00122 -0.00060 -0.00140
S18 -0.00444 -0.00776 -0.00413
S19 -0.00145 0.00122 0.00167
S20 -0.00065 0.00197 -0.00198
S21 -0.00218 0.00122 -0.00012
S22 0.00048 0.00031 0.00056
S23 0.00056 0.00043 0.00033
S24 0.00082 -0.00181 0.00663
S25 -0.00400 -0.00222 0.00076
S26 -0.00241 0.00260 0.00112
S27 -0.00437 -0.00701 0.00043
S28 -0.00019 -0.00047 0.00052
S29 -0.00211 0.00323 -0.00246
S30 0.00019 -0.00007 0.00056
S31 0.00002 -0.00027 0.00020
S32 -0.00012 0.00083 -0.00046
S33 -0.00122 0.00045 0.00081
S34 0.00135 0.00000 0.00038
S35 0.00765 -0.00536 -0.00297
S36 0.00039 0.00032 -0.00031
Mn1 0.00142 0.00076 0.00152
Mn2 0.00211 -0.00063 0.00000
Mn3 0.01394 0.01735 -0.01059
Mn4 -0.00172 0.00092 -0.00056
Mn5 -0.00154 0.00228 -0.00005
Mn6 0.00138 -0.00079 -0.00012
Mn7 -0.00114 -0.00142 0.00156
Mn8 0.01013 0.00446 0.02090

Si3 moved by -0.01500 -0.00002 -0.00001; energy -73788.795890
O1 -0.08365 -0.12221 0.04852
O2 -0.00149 0.00036 0.00055
O3 -0.00004 -0.00132 -0.00075
O4 0.00063 0.00239 -0.00352
Si1 0.02669 -0.00488 0.01095
Si2 -0.00230 -0.00234 -0.00139
Si3 0.35678 0.07075 -0.04085
Si4 0.00179 -0.00138 0.00642
Si5 0.00491 -0.00552 -0.00250
Si6 -0.00380 0.00163 0.00135
Si7 0.00148 0.00018 0.00023
Si8 -0.02060 -0.03042 0.01930
Si9 0.00028 -0.00015 0.00039
Si10 -0.00627 -0.00010 0.00380
Si11 0.00033 -0.00234 0.00327
Si12 -0.00222 -0.00107 0.00065
S1 -0.00016 -0.00044 -0.00019
S2 -0.00355 -0.00211 -0.00615
S3 -0.00210 0.00210 0.00739
S4 -0.15639 0.04395 -0.00160
S5 -0.02766 -0.00443 -0.03695
S6 0.00186 0.00093 -0.00066
S7 0.00192 0.00108 -0.00323
S8 0.00369 -0.00034 -0.00573
S9 -0.00015 0.00135 -0.00072
S10 -0.06784 0.05300 0.01977
S11 0.00003 0.00265 -0.00477
S12 -0.00030 0.00031 0.00077
S13 0.00238 0.00020 -0.00075
S14 0.00051 0.00036 -0.00123
S15 0.00075 0.00025 0.00243
S16 -0.00553 0.00224 0.00078
S17 0.00055 -0.00094 -0.00030
S18 0.00143 0.00735 0.00201
S19 0.00401 0.00014 0.00007
S20 -0.00016 0.00133 -0.00032
S21 0.00335 -0.00030 -0.00086
S22 -0.00161 -0.00012 0.00032
S23 -0.00050 0.00130 -0.00042
S24 -0.00079 0.00187 -0.00412
S25 0.00501 0.00142 -0.00324
S26 0.00161 0.00032 -0.00058
S27 0.00069 0.00667 -0.00132
S28 -0.00085 -0.00085 0.00044
S29 0.00326 -0.00433 0.00282
S30 0.00003 0.00006 0.00010
S31 0.00001 -0.00059 -0.00036
S32 -0.00001 0.00085 -0.00067
S33 0.00015 0.00060 0.00085
S34 -0.00009 -0.00013 0.00062
S35 -0.00694 0.00519 0.00157
S36 0.00034 0.00015 -0.00063
Mn1 -0.00115 -0.00198 -0.00180
Mn2 -0.00203 -0.00065 0.00115
Mn3 -0.01316 -0.01692 0.00913
Mn4 0.00164 -0.00120 0.00053
Mn5 -0.00006 -0.00185 -0.00036
Mn6 -0.00314 0.00215 0.00114
Mn7 -0.00071 0.00129 -0.00071
Mn8 -0.01084 -0.00550 -0.02070

Si3 moved by 0.00211 0.01485 -0.00001; energy -73788.794967
O1 0.12273 0.26649 -0.09744
O2 -0.00555 -0.00590 0.00349
O3 -0.00142 -0.00450 0.00002
O4 0.00219 0.00513 -0.00533
Si1 0.02669 0.01947 0.02748
Si2 0.00104 0.00300 0.00194
Si3 -0.10609 -0.47048 0.05397
Si4 0.00077 -0.00065 0.00225
Si5 0.00826 0.00217 0.00056
Si6 -0.00045 0.00496 -0.00210
Si7 -0.00062 -0.00023 0.00069
Si8 0.03647 0.05582 -0.03853
Si9 -0.00075 0.00185 -0.00315
Si10 0.00542 0.00098 -0.00712
Si11 0.00004 -0.00399 0.00485
Si12 -0.00237 -0.00289 0.00294
S1 0.00009 -0.00009 -0.00014
S2 -0.00187 -0.00692 -0.00470
S3 0.00115 0.00356 -0.01304
S4 -0.01065 0.02154 -0.00074
S5 0.00823 0.02426 0.02620
S6 -0.00297 0.00085 -0.00036
S7 0.00046 0.00000 -0.00230
S8 0.00053 0.00038 -0.00036
S9 0.00036 -0.00027 -0.00022
S10 -0.05680 0.09806 0.03914
S11 0.00048 -0.00070 -0.00006
S12 -0.00047 0.00059 0.00010
S13 -0.00109 -0.00191 -0.00030
S14 0.00079 -0.00026 -0.00089
S15 -0.00001 -0.00039 0.00128
S16 -0.00679 -0.00198 -0.00196
S17 0.00124 -0.00128 -0.00121
S18 -0.00105 0.00247 -0.00027
S19 -0.00159 -0.00139 0.00073
S20 -0.00058 0.00228 -0.00270
S21 -0.00320 0.00123 -0.00106
S22 0.00018 -0.00020 0.00126
S23 0.00041 0.00055 0.00221
S24 0.00059 -0.00388 0.01247
S25 -0.00909 -0.00620 0.00392
S26 -0.00108 0.00019 0.00202
S27 -0.00551 -0.01145 0.00101
S28 -0.00002 -0.00063 0.00103
S29 -0.00080 0.00131 0.00099
S30 -0.00020 0.00087 -0.00008
S31 0.00035 0.00031 -0.00089
S32 -0.00013 0.00053 -0.00162
S33 -0.00092 0.00007 0.00052
S34 0.00082 0.00012 0.00025
S35 -0.00544 0.00236 -0.00636
S36 0.00016 0.00016 -0.00076
Mn1 0.00301 0.00358 0.00337
Mn2 0.00176 0.00626 -0.00239
Mn3 0.00520 -0.00163 -0.00212
Mn4 -0.00058 0.00106 -0.00061
Mn5 -0.00184 -0.00010 0.00285
Mn6 -0.00154 -0.00127 0.00142
Mn7 -0.00075 -0.00027 -0.00009
Mn8 0.00282 -0.00297 -0.00010

Si3 moved by -0.00211 -0.01485 0.00001; energy -73788.794789
O1 -0.13769 -0.29410 0.11247
O2 0.00344 0.00381 -0.00078
O3 0.00150 0.00218 -0.00335
O4 -0.00024 -0.00027 -0.00195
Si1 -0.02632 -0.02018 -0.02384
Si2 -0.00029 -0.00443 0.00205
Si3 0.12534 0.49516 -0.07298
Si4 0.00054 0.00057 0.00102
Si5 -0.00648 0.00028 -0.00276
Si6 -0.00079 -0.00395 0.00035
Si7 0.00210 -0.00026 0.00077
Si8 -0.03498 -0.05687 0.03719
Si9 -0.00067 -0.00271 0.00328
Si10 -0.00534 -0.00334 0.00801
Si11 -0.00039 0.00051 0.00060
Si12 -0.00223 0.00071 -0.00121
S1 0.00085 -0.00013 0.00075
S2 -0.00009 0.00727 0.00376
S3 0.00199 -0.00425 0.01571
S4 0.01042 -0.02069 0.00176
S5 -0.00880 -0.02401 -0.02623
S6 0.00217 -0.00036 0.00221
S7 -0.00004 0.00056 -0.00150
S8 0.00042 0.00011 0.00041
S9 -0.00180 0.00119 -0.00135
S10 0.05389 -0.09376 -0.03704
S11 0.00026 0.00063 -0.00181
S12 0.00130 -0.00053 0.00020
S13 0.00087 0.00250 -0.00109
S14 0.00005 0.00094 -0.00088
S15 0.00058 -0.00041 0.00194
S16 0.00874 0.00075 0.00104
S17 0.00054 -0.00025 -0.00048
S18 -0.00194 -0.00284 -0.00184
S19 0.00416 0.00272 0.00101
S20 -0.00023 0.00101 0.00041
S21 0.00440 -0.00032 0.00008
S22 -0.00132 0.00039 -0.00038
S23 -0.00034 0.00118 -0.00232
S24 -0.00056 0.00398 -0.01003
S25 0.01017 0.00541 -0.00641
S26 0.00029 0.00271 -0.00149
S27 0.00191 0.01123 -0.00195
S28 -0.00103 -0.00068 -0.00007
S29 0.00197 -0.00245 -0.00061
S30 0.00042 -0.00090 0.00075
S31 -0.00032 -0.00118 0.00073
S32 0.00000 0.00115 0.00048
S33 -0.00014 0.00099 0.00116
S34 0.00044 -0.00025 0.00076
S35 0.00608 -0.00249 0.00501
S36 0.00057 0.00031 -0.00017
Mn1 -0.00278 -0.00482 -0.00368
Mn2 -0.00172 -0.00758 0.00357
Mn3 -0.00457 0.00191 0.00068
Mn4 0.00051 -0.00136 0.00059
Mn5 0.00024 0.00053 -0.00327
Mn6 -0.00023 0.00266 -0.00038
Mn7 -0.00110 0.00015 0.00092
Mn8 -0.00372 0.00189 0.00014

Si3 moved by 0.00461 0.00298 0.01396; energy -73788.796487
O1 0.00364 -0.00466 0.03295
O2 -0.00357 -0.00358 0.00305
O3 0.00214 0.00229 -0.00727
O4 0.00167 0.00262 -0.00523
Si1 0.00862 0.01823 0.02123
Si2 0.00313 0.00274 0.01583
Si3 -0.08782 -0.06082 -0.25626
Si4 -0.00020 0.00093 -0.00030
Si5 0.00486 0.00332 0.00165
Si6 -0.00100 0.00065 -0.00535
Si7 0.00052 -0.00021 0.00236
Si8 -0.00158 -0.00614 0.00407
Si9 -0.00200 -0.00326 0.00477
Si10 0.00121 -0.00183 0.00069
Si11 -0.00050 -0.00077 0.00373
Si12 -0.00265 0.00079 0.00546
S1 0.00086 -0.00134 -0.00095
S2 0.00015 -0.00071 -0.00220
S3 0.00655 -0.02634 0.00254
S4 0.04937 -0.01112 0.02265
S5 0.04706 0.03275 0.14025
S6 -0.01153 0.00387 -0.00686
S7 -0.00231 -0.00120 -0.00353
S8 -0.00275 0.00016 0.00414
S9 -0.00237 -0.00156 -0.00488
S10 -0.01870 0.04541 0.03705
S11 0.00127 -0.00083 0.00097
S12 0.00036 -0.00044 -0.00010
S13 0.00066 -0.00063 0.00079
S14 0.00139 -0.00017 0.00032
S15 -0.00053 -0.00067 0.00085
S16 -0.00334 -0.00271 -0.00211
S17 0.00073 0.00025 -0.00097
S18 -0.00263 -0.00052 -0.00149
S19 0.00130 0.00133 0.00151
S20 -0.00070 0.00043 -0.00117
S21 0.00096 -0.00062 0.00008
S22 -0.00025 0.00085 -0.00097
S23 -0.00011 0.00160 -0.00176
S24 -0.00103 0.00036 0.00306
S25 0.00112 0.00033 -0.00175
S26 -0.00031 0.00157 -0.00025
S27 -0.00203 0.00043 -0.00036
S28 -0.00034 -0.00056 -0.00039
S29 -0.00002 0.00080 -0.00066
S30 -0.00009 0.00040 -0.00019
S31 -0.00029 -0.00089 -0.00163
S32 -0.00042 0.00093 -0.00214
S33 -0.00138 0.00101 0.00143
S34 0.00100 -0.00025 -0.00006
S35 -0.00160 -0.00175 -0.00671
S36 0.00047 -0.00002 -0.00101
Mn1 0.00086 -0.00010 -0.00350
Mn2 -0.00050 0.00095 0.00046
Mn3 0.00532 0.00681 -0.00843
Mn4 -0.00097 -0.00082 0.00058
Mn5 -0.00093 0.00244 0.00644
Mn6 0.00357 0.00241 0.00257
Mn7 -0.00137 -0.00054 0.00293
Mn8 0.00704 -0.00157 0.00405

Si3 moved by -0.00461 -0.00298 -0.01396; energy -73788.796433
O1 -0.00307 0.00484 -0.03185
O2 0.00147 0.00148 -0.00035
O3 -0.00210 -0.00465 0.00400
O4 0.00028 0.00227 -0.00206
Si1 -0.00828 -0.01884 -0.01781
Si2 -0.00239 -0.00422 -0.01202
Si3 0.09049 0.06060 0.26796
Si4 0.00150 -0.00098 0.00357
Si5 -0.00313 -0.00086 -0.00389
Si6 -0.00024 0.00038 0.00363
Si7 0.00096 -0.00027 -0.00092
Si8 0.00367 0.00593 -0.00618
Si9 0.00060 0.00245 -0.00469
Si10 -0.00110 -0.00052 0.00011
Si11 0.00016 -0.00273 0.00175
Si12 -0.00196 -0.00301 -0.00377
S1 0.00005 0.00112 0.00159
S2 -0.00212 0.00099 0.00127
S3 -0.00359 0.02615 0.00005
S4 -0.04795 0.01152 -0.02229
S5 -0.05104 -0.03260 -0.15227
S6 0.01094 -0.00349 0.00876
S7 0.00273 0.00176 -0.00025
S8 0.00372 0.00032 -0.00407
S9 0.00092 0.00251 0.00331
S10 0.01813 -0.04450 -0.03825
S11 -0.00053 0.00074 -0.00286
S12 0.00048 0.00050 0.00042
S13 -0.00089 0.00121 -0.00219
S14 -0.00055 0.00085 -0.00209
S15 0.00110 -0.00014 0.00238
S16 0.00533 0.00146 0.00123
S17 0.00104 -0.00181 -0.00072
S18 -0.00034 0.00015 -0.00059
S19 0.00126 -0.00002 0.00022
S20 -0.00011 0.00286 -0.00113
S21 0.00021 0.00153 -0.00104
S22 -0.00089 -0.00067 0.00186
S23 0.00018 0.00013 0.00167
S24 0.00107 -0.00029 -0.00055
S25 -0.00013 -0.00119 -0.00068
S26 -0.00048 0.00134 0.00081
S27 -0.00164 -0.00075 -0.00053
S28 -0.00071 -0.00076 0.00135
S29 0.00118 -0.00193 0.00106
S30 0.00030 -0.00043 0.00086
S31 0.00033 0.00002 0.00148
S32 0.00029 0.00075 0.00102
S33 0.00032 0.00005 0.00022
S34 0.00025 0.00012 0.00107
S35 0.00227 0.00156 0.00539
S36 0.00026 0.00049 0.00008
Mn1 -0.00061 -0.00111 0.00326
Mn2 0.00057 -0.00223 0.00069
Mn3 -0.00476 -0.00653 0.00709
Mn4 0.00091 0.00054 -0.00061
Mn5 -0.00068 -0.00200 -0.00686
Mn6 -0.00536 -0.00105 -0.00154
Mn7 -0.00047 0.00043 -0.00212
Mn8 -0.00785 0.00051 -0.00402

Si4 moved by 0.01500 0.00002 0.00001; energy -73788.796510
O1 0.00022 -0.00067 0.00090
O2 -0.00060 -0.00048 0.00112
O3 -0.00666 -0.00560 0.00060
O4 -0.00295 -0.01435 -0.00275
Si1 0.00266 -0.00103 0.00053
Si2 0.03067 0.00264 0.00034
Si3 -0.00109 0.00242 -0.00127
Si4 -0.27668 0.03029 -0.01950
Si5 0.00160 0.00242 0.00097
Si6 -0.00212 -0.00073 -0.00204
Si7 0.00248 -0.00127 -0.00079
Si8 0.00129 -0.00049 -0.00036
Si9 0.00555 0.00357 -0.00108
Si10 -0.00087 -0.00076 0.00097
Si11 0.00344 0.00517 -0.00084
Si12 -0.02428 0.03453 0.01677
S1 0.13328 0.02289 0.05318
S2 -0.00173 0.00106 0.00253
S3 0.00337 -0.00310 -0.00049
S4 0.00218 -0.00048 -0.00005
S5 -0.00078 0.00147 -0.00048
S6 -0.00473 0.00194 0.00105
S7 0.04772 0.02717 -0.04879
S8 0.05262 -0.05014 0.04458
S9 -0.00545 0.00422 -0.00010
S10 0.00024 -0.00027 -0.00043
S11 0.03474 -0.04280 -0.02730
S12 0.00087 -0.00284 -0.00033
S13 0.00067 0.00037 -0.00044
S14 0.00092 0.00153 -0.00029
S15 -0.00009 -0.00069 0.00100
S16 -0.00100 -0.00127 0.00004
S17 -0.00023 -0.00004 -0.00036
S18 -0.00166 -0.00178 -0.00244
S19 0.00167 0.00101 0.00129
S20 -0.00124 0.00356 -0.00101
S21 0.00034 0.00044 -0.00037
S22 -0.00315 0.00057 -0.00029
S23 -0.00048 0.00046 -0.00031
S24 -0.00002 0.00027 0.00112
S25 0.00058 -0.00041 -0.00149
S26 0.00005 0.00110 0.00001
S27 -0.00198 0.00001 -0.00044
S28 -0.00172 -0.00108 0.00032
S29 0.00071 -0.00085 -0.00025
S30 0.00003 -0.00049 0.00044
S31 0.01019 -0.00125 0.00054
S32 0.00121 -0.00217 -0.00860
S33 -0.00016 0.00059 0.00106
S34 -0.00078 -0.00029 0.00120
S35 -0.00044 0.00024 -0.00007
S36 0.00034 -0.00104 -0.00082
Mn1 0.00045 -0.00127 0.00015
Mn2 -0.00045 -0.00009 -0.00033
Mn3 -0.00753 0.01142 -0.00131
Mn4 0.00325 -0.00542 0.00214
Mn5 0.00091 -0.00850 -0.00609
Mn6 0.00551 -0.00978 -0.00332
Mn7 -0.00162 0.00012 0.00123
Mn8 0.00073 -0.00005 0.00073

Si4 moved by -0.01500 -0.00002 -0.00001; energy -73788.796470
O1 -0.00099 -0.00199 0.00162
O2 -0.00151 -0.00162 0.00160
O3 0.00687 0.00333 -0.00391
O4 0.00494 0.01932 -0.00453
Si1 -0.00222 0.00018 0.00293
Si2 -0.02984 -0.00395 0.00335
Si3 0.00117 0.00187 -0.00007
Si4 0.28201 -0.02777 0.02891
Si5 0.00012 0.00005 -0.00321
Si6 0.00088 0.00174 0.00027
Si7 -0.00099 0.00077 0.00226
Si8 0.00072 0.00009 -0.00150
Si9 -0.00700 -0.00446 0.00122
Si10 0.00096 -0.00161 -0.00011
Si11 -0.00380 -0.00872 0.00635
Si12 0.01970 -0.03692 -0.01511
S1 -0.13861 -0.02619 -0.05731
S2 -0.00027 -0.00078 -0.00353
S3 -0.00019 0.00235 0.00321
S4 -0.00101 0.00105 0.00099
S5 -0.00006 -0.00109 -0.00061
S6 0.00395 -0.00148 0.00081
S7 -0.04574 -0.02533 0.04235
S8 -0.05174 0.04931 -0.04327
S9 0.00404 -0.00333 -0.00145
S10 0.00018 -0.00020 -0.00091
S11 -0.03356 0.04319 0.02569
S12 -0.00004 0.00291 0.00066
S13 -0.00089 0.00022 -0.00094
S14 -0.00008 -0.00085 -0.00147
S15 0.00067 -0.00011 0.00223
S16 0.00298 0.00001 -0.00092
S17 0.00200 -0.00149 -0.00134
S18 -0.00133 0.00139 0.00035
S19 0.00091 0.00033 0.00045
S20 0.00043 -0.00026 -0.00130
S21 0.00086 0.00046 -0.00061
S22 0.00203 -0.00039 0.00117
S23 0.00054 0.00129 0.00021
S24 0.00004 -0.00019 0.00132
S25 0.00047 -0.00040 -0.00098
S26 -0.00084 0.00180 0.00054
S27 -0.00166 -0.00022 -0.00047
S28 0.00068 -0.00024 0.00063
S29 0.00046 -0.00027 0.00062
S30 0.00017 0.00047 0.00022
S31 -0.01020 0.00039 -0.00069
S32 -0.00132 0.00388 0.00750
S33 -0.00090 0.00047 0.00059
S34 0.00205 0.00016 -0.00020
S35 0.00112 -0.00038 -0.00127
S36 0.00040 0.00151 -0.00012
Mn1 -0.00021 0.00004 -0.00046
Mn2 0.00049 -0.00120 0.00150
Mn3 0.00814 -0.01105 -0.00022
Mn4 -0.00329 0.00510 -0.00211
Mn5 -0.00250 0.00895 0.00568
Mn6 -0.00730 0.01109 0.00440
Mn7 -0.00023 -0.00024 -0.00039
Mn8 -0.00161 -0.00098 -0.00063

Si4 moved by 0.00211 0.01485 -0.00001; energy -73788.796484
O1 -0.00067 -0.00157 0.00125
O2 -0.00117 -0.00039 -0.00031
O3 -0.00370 -0.00430 -0.00084
O4 -0.00297 -0.00475 -0.00253
Si1 -0.00019 -0.00375 0.00234
Si2 0.02075 -0.00198 0.00836
Si3 0.00122 0.00138 -0.00003
Si4 -0.00889 -0.28207 0.00462
Si5 0.00415 -0.00001 0.00281
Si6 -0.00050 0.00072 0.00103
Si7 -0.00065 0.00274 0.00067
Si8 0.00019 0.00036 -0.00102
Si9 -0.00097 0.00198 -0.00069
Si10 0.00084 -0.00026 -0.00002
Si11 0.00064 0.00482 0.00114
Si12 0.00278 0.02183 0.01559
S1 0.05222 0.02955 0.02899
S2 -0.00093 0.00138 0.00114
S3 -0.00149 -0.00307 0.00045
S4 -0.00118 0.00154 0.00056
S5 0.00006 0.00171 -0.00072
S6 0.00097 0.00241 0.00143
S7 0.02576 0.04280 -0.04922
S8 -0.04053 0.08662 -0.06385
S9 -0.00434 0.00716 -0.00371
S10 -0.00002 0.00081 -0.00026
S11 -0.03878 0.11274 0.06398
S12 0.00055 -0.00227 -0.00085
S13 -0.00023 0.00008 -0.00093
S14 0.00073 -0.00016 -0.00170
S15 -0.00038 -0.00008 0.00135
S16 0.00044 0.00018 -0.00295
S17 0.00292 -0.00336 -0.00064
S18 -0.00305 0.00162 -0.00200
S19 0.00119 0.00007 0.00044
S20 0.00120 -0.00161 -0.00074
S21 0.00025 0.00094 -0.00038
S22 0.00096 -0.00016 0.00161
S23 0.00042 0.00019 0.00031
S24 0.00044 0.00003 0.00124
S25 0.00051 -0.00075 -0.00092
S26 -0.00036 0.00109 0.00065
S27 -0.00158 -0.00075 -0.00051
S28 -0.00030 -0.00162 0.00022
S29 0.00059 -0.00115 0.00045
S30 -0.00098 0.00124 0.00004
S31 0.00432 -0.00185 -0.00424
S32 -0.00056 0.00074 -0.00431
S33 -0.00026 -0.00075 0.00123
S34 0.00099 -0.00091 0.00075
S35 0.00005 0.00083 -0.00112
S36 0.00087 -0.00269 0.00003
Mn1 -0.00042 0.00080 -0.00024
Mn2 -0.00024 0.00006 0.00035
Mn3 0.01011 -0.01991 0.00218
Mn4 -0.00564 0.01235 -0.00445
Mn5 -0.00118 -0.00933 -0.00143
Mn6 -0.01250 0.00837 0.00611
Mn7 -0.00132 0.00071 -0.00056
Mn8 -0.00011 -0.00035 -0.00020

Si4 moved by -0.00211 -0.01485 0.00001; energy -73788.796495
O1 -0.00010 -0.00110 0.00128
O2 -0.00093 -0.00170 0.00302
O3 0.00390 0.00204 -0.00249
O4 0.00494 0.00957 -0.00475
Si1 0.00061 0.00290 0.00113
Si2 -0.02008 0.00063 -0.00448
Si3 -0.00116 0.00292 -0.00134
Si4 0.01136 0.27937 -0.00630
Si5 -0.00242 0.00248 -0.00502
Si6 -0.00074 0.00029 -0.00278
Si7 0.00213 -0.00323 0.00079
Si8 0.00183 -0.00075 -0.00084
Si9 -0.00049 -0.00287 0.00082
Si10 -0.00074 -0.00212 0.00089
Si11 -0.00099 -0.00830 0.00434
Si12 -0.00765 -0.02394 -0.01400
S1 -0.05283 -0.02987 -0.02940
S2 -0.00106 -0.00111 -0.00215
S3 0.00469 0.00231 0.00225
S4 0.00236 -0.00096 0.00038
S5 -0.00091 -0.00133 -0.00036
S6 -0.00177 -0.00199 0.00044
S7 -0.02431 -0.04220 0.04412
S8 0.04367 -0.08793 0.06713
S9 0.00286 -0.00626 0.00214
S10 0.00045 -0.00128 -0.00107
S11 0.03682 -0.10846 -0.06159
S12 0.00029 0.00231 0.00119
S13 0.00001 0.00051 -0.00045
S14 0.00011 0.00084 -0.00007
S15 0.00096 -0.00073 0.00187
S16 0.00155 -0.00144 0.00203
S17 -0.00114 0.00183 -0.00106
S18 0.00006 -0.00201 -0.00011
S19 0.00139 0.00126 0.00130
S20 -0.00202 0.00491 -0.00158
S21 0.00094 -0.00004 -0.00059
S22 -0.00207 0.00034 -0.00072
S23 -0.00035 0.00155 -0.00041
S24 -0.00041 0.00004 0.00120
S25 0.00054 -0.00006 -0.00155
S26 -0.00043 0.00182 -0.00011
S27 -0.00206 0.00054 -0.00040
S28 -0.00074 0.00031 0.00073
S29 0.00058 0.00003 -0.00007
S30 0.00119 -0.00127 0.00062
S31 -0.00427 0.00099 0.00412
S32 0.00045 0.00092 0.00313
S33 -0.00079 0.00180 0.00043
S34 0.00027 0.00077 0.00026
S35 0.00062 -0.00097 -0.00021
S36 -0.00014 0.00314 -0.00097
Mn1 0.00066 -0.00203 -0.00007
Mn2 0.00029 -0.00135 0.00082
Mn3 -0.00950 0.02022 -0.00367
Mn4 0.00553 -0.01258 0.00447
Mn5 -0.00040 0.00977 0.00099
Mn6 0.01077 -0.00699 -0.00502
Mn7 -0.00053 -0.00083 0.00140
Mn8 -0.00077 -0.00068 0.00030

Si4 moved by 0.00461 0.00298 0.01396; energy -73788.796129
O1 0.00094 -0.00071 0.00056
O2 -0.00068 -0.00064 -0.00060
O3 0.01084 0.00552 -0.00388
O4 -0.00421 -0.01611 -0.00192
Si1 -0.00103 -0.00014 0.00503
Si2 -0.01669 0.00455 -0.01495
Si3 -0.00451 0.00329 -0.00144
Si4 -0.09897 -0.03872 -0.31250
Si5 0.00132 0.00358 0.00453
Si6 -0.00038 0.00008 0.00110
Si7 0.00052 -0.00037 -0.00607
Si8 0.00145 -0.00035 0.00095
Si9 -0.00260 -0.00558 0.00192
Si10 0.00042 -0.00157 0.00259
Si11 0.00302 0.00734 -0.00397
Si12 -0.00987 0.03494 0.02349
S1 0.10361 0.02831 0.05990
S2 -0.00048 0.00062 -0.00270
S3 0.00074 -0.00305 0.00257
S4 0.00338 0.00094 -0.00177
S5 -0.00010 0.00122 -0.00027
S6 0.00233 0.00094 0.00334
S7 -0.01638 -0.02409 0.06615
S8 0.04664 -0.06368 0.09849
S9 0.00142 -0.00318 0.00332
S10 0.00106 -0.00100 -0.00123
S11 -0.02367 0.07263 0.07989
S12 0.00106 -0.00197 -0.00041
S13 -0.00056 0.00054 -0.00156
S14 0.00070 -0.00025 -0.00197
S15 -0.00057 -0.00118 -0.00006
S16 0.00145 -0.00123 -0.00311
S17 0.00212 -0.00211 0.00064
S18 -0.00180 -0.00165 -0.00519
S19 0.00095 0.00038 0.00001
S20 -0.00136 0.00324 0.00127
S21 0.00068 0.00043 -0.00061
S22 0.00155 0.00100 0.00168
S23 0.00022 0.00107 -0.00023
S24 -0.00023 0.00011 0.00073
S25 0.00052 -0.00030 -0.00202
S26 -0.00064 0.00211 -0.00075
S27 -0.00195 -0.00012 -0.00124
S28 -0.00047 0.00050 0.00192
S29 0.00050 -0.00047 -0.00081
S30 -0.00049 0.00022 0.00093
S31 0.00780 -0.00528 0.00102
S32 -0.00027 -0.00043 -0.00540
S33 -0.00076 -0.00072 0.00176
S34 -0.00027 -0.00085 0.00253
S35 0.00109 -0.00059 -0.00292
S36 0.00017 -0.00254 0.00128
Mn1 0.00024 -0.00049 0.00154
Mn2 0.00008 -0.00133 0.00203
Mn3 -0.00372 0.00108 0.02419
Mn4 -0.00359 0.00869 -0.01078
Mn5 -0.00470 0.00222 0.00548
Mn6 0.00567 -0.00375 -0.01578
Mn7 -0.00123 -0.00081 0.00056
Mn8 -0.00025 -0.00030 0.00271

Si4 moved by -0.00461 -0.00298 -0.01396; energy -73788.796071
O1 -0.00170 -0.00195 0.00197
O2 -0.00142 -0.00147 0.00331
O3 -0.01070 -0.00782 0.00057
O4 0.00618 0.02096 -0.00534
Si1 0.00145 -0.00071 -0.00156
Si2 0.01733 -0.00605 0.01883
Si3 0.00458 0.00101 0.00007
Si4 0.10607 0.04126 0.31470
Si5 0.00039 -0.00109 -0.00674
Si6 -0.00085 0.00093 -0.00286
Si7 0.00097 -0.00012 0.00752
Si8 0.00057 -0.00005 -0.00281
Si9 0.00114 0.00472 -0.00179
Si10 -0.00033 -0.00081 -0.00172
Si11 -0.00336 -0.01084 0.00946
Si12 0.00503 -0.03722 -0.02189
S1 -0.10920 -0.03124 -0.06233
S2 -0.00151 -0.00035 0.00168
S3 0.00245 0.00229 0.00013
S4 -0.00220 -0.00036 0.00272
S5 -0.00074 -0.00086 -0.00082
S6 -0.00312 -0.00049 -0.00149
S7 0.01784 0.02542 -0.07048
S8 -0.04374 0.06021 -0.09573
S9 -0.00286 0.00406 -0.00486
S10 -0.00063 0.00053 -0.00010
S11 0.02245 -0.06935 -0.07995
S12 -0.00022 0.00202 0.00074
S13 0.00034 0.00005 0.00018
S14 0.00015 0.00092 0.00020
S15 0.00115 0.00037 0.00328
S16 0.00054 -0.00003 0.00221
S17 -0.00034 0.00057 -0.00234
S18 -0.00119 0.00125 0.00307
S19 0.00163 0.00096 0.00173
S20 0.00054 0.00006 -0.00357
S21 0.00051 0.00047 -0.00036
S22 -0.00266 -0.00083 -0.00078
S23 -0.00016 0.00067 0.00013
S24 0.00026 -0.00003 0.00171
S25 0.00053 -0.00051 -0.00046
S26 -0.00015 0.00080 0.00129
S27 -0.00170 -0.00009 0.00033
S28 -0.00058 -0.00182 -0.00097
S29 0.00066 -0.00065 0.00118
S30 0.00069 -0.00025 -0.00027
S31 -0.00778 0.00441 -0.00113
S32 0.00016 0.00211 0.00424
S33 -0.00029 0.00178 -0.00011
S34 0.00153 0.00072 -0.00153
S35 -0.00041 0.00044 0.00158
S36 0.00056 0.00299 -0.00221
Mn1 0.00000 -0.00074 -0.00184
Mn2 -0.00003 0.00004 -0.00085
Mn3 0.00423 -0.00075 -0.02530
Mn4 0.00354 -0.00895 0.01076
Mn5 0.00311 -0.00175 -0.00588
Mn6 -0.00746 0.00518 0.01679
Mn7 -0.00061 0.00069 0.00028
Mn8 -0.00064 -0.00073 -0.00261

Si5 moved by 0.01500 0.00002 0.00001; energy -73788.796302
O1 -0.00057 -0.00328 0.00110
O2 0.08761 0.11290 -0.07468
O3 0.00070 -0.00077 -0.00189
O4 0.00076 0.00262 -0.00415
Si1 0.03014 0.01885 -0.02517
Si2 -0.00058 -0.00126 0.00223
Si3 -0.00403 0.01018 0.00324
Si4 0.00140 0.00319 0.00123
Si5 -0.30355 -0.07417 0.07563
Si6 0.02570 0.03180 -0.02077
Si7 0.00090 -0.00089 0.00083
Si8 0.00420 -0.00034 -0.00142
Si9 -0.00145 -0.00044 -0.00034
Si10 0.00397 -0.00076 0.00278
Si11 -0.00064 -0.00177 0.00197
Si12 -0.00008 -0.00136 0.00210
S1 -0.00024 -0.00074 -0.00054
S2 -0.00683 0.00103 0.00649
S3 0.00176 -0.00058 0.00169
S4 0.00708 -0.00328 0.00112
S5 -0.00008 -0.00033 -0.00150
S6 -0.00024 0.00000 0.00072
S7 0.00039 -0.00008 -0.00147
S8 0.00052 -0.00012 0.00138
S9 -0.00040 0.00068 -0.00037
S10 -0.00568 -0.00766 -0.00248
S11 0.00116 -0.00124 -0.00249
S12 0.01314 0.00259 0.01034
S13 -0.00673 -0.00176 -0.00020
S14 0.00090 -0.00205 0.00420
S15 0.01356 -0.00324 -0.01874
S16 0.10487 -0.01600 0.05187
S17 0.00081 -0.00031 -0.00067
S18 0.06624 -0.06229 -0.01990
S19 -0.00201 -0.00511 -0.00105
S20 -0.00059 0.00158 -0.00082
S21 0.00051 0.00105 -0.00032
S22 -0.00017 0.00002 0.00028
S23 -0.00010 0.00062 0.00004
S24 -0.00015 0.00002 0.00137
S25 -0.00188 -0.00027 -0.00152
S26 -0.00197 0.00199 -0.00035
S27 -0.00348 0.00081 -0.00068
S28 -0.00051 -0.00047 0.00051
S29 0.00053 0.00035 -0.00171
S30 -0.00305 0.00097 0.00039
S31 -0.00134 -0.00054 0.00054
S32 -0.00020 -0.00192 -0.00059
S33 0.00005 0.00029 0.00138
S34 0.00099 0.00006 0.00045
S35 0.00116 -0.00584 0.00561
S36 0.00058 0.00032 -0.00032
Mn1 0.00239 -0.00004 -0.00060
Mn2 0.00566 -0.00456 0.00203
Mn3 -0.01546 0.01023 0.00062
Mn4 -0.00031 -0.00125 0.00046
Mn5 -0.00077 0.00061 -0.00414
Mn6 -0.00061 0.00095 -0.00009
Mn7 -0.00114 -0.00042 0.00125
Mn8 -0.01285 0.00143 0.00509

Si5 moved by -0.01500 -0.00002 -0.00001; energy -73788.796228
O1 -0.00019 0.00060 0.00143
O2 -0.08991 -0.11080 0.07446
O3 -0.00064 -0.00158 -0.00143
O4 0.00122 0.00231 -0.00319
Si1 -0.03005 -0.01977 0.02856
Si2 0.00136 -0.00015 0.00176
Si3 0.00404 -0.00586 -0.00459
Si4 -0.00007 -0.00324 0.00208
Si5 0.31491 0.07471 -0.06835
Si6 -0.02723 -0.03069 0.01893
Si7 0.00058 0.00040 0.00063
Si8 -0.00220 -0.00004 -0.00044
Si9 0.00003 -0.00041 0.00045
Si10 -0.00394 -0.00161 -0.00197
Si11 0.00030 -0.00175 0.00354
Si12 -0.00451 -0.00085 -0.00033
S1 0.00114 0.00051 0.00112
S2 0.00488 -0.00075 -0.00753
S3 0.00140 -0.00017 0.00102
S4 -0.00588 0.00390 -0.00015
S5 -0.00076 0.00071 0.00042
S6 -0.00054 0.00043 0.00114
S7 0.00002 0.00064 -0.00233
S8 0.00042 0.00060 -0.00133
S9 -0.00105 0.00022 -0.00121
S10 0.00605 0.00710 0.00118
S11 -0.00041 0.00115 0.00063
S12 -0.01246 -0.00252 -0.01042
S13 0.00655 0.00232 -0.00116
S14 -0.00005 0.00278 -0.00606
S15 -0.01324 0.00239 0.02093
S16 -0.11179 0.01454 -0.05699
S17 0.00095 -0.00122 -0.00102
S18 -0.06905 0.05977 0.01707
S19 0.00464 0.00654 0.00283
S20 -0.00023 0.00171 -0.00149
S21 0.00067 -0.00016 -0.00065
S22 -0.00096 0.00017 0.00061
S23 0.00017 0.00112 -0.00014
S24 0.00018 0.00006 0.00107
S25 0.00295 -0.00056 -0.00095
S26 0.00119 0.00090 0.00091
S27 -0.00015 -0.00104 -0.00023
S28 -0.00053 -0.00084 0.00044
S29 0.00064 -0.00147 0.00211
S30 0.00331 -0.00101 0.00029
S31 0.00135 -0.00033 -0.00071
S32 0.00011 0.00349 -0.00056
S33 -0.00111 0.00076 0.00026
S34 0.00027 -0.00019 0.00055
S35 -0.00047 0.00572 -0.00697
S36 0.00015 0.00015 -0.00062
Mn1 -0.00214 -0.00119 0.00030
Mn2 -0.00562 0.00329 -0.00089
Mn3 0.01617 -0.00985 -0.00201
Mn4 0.00024 0.00097 -0.00048
Mn5 -0.00082 -0.00020 0.00375
Mn6 -0.00117 0.00042 0.00114
Mn7 -0.00072 0.00030 -0.00041
Mn8 0.01203 -0.00243 -0.00500

Si5 moved by 0.00211 0.01485 -0.00001; energy -73788.795025
O1 -0.00417 -0.00580 0.00327
O2 0.12933 0.24885 -0.15196
O3 0.00091 0.00032 -0.00272
O4 -0.00001 0.00078 -0.00279
Si1 0.00948 0.00190 0.00045
Si2 -0.00063 -0.00085 0.00337
Si3 0.00614 0.00329 -0.00013
Si4 0.00192 -0.00098 0.00397
Si5 -0.12482 -0.46524 0.11039
Si6 0.03990 0.05575 -0.03465
Si7 0.00070 0.00024 0.00024
Si8 0.00208 0.00426 -0.00151
Si9 -0.00044 -0.00258 0.00076
Si10 0.00631 0.00475 0.00733
Si11 -0.00047 -0.00162 -0.00040
Si12 -0.00079 0.00245 0.00228
S1 -0.00020 -0.00051 -0.00010
S2 -0.00338 0.00263 0.00138
S3 0.00167 -0.00116 0.00139
S4 -0.00610 -0.00186 -0.00118
S5 -0.00107 0.00074 -0.00137
S6 -0.00076 -0.00028 0.00030
S7 0.00069 0.00059 -0.00251
S8 0.00123 -0.00069 -0.00424
S9 -0.00015 0.00055 -0.00114
S10 0.00179 0.00114 -0.00069
S11 -0.00073 0.00245 -0.00408
S12 0.00842 -0.00154 0.00583
S13 -0.01354 -0.00435 0.00126
S14 0.00148 -0.00451 0.00775
S15 -0.00434 0.02480 0.02735
S16 0.01048 0.01470 0.00351
S17 0.00088 -0.00057 0.00044
S18 -0.06604 0.11379 0.02350
S19 -0.00342 -0.00901 -0.00270
S20 -0.00029 0.00048 -0.00045
S21 0.00051 0.00136 -0.00110
S22 -0.00053 0.00077 0.00052
S23 -0.00044 0.00059 0.00032
S24 0.00001 -0.00056 0.00117
S25 -0.00087 -0.00235 -0.00178
S26 -0.00091 -0.00037 -0.00134
S27 -0.00259 -0.00186 -0.00122
S28 -0.00060 -0.00046 0.00041
S29 0.00129 -0.00651 0.00058
S30 -0.00398 0.00215 -0.00098
S31 -0.00121 -0.00111 -0.00054
S32 -0.00215 0.00189 -0.00683
S33 0.00025 0.00028 0.00338
S34 0.00094 -0.00001 0.00121
S35 -0.00349 0.00102 0.00301
S36 0.00079 0.00051 0.00054
Mn1 0.00166 0.00219 -0.00195
Mn2 0.00331 -0.00259 0.00362
Mn3 0.01081 0.00470 0.01886
Mn4 -0.00007 -0.00312 -0.00046
Mn5 -0.00057 -0.00093 -0.00221
Mn6 -0.00225 0.00272 0.00103
Mn7 -0.00178 0.00068 -0.00017
Mn8 0.00979 0.01811 -0.00827

Si5 moved by -0.00211 -0.01485 0.00001; energy -73788.795051
O1 0.00340 0.00311 -0.00073
O2 -0.11951 -0.23335 0.13961
O3 -0.00084 -0.00264 -0.00061
O4 0.00196 0.00409 -0.00450
Si1 -0.00905 -0.00256 0.00287
Si2 0.00138 -0.00057 0.00061
Si3 -0.00612 0.00105 -0.00124
Si4 -0.00063 0.00093 -0.00070
Si5 0.10878 0.45678 -0.09401
Si6 -0.04072 -0.05439 0.03232
Si7 0.00079 -0.00073 0.00122
Si8 -0.00005 -0.00464 -0.00036
Si9 -0.00098 0.00172 -0.00062
Si10 -0.00618 -0.00711 -0.00645
Si11 0.00013 -0.00187 0.00588
Si12 -0.00382 -0.00464 -0.00057
S1 0.00114 0.00028 0.00072
S2 0.00138 -0.00237 -0.00235
S3 0.00149 0.00041 0.00131
S4 0.00732 0.00243 0.00216
S5 0.00022 -0.00037 0.00030
S6 -0.00002 0.00072 0.00157
S7 -0.00027 -0.00004 -0.00128
S8 -0.00028 0.00118 0.00433
S9 -0.00130 0.00035 -0.00043
S10 -0.00140 -0.00166 -0.00064
S11 0.00149 -0.00255 0.00221
S12 -0.00757 0.00167 -0.00545
S13 0.01334 0.00492 -0.00263
S14 -0.00063 0.00522 -0.00958
S15 0.00508 -0.02600 -0.02495
S16 -0.00780 -0.01578 -0.00418
S17 0.00089 -0.00096 -0.00213
S18 0.06773 -0.12092 -0.02788
S19 0.00596 0.01032 0.00446
S20 -0.00052 0.00282 -0.00185
S21 0.00067 -0.00046 0.00012
S22 -0.00061 -0.00058 0.00035
S23 0.00050 0.00114 -0.00043
S24 0.00002 0.00064 0.00127
S25 0.00191 0.00153 -0.00070
S26 0.00010 0.00328 0.00188
S27 -0.00105 0.00165 0.00032
S28 -0.00045 -0.00086 0.00054
S29 -0.00014 0.00541 -0.00022
S30 0.00421 -0.00219 0.00165
S31 0.00125 0.00024 0.00038
S32 0.00199 -0.00021 0.00569
S33 -0.00132 0.00078 -0.00173
S34 0.00032 -0.00012 -0.00020
S35 0.00422 -0.00120 -0.00433
S36 -0.00006 -0.00005 -0.00148
Mn1 -0.00142 -0.00343 0.00165
Mn2 -0.00326 0.00127 -0.00247
Mn3 -0.01028 -0.00436 -0.02042
Mn4 0.00001 0.00283 0.00044
Mn5 -0.00104 0.00136 0.00181
Mn6 0.00046 -0.00135 0.00000
Mn7 -0.00007 -0.00081 0.00102
Mn8 -0.01074 -0.01935 0.00842

Si5 moved by 0.00461 0.00298 0.01396; energy -73788.796177
O1 -0.00166 -0.00353 0.00223
O2 -0.02292 -0.04886 0.06246
O3 0.00126 -0.00165 -0.00389
O4 0.00312 0.00744 -0.00917
Si1 0.01288 0.01347 -0.02598
Si2 -0.00093 0.00030 0.00563
Si3 0.00144 0.00598 0.00257
Si4 0.00308 0.00408 0.00627
Si5 -0.03905 -0.02650 -0.32775
Si6 -0.00636 -0.00888 0.00645
Si7 0.00143 -0.00056 0.00268
Si8 0.00176 -0.00007 -0.00508
Si9 -0.00201 0.00220 0.00155
Si10 -0.00229 0.00017 -0.00329
Si11 -0.00138 -0.00455 0.00626
Si12 0.00029 -0.00180 0.01467
S1 -0.00153 -0.00241 -0.00299
S2 -0.00602 0.00098 0.00879
S3 0.00181 -0.00088 0.00123
S4 -0.00070 -0.00236 -0.00009
S5 -0.00069 0.00024 -0.00183
S6 -0.00098 -0.00008 -0.00015
S7 0.00030 -0.00016 -0.00265
S8 0.00085 -0.00086 -0.00250
S9 0.00009 0.00000 -0.00214
S10 -0.00433 -0.00540 -0.00142
S11 0.00032 -0.00108 -0.00525
S12 0.03236 -0.01134 0.00493
S13 0.00288 0.00144 -0.00118
S14 -0.00041 0.00043 -0.00052
S15 -0.02482 0.03653 0.16497
S16 0.07387 -0.00860 0.06927
S17 0.00066 -0.00043 -0.00227
S18 -0.01769 0.03077 0.02950
S19 0.00240 0.00470 0.00219
S20 -0.00075 0.00225 -0.00246
S21 0.00061 0.00092 -0.00096
S22 -0.00155 -0.00125 -0.00080
S23 -0.00126 0.00128 0.00106
S24 0.00093 -0.00045 0.00254
S25 0.00062 -0.00076 -0.00008
S26 -0.00049 -0.00004 0.00221
S27 -0.00198 0.00088 0.00061
S28 -0.00049 -0.00136 -0.00037
S29 0.00109 -0.00239 0.00280
S30 0.00053 -0.00084 0.00085
S31 -0.00471 -0.00034 -0.00322
S32 -0.00349 0.00840 -0.00940
S33 -0.00060 0.00103 -0.00075
S34 0.00068 0.00004 -0.00034
S35 0.00082 -0.00141 0.00659
S36 0.00023 0.00045 -0.00122
Mn1 0.00015 -0.00166 0.00143
Mn2 0.00254 -0.00225 -0.00231
Mn3 -0.00084 0.01384 0.01405
Mn4 0.00106 -0.00047 0.00241
Mn5 -0.00113 0.00055 -0.00247
Mn6 -0.00065 0.00081 0.00277
Mn7 -0.00038 0.00133 -0.00047
Mn8 0.00202 0.00273 -0.00601

Si5 moved by -0.00461 -0.00298 -0.01396; energy -73788.796246
O1 0.00089 0.00086 0.00030
O2 0.02047 0.04589 -0.05789
O3 -0.00120 -0.00069 0.00058
O4 -0.00114 -0.00249 0.00181
Si1 -0.01252 -0.01448 0.02944
Si2 0.00172 -0.00170 -0.00163
Si3 -0.00136 -0.00171 -0.00393
Si4 -0.00172 -0.00414 -0.00296
Si5 0.04643 0.02752 0.31268
Si6 0.00494 0.00965 -0.00796
Si7 0.00006 0.00006 -0.00121
Si8 0.00025 -0.00033 0.00319
Si9 0.00058 -0.00305 -0.00144
Si10 0.00231 -0.00254 0.00407
Si11 0.00101 0.00101 -0.00074
Si12 -0.00487 -0.00043 -0.01277
S1 0.00243 0.00218 0.00355
S2 0.00403 -0.00069 -0.00984
S3 0.00135 0.00013 0.00147
S4 0.00183 0.00295 0.00103
S5 -0.00016 0.00014 0.00075
S6 0.00019 0.00051 0.00201
S7 0.00010 0.00071 -0.00115
S8 0.00009 0.00136 0.00255
S9 -0.00154 0.00090 0.00056
S10 0.00473 0.00491 0.00011
S11 0.00042 0.00099 0.00338
S12 -0.03120 0.01127 -0.00477
S13 -0.00298 -0.00081 -0.00022
S14 0.00124 0.00027 -0.00131
S15 0.02408 -0.03502 -0.14984
S16 -0.07612 0.00761 -0.07126
S17 0.00111 -0.00110 0.00056
S18 0.01468 -0.03098 -0.03119
S19 0.00024 -0.00325 -0.00041
S20 -0.00006 0.00106 0.00014
S21 0.00058 0.00000 -0.00001
S22 0.00042 0.00143 0.00168
S23 0.00133 0.00042 -0.00115
S24 -0.00091 0.00052 -0.00010
S25 0.00045 -0.00006 -0.00238
S26 -0.00029 0.00291 -0.00163
S27 -0.00165 -0.00109 -0.00150
S28 -0.00056 0.00004 0.00132
S29 0.00008 0.00126 -0.00239
S30 -0.00029 0.00081 -0.00019
S31 0.00468 -0.00053 0.00301
S32 0.00337 -0.00668 0.00816
S33 -0.00046 0.00002 0.00239
S34 0.00058 -0.00016 0.00133
S35 -0.00016 0.00131 -0.00791
S36 0.00050 0.00002 0.00027
Mn1 0.00008 0.00040 -0.00170
Mn2 -0.00251 0.00098 0.00341
Mn3 0.00146 -0.01371 -0.01556
Mn4 -0.00113 0.00021 -0.00242
Mn5 -0.00044 -0.00014 0.00206
Mn6 -0.00112 0.00056 -0.00171
Mn7 -0.00147 -0.00144 0.00131
Mn8 -0.00284 -0.00369 0.00603

Si6 moved by 0.01500 0.00002 0.00001; energy -73788.795469
O1 -0.00057 -0.00293 0.00201
O2 0.13472 0.13167 -0.07456
O3 -0.00003 -0.00109 -0.00106
O4 0.00099 0.00260 -0.00416
Si1 0.00662 -0.00063 -0.00192
Si2 -0.00041 -0.00068 0.00056
Si3 0.00325 0.00187 -0.00210
Si4 -0.00085 0.00031 0.00231
Si5 0.02736 0.03811 -0.02376
Si6 -0.41642 -0.06403 0.07521
Si7 -0.00032 0.00130 -0.00351
Si8 -0.00119 0.00554 0.00030
Si9 -0.00062 -0.00073 -0.00064
Si10 -0.02140 0.00836 -0.00497
Si11 0.00229 -0.00090 0.00450
Si12 -0.00381 -0.00110 -0.00047
S1 0.00097 -0.00009 0.00043
S2 -0.00388 0.00397 -0.00317
S3 0.00208 -0.00111 0.00140
S4 -0.00198 -0.00014 0.00034
S5 -0.00062 0.00052 -0.00058
S6 -0.00069 0.00012 0.00124
S7 0.00104 0.00024 -0.00215
S8 0.00121 -0.00026 -0.00057
S9 -0.00072 0.00071 -0.00021
S10 -0.00248 -0.00028 0.00004
S11 0.00046 -0.00043 -0.00197
S12 -0.00284 0.00097 0.00000
S13 0.16914 -0.06585 0.00209
S14 0.01119 0.00136 0.00358
S15 0.00060 -0.00300 0.00871
S16 -0.00485 -0.00339 0.00168
S17 -0.00162 -0.00057 0.00452
S18 -0.00396 -0.01019 -0.00022
S19 0.05458 -0.04619 -0.00915
S20 0.00031 -0.00061 0.00242
S21 0.00141 0.00014 -0.00086
S22 -0.00067 0.00038 0.00092
S23 0.00020 0.00059 -0.00007
S24 -0.00076 -0.00038 0.00047
S25 0.00510 -0.00362 -0.00257
S26 0.00529 -0.00408 -0.00270
S27 -0.00563 -0.00628 -0.00276
S28 -0.00015 -0.00045 0.00140
S29 0.00313 0.00045 0.00521
S30 0.01719 -0.00316 0.01505
S31 0.00128 -0.00053 0.00035
S32 0.00058 0.00024 0.00021
S33 -0.00080 -0.00013 -0.00125
S34 -0.00112 -0.00098 0.00169
S35 -0.00172 0.00073 0.00037
S36 -0.00086 -0.00014 -0.00224
Mn1 0.01388 0.01494 -0.01076
Mn2 0.01225 0.00361 0.01893
Mn3 0.00165 0.00209 0.00166
Mn4 0.00380 -0.00056 0.00005
Mn5 -0.00059 -0.00089 0.00070
Mn6 -0.00192 0.00214 -0.00004
Mn7 -0.00132 0.00221 0.00096
Mn8 0.00231 0.00026 -0.00088

Si6 moved by -0.01500 -0.00002 -0.00001; energy -73788.795538
O1 -0.00022 0.00023 0.00054
O2 -0.14107 -0.14303 0.08267
O3 0.00011 -0.00124 -0.00226
O4 0.00095 0.00225 -0.00311
Si1 -0.00619 -0.00022 0.00537
Si2 0.00117 -0.00074 0.00342
Si3 -0.00315 0.00244 0.00071
Si4 0.00215 -0.00037 0.00096
Si5 -0.02556 -0.03589 0.02169
Si6 0.40520 0.07902 -0.08396
Si7 0.00180 -0.00178 0.00493
Si8 0.00324 -0.00588 -0.00213
Si9 -0.00081 -0.00013 0.00076
Si10 0.02133 -0.01080 0.00587
Si11 -0.00262 -0.00258 0.00097
Si12 -0.00079 -0.00108 0.00217
S1 -0.00003 -0.00013 0.00019
S2 0.00187 -0.00367 0.00215
S3 0.00108 0.00035 0.00130
S4 0.00312 0.00072 0.00062
S5 -0.00024 -0.00014 -0.00049
S6 -0.00009 0.00032 0.00064
S7 -0.00061 0.00031 -0.00164
S8 -0.00025 0.00075 0.00063
S9 -0.00072 0.00020 -0.00136
S10 0.00289 -0.00017 -0.00136
S11 0.00029 0.00035 0.00009
S12 0.00365 -0.00090 0.00030
S13 -0.15619 0.06170 -0.00308
S14 -0.00986 -0.00086 -0.00465
S15 -0.00003 0.00218 -0.00542
S16 0.00682 0.00215 -0.00259
S17 0.00336 -0.00097 -0.00617
S18 0.00095 0.00971 -0.00188
S19 -0.05156 0.04799 0.01107
S20 -0.00112 0.00388 -0.00469
S21 -0.00021 0.00076 -0.00012
S22 -0.00046 -0.00018 -0.00003
S23 -0.00014 0.00115 -0.00004
S24 0.00077 0.00045 0.00196
S25 -0.00406 0.00278 0.00006
S26 -0.00604 0.00695 0.00320
S27 0.00196 0.00605 0.00183
S28 -0.00090 -0.00086 -0.00043
S29 -0.00194 -0.00156 -0.00479
S30 -0.01690 0.00314 -0.01431
S31 -0.00124 -0.00035 -0.00050
S32 -0.00071 0.00144 -0.00132
S33 -0.00033 0.00130 0.00290
S34 0.00238 0.00084 -0.00068
S35 0.00238 -0.00086 -0.00170
S36 0.00159 0.00060 0.00134
Mn1 -0.01347 -0.01609 0.01040
Mn2 -0.01205 -0.00493 -0.01770
Mn3 -0.00103 -0.00174 -0.00306
Mn4 -0.00387 0.00023 -0.00010
Mn5 -0.00101 0.00130 -0.00111
Mn6 0.00013 -0.00075 0.00107
Mn7 -0.00054 -0.00232 -0.00013
Mn8 -0.00317 -0.00129 0.00097

Si6 moved by 0.00211 0.01485 -0.00001; energy -73788.795347
O1 -0.00464 -0.00524 0.00320
O2 0.14745 0.20222 -0.10112
O3 0.00092 0.00118 -0.00294
O4 -0.00011 -0.00011 -0.00249
Si1 0.00492 0.00298 -0.00405
Si2 0.00022 -0.00187 0.00280
Si3 -0.00063 0.00673 -0.00135
Si4 -0.00078 0.00040 0.00160
Si5 0.03520 0.05696 -0.03497
Si6 -0.11922 -0.41781 0.06879
Si7 0.00144 -0.00131 0.00125
Si8 0.00892 -0.00281 0.00014
Si9 -0.00032 -0.00253 0.00252
Si10 0.03272 0.01676 0.02739
Si11 0.00039 0.00161 0.00336
Si12 -0.00267 0.00031 -0.00235
S1 0.00098 -0.00011 0.00082
S2 -0.00196 0.00092 0.00056
S3 0.00143 -0.00021 0.00122
S4 -0.00013 -0.00235 0.00077
S5 -0.00023 -0.00016 -0.00047
S6 -0.00053 0.00008 0.00086
S7 0.00051 0.00037 -0.00201
S8 0.00102 -0.00038 -0.00029
S9 -0.00092 0.00047 -0.00047
S10 -0.00173 -0.00257 -0.00131
S11 0.00058 0.00045 -0.00243
S12 -0.00337 0.00057 -0.00068
S13 -0.02690 0.03367 -0.00072
S14 -0.00105 0.01641 0.00404
S15 0.00081 -0.00419 0.01159
S16 -0.00703 -0.00644 0.00297
S17 0.00179 -0.00045 -0.00203
S18 -0.00466 -0.01208 0.00009
S19 -0.05317 0.11312 0.03734
S20 -0.00036 0.00181 -0.00053
S21 -0.00018 0.00127 -0.00028
S22 -0.00037 0.00072 -0.00051
S23 0.00041 0.00023 -0.00187
S24 -0.00055 0.00061 0.00104
S25 -0.00881 -0.00023 -0.00235
S26 -0.00709 0.00516 -0.00527
S27 -0.00079 0.00462 0.00075
S28 -0.00097 -0.00076 -0.00013
S29 -0.00104 -0.00807 -0.00538
S30 0.00579 0.00093 0.00388
S31 0.00084 -0.00084 0.00077
S32 0.00058 0.00023 0.00161
S33 -0.00336 0.00132 -0.00361
S34 0.00062 -0.00014 0.00005
S35 -0.00013 -0.00163 0.00075
S36 0.00044 -0.00040 -0.00107
Mn1 0.00390 -0.00581 -0.00009
Mn2 0.00199 -0.00442 -0.00320
Mn3 0.00296 0.00434 0.00300
Mn4 -0.00050 -0.00193 0.00029
Mn5 -0.00062 0.00029 -0.00093
Mn6 -0.00130 0.00176 -0.00028
Mn7 -0.00173 -0.00058 0.00414
Mn8 0.00107 0.00693 -0.00241

Si6 moved by -0.00211 -0.01485 0.00001; energy -73788.795284
O1 0.00384 0.00255 -0.00066
O2 -0.16431 -0.21894 0.11487
O3 -0.00085 -0.00352 -0.00038
O4 0.00206 0.00500 -0.00481
Si1 -0.00450 -0.00382 0.00750
Si2 0.00053 0.00045 0.00118
Si3 0.00070 -0.00242 -0.00002
Si4 0.00208 -0.00046 0.00167
Si5 -0.03403 -0.05480 0.03321
Si6 0.13736 0.42634 -0.08716
Si7 0.00006 0.00080 0.00020
Si8 -0.00682 0.00241 -0.00198
Si9 -0.00109 0.00169 -0.00238
Si10 -0.03258 -0.01894 -0.02628
Si11 -0.00072 -0.00510 0.00213
Si12 -0.00193 -0.00251 0.00407
S1 -0.00005 -0.00012 -0.00020
S2 -0.00002 -0.00065 -0.00156
S3 0.00173 -0.00054 0.00149
S4 0.00131 0.00292 0.00019
S5 -0.00062 0.00053 -0.00060
S6 -0.00024 0.00036 0.00100
S7 -0.00009 0.00018 -0.00178
S8 -0.00006 0.00086 0.00037
S9 -0.00053 0.00044 -0.00110
S10 0.00215 0.00209 -0.00002
S11 0.00017 -0.00054 0.00057
S12 0.00421 -0.00050 0.00097
S13 0.02576 -0.03252 -0.00053
S14 0.00199 -0.01572 -0.00449
S15 -0.00024 0.00337 -0.00833
S16 0.00900 0.00517 -0.00386
S17 -0.00004 -0.00107 0.00033
S18 0.00172 0.01171 -0.00222
S19 0.05250 -0.10506 -0.03207
S20 -0.00046 0.00150 -0.00176
S21 0.00136 -0.00036 -0.00070
S22 -0.00077 -0.00053 0.00138
S23 -0.00034 0.00150 0.00174
S24 0.00057 -0.00053 0.00140
S25 0.00978 -0.00057 -0.00016
S26 0.00626 -0.00224 0.00578
S27 -0.00286 -0.00481 -0.00167
S28 -0.00008 -0.00056 0.00108
S29 0.00224 0.00699 0.00581
S30 -0.00557 -0.00099 -0.00322
S31 -0.00081 -0.00003 -0.00092
S32 -0.00071 0.00144 -0.00273
S33 0.00232 -0.00029 0.00523
S34 0.00062 0.00001 0.00095
S35 0.00081 0.00148 -0.00209
S36 0.00028 0.00087 0.00012
Mn1 -0.00362 0.00453 -0.00024
Mn2 -0.00196 0.00306 0.00432
Mn3 -0.00238 -0.00400 -0.00443
Mn4 0.00044 0.00166 -0.00030
Mn5 -0.00099 0.00013 0.00051
Mn6 -0.00049 -0.00038 0.00131
Mn7 -0.00012 0.00047 -0.00329
Mn8 -0.00197 -0.00798 0.00253

Si6 moved by 0.00461 0.00298 0.01396; energy -73788.796517
O1 -0.00266 -0.00320 0.00321
O2 -0.00370 -0.00935 0.03443
O3 0.00047 -0.00069 -0.00317
O4 0.00335 0.00688 -0.00927
Si1 0.00091 -0.00061 0.00254
Si2 -0.00017 -0.00029 0.00295
Si3 -0.00128 0.00214 -0.00482
Si4 -0.00113 0.00209 0.00374
Si5 -0.00320 -0.00597 0.00505
Si6 -0.06652 -0.04357 -0.26174
Si7 0.00108 -0.00004 0.00153
Si8 0.00551 -0.00046 0.00062
Si9 -0.00060 0.00094 0.00447
Si10 0.01089 0.01705 0.01779
Si11 0.00173 -0.00022 0.01563
Si12 -0.00431 -0.00367 0.00510
S1 0.00070 -0.00070 -0.00060
S2 -0.00124 0.00089 -0.00075
S3 0.00140 0.00014 0.00119
S4 0.00176 -0.00104 0.00206
S5 0.00043 -0.00032 0.00069
S6 -0.00046 0.00068 0.00087
S7 0.00067 -0.00017 -0.00246
S8 0.00086 -0.00025 0.00035
S9 -0.00056 0.00039 -0.00124
S10 0.00067 0.00041 -0.00019
S11 0.00064 -0.00354 -0.00146
S12 0.00061 -0.00087 0.00075
S13 0.04498 -0.01360 0.02509
S14 0.00080 0.00909 0.15027
S15 -0.00049 -0.00038 0.00297
S16 0.00232 0.00048 -0.00137
S17 -0.00425 -0.00036 0.00115
S18 -0.00155 0.00099 -0.00081
S19 -0.01204 0.04632 0.03419
S20 0.00014 0.00188 -0.00022
S21 0.00042 0.00016 -0.00070
S22 -0.00134 -0.00027 -0.00138
S23 -0.00028 0.00091 -0.00170
S24 -0.00069 0.00018 0.00089
S25 -0.00448 -0.00158 -0.00229
S26 -0.00329 0.00015 -0.00508
S27 -0.00323 0.00093 -0.00010
S28 -0.00095 -0.00213 -0.00119
S29 0.00148 -0.00163 -0.00178
S30 0.03211 -0.01396 0.00125
S31 0.00026 0.00000 -0.00112
S32 -0.00013 0.00142 -0.00236
S33 -0.00669 0.00774 -0.00993
S34 -0.00148 -0.00140 -0.00168
S35 0.00054 -0.00018 -0.00123
S36 -0.00108 -0.00132 -0.00512
Mn1 0.00444 0.00390 -0.00803
Mn2 0.00683 -0.00297 0.00190
Mn3 0.00108 0.00177 -0.00438
Mn4 0.00486 0.00392 0.00496
Mn5 -0.00108 0.00013 0.00196
Mn6 -0.00085 -0.00009 0.00112
Mn7 -0.00121 0.00214 0.00721
Mn8 -0.00101 0.00111 0.00020

Si6 moved by -0.00461 -0.00298 -0.01396; energy -73788.796480
O1 0.00189 0.00052 -0.00068
O2 0.00331 0.00949 -0.03345
O3 -0.00040 -0.00164 -0.00015
O4 -0.00141 -0.00203 0.00201
Si1 -0.00046 -0.00023 0.00085
Si2 0.00093 -0.00114 0.00103
Si3 0.00136 0.00218 0.00348
Si4 0.00244 -0.00216 -0.00047
Si5 0.00503 0.00864 -0.00751
Si6 0.06624 0.04048 0.27433
Si7 0.00038 -0.00043 -0.00010
Si8 -0.00349 0.00007 -0.00251
Si9 -0.00083 -0.00180 -0.00437
Si10 -0.01091 -0.01915 -0.01701
Si11 -0.00206 -0.00328 -0.01027
Si12 -0.00027 0.00150 -0.00342
S1 0.00023 0.00047 0.00122
S2 -0.00076 -0.00061 -0.00024
S3 0.00176 -0.00089 0.00151
S4 -0.00060 0.00160 -0.00111
S5 -0.00129 0.00069 -0.00177
S6 -0.00033 -0.00024 0.00099
S7 -0.00025 0.00072 -0.00133
S8 0.00009 0.00073 -0.00029
S9 -0.00089 0.00052 -0.00033
S10 -0.00026 -0.00090 -0.00114
S11 0.00011 0.00350 -0.00042
S12 0.00021 0.00094 -0.00042
S13 -0.04554 0.01413 -0.02712
S14 -0.00119 -0.00805 -0.16394
S15 0.00108 -0.00044 0.00032
S16 -0.00041 -0.00178 0.00051
S17 0.00607 -0.00119 -0.00281
S18 -0.00146 -0.00150 -0.00128
S19 0.01391 -0.04369 -0.03243
S20 -0.00096 0.00140 -0.00208
S21 0.00077 0.00074 -0.00027
S22 0.00022 0.00046 0.00226
S23 0.00034 0.00083 0.00160
S24 0.00071 -0.00011 0.00155
S25 0.00554 0.00077 -0.00017
S26 0.00249 0.00268 0.00563
S27 -0.00040 -0.00113 -0.00080
S28 -0.00009 0.00082 0.00216
S29 -0.00028 0.00050 0.00223
S30 -0.03234 0.01407 -0.00057
S31 -0.00023 -0.00087 0.00097
S32 0.00000 0.00025 0.00124
S33 0.00565 -0.00672 0.01164
S34 0.00274 0.00127 0.00272
S35 0.00013 0.00004 -0.00009
S36 0.00180 0.00179 0.00420
Mn1 -0.00423 -0.00517 0.00781
Mn2 -0.00670 0.00164 -0.00078
Mn3 -0.00047 -0.00142 0.00302
Mn4 -0.00494 -0.00424 -0.00503
Mn5 -0.00052 0.00029 -0.00239
Mn6 -0.00094 0.00147 -0.00009
Mn7 -0.00066 -0.00223 -0.00637
Mn8 0.00015 -0.00213 -0.00011

Si7 moved by 0.01500 0.00002 0.00001; energy -73788.796610
O1 0.00030 -0.00038 0.00029
O2 -0.00048 -0.00069 0.00099
O3 -0.00104 -0.01513 -0.00039
O4 -0.00744 -0.00387 -0.00138
Si1 -0.00033 -0.00003 0.00211
Si2 0.00375 0.00509 -0.00357
Si3 -0.00070 0.00088 -0.00041
Si4 0.00239 -0.00168 0.00118
Si5 0.00102 0.00116 -0.00041
Si6 -0.00168 0.00135 -0.00032
Si7 -0.26375 0.03137 -0.01793
Si8 0.00074 0.00100 0.00134
Si9 -0.02937 0.02778 0.01103
Si10 0.00255 -0.00173 -0.00154
Si11 0.02958 0.00289 0.00477
Si12 0.00443 0.00310 -0.00109
S1 -0.00078 -0.00050 0.00010
S2 -0.00096 -0.00007 -0.00092
S3 0.00063 -0.00154 0.00100
S4 0.00090 0.00035 0.00059
S5 0.00000 0.00107 -0.00016
S6 0.00051 -0.00003 0.00212
S7 -0.00036 0.00009 -0.00133
S8 -0.00109 0.00200 0.00028
S9 -0.00061 -0.00029 -0.00107
S10 0.00042 -0.00004 -0.00049
S11 -0.00053 0.00199 -0.00117
S12 -0.00006 -0.00001 0.00019
S13 0.00100 -0.00078 -0.00151
S14 -0.00102 0.00102 -0.00258
S15 0.00040 -0.00019 0.00150
S16 0.00102 -0.00069 -0.00064
S17 0.04514 -0.04818 0.03745
S18 -0.00159 -0.00016 -0.00103
S19 0.00135 0.00038 0.00092
S20 0.05172 -0.04908 -0.04056
S21 0.00092 -0.00239 -0.00127
S22 0.00873 0.00112 0.00226
S23 0.00291 -0.00155 -0.00758
S24 -0.00008 -0.00020 0.00102
S25 -0.00151 -0.00084 0.00074
S26 -0.00122 0.00170 0.00112
S27 -0.00198 -0.00159 -0.00180
S28 0.11281 0.02573 0.06036
S29 -0.00008 0.00039 0.00341
S30 0.00359 -0.00243 0.00174
S31 -0.00296 0.00018 -0.00082
S32 -0.00050 0.00045 -0.00063
S33 -0.00377 0.00180 -0.00235
S34 0.04789 0.03093 -0.04120
S35 0.00063 -0.00030 -0.00092
S36 -0.00502 0.00368 0.00040
Mn1 -0.00786 0.01147 -0.00082
Mn2 0.00108 -0.00019 0.00113
Mn3 0.00076 -0.00059 -0.00092
Mn4 0.00858 -0.00985 -0.00076
Mn5 -0.00165 0.00051 0.00056
Mn6 0.00120 -0.00634 0.00590
Mn7 0.00240 -0.00798 -0.00628
Mn8 -0.00093 -0.00014 -0.00065

Si7 moved by -0.01500 -0.00002 -0.00001; energy -73788.796579
O1 -0.00107 -0.00230 0.00225
O2 -0.00162 -0.00140 0.00172
O3 0.00115 0.01286 -0.00293
O4 0.00953 0.00884 -0.00589
Si1 0.00075 -0.00082 0.00135
Si2 -0.00302 -0.00654 0.00758
Si3 0.00078 0.00342 -0.00097
Si4 -0.00108 0.00162 0.00211
Si5 0.00070 0.00129 -0.00180
Si6 0.00044 -0.00034 -0.00141
Si7 0.26703 -0.03156 0.02446
Si8 0.00127 -0.00139 -0.00321
Si9 0.02799 -0.02875 -0.01092
Si10 -0.00246 -0.00063 0.00241
Si11 -0.02990 -0.00626 0.00041
Si12 -0.00906 -0.00532 0.00283
S1 0.00171 0.00028 0.00052
S2 -0.00103 0.00035 -0.00009
S3 0.00255 0.00082 0.00171
S4 0.00026 0.00022 0.00037
S5 -0.00086 -0.00070 -0.00092
S6 -0.00130 0.00046 -0.00026
S7 0.00079 0.00046 -0.00247
S8 0.00203 -0.00150 -0.00022
S9 -0.00082 0.00121 -0.00050
S10 0.00001 -0.00042 -0.00084
S11 0.00127 -0.00206 -0.00072
S12 0.00090 0.00007 0.00012
S13 -0.00121 0.00137 0.00011
S14 0.00187 -0.00035 0.00081
S15 0.00018 -0.00061 0.00172
S16 0.00097 -0.00056 -0.00026
S17 -0.04363 0.04573 -0.03831
S18 -0.00140 -0.00023 -0.00106
S19 0.00123 0.00094 0.00081
S20 -0.05253 0.05384 0.03938
S21 0.00026 0.00330 0.00031
S22 -0.00989 -0.00091 -0.00137
S23 -0.00284 0.00332 0.00750
S24 0.00011 0.00027 0.00143
S25 0.00256 0.00003 -0.00321
S26 0.00043 0.00120 -0.00058
S27 -0.00165 0.00138 0.00090
S28 -0.11769 -0.02965 -0.06367
S29 0.00124 -0.00152 -0.00303
S30 -0.00339 0.00242 -0.00107
S31 0.00301 -0.00106 0.00066
S32 0.00037 0.00123 -0.00049
S33 0.00271 -0.00075 0.00403
S34 -0.04460 -0.02936 0.03960
S35 0.00005 0.00016 -0.00041
S36 0.00578 -0.00325 -0.00132
Mn1 0.00811 -0.01271 0.00043
Mn2 -0.00104 -0.00111 0.00003
Mn3 -0.00016 0.00093 -0.00052
Mn4 -0.00861 0.00947 0.00077
Mn5 0.00005 -0.00009 -0.00096
Mn6 -0.00298 0.00768 -0.00482
Mn7 -0.00424 0.00790 0.00711
Mn8 0.00004 -0.00089 0.00075

Si7 moved by 0.00211 0.01485 -0.00001; energy -73788.796494
O1 -0.00065 -0.00094 0.00002
O2 -0.00151 -0.00140 0.00158
O3 -0.00304 -0.00822 -0.00096
O4 -0.00340 -0.00167 -0.00306
Si1 0.00046 0.00039 0.00111
Si2 0.00183 0.00655 0.00186
Si3 -0.00049 0.00204 -0.00049
Si4 -0.00012 0.00287 0.00111
Si5 0.00024 0.00180 -0.00125
Si6 0.00075 -0.00065 -0.00083
Si7 -0.00468 -0.28085 0.00013
Si8 0.00496 -0.00144 0.00254
Si9 -0.00225 0.02273 0.01569
Si10 -0.00070 -0.00457 0.00090
Si11 0.02211 0.00039 0.01328
Si12 -0.00233 0.00249 -0.00019
S1 0.00054 -0.00131 0.00004
S2 -0.00096 -0.00047 -0.00008
S3 0.00055 0.00166 0.00034
S4 0.00089 0.00016 0.00044
S5 -0.00027 -0.00075 0.00031
S6 0.00006 -0.00119 0.00074
S7 0.00020 -0.00090 -0.00181
S8 0.00228 -0.00262 -0.00008
S9 -0.00057 -0.00322 -0.00048
S10 0.00036 -0.00048 -0.00073
S11 0.00168 -0.00270 -0.00069
S12 -0.00006 0.00062 0.00027
S13 -0.00130 0.00163 -0.00017
S14 0.00324 0.00166 -0.00039
S15 0.00093 -0.00045 0.00174
S16 0.00108 -0.00092 -0.00017
S17 -0.03513 0.09374 -0.06861
S18 -0.00127 -0.00077 -0.00107
S19 0.00126 0.00178 0.00113
S20 -0.04853 0.09718 0.05554
S21 0.00055 -0.00204 -0.00152
S22 0.00508 0.00019 -0.00305
S23 0.00032 0.00069 -0.00415
S24 -0.00050 0.00027 0.00128
S25 -0.00060 0.00019 -0.00340
S26 -0.00080 0.00254 0.00004
S27 -0.00312 0.00163 -0.00059
S28 0.05124 0.03434 0.03872
S29 0.00069 0.00060 0.00220
S30 -0.00180 -0.00269 0.00060
S31 0.00156 -0.00148 0.00131
S32 0.00033 -0.00008 -0.00010
S33 -0.00177 0.00274 -0.00234
S34 0.02752 0.04492 -0.04444
S35 0.00040 -0.00038 -0.00016
S36 -0.00552 0.00713 -0.00235
Mn1 0.00996 -0.01915 0.00370
Mn2 0.00048 -0.00043 0.00011
Mn3 -0.00025 0.00138 -0.00055
Mn4 -0.01237 0.00211 0.00460
Mn5 -0.00099 0.00133 -0.00138
Mn6 -0.00574 0.01422 -0.00308
Mn7 0.00012 -0.01037 -0.00280
Mn8 -0.00091 0.00014 -0.00041

Si7 moved by -0.00211 -0.01485 0.00001; energy -73788.796502
O1 -0.00012 -0.00173 0.00252
O2 -0.00059 -0.00069 0.00113
O3 0.00314 0.00586 -0.00235
O4 0.00547 0.00663 -0.00422
Si1 -0.00003 -0.00124 0.00235
Si2 -0.00108 -0.00797 0.00212
Si3 0.00057 0.00225 -0.00088
Si4 0.00142 -0.00293 0.00217
Si5 0.00148 0.00066 -0.00096
Si6 -0.00200 0.00166 -0.00093
Si7 0.00685 0.27955 -0.00214
Si8 -0.00294 0.00106 -0.00439
Si9 0.00061 -0.02356 -0.01572
Si10 0.00079 0.00221 -0.00003
Si11 -0.02251 -0.00378 -0.00794
Si12 -0.00230 -0.00472 0.00192
S1 0.00039 0.00109 0.00058
S2 -0.00103 0.00075 -0.00094
S3 0.00261 -0.00240 0.00237
S4 0.00027 0.00042 0.00052
S5 -0.00058 0.00112 -0.00139
S6 -0.00084 0.00163 0.00112
S7 0.00023 0.00145 -0.00199
S8 -0.00133 0.00311 0.00013
S9 -0.00087 0.00412 -0.00109
S10 0.00006 0.00001 -0.00060
S11 -0.00094 0.00261 -0.00120
S12 0.00090 -0.00057 0.00005
S13 0.00110 -0.00104 -0.00123
S14 -0.00235 -0.00098 -0.00139
S15 -0.00035 -0.00036 0.00148
S16 0.00091 -0.00033 -0.00072
S17 0.03915 -0.09761 0.07056
S18 -0.00171 0.00038 -0.00103
S19 0.00132 -0.00045 0.00061
S20 0.04505 -0.09110 -0.05454
S21 0.00064 0.00293 0.00058
S22 -0.00621 0.00001 0.00396
S23 -0.00023 0.00105 0.00400
S24 0.00052 -0.00020 0.00116
S25 0.00165 -0.00102 0.00091
S26 0.00001 0.00036 0.00051
S27 -0.00052 -0.00185 -0.00032
S28 -0.05396 -0.03599 -0.03931
S29 0.00047 -0.00174 -0.00182
S30 0.00194 0.00267 0.00005
S31 -0.00150 0.00060 -0.00146
S32 -0.00046 0.00176 -0.00103
S33 0.00071 -0.00170 0.00401
S34 -0.02466 -0.04456 0.04378
S35 0.00028 0.00024 -0.00118
S36 0.00622 -0.00669 0.00141
Mn1 -0.00973 0.01791 -0.00404
Mn2 -0.00043 -0.00086 0.00106
Mn3 0.00085 -0.00104 -0.00088
Mn4 0.01232 -0.00238 -0.00459
Mn5 -0.00061 -0.00091 0.00096
Mn6 0.00389 -0.01279 0.00417
Mn7 -0.00195 0.01027 0.00361
Mn8 0.00002 -0.00117 0.00051

Si7 moved by 0.00461 0.00298 0.01396; energy -73788.796149
O1 -0.00021 -0.00085 -0.00107
O2 0.00047 -0.00011 0.00004
O3 -0.00326 -0.01959 0.00031
O4 0.01074 0.00983 -0.00473
Si1 0.00059 -0.00086 0.00355
Si2 0.00428 0.00865 -0.00672
Si3 0.00018 0.00167 0.00094
Si4 -0.00044 0.00024 -0.00495
Si5 0.00088 0.00085 0.00107
Si6 -0.00458 0.00157 0.00118
Si7 -0.09050 -0.04152 -0.31039
Si8 0.00234 0.00246 0.00520
Si9 -0.01846 0.03665 0.02379
Si10 -0.00045 -0.00112 0.00374
Si11 -0.01284 0.00043 -0.01476
Si12 -0.00439 -0.00432 0.00271
S1 0.00079 0.00072 0.00142
S2 -0.00116 0.00030 -0.00146
S3 -0.00101 -0.00233 0.00047
S4 0.00040 0.00051 -0.00026
S5 0.00035 0.00062 -0.00029
S6 0.00119 0.00029 0.00329
S7 -0.00061 -0.00074 0.00016
S8 0.00255 -0.00220 0.00148
S9 -0.00121 -0.00242 0.00142
S10 0.00003 -0.00045 -0.00127
S11 -0.00012 0.00082 0.00107
S12 0.00030 0.00012 0.00007
S13 0.00164 0.00076 -0.00359
S14 0.00002 -0.00052 -0.00305
S15 0.00036 -0.00035 0.00110
S16 0.00100 -0.00050 -0.00122
S17 0.03848 -0.06629 0.09063
S18 -0.00151 -0.00022 -0.00185
S19 0.00173 -0.00028 -0.00024
S20 -0.03497 0.06302 0.07551
S21 0.00100 -0.00223 -0.00167
S22 0.00876 -0.00365 0.00247
S23 0.00095 -0.00008 -0.00577
S24 -0.00080 -0.00079 -0.00017
S25 0.00054 -0.00107 -0.00328
S26 0.00008 0.00104 -0.00205
S27 -0.00270 -0.00166 -0.00456
S28 0.10380 0.03647 0.07827
S29 0.00097 -0.00007 -0.00153
S30 0.00160 0.00114 0.00198
S31 0.00215 -0.00027 0.00157
S32 0.00018 0.00073 -0.00061
S33 -0.00081 -0.00008 0.00501
S34 -0.01129 -0.02062 0.05489
S35 0.00005 0.00056 -0.00147
S36 0.00284 -0.00160 0.00256
Mn1 -0.00174 0.00106 0.02446
Mn2 0.00051 -0.00018 0.00330
Mn3 0.00002 0.00040 0.00096
Mn4 0.00913 -0.00240 -0.01395
Mn5 -0.00096 -0.00010 -0.00024
Mn6 -0.00219 0.00981 -0.01012
Mn7 -0.00420 -0.00013 0.00541
Mn8 -0.00048 -0.00110 0.00125

Si7 moved by -0.00461 -0.00298 -0.01396; energy -73788.796103
O1 -0.00057 -0.00183 0.00361
O2 -0.00257 -0.00198 0.00267
O3 0.00338 0.01727 -0.00361
O4 -0.00874 -0.00491 -0.00254
Si1 -0.00016 0.00000 -0.00009
Si2 -0.00354 -0.01009 0.01071
Si3 -0.00011 0.00263 -0.00232
Si4 0.00174 -0.00029 0.00823
Si5 0.00084 0.00161 -0.00329
Si6 0.00333 -0.00055 -0.00293
Si7 0.09946 0.04588 0.31278
Si8 -0.00033 -0.00283 -0.00706
Si9 0.01689 -0.03767 -0.02386
Si10 0.00053 -0.00125 -0.00285
Si11 0.01239 -0.00398 0.02010
Si12 -0.00024 0.00212 -0.00099
S1 0.00015 -0.00094 -0.00081
S2 -0.00083 -0.00002 0.00045
S3 0.00418 0.00161 0.00224
S4 0.00076 0.00007 0.00122
S5 -0.00120 -0.00026 -0.00079
S6 -0.00197 0.00016 -0.00144
S7 0.00103 0.00130 -0.00396
S8 -0.00160 0.00267 -0.00142
S9 -0.00024 0.00333 -0.00299
S10 0.00039 -0.00002 -0.00006
S11 0.00086 -0.00091 -0.00295
S12 0.00054 -0.00006 0.00025
S13 -0.00184 -0.00016 0.00220
S14 0.00084 0.00121 0.00127
S15 0.00022 -0.00045 0.00212
S16 0.00098 -0.00075 0.00032
S17 -0.03518 0.06099 -0.08997
S18 -0.00148 -0.00016 -0.00025
S19 0.00086 0.00161 0.00198
S20 0.03200 -0.05716 -0.07638
S21 0.00018 0.00313 0.00072
S22 -0.00993 0.00384 -0.00154
S23 -0.00086 0.00183 0.00565
S24 0.00082 0.00086 0.00261
S25 0.00053 0.00025 0.00079
S26 -0.00087 0.00186 0.00259
S27 -0.00094 0.00144 0.00363
S28 -0.11191 -0.04166 -0.08224
S29 0.00020 -0.00106 0.00189
S30 -0.00142 -0.00116 -0.00132
S31 -0.00209 -0.00063 -0.00171
S32 -0.00031 0.00095 -0.00051
S33 -0.00026 0.00114 -0.00334
S34 0.01296 0.02085 -0.05379
S35 0.00063 -0.00070 0.00014
S36 -0.00207 0.00203 -0.00348
Mn1 0.00192 -0.00230 -0.02444
Mn2 -0.00047 -0.00112 -0.00213
Mn3 0.00058 -0.00006 -0.00238
Mn4 -0.00920 0.00216 0.01391
Mn5 -0.00063 0.00051 -0.00017
Mn6 0.00043 -0.00843 0.01116
Mn7 0.00236 0.00008 -0.00454
Mn8 -0.00040 0.00007 -0.00115

Si8 moved by 0.01500 0.00002 0.00001; energy -73788.796223
O1 0.10700 0.11428 -0.09826
O2 -0.00207 -0.00399 0.00161
O3 -0.00028 -0.00105 -0.00195
O4 0.00138 0.00284 -0.00340
Si1 0.00370 0.00071 0.00477
Si2 -0.00037 -0.00126 0.00046
Si3 0.02165 0.03524 -0.01782
Si4 0.00094 -0.00090 0.00221
Si5 0.00405 0.00186 -0.00150
Si6 -0.00286 0.00877 0.00293
Si7 0.00049 0.00379 0.00142
Si8 -0.31427 -0.08026 0.08548
Si9 0.00139 -0.00029 0.00155
Si10 0.03190 0.01513 -0.02818
Si11 -0.00112 -0.00238 0.00153
Si12 -0.00299 -0.00131 0.00035
S1 0.00040 0.00005 0.00026
S2 -0.00089 0.00018 -0.00209
S3 0.00061 0.00020 0.00308
S4 -0.00580 -0.00201 0.00057
S5 -0.00108 -0.00319 0.00162
S6 0.00053 0.00031 0.00144
S7 0.00070 0.00054 -0.00196
S8 -0.00009 0.00102 0.00001
S9 -0.00044 0.00078 -0.00064
S10 -0.00224 -0.00725 -0.00283
S11 0.00010 -0.00003 -0.00068
S12 0.00063 0.00054 0.00022
S13 0.00454 -0.00332 -0.00038
S14 -0.00012 -0.00027 -0.00193
S15 -0.00017 -0.00040 0.00174
S16 -0.00118 -0.00067 -0.00088
S17 0.00122 -0.00152 0.00004
S18 -0.00301 0.00022 -0.00132
S19 -0.00536 -0.00610 -0.00061
S20 0.00062 0.00038 -0.00397
S21 0.01470 0.00179 0.00916
S22 -0.00224 -0.00021 0.00090
S23 -0.00009 -0.00189 -0.00036
S24 0.01154 -0.00100 -0.01036
S25 0.10987 -0.02471 0.05073
S26 -0.00039 -0.00408 0.00703
S27 0.05114 -0.05456 -0.01505
S28 -0.00110 -0.00160 -0.00098
S29 -0.00502 0.00107 0.00740
S30 0.00120 -0.00080 -0.00002
S31 0.00022 -0.00043 -0.00036
S32 -0.00018 0.00065 -0.00048
S33 -0.00020 0.00069 0.00122
S34 0.00099 -0.00033 0.00104
S35 -0.00084 0.00015 -0.00146
S36 0.00072 0.00059 0.00039
Mn1 -0.01295 0.01270 0.00462
Mn2 -0.00984 0.00394 0.00492
Mn3 0.00258 0.00080 -0.00130
Mn4 0.00018 0.00031 -0.00044
Mn5 -0.00098 0.00005 0.00044
Mn6 -0.00107 -0.00073 0.00162
Mn7 -0.00043 0.00055 -0.00371
Mn8 0.00470 -0.00359 0.00213

Si8 moved by -0.01500 -0.00002 -0.00001; energy -73788.796142
O1 -0.10689 -0.11160 0.09615
O2 -0.00002 0.00188 0.00110
O3 0.00038 -0.00123 -0.00142
O4 0.00056 0.00203 -0.00389
Si1 -0.00332 -0.00157 -0.00137
Si2 0.00112 -0.00017 0.00357
Si3 -0.02181 -0.03083 0.01630
Si4 0.00037 0.00084 0.00107
Si5 -0.00235 0.00061 -0.00073
Si6 0.00157 -0.00775 -0.00468
Si7 0.00103 -0.00428 0.00008
Si8 0.32624 0.07469 -0.07659
Si9 -0.00280 -0.00059 -0.00138
Si10 -0.03216 -0.01753 0.02900
Si11 0.00080 -0.00110 0.00395
Si12 -0.00160 -0.00088 0.00137
S1 0.00053 -0.00028 0.00036
S2 -0.00109 0.00010 0.00110
S3 0.00257 -0.00095 -0.00042
S4 0.00700 0.00255 0.00041
S5 0.00023 0.00361 -0.00271
S6 -0.00132 0.00012 0.00041
S7 -0.00028 0.00002 -0.00184
S8 0.00104 -0.00054 0.00006
S9 -0.00100 0.00013 -0.00094
S10 0.00269 0.00685 0.00154
S11 0.00065 -0.00005 -0.00120
S12 0.00021 -0.00049 0.00009
S13 -0.00474 0.00393 -0.00099
S14 0.00097 0.00096 0.00017
S15 0.00075 -0.00041 0.00149
S16 0.00318 -0.00059 -0.00001
S17 0.00054 0.00000 -0.00175
S18 0.00003 -0.00062 -0.00078
S19 0.00787 0.00733 0.00238
S20 -0.00145 0.00292 0.00169
S21 -0.01369 -0.00092 -0.01052
S22 0.00109 0.00040 -0.00005
S23 0.00022 0.00350 0.00025
S24 -0.01193 0.00100 0.01180
S25 -0.11837 0.02465 -0.05734
S26 -0.00039 0.00701 -0.00651
S27 -0.05522 0.05341 0.01378
S28 0.00004 0.00028 0.00189
S29 0.00623 -0.00219 -0.00706
S30 -0.00098 0.00078 0.00069
S31 -0.00019 -0.00044 0.00021
S32 0.00005 0.00103 -0.00064
S33 -0.00086 0.00036 0.00043
S34 0.00026 0.00020 -0.00005
S35 0.00154 -0.00030 0.00013
S36 0.00000 -0.00013 -0.00134
Mn1 0.01332 -0.01392 -0.00491
Mn2 0.00996 -0.00520 -0.00377
Mn3 -0.00198 -0.00045 -0.00012
Mn4 -0.00024 -0.00060 0.00044
Mn5 -0.00063 0.00037 -0.00085
Mn6 -0.00072 0.00211 -0.00059
Mn7 -0.00141 -0.00067 0.00457
Mn8 -0.00559 0.00259 -0.00206

Si8 moved by 0.00211 0.01485 -0.00001; energy -73788.795196
O1 0.13444 0.20375 -0.15376
O2 -0.00421 -0.00458 0.00340
O3 -0.00052 -0.00188 -0.00138
O4 0.00172 0.00388 -0.00458
Si1 0.00649 0.00629 0.00857
Si2 -0.00023 -0.00114 -0.00078
Si3 0.03312 0.05899 -0.03079
Si4 0.00040 0.00044 0.00153
Si5 0.00116 0.00579 -0.00192
Si6 0.00470 -0.00173 -0.00176
Si7 0.00188 -0.00109 0.00353
Si8 -0.12861 -0.43892 0.10812
Si9 0.00073 0.00263 0.00219
Si10 0.00730 -0.00058 0.00142
Si11 -0.00061 -0.00219 0.00448
Si12 -0.00239 -0.00261 0.00094
S1 0.00043 0.00010 0.00042
S2 -0.00038 -0.00584 0.00003
S3 0.00002 0.00171 0.00342
S4 -0.01079 -0.00521 0.00122
S5 -0.00102 -0.00508 0.00202
S6 0.00120 0.00024 0.00193
S7 0.00067 0.00037 -0.00135
S8 0.00005 0.00054 0.00111
S9 -0.00029 0.00080 -0.00021
S10 -0.00389 -0.01043 -0.00482
S11 0.00044 -0.00118 -0.00041
S12 0.00056 0.00056 -0.00024
S13 -0.00754 -0.00091 -0.00200
S14 -0.00017 0.00081 -0.00132
S15 0.00022 -0.00079 0.00167
S16 -0.00044 -0.00309 -0.00091
S17 0.00115 -0.00179 -0.00535
S18 -0.00197 -0.00218 -0.00179
S19 0.00389 0.00270 0.00094
S20 -0.00126 0.00361 -0.00367
S21 0.00902 -0.00219 0.00422
S22 -0.00177 -0.00067 -0.00009
S23 -0.00222 0.00263 -0.00662
S24 -0.00349 0.02987 0.03540
S25 0.00262 0.01628 -0.00094
S26 -0.00447 0.00369 0.00330
S27 -0.06088 0.12825 0.02723
S28 -0.00145 -0.00131 -0.00040
S29 -0.00137 0.00181 0.00149
S30 0.00000 -0.00036 0.00096
S31 0.00003 0.00011 0.00004
S32 -0.00036 0.00059 -0.00029
S33 -0.00030 -0.00004 -0.00045
S34 0.00080 0.00021 -0.00013
S35 0.00003 -0.00199 -0.00219
S36 0.00061 0.00020 -0.00098
Mn1 0.01381 0.00261 0.01868
Mn2 0.01288 0.01644 -0.00975
Mn3 0.00199 0.00323 -0.00206
Mn4 -0.00107 0.00167 0.00083
Mn5 -0.00186 0.00087 -0.00073
Mn6 -0.00107 -0.00161 0.00067
Mn7 -0.00035 -0.00118 -0.00108
Mn8 0.00266 -0.00110 0.00298

Si8 moved by -0.00211 -0.01485 0.00001; energy -73788.795222
O1 -0.12447 -0.19474 0.14259
O2 0.00212 0.00247 -0.00069
O3 0.00060 -0.00046 -0.00194
O4 0.00023 0.00100 -0.00271
Si1 -0.00600 -0.00714 -0.00509
Si2 0.00099 -0.00027 0.00478
Si3 -0.03265 -0.05452 0.02883
Si4 0.00090 -0.00051 0.00175
Si5 0.00057 -0.00333 -0.00030
Si6 -0.00599 0.00278 0.00001
Si7 -0.00041 0.00061 -0.00209
Si8 0.11409 0.43580 -0.09286
Si9 -0.00217 -0.00349 -0.00205
Si10 -0.00718 -0.00161 -0.00067
Si11 0.00027 -0.00130 0.00098
Si12 -0.00220 0.00042 0.00079
S1 0.00050 -0.00033 0.00020
S2 -0.00162 0.00616 -0.00106
S3 0.00314 -0.00244 -0.00075
S4 0.01200 0.00581 -0.00024
S5 0.00016 0.00549 -0.00307
S6 -0.00199 0.00019 -0.00008
S7 -0.00025 0.00019 -0.00246
S8 0.00090 -0.00006 -0.00105
S9 -0.00115 0.00011 -0.00137
S10 0.00426 0.00993 0.00351
S11 0.00031 0.00110 -0.00147
S12 0.00028 -0.00050 0.00055
S13 0.00739 0.00149 0.00063
S14 0.00102 -0.00013 -0.00045
S15 0.00036 -0.00002 0.00155
S16 0.00241 0.00182 0.00002
S17 0.00062 0.00027 0.00369
S18 -0.00101 0.00180 -0.00031
S19 -0.00135 -0.00143 0.00079
S20 0.00045 -0.00034 0.00137
S21 -0.00778 0.00318 -0.00512
S22 0.00063 0.00086 0.00097
S23 0.00224 -0.00089 0.00647
S24 0.00362 -0.03028 -0.03346
S25 -0.00058 -0.01708 -0.00123
S26 0.00374 -0.00083 -0.00276
S27 0.06167 -0.13716 -0.03076
S28 0.00041 -0.00001 0.00135
S29 0.00253 -0.00295 -0.00108
S30 0.00021 0.00035 -0.00028
S31 0.00000 -0.00098 -0.00020
S32 0.00023 0.00108 -0.00084
S33 -0.00076 0.00109 0.00211
S34 0.00046 -0.00035 0.00114
S35 0.00063 0.00186 0.00085
S36 0.00013 0.00027 0.00005
Mn1 -0.01367 -0.00383 -0.01913
Mn2 -0.01294 -0.01794 0.01099
Mn3 -0.00139 -0.00290 0.00064
Mn4 0.00101 -0.00196 -0.00086
Mn5 0.00026 -0.00046 0.00034
Mn6 -0.00072 0.00298 0.00038
Mn7 -0.00151 0.00108 0.00192
Mn8 -0.00354 0.00005 -0.00290

Si8 moved by 0.00461 0.00298 0.01396; energy -73788.796040
O1 -0.03787 -0.05594 0.07997
O2 -0.00242 -0.00339 0.00267
O3 0.00206 0.00387 -0.00704
O4 0.00146 0.00254 -0.00476
Si1 -0.00253 0.00167 -0.00273
Si2 -0.00115 -0.00301 0.00556
Si3 -0.00615 -0.01027 0.00703
Si4 0.00121 -0.00034 0.00352
Si5 0.00135 0.00184 -0.00528
Si6 0.00096 0.00319 0.00102
Si7 0.00303 0.00367 0.00629
Si8 -0.03557 -0.02783 -0.34851
Si9 0.00191 -0.00211 0.01394
Si10 0.01221 0.01050 -0.02685
Si11 -0.00027 -0.00057 0.00592
Si12 -0.00386 -0.00006 0.00164
S1 0.00055 -0.00066 -0.00036
S2 -0.00028 -0.00192 0.00195
S3 0.00239 -0.00141 0.00167
S4 0.00457 0.00217 0.00015
S5 -0.00044 0.00066 -0.00142
S6 -0.00107 0.00051 -0.00025
S7 0.00039 0.00046 -0.00272
S8 0.00036 0.00053 -0.00136
S9 -0.00076 0.00079 -0.00154
S10 0.00089 0.00379 0.00144
S11 0.00014 0.00037 -0.00210
S12 0.00116 0.00042 0.00011
S13 -0.00206 -0.00185 -0.00098
S14 -0.00021 0.00017 -0.00121
S15 -0.00011 -0.00031 0.00286
S16 0.00132 -0.00148 0.00085
S17 0.00078 -0.00159 -0.00359
S18 -0.00162 0.00045 0.00012
S19 -0.00356 -0.00346 0.00041
S20 -0.00074 0.00088 -0.00543
S21 0.03220 -0.01281 0.00238
S22 -0.00494 -0.00010 -0.00294
S23 -0.00269 0.00871 -0.00856
S24 -0.01708 0.04713 0.17090
S25 0.07321 -0.01344 0.06549
S26 0.00008 0.00046 0.00705
S27 -0.01645 0.03851 0.03263
S28 -0.00238 -0.00295 -0.00326
S29 -0.00433 0.00036 0.00879
S30 0.00006 -0.00032 -0.00033
S31 -0.00036 -0.00143 -0.00098
S32 -0.00077 0.00097 -0.00029
S33 -0.00085 0.00039 -0.00061
S34 0.00022 -0.00052 -0.00032
S35 0.00030 -0.00231 0.00147
S36 0.00079 -0.00062 -0.00165
Mn1 0.00226 0.01337 0.01405
Mn2 0.00321 0.00151 -0.00589
Mn3 0.00002 -0.00098 0.00051
Mn4 0.00045 0.00034 0.00248
Mn5 -0.00070 0.00164 -0.00059
Mn6 -0.00013 0.00019 0.00262
Mn7 -0.00013 0.00070 -0.00108
Mn8 0.00195 -0.00108 -0.00291

Si8 moved by -0.00461 -0.00298 -0.01396; energy -73788.796118
O1 0.03741 0.05352 -0.07592
O2 0.00032 0.00129 0.00005
O3 -0.00195 -0.00614 0.00366
O4 0.00048 0.00232 -0.00253
Si1 0.00289 -0.00253 0.00610
Si2 0.00189 0.00156 -0.00153
Si3 0.00610 0.01433 -0.00821
Si4 0.00010 0.00027 -0.00023
Si5 0.00035 0.00062 0.00303
Si6 -0.00220 -0.00220 -0.00278
Si7 -0.00150 -0.00417 -0.00481
Si8 0.04107 0.02400 0.33324
Si9 -0.00332 0.00121 -0.01365
Si10 -0.01216 -0.01301 0.02773
Si11 -0.00005 -0.00291 -0.00042
Si12 -0.00074 -0.00212 0.00008
S1 0.00038 0.00043 0.00097
S2 -0.00170 0.00219 -0.00293
S3 0.00077 0.00065 0.00102
S4 -0.00329 -0.00154 0.00080
S5 -0.00040 -0.00025 0.00031
S6 0.00028 -0.00007 0.00210
S7 0.00003 0.00009 -0.00108
S8 0.00060 -0.00005 0.00141
S9 -0.00068 0.00012 -0.00004
S10 -0.00043 -0.00416 -0.00272
S11 0.00061 -0.00045 0.00020
S12 -0.00031 -0.00036 0.00020
S13 0.00182 0.00245 -0.00042
S14 0.00105 0.00051 -0.00055
S15 0.00067 -0.00049 0.00037
S16 0.00069 0.00022 -0.00173
S17 0.00097 0.00006 0.00188
S18 -0.00136 -0.00083 -0.00220
S19 0.00612 0.00478 0.00135
S20 -0.00007 0.00241 0.00314
S21 -0.03066 0.01354 -0.00348
S22 0.00376 0.00030 0.00377
S23 0.00277 -0.00693 0.00834
S24 0.01656 -0.04398 -0.15602
S25 -0.07586 0.01326 -0.06872
S26 -0.00087 0.00248 -0.00649
S27 0.01296 -0.03876 -0.03312
S28 0.00131 0.00163 0.00415
S29 0.00550 -0.00148 -0.00846
S30 0.00015 0.00031 0.00099
S31 0.00040 0.00056 0.00082
S32 0.00064 0.00071 -0.00084
S33 -0.00021 0.00065 0.00226
S34 0.00102 0.00039 0.00131
S35 0.00038 0.00214 -0.00277
S36 -0.00007 0.00108 0.00070
Mn1 -0.00204 -0.01483 -0.01444
Mn2 -0.00311 -0.00274 0.00698
Mn3 0.00056 0.00130 -0.00191
Mn4 -0.00050 -0.00063 -0.00248
Mn5 -0.00090 -0.00122 0.00018
Mn6 -0.00167 0.00121 -0.00159
Mn7 -0.00169 -0.00083 0.00193
Mn8 -0.00285 0.00008 0.00294

Si9 moved by 0.01500 0.00002 0.00001; energy -73788.795704
O1 -0.00058 -0.00169 0.00098
O2 -0.00085 -0.00105 0.00143
O3 0.10274 0.12870 -0.03362
O4 0.00151 0.00124 -0.00311
Si1 -0.00078 -0.00067 0.00245
Si2 0.02385 0.03141 -0.02117
Si3 -0.00096 0.00225 -0.00179
Si4 0.00694 -0.00116 -0.00222
Si5 0.00012 0.00161 -0.00233
Si6 -0.00052 0.00087 -0.00087
Si7 -0.02794 0.00239 -0.00928
Si8 0.00311 0.00098 0.00095
Si9 -0.38549 -0.06888 0.02957
Si10 -0.00131 0.00020 -0.00337
Si11 -0.00424 0.00461 0.00366
Si12 0.00103 -0.00190 -0.00048
S1 -0.00242 0.00025 0.00128
S2 -0.00111 0.00036 -0.00162
S3 -0.00162 0.00085 0.00158
S4 0.00156 0.00040 0.00074
S5 0.00021 -0.00067 0.00003
S6 0.00035 -0.00163 0.00741
S7 -0.00472 -0.00182 0.00039
S8 -0.00158 0.00145 0.00112
S9 -0.00360 -0.00751 0.00065
S10 0.00057 -0.00015 -0.00061
S11 -0.00239 0.00379 -0.00358
S12 0.00078 -0.00068 -0.00040
S13 -0.00003 0.00045 -0.00036
S14 0.00050 0.00019 -0.00112
S15 -0.00020 -0.00047 0.00224
S16 0.00177 -0.00049 -0.00063
S17 0.00825 -0.00597 -0.00254
S18 -0.00136 0.00002 -0.00062
S19 0.00220 0.00075 0.00111
S20 0.00248 0.00411 0.00504
S21 0.00387 -0.00095 -0.00331
S22 0.16718 -0.05077 0.02255
S23 0.01906 0.00102 0.01458
S24 -0.00091 -0.00081 0.00395
S25 -0.00067 -0.00112 0.00024
S26 -0.00324 0.00190 0.00543
S27 -0.00187 -0.00077 -0.00014
S28 0.07303 -0.05224 -0.02132
S29 0.00099 -0.00260 0.00325
S30 0.00007 -0.00127 -0.00015
S31 -0.00282 -0.00036 -0.00020
S32 -0.00012 0.00119 -0.00030
S33 -0.00042 0.00040 -0.00034
S34 0.00749 -0.00329 -0.00091
S35 0.00087 0.00005 -0.00138
S36 -0.00292 -0.00731 -0.00289
Mn1 -0.00074 0.00144 -0.00069
Mn2 0.00203 -0.00213 0.00046
Mn3 0.00031 -0.00108 0.00004
Mn4 0.01059 0.00684 0.01976
Mn5 0.00071 0.00179 0.00183
Mn6 0.00138 0.00069 -0.00013
Mn7 0.01194 0.01690 -0.01099
Mn8 -0.00202 0.00035 -0.00034

Si9 moved by -0.01500 -0.00002 -0.00001; energy -73788.795787
O1 -0.00020 -0.00099 0.00156
O2 -0.00125 -0.00104 0.00128
O3 -0.10399 -0.13778 0.03231
O4 0.00042 0.00362 -0.00417
Si1 0.00121 -0.00020 0.00101
Si2 -0.02290 -0.03301 0.02518
Si3 0.00102 0.00205 0.00040
Si4 -0.00562 0.00110 0.00549
Si5 0.00160 0.00086 0.00011
Si6 -0.00072 0.00012 -0.00089
Si7 0.02934 -0.00292 0.01079
Si8 -0.00107 -0.00136 -0.00279
Si9 0.37166 0.07663 -0.03578
Si10 0.00140 -0.00255 0.00421
Si11 0.00394 -0.00806 0.00184
Si12 -0.00559 -0.00030 0.00218
S1 0.00332 -0.00046 -0.00067
S2 -0.00088 -0.00007 0.00060
S3 0.00476 -0.00158 0.00111
S4 -0.00039 0.00017 0.00022
S5 -0.00106 0.00104 -0.00110
S6 -0.00113 0.00205 -0.00549
S7 0.00512 0.00239 -0.00420
S8 0.00253 -0.00096 -0.00106
S9 0.00212 0.00830 -0.00219
S10 -0.00014 -0.00031 -0.00071
S11 0.00313 -0.00386 0.00170
S12 0.00005 0.00073 0.00071
S13 -0.00019 0.00015 -0.00102
S14 0.00034 0.00049 -0.00065
S15 0.00077 -0.00032 0.00099
S16 0.00022 -0.00076 -0.00027
S17 -0.00645 0.00439 0.00076
S18 -0.00163 -0.00041 -0.00148
S19 0.00038 0.00059 0.00064
S20 -0.00326 -0.00080 -0.00731
S21 -0.00264 0.00180 0.00231
S22 -0.15490 0.04774 -0.01918
S23 -0.01878 0.00069 -0.01385
S24 0.00093 0.00087 -0.00152
S25 0.00170 0.00030 -0.00271
S26 0.00241 0.00101 -0.00483
S27 -0.00178 0.00055 -0.00078
S28 -0.07431 0.05258 0.02321
S29 0.00018 0.00145 -0.00285
S30 0.00015 0.00125 0.00080
S31 0.00283 -0.00051 0.00004
S32 -0.00001 0.00048 -0.00082
S33 -0.00064 0.00065 0.00198
S34 -0.00627 0.00310 0.00186
S35 -0.00019 -0.00019 0.00004
S36 0.00362 0.00776 0.00193
Mn1 0.00098 -0.00265 0.00040
Mn2 -0.00197 0.00083 0.00069
Mn3 0.00029 0.00142 -0.00146
Mn4 -0.01050 -0.00714 -0.01970
Mn5 -0.00228 -0.00137 -0.00221
Mn6 -0.00315 0.00070 0.00115
Mn7 -0.01363 -0.01690 0.01176
Mn8 0.00112 -0.00137 0.00044

Si9 moved by 0.00211 0.01485 -0.00001; energy -73788.795021
O1 -0.00204 -0.00508 0.00396
O2 0.00065 0.00191 -0.00110
O3 0.13973 0.26124 -0.06448
O4 -0.00357 -0.00278 -0.00161
Si1 -0.00130 0.00015 0.00214
Si2 0.03647 0.05362 -0.03768
Si3 -0.00038 0.00448 -0.00428
Si4 0.00551 0.00167 -0.00609
Si5 0.00074 -0.00085 0.00195
Si6 -0.00089 -0.00151 0.00112
Si7 0.02460 0.01937 0.02558
Si8 0.00145 0.00300 -0.00313
Si9 -0.11491 -0.45911 0.03754
Si10 0.00040 -0.00209 0.00132
Si11 0.00726 -0.00048 0.00396
Si12 -0.00194 0.00334 -0.00002
S1 -0.00239 -0.00189 0.00034
S2 -0.00103 0.00053 -0.00241
S3 -0.00176 0.00095 0.00020
S4 0.00117 -0.00008 0.00123
S5 0.00019 -0.00058 0.00172
S6 -0.00030 -0.00317 0.01249
S7 -0.00904 -0.00521 0.00366
S8 -0.00012 -0.00080 0.00190
S9 -0.00447 -0.01090 0.00108
S10 0.00067 -0.00043 -0.00028
S11 -0.00092 0.00182 0.00003
S12 -0.00029 0.00038 -0.00033
S13 0.00007 0.00109 -0.00158
S14 -0.00052 0.00015 -0.00120
S15 0.00018 -0.00005 0.00103
S16 0.00112 -0.00050 -0.00092
S17 -0.00460 0.00129 -0.00622
S18 -0.00153 -0.00057 -0.00151
S19 0.00083 0.00089 0.00057
S20 -0.00119 -0.00497 -0.00482
S21 0.00091 0.00955 -0.01547
S22 -0.01432 0.02321 -0.00176
S23 0.00014 0.02052 0.01362
S24 -0.00077 -0.00090 0.00167
S25 0.00101 -0.00055 -0.00144
S26 -0.00037 0.00205 -0.00034
S27 -0.00053 -0.00042 0.00044
S28 -0.05729 0.08869 0.03860
S29 0.00062 -0.00120 0.00104
S30 0.00067 0.00028 -0.00005
S31 -0.00112 -0.00262 0.00025
S32 0.00028 0.00016 -0.00023
S33 -0.00139 0.00075 0.00057
S34 -0.00668 -0.00075 -0.00095
S35 0.00089 -0.00075 -0.00112
S36 0.00115 0.00342 0.00015
Mn1 -0.00085 -0.00088 0.00215
Mn2 -0.00044 -0.00298 0.00199
Mn3 0.00072 -0.00002 -0.00132
Mn4 0.00261 -0.00293 -0.00132
Mn5 0.00201 0.00439 0.00314
Mn6 0.00092 0.00725 -0.00250
Mn7 0.00513 -0.00205 -0.00063
Mn8 -0.00114 0.00097 -0.00069

Si9 moved by -0.00211 -0.01485 0.00001; energy -73788.794917
O1 0.00127 0.00242 -0.00143
O2 -0.00276 -0.00403 0.00383
O3 -0.15609 -0.28835 0.06989
O4 0.00551 0.00766 -0.00568
Si1 0.00173 -0.00101 0.00132
Si2 -0.03634 -0.05571 0.04209
Si3 0.00045 -0.00019 0.00292
Si4 -0.00421 -0.00172 0.00937
Si5 0.00098 0.00333 -0.00421
Si6 -0.00034 0.00253 -0.00288
Si7 -0.02321 -0.01974 -0.02395
Si8 0.00057 -0.00340 0.00130
Si9 0.13502 0.47941 -0.05062
Si10 -0.00030 -0.00030 -0.00045
Si11 -0.00754 -0.00302 0.00153
Si12 -0.00266 -0.00552 0.00174
S1 0.00331 0.00165 0.00028
S2 -0.00096 -0.00025 0.00141
S3 0.00493 -0.00170 0.00249
S4 0.00000 0.00066 -0.00027
S5 -0.00105 0.00095 -0.00280
S6 -0.00046 0.00364 -0.01067
S7 0.00948 0.00578 -0.00745
S8 0.00108 0.00128 -0.00183
S9 0.00307 0.01181 -0.00267
S10 -0.00025 -0.00003 -0.00105
S11 0.00168 -0.00191 -0.00188
S12 0.00114 -0.00033 0.00065
S13 -0.00030 -0.00050 0.00019
S14 0.00137 0.00053 -0.00058
S15 0.00038 -0.00074 0.00222
S16 0.00086 -0.00075 0.00003
S17 0.00635 -0.00282 0.00451
S18 -0.00146 0.00019 -0.00058
S19 0.00175 0.00044 0.00116
S20 0.00041 0.00833 0.00258
S21 0.00021 -0.00860 0.01442
S22 0.01188 -0.02271 0.00258
S23 0.00010 -0.01902 -0.01276
S24 0.00076 0.00103 0.00074
S25 0.00004 -0.00026 -0.00104
S26 -0.00042 0.00086 0.00087
S27 -0.00311 0.00020 -0.00135
S28 0.05302 -0.08606 -0.03453
S29 0.00055 0.00008 -0.00066
S30 -0.00046 -0.00029 0.00071
S31 0.00116 0.00175 -0.00041
S32 -0.00041 0.00152 -0.00090
S33 0.00033 0.00029 0.00108
S34 0.00789 0.00065 0.00193
S35 -0.00021 0.00062 -0.00022
S36 -0.00042 -0.00294 -0.00110
Mn1 0.00110 -0.00034 -0.00246
Mn2 0.00049 0.00170 -0.00083
Mn3 -0.00012 0.00037 -0.00011
Mn4 -0.00270 0.00257 0.00124
Mn5 -0.00363 -0.00398 -0.00356
Mn6 -0.00272 -0.00591 0.00356
Mn7 -0.00696 0.00187 0.00144
Mn8 0.00025 -0.00200 0.00080

Si9 moved by 0.00461 0.00298 0.01396; energy -73788.796494
O1 0.00121 0.00196 -0.00390
O2 -0.00007 -0.00058 -0.00049
O3 0.02395 0.03026 0.02065
O4 -0.00169 -0.00079 -0.00176
Si1 0.00049 -0.00071 0.00375
Si2 0.00001 -0.00326 0.00256
Si3 -0.00063 -0.00032 0.00374
Si4 0.00232 -0.00055 0.00131
Si5 0.00026 0.00162 0.00063
Si6 -0.00131 0.00259 0.00364
Si7 0.00767 0.01786 0.02048
Si8 0.00303 0.00256 0.01204
Si9 -0.10132 -0.08027 -0.24714
Si10 -0.00114 0.00057 -0.00063
Si11 0.00335 0.00086 0.00530
Si12 -0.00221 -0.00043 -0.00337
S1 0.00005 0.00027 0.00094
S2 -0.00139 -0.00071 -0.00070
S3 0.00192 -0.00147 0.00194
S4 0.00079 0.00085 -0.00075
S5 -0.00066 0.00084 -0.00212
S6 -0.00150 0.00054 0.00383
S7 -0.00062 0.00026 -0.00164
S8 0.00046 0.00035 -0.00041
S9 -0.00153 -0.00083 -0.00025
S10 0.00018 -0.00027 -0.00149
S11 -0.00029 0.00136 -0.00182
S12 -0.00093 0.00069 -0.00039
S13 -0.00051 -0.00007 -0.00224
S14 -0.00083 -0.00010 -0.00230
S15 0.00118 0.00003 0.00101
S16 0.00127 -0.00068 -0.00116
S17 -0.00087 -0.00247 -0.00680
S18 -0.00119 -0.00043 -0.00180
S19 0.00205 -0.00088 -0.00053
S20 0.00071 0.00064 -0.00285
S21 0.01177 -0.02384 -0.00256
S22 0.06321 -0.01692 0.03295
S23 0.02302 0.02358 0.13911
S24 -0.01149 0.00215 -0.00509
S25 -0.00167 -0.00188 -0.00302
S26 -0.00282 0.00091 0.00405
S27 -0.00314 -0.00210 -0.00432
S28 -0.02014 0.04184 0.03859
S29 0.00198 -0.00109 0.00159
S30 0.00096 -0.00028 0.00016
S31 0.00025 -0.00134 0.00129
S32 0.00090 -0.00028 0.00086
S33 -0.00098 0.00039 -0.00016
S34 -0.00325 -0.00235 -0.00131
S35 -0.00002 0.00164 -0.00108
S36 -0.00094 -0.00075 -0.00136
Mn1 0.00006 0.00170 0.00603
Mn2 0.00369 0.00065 0.00235
Mn3 -0.00009 -0.00028 0.00163
Mn4 0.00657 -0.00061 0.00537
Mn5 0.00018 0.00070 -0.00309
Mn6 -0.00103 0.00255 0.00011
Mn7 0.00236 0.00762 -0.01042
Mn8 -0.00158 -0.00131 0.00099

Si9 moved by -0.00461 -0.00298 -0.01396; energy -73788.796457
O1 -0.00201 -0.00466 0.00649
O2 -0.00203 -0.00151 0.00321
O3 -0.02233 -0.03002 -0.02430
O4 0.00364 0.00566 -0.00554
Si1 -0.00008 -0.00014 -0.00031
Si2 0.00084 0.00204 0.00118
Si3 0.00072 0.00464 -0.00515
Si4 -0.00100 0.00051 0.00190
Si5 0.00146 0.00085 -0.00286
Si6 0.00007 -0.00160 -0.00542
Si7 -0.00627 -0.01811 -0.01905
Si8 -0.00102 -0.00299 -0.01405
Si9 0.09921 0.07454 0.25807
Si10 0.00122 -0.00295 0.00149
Si11 -0.00368 -0.00435 0.00015
Si12 -0.00238 -0.00175 0.00513
S1 0.00086 -0.00052 -0.00033
S2 -0.00060 0.00100 -0.00032
S3 0.00123 0.00073 0.00077
S4 0.00037 -0.00028 0.00172
S5 -0.00019 -0.00047 0.00106
S6 0.00073 -0.00011 -0.00190
S7 0.00097 0.00025 -0.00210
S8 0.00049 0.00013 0.00049
S9 0.00007 0.00163 -0.00130
S10 0.00025 -0.00019 0.00017
S11 0.00104 -0.00145 -0.00003
S12 0.00177 -0.00064 0.00071
S13 0.00030 0.00066 0.00087
S14 0.00168 0.00078 0.00054
S15 -0.00061 -0.00083 0.00223
S16 0.00071 -0.00057 0.00027
S17 0.00264 0.00090 0.00514
S18 -0.00181 0.00004 -0.00029
S19 0.00052 0.00223 0.00229
S20 -0.00149 0.00267 0.00062
S21 -0.01089 0.02528 0.00150
S22 -0.06301 0.01664 -0.03260
S23 -0.02400 -0.02109 -0.14913
S24 0.01170 -0.00209 0.00757
S25 0.00273 0.00108 0.00055
S26 0.00204 0.00200 -0.00351
S27 -0.00051 0.00191 0.00343
S28 0.01811 -0.04190 -0.03753
S29 -0.00083 -0.00003 -0.00122
S30 -0.00075 0.00027 0.00051
S31 -0.00023 0.00045 -0.00147
S32 -0.00104 0.00197 -0.00200
S33 -0.00008 0.00065 0.00182
S34 0.00451 0.00223 0.00233
S35 0.00070 -0.00182 -0.00025
S36 0.00168 0.00123 0.00043
Mn1 0.00017 -0.00291 -0.00634
Mn2 -0.00365 -0.00196 -0.00120
Mn3 0.00069 0.00063 -0.00308
Mn4 -0.00657 0.00028 -0.00546
Mn5 -0.00178 -0.00026 0.00274
Mn6 -0.00073 -0.00117 0.00091
Mn7 -0.00425 -0.00778 0.01134
Mn8 0.00070 0.00029 -0.00091

Si10 moved by 0.01500 0.00002 0.00001; energy -73788.796596
O1 -0.00786 -0.00639 0.00352
O2 -0.00495 -0.01718 0.00450
O3 0.00046 -0.00089 -0.00170
O4 0.00175 0.00349 -0.00419
Si1 0.00170 -0.00122 0.00086
Si2 0.00047 -0.00080 0.00236
Si3 0.00633 0.00666 -0.00249
Si4 -0.00026 0.00090 0.00214
Si5 0.00480 0.00696 -0.00610
Si6 -0.02201 0.03648 0.01024
Si7 0.00326 -0.00135 -0.00039
Si8 0.03310 0.00263 0.00084
Si9 -0.00206 0.00011 -0.00085
Si10 -0.26485 0.02352 -0.02138
Si11 -0.00007 -0.00117 0.00450
Si12 -0.00356 -0.00212 0.00109
S1 0.00081 -0.00008 0.00046
S2 -0.00150 0.00149 -0.00067
S3 0.00115 -0.00026 0.00148
S4 -0.00216 0.00082 -0.00023
S5 -0.00095 -0.00038 -0.00065
S6 -0.00027 0.00048 0.00094
S7 0.00029 0.00010 -0.00203
S8 0.00098 -0.00044 -0.00011
S9 -0.00082 0.00044 -0.00074
S10 -0.00094 -0.00072 -0.00086
S11 0.00051 -0.00085 -0.00143
S12 -0.00041 -0.00116 0.00023
S13 0.00932 -0.00033 0.00021
S14 -0.00102 -0.00581 -0.00972
S15 0.00064 -0.00079 0.00260
S16 -0.00009 -0.00078 0.00028
S17 -0.00032 -0.00018 -0.00035
S18 -0.00160 -0.00105 -0.00128
S19 0.12430 0.01896 0.06276
S20 -0.00131 0.00271 0.00212
S21 0.00268 -0.00251 -0.00221
S22 0.00074 -0.00054 -0.00053
S23 -0.00021 0.00212 -0.00011
S24 -0.00470 0.00155 0.00109
S25 0.05254 0.02997 -0.04988
S26 0.04436 -0.04356 0.03646
S27 -0.00683 0.00409 -0.00031
S28 -0.00055 -0.00050 0.00088
S29 0.03319 -0.03958 -0.02417
S30 0.00401 -0.00143 0.00057
S31 0.00053 -0.00051 0.00005
S32 0.00009 0.00251 -0.00086
S33 -0.00070 0.00112 -0.00018
S34 -0.00112 -0.00057 0.00097
S35 -0.00069 0.00066 -0.00012
S36 0.00043 -0.00098 -0.00146
Mn1 0.00241 -0.00998 -0.00683
Mn2 0.00562 -0.01036 -0.00125
Mn3 -0.00047 0.00054 -0.00007
Mn4 0.00170 0.00098 0.00133
Mn5 -0.00050 -0.00024 -0.00013
Mn6 -0.00115 0.00134 -0.00031
Mn7 -0.00707 0.01038 -0.00123
Mn8 0.00283 -0.00636 0.00236

Si10 moved by -0.01500 -0.00002 -0.00001; energy -73788.796581
O1 0.00723 0.00379 -0.00096
O2 0.00289 0.01518 -0.00179
O3 -0.00038 -0.00143 -0.00164
O4 0.00020 0.00138 -0.00309
Si1 -0.00128 0.00035 0.00262
Si2 0.00028 -0.00063 0.00164
Si3 -0.00629 -0.00241 0.00114
Si4 0.00157 -0.00096 0.00112
Si5 -0.00310 -0.00454 0.00391
Si6 0.02081 -0.03564 -0.01201
Si7 -0.00175 0.00088 0.00184
Si8 -0.03098 -0.00289 -0.00300
Si9 0.00065 -0.00097 0.00102
Si10 0.26754 -0.02463 0.02958
Si11 -0.00027 -0.00232 0.00095
Si12 -0.00104 -0.00008 0.00062
S1 0.00012 -0.00015 0.00016
S2 -0.00049 -0.00121 -0.00035
S3 0.00201 -0.00049 0.00122
S4 0.00334 -0.00025 0.00119
S5 0.00010 0.00076 -0.00043
S6 -0.00051 -0.00005 0.00092
S7 0.00013 0.00045 -0.00177
S8 -0.00003 0.00092 0.00018
S9 -0.00062 0.00047 -0.00083
S10 0.00137 0.00026 -0.00046
S11 0.00024 0.00077 -0.00045
S12 0.00127 0.00124 0.00009
S13 -0.00957 0.00094 -0.00159
S14 0.00186 0.00655 0.00799
S15 -0.00007 -0.00001 0.00062
S16 0.00208 -0.00047 -0.00118
S17 0.00209 -0.00136 -0.00133
S18 -0.00139 0.00067 -0.00083
S19 -0.12691 -0.02016 -0.06594
S20 0.00050 0.00058 -0.00441
S21 -0.00147 0.00341 0.00125
S22 -0.00188 0.00073 0.00139
S23 0.00028 -0.00038 -0.00001
S24 0.00471 -0.00145 0.00135
S25 -0.04937 -0.02916 0.04444
S26 -0.04550 0.04569 -0.03529
S27 0.00322 -0.00433 -0.00058
S28 -0.00051 -0.00082 0.00006
S29 -0.03159 0.03876 0.02469
S30 -0.00381 0.00141 0.00006
S31 -0.00050 -0.00037 -0.00021
S32 -0.00023 -0.00085 -0.00026
S33 -0.00035 -0.00009 0.00185
S34 0.00236 0.00043 0.00005
S35 0.00136 -0.00079 -0.00122
S36 0.00030 0.00144 0.00053
Mn1 -0.00215 0.00878 0.00652
Mn2 -0.00559 0.00899 0.00246
Mn3 0.00107 -0.00020 -0.00135
Mn4 -0.00176 -0.00127 -0.00135
Mn5 -0.00110 0.00065 -0.00029
Mn6 -0.00064 0.00004 0.00134
Mn7 0.00525 -0.01047 0.00198
Mn8 -0.00367 0.00532 -0.00220

Si10 moved by 0.00211 0.01485 -0.00001; energy -73788.796412
O1 -0.00455 -0.00502 0.00225
O2 -0.00500 -0.00802 0.00220
O3 -0.00011 -0.00112 -0.00179
O4 0.00059 0.00264 -0.00476
Si1 -0.00113 0.00284 0.00164
Si2 -0.00047 -0.00022 0.00184
Si3 -0.00017 0.00508 -0.00177
Si4 0.00095 0.00097 0.00098
Si5 0.00183 0.00791 -0.00175
Si6 0.00572 0.02211 0.01320
Si7 0.00055 -0.00371 0.00153
Si8 0.02166 -0.00154 0.00684
Si9 0.00045 -0.00143 0.00159
Si10 -0.01303 -0.28988 0.00232
Si11 0.00280 -0.00291 0.00663
Si12 -0.00255 -0.00067 0.00103
S1 0.00052 -0.00049 0.00018
S2 0.00064 -0.00333 -0.00026
S3 0.00125 0.00013 0.00134
S4 0.00197 -0.00019 0.00184
S5 0.00005 -0.00041 -0.00004
S6 -0.00001 0.00025 0.00103
S7 0.00028 -0.00008 -0.00154
S8 0.00063 -0.00031 0.00063
S9 -0.00050 -0.00017 -0.00077
S10 0.00045 -0.00135 -0.00092
S11 0.00045 -0.00085 -0.00063
S12 0.00034 0.00210 -0.00094
S13 0.00392 -0.00090 -0.00460
S14 -0.00104 -0.00201 -0.00335
S15 0.00032 -0.00133 0.00168
S16 0.00122 -0.00156 -0.00034
S17 0.00018 0.00041 -0.00141
S18 -0.00109 -0.00358 -0.00065
S19 0.04571 0.03212 0.03162
S20 -0.00044 0.00280 0.00060
S21 -0.00227 -0.00198 -0.00096
S22 -0.00273 0.00106 0.00080
S23 0.00085 0.00253 -0.00093
S24 0.00096 0.00181 0.00154
S25 0.02902 0.04320 -0.04743
S26 -0.03668 0.09646 -0.06728
S27 -0.00554 0.00706 -0.00361
S28 -0.00083 0.00035 0.00077
S29 -0.03485 0.11025 0.06622
S30 0.00105 -0.00106 -0.00070
S31 0.00025 -0.00071 -0.00007
S32 0.00007 -0.00011 0.00048
S33 -0.00108 0.00107 0.00015
S34 0.00025 0.00074 -0.00211
S35 0.00278 -0.00307 -0.00066
S36 -0.00102 0.00219 -0.00155
Mn1 0.00000 -0.01049 -0.00225
Mn2 -0.01225 0.00641 0.00682
Mn3 -0.00003 0.00114 -0.00182
Mn4 0.00059 0.00041 0.00040
Mn5 -0.00139 0.00168 -0.00016
Mn6 -0.00111 0.00145 0.00011
Mn7 0.00835 -0.02069 0.00203
Mn8 -0.00676 0.01205 -0.00526

Si10 moved by -0.00211 -0.01485 0.00001; energy -73788.796456
O1 0.00390 0.00242 0.00029
O2 0.00291 0.00589 0.00053
O3 0.00020 -0.00121 -0.00154
O4 0.00136 0.00223 -0.00253
Si1 0.00155 -0.00370 0.00183
Si2 0.00122 -0.00121 0.00215
Si3 0.00021 -0.00083 0.00041
Si4 0.00036 -0.00103 0.00230
Si5 -0.00011 -0.00544 -0.00046
Si6 -0.00718 -0.02103 -0.01511
Si7 0.00093 0.00322 -0.00007
Si8 -0.01972 0.00124 -0.00881
Si9 -0.00189 0.00058 -0.00146
Si10 0.01329 0.28569 -0.00712
Si11 -0.00314 -0.00057 -0.00115
Si12 -0.00205 -0.00152 0.00069
S1 0.00041 0.00026 0.00044
S2 -0.00263 0.00361 -0.00077
S3 0.00191 -0.00088 0.00136
S4 -0.00078 0.00075 -0.00087
S5 -0.00090 0.00079 -0.00103
S6 -0.00077 0.00018 0.00083
S7 0.00014 0.00064 -0.00226
S8 0.00033 0.00080 -0.00056
S9 -0.00094 0.00108 -0.00080
S10 -0.00002 0.00089 -0.00040
S11 0.00029 0.00077 -0.00124
S12 0.00050 -0.00202 0.00125
S13 -0.00412 0.00150 0.00325
S14 0.00188 0.00267 0.00154
S15 0.00026 0.00052 0.00153
S16 0.00077 0.00031 -0.00056
S17 0.00158 -0.00195 -0.00027
S18 -0.00190 0.00318 -0.00144
S19 -0.04425 -0.03078 -0.03077
S20 -0.00037 0.00049 -0.00290
S21 0.00350 0.00288 0.00000
S22 0.00160 -0.00086 0.00006
S23 -0.00078 -0.00079 0.00082
S24 -0.00096 -0.00175 0.00091
S25 -0.02671 -0.04389 0.04358
S26 0.03819 -0.09623 0.07171
S27 0.00186 -0.00728 0.00269
S28 -0.00022 -0.00167 0.00018
S29 0.03353 -0.10717 -0.06154
S30 -0.00082 0.00104 0.00135
S31 -0.00022 -0.00016 -0.00009
S32 -0.00020 0.00178 -0.00160
S33 0.00003 -0.00003 0.00151
S34 0.00101 -0.00088 0.00309
S35 -0.00210 0.00293 -0.00069
S36 0.00175 -0.00173 0.00060
Mn1 0.00026 0.00927 0.00192
Mn2 0.01235 -0.00770 -0.00561
Mn3 0.00064 -0.00080 0.00039
Mn4 -0.00065 -0.00070 -0.00042
Mn5 -0.00021 -0.00126 -0.00025
Mn6 -0.00068 -0.00008 0.00093
Mn7 -0.01020 0.02055 -0.00124
Mn8 0.00583 -0.01302 0.00541

Si10 moved by 0.00461 0.00298 0.01396; energy -73788.796097
O1 0.00945 0.00491 -0.00020
O2 -0.00673 -0.02119 0.00563
O3 0.00109 -0.00070 -0.00237
O4 0.00134 0.00303 -0.00585
Si1 -0.00025 0.00004 -0.00506
Si2 0.00059 -0.00070 0.00383
Si3 -0.00138 -0.00267 0.00133
Si4 0.00096 -0.00007 0.00374
Si5 0.00435 0.01033 -0.00835
Si6 -0.01047 0.04078 0.01853
Si7 -0.00044 -0.00055 0.00433
Si8 -0.01256 0.00502 -0.01839
Si9 -0.00438 0.00086 -0.00006
Si10 -0.09685 -0.04330 -0.31487
Si11 -0.00021 -0.00002 0.00834
Si12 -0.00197 -0.00099 0.00317
S1 0.00019 -0.00060 -0.00051
S2 -0.00170 0.00130 0.00157
S3 0.00165 -0.00042 0.00124
S4 0.00248 0.00126 0.00192
S5 -0.00021 0.00046 -0.00060
S6 -0.00064 0.00036 0.00048
S7 0.00025 0.00029 -0.00271
S8 0.00022 0.00059 -0.00087
S9 -0.00085 0.00031 -0.00156
S10 0.00033 0.00080 0.00080
S11 0.00032 -0.00043 -0.00184
S12 -0.00207 -0.00165 -0.00008
S13 0.00778 -0.00453 0.00089
S14 -0.00142 -0.00329 -0.00635
S15 0.00141 -0.00057 0.00346
S16 0.00024 -0.00153 0.00157
S17 0.00087 -0.00091 -0.00313
S18 -0.00174 -0.00384 0.00111
S19 0.10894 0.02813 0.07466
S20 -0.00012 0.00211 -0.00317
S21 -0.00097 -0.00231 0.00141
S22 0.00172 0.00072 -0.00183
S23 0.00113 0.00199 -0.00045
S24 0.00307 0.00110 0.00350
S25 -0.01608 -0.02232 0.05864
S26 0.03645 -0.06168 0.09134
S27 -0.00005 -0.00340 0.00344
S28 0.00012 -0.00127 -0.00009
S29 -0.02199 0.07388 0.08508
S30 0.00231 -0.00198 -0.00075
S31 -0.00045 -0.00028 -0.00094
S32 0.00037 0.00181 -0.00123
S33 -0.00081 0.00091 -0.00142
S34 0.00131 -0.00061 -0.00224
S35 0.00242 -0.00205 0.00084
S36 0.00004 -0.00102 -0.00465
Mn1 -0.00349 0.00056 0.00488
Mn2 0.00705 -0.00429 -0.01416
Mn3 -0.00015 -0.00040 -0.00118
Mn4 0.00067 0.00084 0.00347
Mn5 -0.00085 0.00052 0.00170
Mn6 -0.00080 0.00011 0.00193
Mn7 -0.00474 -0.00073 0.02418
Mn8 -0.00476 0.00729 -0.01209

Si10 moved by -0.00461 -0.00298 -0.01396; energy -73788.796077
O1 -0.01017 -0.00755 0.00276
O2 0.00466 0.01913 -0.00290
O3 -0.00101 -0.00162 -0.00096
O4 0.00061 0.00184 -0.00144
Si1 0.00066 -0.00089 0.00853
Si2 0.00016 -0.00072 0.00016
Si3 0.00141 0.00694 -0.00270
Si4 0.00035 0.00000 -0.00047
Si5 -0.00265 -0.00788 0.00616
Si6 0.00907 -0.03992 -0.02044
Si7 0.00192 0.00006 -0.00287
Si8 0.01445 -0.00547 0.01641
Si9 0.00295 -0.00171 0.00020
Si10 0.10448 0.04336 0.31584
Si11 -0.00014 -0.00346 -0.00286
Si12 -0.00263 -0.00120 -0.00146
S1 0.00074 0.00038 0.00113
S2 -0.00029 -0.00102 -0.00259
S3 0.00152 -0.00033 0.00146
S4 -0.00129 -0.00070 -0.00094
S5 -0.00064 -0.00008 -0.00047
S6 -0.00014 0.00007 0.00138
S7 0.00017 0.00027 -0.00109
S8 0.00073 -0.00011 0.00094
S9 -0.00059 0.00060 -0.00001
S10 0.00010 -0.00126 -0.00212
S11 0.00043 0.00035 -0.00003
S12 0.00292 0.00173 0.00039
S13 -0.00802 0.00513 -0.00223
S14 0.00225 0.00399 0.00458
S15 -0.00084 -0.00024 -0.00025
S16 0.00175 0.00027 -0.00247
S17 0.00090 -0.00063 0.00143
S18 -0.00125 0.00344 -0.00320
S19 -0.11361 -0.02970 -0.07727
S20 -0.00069 0.00118 0.00086
S21 0.00219 0.00320 -0.00237
S22 -0.00285 -0.00052 0.00270
S23 -0.00106 -0.00026 0.00033
S24 -0.00305 -0.00100 -0.00107
S25 0.01780 0.02201 -0.06122
S26 -0.03593 0.06099 -0.08867
S27 -0.00358 0.00316 -0.00432
S28 -0.00117 -0.00005 0.00104
S29 0.02114 -0.07135 -0.08256
S30 -0.00209 0.00195 0.00138
S31 0.00048 -0.00059 0.00079
S32 -0.00050 -0.00015 0.00011
S33 -0.00024 0.00012 0.00308
S34 -0.00005 0.00047 0.00324
S35 -0.00173 0.00190 -0.00218
S36 0.00068 0.00147 0.00368
Mn1 0.00375 -0.00173 -0.00516
Mn2 -0.00700 0.00305 0.01532
Mn3 0.00076 0.00074 -0.00025
Mn4 -0.00073 -0.00113 -0.00348
Mn5 -0.00075 -0.00011 -0.00211
Mn6 -0.00099 0.00126 -0.00089
Mn7 0.00280 0.00059 -0.02306
Mn8 0.00389 -0.00830 0.01218

Si11 moved by 0.01500 0.00002 0.00001; energy -73788.796422
O1 0.00008 -0.00119 0.00102
O2 -0.00159 -0.00124 0.00122
O3 0.00029 -0.00289 -0.00198
O4 0.07168 0.10606 -0.06363
Si1 0.00032 -0.00149 0.00190
Si2 0.00345 -0.00094 0.00176
Si3 -0.00046 0.00243 -0.00093
Si4 0.00425 0.00029 0.00379
Si5 0.00039 0.00100 -0.00218
Si6 0.00183 0.00071 0.00031
Si7 0.03030 0.01803 -0.02659
Si8 0.00006 -0.00050 -0.00066
Si9 -0.00485 0.00765 0.00348
Si10 0.00014 0.00179 -0.00027
Si11 -0.28646 -0.06494 0.05318
Si12 0.02070 0.02888 -0.01471
S1 -0.00263 -0.00475 -0.00150
S2 -0.00123 0.00019 -0.00011
S3 0.00140 0.00015 0.00152
S4 0.00084 0.00047 0.00041
S5 -0.00052 0.00008 -0.00045
S6 -0.00048 0.00019 0.00108
S7 -0.00199 0.00044 -0.00220
S8 -0.00093 0.00085 -0.00062
S9 -0.00240 0.00132 -0.00106
S10 0.00018 0.00003 -0.00064
S11 0.00022 0.00052 -0.00269
S12 -0.00074 0.00072 0.00102
S13 -0.00113 0.00015 0.00017
S14 0.00046 0.00003 0.00255
S15 0.00121 -0.00032 0.00192
S16 0.00142 -0.00038 -0.00044
S17 0.00117 -0.00602 0.00624
S18 -0.00131 0.00002 -0.00097
S19 0.00123 -0.00002 0.00062
S20 -0.00579 0.00297 0.00587
S21 0.00084 0.00006 0.00005
S22 0.00638 -0.00375 0.00142
S23 0.00025 0.00066 -0.00092
S24 0.00011 -0.00018 0.00083
S25 0.00084 -0.00078 -0.00090
S26 -0.00021 0.00098 0.00207
S27 -0.00150 0.00015 -0.00003
S28 -0.00651 -0.00810 -0.00109
S29 0.00143 -0.00176 -0.00117
S30 0.00143 -0.00226 -0.00272
S31 -0.00627 -0.00255 0.00034
S32 -0.00078 -0.00147 0.00170
S33 0.01910 0.00197 0.00575
S34 0.10410 -0.01467 0.04886
S35 -0.00008 0.00065 -0.00062
S36 0.07684 -0.06744 -0.02504
Mn1 -0.00050 -0.00066 -0.00394
Mn2 0.00030 -0.00052 -0.00017
Mn3 0.00018 -0.00029 0.00005
Mn4 -0.01278 0.00284 0.00537
Mn5 0.00176 0.00072 -0.00089
Mn6 0.00432 -0.00310 0.00203
Mn7 -0.01774 0.01048 0.00182
Mn8 -0.00061 -0.00128 0.00073

Si11 moved by -0.01500 -0.00002 -0.00001; energy -73788.796374
O1 -0.00087 -0.00149 0.00153
O2 -0.00050 -0.00085 0.00149
O3 -0.00018 0.00055 -0.00136
O4 -0.07091 -0.09890 0.05491
Si1 0.00011 0.00063 0.00156
Si2 -0.00272 -0.00047 0.00223
Si3 0.00054 0.00187 -0.00044
Si4 -0.00300 -0.00035 -0.00056
Si5 0.00133 0.00147 -0.00002
Si6 -0.00308 0.00029 -0.00206
Si7 -0.02918 -0.01857 0.02800
Si8 0.00197 0.00012 -0.00120
Si9 0.00334 -0.00847 -0.00335
Si10 -0.00006 -0.00418 0.00114
Si11 0.29657 0.06192 -0.04047
Si12 -0.02564 -0.03101 0.01637
S1 0.00362 0.00460 0.00215
S2 -0.00076 0.00009 -0.00090
S3 0.00176 -0.00090 0.00118
S4 0.00032 0.00011 0.00055
S5 -0.00033 0.00029 -0.00063
S6 -0.00030 0.00024 0.00078
S7 0.00243 0.00010 -0.00159
S8 0.00190 -0.00038 0.00069
S9 0.00096 -0.00043 -0.00051
S10 0.00025 -0.00049 -0.00069
S11 0.00053 -0.00059 0.00083
S12 0.00159 -0.00067 -0.00073
S13 0.00092 0.00045 -0.00157
S14 0.00041 0.00065 -0.00433
S15 -0.00065 -0.00049 0.00130
S16 0.00055 -0.00088 -0.00046
S17 0.00061 0.00451 -0.00797
S18 -0.00168 -0.00042 -0.00113
S19 0.00136 0.00135 0.00112
S20 0.00502 0.00032 -0.00821
S21 0.00035 0.00085 -0.00102
S22 -0.00746 0.00399 -0.00052
S23 -0.00019 0.00108 0.00082
S24 -0.00008 0.00025 0.00161
S25 0.00021 -0.00003 -0.00158
S26 -0.00058 0.00193 -0.00153
S27 -0.00215 -0.00036 -0.00089
S28 0.00541 0.00668 0.00207
S29 -0.00027 0.00064 0.00157
S30 -0.00128 0.00230 0.00341
S31 0.00635 0.00164 -0.00048
S32 0.00067 0.00319 -0.00287
S33 -0.02029 -0.00115 -0.00511
S34 -0.11191 0.01419 -0.05166
S35 0.00075 -0.00079 -0.00071
S36 -0.07570 0.06548 0.02321
Mn1 0.00074 -0.00057 0.00368
Mn2 -0.00025 -0.00078 0.00134
Mn3 0.00042 0.00064 -0.00147
Mn4 0.01277 -0.00308 -0.00538
Mn5 -0.00336 -0.00029 0.00047
Mn6 -0.00612 0.00450 -0.00101
Mn7 0.01598 -0.01058 -0.00102
Mn8 -0.00028 0.00026 -0.00064

Si11 moved by 0.00211 0.01485 -0.00001; energy -73788.794545
O1 0.00060 0.00065 -0.00026
O2 -0.00249 -0.00316 0.00281
O3 -0.00399 -0.00597 0.00027
O4 0.11965 0.29372 -0.15778
Si1 0.00011 -0.00053 0.00146
Si2 0.00162 0.00404 0.00121
Si3 0.00056 -0.00015 0.00063
Si4 0.00806 0.00561 0.00816
Si5 0.00079 0.00133 -0.00424
Si6 0.00055 0.00377 -0.00006
Si7 0.00946 0.00385 -0.00262
Si8 0.00025 -0.00059 0.00064
Si9 0.00496 0.00110 0.00116
Si10 0.00062 -0.00202 0.00224
Si11 -0.11213 -0.52957 0.11303
Si12 0.03930 0.05825 -0.02857
S1 -0.00522 -0.01010 -0.00385
S2 -0.00102 -0.00101 0.00039
S3 0.00154 0.00043 0.00095
S4 0.00047 0.00096 0.00036
S5 -0.00079 -0.00029 -0.00088
S6 -0.00036 -0.00038 0.00080
S7 -0.00139 -0.00166 -0.00234
S8 -0.00017 -0.00113 -0.00182
S9 -0.00158 -0.00162 -0.00156
S10 0.00001 0.00004 -0.00075
S11 0.00083 -0.00537 -0.00090
S12 -0.00210 0.00227 0.00222
S13 -0.00101 -0.00043 -0.00095
S14 -0.00297 -0.00005 -0.00192
S15 0.00225 -0.00019 0.00252
S16 0.00143 -0.00048 0.00020
S17 -0.00170 -0.00003 0.00281
S18 -0.00117 0.00021 -0.00047
S19 0.00109 0.00041 0.00038
S20 -0.00278 0.00396 0.00096
S21 0.00071 -0.00023 -0.00075
S22 -0.00703 -0.00225 -0.00115
S23 -0.00056 0.00153 -0.00042
S24 -0.00040 -0.00055 0.00061
S25 0.00100 -0.00018 -0.00180
S26 0.00046 0.00016 -0.00333
S27 -0.00180 -0.00021 -0.00045
S28 0.00111 0.00029 0.00055
S29 -0.00048 0.00163 -0.00287
S30 0.00350 0.00220 -0.01390
S31 -0.01495 -0.00531 0.00157
S32 -0.00072 -0.00545 0.00330
S33 0.00252 0.03541 0.04221
S34 0.01019 0.01423 0.00449
S35 -0.00027 0.00056 0.00043
S36 -0.06823 0.11818 0.03145
Mn1 0.00026 -0.00131 -0.00154
Mn2 -0.00113 0.00160 0.00075
Mn3 -0.00052 0.00053 -0.00091
Mn4 0.00937 0.01864 -0.01316
Mn5 0.00112 0.00302 -0.00259
Mn6 0.00240 -0.00144 0.00401
Mn7 0.01028 0.00606 0.01896
Mn8 -0.00007 -0.00300 0.00028

Si11 moved by -0.00211 -0.01485 0.00001; energy -73788.794691
O1 -0.00137 -0.00331 0.00280
O2 0.00039 0.00106 -0.00010
O3 0.00407 0.00362 -0.00359
O4 -0.10615 -0.26612 0.13431
Si1 0.00031 -0.00033 0.00200
Si2 -0.00086 -0.00545 0.00277
Si3 -0.00048 0.00444 -0.00199
Si4 -0.00670 -0.00566 -0.00487
Si5 0.00094 0.00114 0.00204
Si6 -0.00179 -0.00276 -0.00169
Si7 -0.00796 -0.00417 0.00395
Si8 0.00178 0.00020 -0.00250
Si9 -0.00643 -0.00192 -0.00104
Si10 -0.00054 -0.00035 -0.00137
Si11 0.09454 0.50959 -0.08757
Si12 -0.04352 -0.05998 0.02968
S1 0.00610 0.00983 0.00448
S2 -0.00097 0.00129 -0.00141
S3 0.00162 -0.00118 0.00175
S4 0.00069 -0.00038 0.00059
S5 -0.00006 0.00065 -0.00021
S6 -0.00041 0.00081 0.00106
S7 0.00180 0.00220 -0.00145
S8 0.00111 0.00162 0.00189
S9 0.00015 0.00252 -0.00001
S10 0.00041 -0.00051 -0.00058
S11 -0.00010 0.00532 -0.00100
S12 0.00294 -0.00219 -0.00194
S13 0.00080 0.00102 -0.00044
S14 0.00381 0.00069 0.00017
S15 -0.00168 -0.00062 0.00070
S16 0.00056 -0.00077 -0.00110
S17 0.00351 -0.00156 -0.00450
S18 -0.00182 -0.00060 -0.00163
S19 0.00149 0.00092 0.00136
S20 0.00196 -0.00068 -0.00323
S21 0.00048 0.00113 -0.00022
S22 0.00594 0.00242 0.00204
S23 0.00062 0.00021 0.00031
S24 0.00042 0.00063 0.00184
S25 0.00005 -0.00063 -0.00068
S26 -0.00125 0.00276 0.00388
S27 -0.00184 0.00000 -0.00046
S28 -0.00220 -0.00166 0.00040
S29 0.00165 -0.00277 0.00325
S30 -0.00316 -0.00229 0.01452
S31 0.01498 0.00441 -0.00169
S32 0.00058 0.00715 -0.00443
S33 -0.00373 -0.03445 -0.04117
S34 -0.00831 -0.01416 -0.00328
S35 0.00095 -0.00070 -0.00177
S36 0.07382 -0.12418 -0.03507
Mn1 -0.00001 0.00010 0.00124
Mn2 0.00118 -0.00290 0.00042
Mn3 0.00113 -0.00019 -0.00050
Mn4 -0.00952 -0.01920 0.01325
Mn5 -0.00272 -0.00260 0.00217
Mn6 -0.00418 0.00279 -0.00298
Mn7 -0.01219 -0.00620 -0.01825
Mn8 -0.00082 0.00197 -0.00017

Si11 moved by 0.00461 0.00298 0.01396; energy -73788.796323
O1 0.00044 -0.00183 -0.00052
O2 0.00047 0.00238 -0.00336
O3 -0.00114 -0.00330 -0.00095
O4 -0.01551 -0.04520 0.05509
Si1 0.00029 -0.00112 0.00375
Si2 0.00103 -0.00064 -0.00161
Si3 -0.00050 0.00384 0.00022
Si4 -0.00023 0.00015 -0.00187
Si5 -0.00002 -0.00167 0.00233
Si6 0.00195 0.00158 0.01202
Si7 0.01279 0.01529 -0.02775
Si8 -0.00053 0.00146 0.00262
Si9 0.00013 0.00315 0.00332
Si10 0.00185 0.00290 0.00493
Si11 -0.05693 -0.03598 -0.30192
Si12 -0.00531 -0.00710 0.00590
S1 0.00154 0.00362 0.00179
S2 -0.00117 0.00075 -0.00176
S3 0.00153 0.00027 0.00106
S4 -0.00011 -0.00034 -0.00022
S5 -0.00111 0.00002 -0.00009
S6 0.00029 -0.00020 0.00199
S7 0.00011 0.00004 -0.00090
S8 0.00006 0.00002 0.00141
S9 -0.00085 0.00140 0.00003
S10 0.00019 -0.00061 -0.00128
S11 0.00020 0.00021 0.00186
S12 0.00080 -0.00075 0.00058
S13 -0.00425 0.00003 -0.00353
S14 -0.01007 0.00278 -0.00582
S15 -0.00013 -0.00015 0.00055
S16 0.00130 -0.00026 -0.00136
S17 0.00353 -0.00258 0.00698
S18 -0.00161 0.00033 -0.00171
S19 0.00009 -0.00188 -0.00215
S20 -0.00349 0.00159 0.00777
S21 0.00097 0.00005 -0.00075
S22 -0.00153 -0.00270 0.00017
S23 -0.00021 0.00099 -0.00100
S24 -0.00050 -0.00047 0.00015
S25 0.00096 -0.00100 -0.00210
S26 0.00018 0.00038 -0.00199
S27 -0.00097 -0.00082 -0.00203
S28 -0.00478 -0.00589 0.00026
S29 0.00061 -0.00161 -0.00390
S30 0.01357 -0.02515 0.00907
S31 0.00212 0.00046 -0.00049
S32 -0.00041 0.00071 -0.00051
S33 0.01658 0.05590 0.14489
S34 0.06755 -0.00729 0.06222
S35 0.00018 0.00056 -0.00200
S36 -0.01791 0.03784 0.03657
Mn1 -0.00212 -0.00002 -0.00175
Mn2 -0.00004 -0.00059 0.00279
Mn3 0.00073 0.00041 -0.00127
Mn4 0.00028 -0.00052 -0.01174
Mn5 -0.00065 -0.00071 0.00128
Mn6 0.00101 -0.00111 -0.00164
Mn7 -0.00159 0.01378 0.01434
Mn8 0.00034 -0.00143 0.00203

Si11 moved by -0.00461 -0.00298 -0.01396; energy -73788.796313
O1 -0.00123 -0.00086 0.00306
O2 -0.00254 -0.00443 0.00601
O3 0.00122 0.00097 -0.00238
O4 0.01702 0.04859 -0.06034
Si1 0.00014 0.00025 -0.00027
Si2 -0.00029 -0.00080 0.00557
Si3 0.00057 0.00046 -0.00160
Si4 0.00148 -0.00022 0.00508
Si5 0.00173 0.00411 -0.00450
Si6 -0.00317 -0.00056 -0.01363
Si7 -0.01138 -0.01589 0.02915
Si8 0.00257 -0.00182 -0.00447
Si9 -0.00155 -0.00401 -0.00319
Si10 -0.00173 -0.00528 -0.00405
Si11 0.06012 0.03224 0.29451
Si12 0.00059 0.00471 -0.00399
S1 -0.00056 -0.00376 -0.00113
S2 -0.00082 -0.00046 0.00074
S3 0.00163 -0.00101 0.00164
S4 0.00128 0.00092 0.00119
S5 0.00026 0.00035 -0.00098
S6 -0.00107 0.00063 -0.00012
S7 0.00032 0.00051 -0.00288
S8 0.00090 0.00045 -0.00132
S9 -0.00058 -0.00049 -0.00159
S10 0.00023 0.00015 -0.00005
S11 0.00055 -0.00028 -0.00370
S12 0.00004 0.00079 -0.00028
S13 0.00400 0.00056 0.00211
S14 0.01079 -0.00212 0.00401
S15 0.00069 -0.00065 0.00266
S16 0.00069 -0.00099 0.00045
S17 -0.00175 0.00107 -0.00865
S18 -0.00137 -0.00072 -0.00039
S19 0.00248 0.00321 0.00387
S20 0.00272 0.00169 -0.01010
S21 0.00021 0.00085 -0.00022
S22 0.00037 0.00289 0.00069
S23 0.00027 0.00075 0.00089
S24 0.00052 0.00055 0.00228
S25 0.00008 0.00019 -0.00038
S26 -0.00098 0.00254 0.00252
S27 -0.00267 0.00059 0.00111
S28 0.00370 0.00453 0.00072
S29 0.00054 0.00048 0.00429
S30 -0.01310 0.02465 -0.00825
S31 -0.00197 -0.00130 0.00033
S32 0.00029 0.00100 -0.00065
S33 -0.01729 -0.05260 -0.13230
S34 -0.07001 0.00733 -0.06198
S35 0.00050 -0.00070 0.00065
S36 0.01882 -0.03728 -0.03694
Mn1 0.00238 -0.00122 0.00147
Mn2 0.00010 -0.00072 -0.00160
Mn3 -0.00013 -0.00007 -0.00016
Mn4 -0.00031 0.00031 0.01163
Mn5 -0.00097 0.00110 -0.00166
Mn6 -0.00281 0.00251 0.00261
Mn7 -0.00028 -0.01410 -0.01358
Mn8 -0.00124 0.00042 -0.00193

Si12 moved by 0.01500 0.00002 0.00001; energy -73788.795625
O1 -0.00031 -0.00122 0.00167
O2 -0.00129 -0.00150 0.00142
O3 -0.00047 -0.00294 -0.00077
O4 0.13542 0.13475 -0.06346
Si1 -0.00065 0.00088 -0.00169
Si2 -0.00131 0.00473 0.00284
Si3 -0.00004 0.00208 -0.00102
Si4 -0.02136 0.00837 -0.00083
Si5 0.00308 0.00246 0.00068
Si6 -0.00213 0.00034 -0.00252
Si7 0.00750 -0.00122 -0.00354
Si8 0.00031 -0.00020 -0.00238
Si9 0.00261 -0.00052 -0.00092
Si10 -0.00122 -0.00126 0.00123
Si11 0.02300 0.03670 -0.01625
Si12 -0.39378 -0.06461 0.05924
S1 0.05467 -0.04624 -0.01941
S2 -0.00038 -0.00205 0.00276
S3 0.00244 -0.00093 0.00082
S4 0.00058 0.00045 0.00083
S5 -0.00035 0.00018 -0.00042
S6 -0.00108 -0.00004 0.00019
S7 0.00393 -0.00288 -0.00358
S8 0.00621 -0.00548 -0.00271
S9 -0.00505 -0.00549 -0.00275
S10 0.00061 -0.00020 -0.00015
S11 0.00311 0.00155 0.00414
S12 0.00444 -0.00168 -0.00190
S13 0.00116 0.00038 -0.00033
S14 0.00153 0.00041 -0.00058
S15 -0.00091 -0.00164 0.00399
S16 -0.00050 -0.00138 0.00052
S17 -0.00121 0.00018 0.00015
S18 -0.00179 -0.00093 -0.00104
S19 0.00168 0.00079 0.00101
S20 -0.00399 0.00597 -0.00398
S21 0.00123 -0.00021 -0.00054
S22 -0.00302 -0.00034 0.00025
S23 -0.00016 0.00111 -0.00011
S24 -0.00037 -0.00018 0.00159
S25 0.00135 -0.00033 -0.00158
S26 0.00025 0.00149 -0.00042
S27 -0.00177 0.00025 0.00009
S28 -0.00322 -0.00075 0.00113
S29 0.00062 -0.00039 -0.00086
S30 -0.00174 0.00057 0.00232
S31 0.15203 -0.06671 0.00461
S32 0.02074 0.00096 0.02207
S33 -0.00105 -0.00390 0.00425
S34 -0.00531 -0.00276 0.00260
S35 -0.00248 0.00024 0.00416
S36 -0.00141 -0.00969 0.00028
Mn1 0.00057 -0.00186 0.00101
Mn2 -0.00126 0.00050 0.00009
Mn3 -0.00069 0.00227 -0.00051
Mn4 0.00271 0.00094 -0.00068
Mn5 0.01386 0.01565 -0.01178
Mn6 0.01240 0.00538 0.01825
Mn7 0.00047 0.00156 0.00263
Mn8 0.00179 -0.00162 -0.00015

Si12 moved by -0.01500 -0.00002 -0.00001; energy -73788.795736
O1 -0.00046 -0.00145 0.00087
O2 -0.00082 -0.00060 0.00130
O3 0.00053 0.00058 -0.00255
O4 -0.13800 -0.13941 0.06068
Si1 0.00108 -0.00173 0.00512
Si2 0.00209 -0.00609 0.00116
Si3 0.00012 0.00220 -0.00036
Si4 0.02253 -0.00846 0.00415
Si5 -0.00134 0.00001 -0.00289
Si6 0.00089 0.00066 0.00075
Si7 -0.00601 0.00073 0.00498
Si8 0.00170 -0.00019 0.00051
Si9 -0.00401 -0.00032 0.00104
Si10 0.00131 -0.00112 -0.00035
Si11 -0.02332 -0.04047 0.02189
Si12 0.38065 0.07694 -0.06350
S1 -0.05322 0.04623 0.02017
S2 -0.00161 0.00230 -0.00374
S3 0.00072 0.00018 0.00187
S4 0.00058 0.00013 0.00014
S5 -0.00051 0.00020 -0.00065
S6 0.00030 0.00046 0.00166
S7 -0.00352 0.00340 -0.00025
S8 -0.00522 0.00592 0.00273
S9 0.00359 0.00637 0.00115
S10 -0.00018 -0.00027 -0.00117
S11 -0.00234 -0.00162 -0.00599
S12 -0.00358 0.00171 0.00218
S13 -0.00137 0.00021 -0.00105
S14 -0.00068 0.00027 -0.00118
S15 0.00147 0.00083 -0.00079
S16 0.00247 0.00012 -0.00141
S17 0.00297 -0.00171 -0.00184
S18 -0.00121 0.00054 -0.00107
S19 0.00091 0.00055 0.00073
S20 0.00316 -0.00265 0.00166
S21 -0.00004 0.00110 -0.00044
S22 0.00187 0.00052 0.00062
S23 0.00022 0.00063 0.00001
S24 0.00039 0.00026 0.00086
S25 -0.00030 -0.00048 -0.00090
S26 -0.00104 0.00142 0.00096
S27 -0.00187 -0.00046 -0.00100
S28 0.00216 -0.00056 -0.00018
S29 0.00054 -0.00073 0.00123
S30 0.00195 -0.00059 -0.00164
S31 -0.13995 0.06105 -0.00414
S32 -0.02056 0.00070 -0.02262
S33 -0.00001 0.00493 -0.00258
S34 0.00654 0.00264 -0.00161
S35 0.00312 -0.00038 -0.00545
S36 0.00214 0.01009 -0.00122
Mn1 -0.00032 0.00062 -0.00131
Mn2 0.00130 -0.00178 0.00107
Mn3 0.00128 -0.00191 -0.00091
Mn4 -0.00276 -0.00123 0.00065
Mn5 -0.01529 -0.01516 0.01130
Mn6 -0.01404 -0.00404 -0.01717
Mn7 -0.00231 -0.00168 -0.00177
Mn8 -0.00266 0.00059 0.00024

Si12 moved by 0.00211 0.01485 -0.00001; energy -73788.795178
O1 0.00075 0.00115 -0.00035
O2 -0.00246 -0.00405 0.00335
O3 -0.00426 -0.00488 0.00023
O4 0.14943 0.20982 -0.08587
Si1 0.00109 -0.00166 0.00294
Si2 0.00822 -0.00370 0.00205
Si3 0.00000 0.00035 0.00169
Si4 0.03288 0.01911 0.02427
Si5 0.00091 0.00498 -0.00226
Si6 -0.00085 0.00189 -0.00416
Si7 0.00586 0.00264 -0.00533
Si8 0.00070 -0.00168 0.00034
Si9 -0.00105 0.00412 -0.00008
Si10 -0.00114 -0.00063 0.00087
Si11 0.03238 0.05838 -0.02750
Si12 -0.11667 -0.43874 0.03986
S1 -0.05310 0.11098 0.05137
S2 -0.00109 0.00021 -0.00018
S3 0.00066 0.00044 0.00217
S4 0.00092 0.00092 -0.00044
S5 0.00014 -0.00026 -0.00215
S6 -0.00058 0.00095 0.00078
S7 -0.00876 0.00046 -0.00235
S8 -0.00676 0.00335 -0.00467
S9 0.00048 0.00539 0.00044
S10 -0.00022 -0.00015 -0.00124
S11 -0.00075 -0.00792 -0.00538
S12 -0.00021 0.00775 -0.01554
S13 0.00054 -0.00004 0.00013
S14 0.00193 -0.00002 -0.00040
S15 -0.00073 -0.00136 0.00182
S16 0.00153 -0.00066 -0.00072
S17 0.00024 -0.00217 0.00062
S18 -0.00019 -0.00069 -0.00027
S19 0.00158 0.00056 0.00112
S20 -0.00155 0.00259 0.00012
S21 0.00039 0.00054 -0.00065
S22 -0.00156 -0.00245 0.00062
S23 0.00022 0.00059 0.00004
S24 -0.00002 0.00007 0.00108
S25 0.00085 -0.00024 -0.00151
S26 0.00005 0.00105 -0.00023
S27 -0.00192 -0.00005 -0.00028
S28 -0.00259 -0.00306 -0.00014
S29 0.00052 -0.00005 -0.00152
S30 -0.00250 0.00170 0.00320
S31 -0.02867 0.03615 -0.00051
S32 0.00133 0.02285 0.01697
S33 -0.00131 -0.00666 0.00548
S34 -0.00748 -0.00598 0.00386
S35 0.00073 0.00037 -0.00211
S36 -0.00251 -0.01195 0.00044
Mn1 0.00049 -0.00067 -0.00112
Mn2 -0.00057 0.00046 -0.00010
Mn3 -0.00072 -0.00017 0.00220
Mn4 0.00168 0.00713 -0.00256
Mn5 0.00285 -0.00517 0.00050
Mn6 0.00050 -0.00330 -0.00434
Mn7 0.00160 0.00378 0.00413
Mn8 -0.00120 -0.00239 0.00129

Si12 moved by -0.00211 -0.01485 0.00001; energy -73788.795156
O1 -0.00153 -0.00383 0.00289
O2 0.00036 0.00196 -0.00064
O3 0.00432 0.00254 -0.00355
O4 -0.16307 -0.22114 0.08823
Si1 -0.00066 0.00079 0.00052
Si2 -0.00739 0.00227 0.00195
Si3 0.00008 0.00395 -0.00305
Si4 -0.03158 -0.01899 -0.02077
Si5 0.00081 -0.00251 0.00007
Si6 -0.00040 -0.00089 0.00240
Si7 -0.00437 -0.00311 0.00677
Si8 0.00132 0.00129 -0.00221
Si9 -0.00038 -0.00494 0.00020
Si10 0.00124 -0.00175 0.00000
Si11 -0.03334 -0.06229 0.03344
Si12 0.13173 0.44665 -0.05375
S1 0.05109 -0.10528 -0.04642
S2 -0.00090 0.00008 -0.00082
S3 0.00251 -0.00119 0.00052
S4 0.00025 -0.00035 0.00140
S5 -0.00098 0.00063 0.00106
S6 -0.00021 -0.00051 0.00108
S7 0.00911 0.00010 -0.00147
S8 0.00768 -0.00287 0.00470
S9 -0.00193 -0.00447 -0.00201
S10 0.00065 -0.00032 -0.00009
S11 0.00155 0.00791 0.00357
S12 0.00096 -0.00765 0.01578
S13 -0.00075 0.00063 -0.00151
S14 -0.00108 0.00070 -0.00136
S15 0.00127 0.00060 0.00137
S16 0.00044 -0.00060 -0.00018
S17 0.00154 0.00063 -0.00231
S18 -0.00279 0.00030 -0.00182
S19 0.00100 0.00078 0.00063
S20 0.00074 0.00069 -0.00240
S21 0.00080 0.00036 -0.00032
S22 0.00043 0.00262 0.00026
S23 -0.00015 0.00115 -0.00015
S24 0.00005 0.00001 0.00136
S25 0.00020 -0.00057 -0.00096
S26 -0.00084 0.00186 0.00077
S27 -0.00172 -0.00016 -0.00062
S28 0.00152 0.00172 0.00109
S29 0.00065 -0.00107 0.00190
S30 0.00272 -0.00175 -0.00253
S31 0.02802 -0.03649 0.00046
S32 -0.00121 -0.02135 -0.01709
S33 0.00027 0.00772 -0.00385
S34 0.00871 0.00582 -0.00284
S35 -0.00005 -0.00051 0.00077
S36 0.00329 0.01244 -0.00141
Mn1 -0.00024 -0.00056 0.00081
Mn2 0.00061 -0.00175 0.00126
Mn3 0.00132 0.00053 -0.00363
Mn4 -0.00176 -0.00745 0.00256
Mn5 -0.00443 0.00553 -0.00095
Mn6 -0.00230 0.00461 0.00534
Mn7 -0.00347 -0.00391 -0.00329
Mn8 0.00032 0.00137 -0.00119

Si12 moved by 0.00461 0.00298 0.01396; energy -73788.796515
O1 0.00023 -0.00050 -0.00028
O2 0.00100 0.00227 -0.00369
O3 -0.00289 -0.00347 0.00096
O4 0.01054 0.01014 0.02304
Si1 0.00012 0.00196 0.00210
Si2 0.00508 -0.00045 0.00279
Si3 0.00020 0.00369 0.00383
Si4 0.01578 0.01808 0.02073
Si5 0.00262 0.00350 0.01218
Si6 -0.00231 -0.00209 0.00325
Si7 0.00184 -0.00066 0.00090
Si8 0.00028 -0.00035 -0.00017
Si9 -0.00109 -0.00018 -0.00392
Si10 -0.00034 -0.00096 0.00295
Si11 -0.00150 -0.00408 0.00633
Si12 -0.07742 -0.07698 -0.25266
S1 -0.02086 0.06045 0.04724
S2 0.00062 -0.00032 -0.00004
S3 0.00128 -0.00047 0.00155
S4 -0.00001 -0.00015 -0.00113
S5 -0.00063 -0.00009 -0.00258
S6 -0.00083 0.00031 0.00053
S7 -0.00546 -0.00117 -0.00282
S8 -0.00288 -0.00084 -0.00554
S9 -0.00206 0.00106 -0.00053
S10 0.00012 -0.00192 -0.00208
S11 0.00115 -0.00155 -0.00364
S12 0.01208 -0.02458 -0.00122
S13 0.00022 0.00086 -0.00187
S14 -0.00019 0.00051 -0.00216
S15 -0.01147 0.00143 -0.00443
S16 -0.00109 -0.00206 -0.00279
S17 0.00081 -0.00074 -0.00129
S18 -0.00250 -0.00220 -0.00501
S19 0.00136 0.00046 0.00008
S20 -0.00091 0.00272 -0.00148
S21 0.00040 0.00104 -0.00039
S22 0.00025 -0.00107 0.00219
S23 0.00088 -0.00001 0.00070
S24 0.00015 0.00024 0.00102
S25 0.00101 -0.00043 -0.00197
S26 -0.00033 0.00286 -0.00023
S27 -0.00160 0.00011 -0.00090
S28 -0.00049 -0.00014 0.00103
S29 0.00059 -0.00188 -0.00022
S30 0.00090 -0.00086 0.00150
S31 0.03987 -0.01369 0.02479
S32 0.02967 0.02481 0.13784
S33 -0.00110 -0.00051 0.00130
S34 0.00097 0.00040 -0.00022
S35 -0.00210 -0.00080 0.00200
S36 0.00012 0.00049 -0.00017
Mn1 -0.00016 -0.00094 0.00205
Mn2 -0.00067 -0.00161 0.00166
Mn3 -0.00008 0.00218 0.00591
Mn4 -0.00039 0.00194 -0.00014
Mn5 0.00253 0.00572 -0.00866
Mn6 0.00560 -0.00144 0.00225
Mn7 0.00001 0.00070 -0.00281
Mn8 0.00308 0.00129 0.00232

Si12 moved by -0.00461 -0.00298 -0.01396; energy -73788.796470
O1 -0.00100 -0.00216 0.00283
O2 -0.00313 -0.00439 0.00646
O3 0.00297 0.00113 -0.00430
O4 -0.00675 -0.00280 -0.03145
Si1 0.00030 -0.00283 0.00135
Si2 -0.00432 -0.00098 0.00118
Si3 -0.00013 0.00059 -0.00522
Si4 -0.01449 -0.01788 -0.01744
Si5 -0.00089 -0.00106 -0.01455
Si6 0.00108 0.00312 -0.00506
Si7 -0.00033 0.00019 0.00049
Si8 0.00174 -0.00004 -0.00169
Si9 -0.00034 -0.00063 0.00409
Si10 0.00042 -0.00140 -0.00210
Si11 0.00127 0.00081 -0.00104
Si12 0.07433 0.06861 0.26569
S1 0.02054 -0.05823 -0.04602
S2 -0.00264 0.00060 -0.00096
S3 0.00189 -0.00027 0.00115
S4 0.00118 0.00073 0.00210
S5 -0.00021 0.00046 0.00151
S6 0.00005 0.00012 0.00133
S7 0.00587 0.00172 -0.00096
S8 0.00382 0.00129 0.00563
S9 0.00064 -0.00012 -0.00104
S10 0.00030 0.00146 0.00076
S11 -0.00038 0.00147 0.00183
S12 -0.01156 0.02516 0.00145
S13 -0.00044 -0.00028 0.00051
S14 0.00104 0.00017 0.00040
S15 0.01225 -0.00224 0.00768
S16 0.00308 0.00082 0.00191
S17 0.00096 -0.00080 -0.00039
S18 -0.00051 0.00183 0.00292
S19 0.00123 0.00088 0.00167
S20 0.00009 0.00058 -0.00079
S21 0.00079 -0.00015 -0.00058
S22 -0.00140 0.00124 -0.00133
S23 -0.00082 0.00175 -0.00081
S24 -0.00013 -0.00016 0.00142
S25 0.00004 -0.00039 -0.00050
S26 -0.00046 0.00001 0.00078
S27 -0.00204 -0.00032 -0.00001
S28 -0.00057 -0.00120 -0.00008
S29 0.00057 0.00077 0.00059
S30 -0.00069 0.00085 -0.00082
S31 -0.04004 0.01277 -0.02544
S32 -0.03159 -0.02253 -0.14911
S33 0.00003 0.00152 0.00039
S34 0.00022 -0.00058 0.00126
S35 0.00279 0.00067 -0.00334
S36 0.00059 -0.00014 -0.00075
Mn1 0.00040 -0.00029 -0.00238
Mn2 0.00072 0.00032 -0.00051
Mn3 0.00067 -0.00182 -0.00735
Mn4 0.00034 -0.00221 0.00010
Mn5 -0.00418 -0.00536 0.00833
Mn6 -0.00733 0.00276 -0.00128
Mn7 -0.00185 -0.00079 0.00371
Mn8 -0.00397 -0.00234 -0.00223

S1 moved by 0.01500 0.00002 0.00001; energy -73788.797010
O1 -0.00050 -0.00134 0.00130
O2 -0.00122 -0.00138 0.00186
O3 0.00500 0.00204 -0.00337
O4 0.00136 0.02326 -0.00451
Si1 0.00014 -0.00064 0.00220
Si2 -0.00664 0.00249 -0.00121
Si3 0.00065 0.00168 -0.00037
Si4 0.13962 0.03545 0.06634
Si5 0.00017 0.00066 -0.00290
Si6 -0.00012 0.00095 -0.00089
Si7 -0.00051 0.00000 0.00143
Si8 0.00095 -0.00022 -0.00082
Si9 -0.00357 -0.00291 0.00111
Si10 0.00040 -0.00118 0.00002
Si11 -0.00331 -0.00706 0.00606
Si12 0.05126 -0.06152 -0.02643
S1 -0.21147 0.00502 -0.04813
S2 -0.00113 0.00024 -0.00119
S3 0.00200 0.00030 0.00077
S4 0.00036 0.00036 0.00068
S5 0.00070 -0.00020 -0.00168
S6 0.00072 -0.00013 0.00121
S7 0.01940 0.00553 0.00176
S8 0.00691 0.00091 0.00965
S9 0.00154 -0.00009 -0.00088
S10 0.00001 -0.00016 -0.00078
S11 -0.00293 -0.00160 -0.00431
S12 -0.00001 0.00182 0.00115
S13 -0.00038 0.00021 -0.00064
S14 0.00021 0.00017 -0.00091
S15 0.00049 -0.00021 0.00148
S16 0.00155 -0.00035 -0.00030
S17 0.00133 -0.00098 -0.00099
S18 -0.00127 0.00051 -0.00012
S19 0.00119 0.00059 0.00085
S20 0.00013 0.00080 -0.00097
S21 0.00061 0.00049 -0.00054
S22 0.00098 -0.00098 0.00078
S23 0.00013 0.00109 -0.00005
S24 0.00005 0.00000 0.00120
S25 0.00040 -0.00045 -0.00105
S26 -0.00050 0.00139 0.00047
S27 -0.00179 -0.00020 -0.00049
S28 0.00031 -0.00063 0.00037
S29 0.00057 -0.00049 0.00040
S30 0.00040 0.00000 0.00022
S31 0.00431 -0.00747 -0.00436
S32 -0.00477 0.00313 0.00666
S33 -0.00061 0.00069 0.00062
S34 0.00156 0.00014 0.00009
S35 0.00071 -0.00001 -0.00135
S36 0.00061 0.00188 -0.00067
Mn1 0.00003 -0.00034 -0.00049
Mn2 0.00027 -0.00068 0.00064
Mn3 0.00192 -0.00213 -0.00197
Mn4 -0.00050 0.00009 0.00010
Mn5 -0.00238 0.00009 0.00256
Mn6 -0.00340 0.00223 0.00034
Mn7 -0.00089 -0.00022 0.00018
Mn8 -0.00101 -0.00062 -0.00017

S1 moved by -0.01500 -0.00002 -0.00001; energy -73788.797026
O1 -0.00027 -0.00134 0.00125
O2 -0.00089 -0.00073 0.00086
O3 -0.00486 -0.00435 0.00002
O4 0.00075 -0.01823 -0.00276
Si1 0.00027 -0.00023 0.00126
Si2 0.00734 -0.00384 0.00516
Si3 -0.00059 0.00262 -0.00103
Si4 -0.13222 -0.03227 -0.05816
Si5 0.00155 0.00182 0.00067
Si6 -0.00112 0.00006 -0.00087
Si7 0.00199 -0.00050 0.00002
Si8 0.00107 -0.00016 -0.00104
Si9 0.00216 0.00204 -0.00098
Si10 -0.00030 -0.00119 0.00085
Si11 0.00294 0.00350 -0.00053
Si12 -0.05666 0.05870 0.02786
S1 0.20635 -0.00825 0.04376
S2 -0.00086 0.00004 0.00018
S3 0.00116 -0.00105 0.00195
S4 0.00081 0.00022 0.00029
S5 -0.00157 0.00057 0.00066
S6 -0.00150 0.00056 0.00065
S7 -0.01854 -0.00473 -0.00555
S8 -0.00587 -0.00044 -0.00941
S9 -0.00303 0.00098 -0.00069
S10 0.00042 -0.00029 -0.00054
S11 0.00372 0.00154 0.00246
S12 0.00083 -0.00174 -0.00084
S13 0.00015 0.00038 -0.00074
S14 0.00064 0.00051 -0.00086
S15 0.00010 -0.00060 0.00177
S16 0.00044 -0.00090 -0.00059
S17 0.00044 -0.00055 -0.00071
S18 -0.00171 -0.00090 -0.00196
S19 0.00139 0.00074 0.00089
S20 -0.00094 0.00250 -0.00134
S21 0.00059 0.00041 -0.00043
S22 -0.00212 0.00119 0.00009
S23 -0.00007 0.00065 -0.00005
S24 -0.00003 0.00007 0.00124
S25 0.00065 -0.00036 -0.00142
S26 -0.00028 0.00151 0.00007
S27 -0.00185 -0.00001 -0.00042
S28 -0.00136 -0.00068 0.00059
S29 0.00059 -0.00063 -0.00003
S30 -0.00018 -0.00002 0.00044
S31 -0.00420 0.00643 0.00415
S32 0.00467 -0.00134 -0.00767
S33 -0.00045 0.00036 0.00104
S34 -0.00029 -0.00026 0.00091
S35 -0.00003 -0.00013 0.00002
S36 0.00012 -0.00140 -0.00027
Mn1 0.00021 -0.00089 0.00018
Mn2 -0.00023 -0.00061 0.00052
Mn3 -0.00132 0.00247 0.00052
Mn4 0.00042 -0.00041 -0.00013
Mn5 0.00078 0.00034 -0.00296
Mn6 0.00162 -0.00085 0.00070
Mn7 -0.00097 0.00009 0.00067
Mn8 0.00012 -0.00042 0.00027

S1 moved by 0.00211 0.01485 -0.00001; energy -73788.797155
O1 -0.00080 -0.00191 0.00192
O2 -0.00113 -0.00128 0.00221
O3 0.00488 0.00199 -0.00344
O4 0.01051 0.03959 -0.00040
Si1 0.00006 0.00029 0.00077
Si2 -0.00727 0.00284 -0.00070
Si3 0.00044 0.00206 -0.00204
Si4 0.04474 0.03111 0.02892
Si5 0.00014 0.00085 -0.00353
Si6 -0.00053 0.00057 -0.00151
Si7 0.00019 -0.00136 0.00207
Si8 0.00117 -0.00001 -0.00158
Si9 -0.00077 -0.00258 0.00090
Si10 0.00012 -0.00157 -0.00007
Si11 -0.00521 -0.01177 0.01061
Si12 -0.03924 0.10226 0.04866
S1 -0.02420 -0.18820 -0.10635
S2 -0.00117 -0.00028 -0.00030
S3 0.00158 0.00019 0.00163
S4 0.00056 0.00014 0.00128
S5 -0.00021 0.00015 -0.00048
S6 -0.00018 -0.00027 0.00141
S7 0.01802 0.00019 0.00133
S8 0.00069 -0.00421 -0.00078
S9 0.00065 -0.00211 -0.00119
S10 0.00023 -0.00001 -0.00024
S11 0.00593 0.01168 0.01310
S12 -0.00111 0.00153 -0.00168
S13 -0.00007 0.00030 -0.00054
S14 0.00023 0.00068 -0.00053
S15 0.00138 -0.00048 0.00211
S16 0.00104 -0.00079 0.00061
S17 0.00064 -0.00010 -0.00115
S18 -0.00101 -0.00010 0.00047
S19 0.00129 0.00085 0.00108
S20 -0.00049 0.00188 -0.00176
S21 0.00090 0.00010 -0.00054
S22 -0.00194 0.00334 -0.00082
S23 -0.00020 0.00127 -0.00032
S24 -0.00019 -0.00004 0.00134
S25 0.00047 -0.00036 -0.00108
S26 -0.00044 0.00143 0.00043
S27 -0.00184 -0.00001 -0.00031
S28 -0.00053 0.00025 0.00075
S29 0.00058 -0.00023 0.00048
S30 0.00077 -0.00055 -0.00009
S31 -0.00856 0.00074 0.00293
S32 -0.00161 0.00403 0.00642
S33 -0.00061 0.00148 0.00017
S34 0.00179 0.00091 -0.00036
S35 0.00025 -0.00025 0.00019
S36 0.00069 0.00343 -0.00112
Mn1 0.00015 -0.00085 -0.00025
Mn2 0.00011 -0.00062 0.00048
Mn3 -0.00046 0.00232 -0.00421
Mn4 0.00104 -0.00360 0.00196
Mn5 0.00028 0.00421 0.00024
Mn6 0.00050 0.00260 0.00331
Mn7 -0.00142 -0.00095 0.00038
Mn8 -0.00081 -0.00076 -0.00081

S1 moved by -0.00211 -0.01485 0.00001; energy -73788.797129
O1 0.00003 -0.00076 0.00061
O2 -0.00097 -0.00082 0.00051
O3 -0.00478 -0.00430 0.00011
O4 -0.00877 -0.03573 -0.00710
Si1 0.00037 -0.00115 0.00270
Si2 0.00804 -0.00429 0.00466
Si3 -0.00037 0.00224 0.00069
Si4 -0.04187 -0.03093 -0.02460
Si5 0.00157 0.00163 0.00131
Si6 -0.00071 0.00044 -0.00025
Si7 0.00131 0.00087 -0.00064
Si8 0.00086 -0.00039 -0.00027
Si9 -0.00066 0.00175 -0.00078
Si10 -0.00004 -0.00080 0.00095
Si11 0.00489 0.00831 -0.00520
Si12 0.03748 -0.11011 -0.05138
S1 0.02068 0.19427 0.11066
S2 -0.00082 0.00056 -0.00072
S3 0.00156 -0.00092 0.00107
S4 0.00061 0.00044 -0.00033
S5 -0.00063 0.00023 -0.00062
S6 -0.00060 0.00070 0.00047
S7 -0.01746 0.00033 -0.00509
S8 0.00009 0.00469 0.00074
S9 -0.00209 0.00301 -0.00037
S10 0.00020 -0.00046 -0.00109
S11 -0.00508 -0.01157 -0.01470
S12 0.00197 -0.00154 0.00211
S13 -0.00015 0.00029 -0.00084
S14 0.00061 0.00000 -0.00123
S15 -0.00083 -0.00034 0.00109
S16 0.00094 -0.00046 -0.00151
S17 0.00113 -0.00143 -0.00055
S18 -0.00198 -0.00030 -0.00259
S19 0.00129 0.00048 0.00066
S20 -0.00032 0.00142 -0.00053
S21 0.00028 0.00080 -0.00044
S22 0.00076 -0.00307 0.00168
S23 0.00026 0.00046 0.00021
S24 0.00022 0.00012 0.00110
S25 0.00058 -0.00046 -0.00140
S26 -0.00034 0.00147 0.00011
S27 -0.00181 -0.00019 -0.00060
S28 -0.00052 -0.00157 0.00020
S29 0.00059 -0.00090 -0.00012
S30 -0.00055 0.00053 0.00075
S31 0.00874 -0.00164 -0.00311
S32 0.00153 -0.00238 -0.00776
S33 -0.00045 -0.00043 0.00149
S34 -0.00055 -0.00105 0.00138
S35 0.00043 0.00011 -0.00154
S36 0.00004 -0.00300 0.00019
Mn1 0.00009 -0.00039 -0.00005
Mn2 -0.00006 -0.00067 0.00068
Mn3 0.00104 -0.00194 0.00281
Mn4 -0.00109 0.00332 -0.00198
Mn5 -0.00189 -0.00381 -0.00064
Mn6 -0.00226 -0.00126 -0.00233
Mn7 -0.00043 0.00085 0.00046
Mn8 -0.00007 -0.00027 0.00093

S1 moved by 0.00461 0.00298 0.01396; energy -73788.797117
O1 -0.00083 -0.00183 0.00197
O2 -0.00138 -0.00183 0.00279
O3 0.00224 0.00035 -0.00264
O4 0.00397 0.02427 -0.00772
Si1 0.00025 -0.00042 0.00077
Si2 -0.00391 0.00087 0.00102
Si3 0.00077 0.00151 -0.00219
Si4 0.10189 0.03718 0.06564
Si5 -0.00023 0.00071 -0.00504
Si6 -0.00035 0.00110 -0.00205
Si7 0.00009 -0.00062 0.00243
Si8 0.00097 -0.00005 -0.00170
Si9 -0.00062 -0.00164 0.00087
Si10 0.00030 -0.00140 -0.00061
Si11 -0.00375 -0.00891 0.00804
Si12 -0.01288 0.05069 0.04533
S1 -0.10890 -0.13252 -0.14729
S2 -0.00133 -0.00009 -0.00021
S3 0.00091 0.00020 0.00186
S4 0.00026 0.00030 0.00135
S5 -0.00135 0.00014 0.00111
S6 -0.00015 0.00008 0.00080
S7 0.00751 0.00115 -0.00296
S8 0.01582 -0.00224 0.00968
S9 0.00100 -0.00083 -0.00166
S10 0.00010 0.00032 -0.00014
S11 0.00413 0.01210 0.00945
S12 -0.00101 0.00549 0.00468
S13 -0.00010 0.00014 -0.00033
S14 0.00037 0.00061 -0.00041
S15 0.00154 -0.00019 0.00273
S16 0.00137 -0.00049 0.00096
S17 0.00077 -0.00041 -0.00110
S18 -0.00055 0.00059 0.00180
S19 0.00130 0.00078 0.00118
S20 -0.00015 0.00120 -0.00178
S21 0.00084 0.00017 -0.00050
S22 -0.00096 0.00044 -0.00020
S23 -0.00026 0.00125 -0.00031
S24 -0.00011 -0.00006 0.00136
S25 0.00043 -0.00041 -0.00086
S26 -0.00039 0.00122 0.00056
S27 -0.00180 -0.00014 -0.00022
S28 -0.00043 -0.00031 0.00041
S29 0.00058 -0.00011 0.00055
S30 0.00040 -0.00029 -0.00013
S31 -0.00421 -0.00021 -0.00272
S32 -0.00201 0.00794 0.01570
S33 -0.00036 0.00143 0.00035
S34 0.00149 0.00058 -0.00023
S35 0.00044 0.00002 -0.00019
S36 0.00067 0.00256 -0.00107
Mn1 0.00012 -0.00057 -0.00070
Mn2 0.00016 -0.00031 0.00021
Mn3 0.00138 -0.00042 -0.00622
Mn4 0.00089 -0.00310 0.00190
Mn5 0.00015 0.00199 0.00061
Mn6 -0.00248 0.00378 0.00539
Mn7 -0.00131 -0.00065 0.00077
Mn8 -0.00129 -0.00109 -0.00113

S1 moved by -0.00461 -0.00298 -0.01396; energy -73788.797126
O1 0.00006 -0.00084 0.00056
O2 -0.00072 -0.00026 -0.00008
O3 -0.00219 -0.00270 -0.00067
O4 -0.00196 -0.01956 0.00056
Si1 0.00018 -0.00044 0.00269
Si2 0.00470 -0.00234 0.00298
Si3 -0.00069 0.00278 0.00083
Si4 -0.09417 -0.03454 -0.05952
Si5 0.00197 0.00175 0.00284
Si6 -0.00089 -0.00010 0.00030
Si7 0.00140 0.00013 -0.00096
Si8 0.00104 -0.00033 -0.00016
Si9 -0.00081 0.00081 -0.00076
Si10 -0.00020 -0.00097 0.00149
Si11 0.00342 0.00541 -0.00257
Si12 0.00931 -0.05539 -0.04428
S1 0.10202 0.13233 0.14587
S2 -0.00066 0.00037 -0.00080
S3 0.00222 -0.00094 0.00084
S4 0.00090 0.00028 -0.00039
S5 0.00048 0.00023 -0.00219
S6 -0.00063 0.00035 0.00106
S7 -0.00721 -0.00061 -0.00090
S8 -0.01451 0.00263 -0.00945
S9 -0.00246 0.00175 0.00008
S10 0.00032 -0.00079 -0.00119
S11 -0.00330 -0.01189 -0.01109
S12 0.00184 -0.00546 -0.00465
S13 -0.00012 0.00045 -0.00105
S14 0.00048 0.00007 -0.00136
S15 -0.00096 -0.00063 0.00049
S16 0.00060 -0.00077 -0.00186
S17 0.00100 -0.00112 -0.00059
S18 -0.00244 -0.00098 -0.00391
S19 0.00128 0.00056 0.00056
S20 -0.00066 0.00209 -0.00053
S21 0.00034 0.00073 -0.00048
S22 -0.00017 -0.00028 0.00108
S23 0.00032 0.00049 0.00021
S24 0.00013 0.00014 0.00108
S25 0.00062 -0.00040 -0.00161
S26 -0.00040 0.00168 -0.00002
S27 -0.00184 -0.00007 -0.00069
S28 -0.00062 -0.00101 0.00054
S29 0.00058 -0.00102 -0.00017
S30 -0.00018 0.00027 0.00079
S31 0.00421 -0.00064 0.00260
S32 0.00189 -0.00640 -0.01724
S33 -0.00070 -0.00038 0.00131
S34 -0.00024 -0.00072 0.00123
S35 0.00023 -0.00016 -0.00114
S36 0.00006 -0.00211 0.00014
Mn1 0.00012 -0.00066 0.00040
Mn2 -0.00012 -0.00099 0.00095
Mn3 -0.00076 0.00076 0.00479
Mn4 -0.00095 0.00279 -0.00192
Mn5 -0.00174 -0.00157 -0.00103
Mn6 0.00069 -0.00239 -0.00431
Mn7 -0.00054 0.00054 0.00007
Mn8 0.00042 0.00006 0.00123

S2 moved by 0.01500 0.00002 0.00001; energy -73788.798064
O1 -0.00069 -0.00097 0.00113
O2 0.00102 0.00069 0.00105
O3 -0.00011 -0.00100 -0.00161
O4 0.00087 0.00253 -0.00385
Si1 0.04767 -0.05129 -0.03778
Si2 0.00130 -0.00172 0.00176
Si3 0.00263 0.00085 -0.00006
Si4 -0.00007 0.00015 0.00239
Si5 -0.00498 -0.00033 -0.00421
Si6 -0.00349 -0.00007 -0.00006
Si7 0.00078 -0.00022 0.00053
Si8 0.00111 0.00041 -0.00033
Si9 -0.00082 -0.00044 -0.00032
Si10 -0.00046 0.00053 -0.00051
Si11 -0.00040 -0.00174 0.00262
Si12 -0.00170 -0.00128 0.00244
S1 0.00033 -0.00027 0.00003
S2 -0.06854 0.09195 0.02864
S3 0.00150 -0.00027 0.00125
S4 -0.00035 0.00008 -0.00011
S5 -0.00067 0.00076 0.00025
S6 -0.00046 0.00033 0.00105
S7 0.00022 0.00047 -0.00380
S8 0.00064 0.00025 -0.00048
S9 -0.00081 0.00050 0.00027
S10 -0.00362 0.00464 0.00224
S11 0.00072 -0.00033 -0.00228
S12 0.00077 0.00010 0.00138
S13 0.00228 -0.00111 0.00151
S14 0.00082 0.00029 -0.00110
S15 0.00396 0.00008 0.00235
S16 0.01017 -0.00488 -0.01277
S17 0.00084 -0.00073 -0.00061
S18 -0.00035 -0.00053 -0.00060
S19 0.00170 0.00050 0.00105
S20 -0.00039 0.00148 -0.00091
S21 0.00113 0.00114 -0.00046
S22 -0.00040 0.00013 0.00041
S23 -0.00026 0.00044 0.00008
S24 -0.00026 -0.00016 0.00096
S25 0.00047 -0.00077 -0.00128
S26 0.00213 -0.00209 0.00047
S27 -0.00203 -0.00026 -0.00047
S28 -0.00048 -0.00063 0.00056
S29 0.00147 -0.00245 0.00040
S30 0.00012 0.00004 0.00065
S31 -0.00065 -0.00012 -0.00040
S32 0.00204 0.00177 -0.00187
S33 -0.00041 0.00049 0.00087
S34 0.00069 -0.00011 0.00057
S35 0.00626 -0.01642 -0.00335
S36 0.00044 0.00019 -0.00053
Mn1 0.00066 -0.00015 -0.00075
Mn2 -0.00030 -0.01176 0.00721
Mn3 -0.00091 0.00212 0.00094
Mn4 0.00008 -0.00051 0.00011
Mn5 0.00402 -0.01241 0.01250
Mn6 -0.00073 0.00105 0.00026
Mn7 -0.00135 0.00050 0.00099
Mn8 -0.00315 0.00058 0.00154

S2 moved by -0.01500 -0.00002 -0.00001; energy -73788.798091
O1 -0.00008 -0.00169 0.00141
O2 -0.00312 -0.00279 0.00166
O3 0.00018 -0.00134 -0.00173
O4 0.00108 0.00235 -0.00344
Si1 -0.04745 0.04908 0.04015
Si2 -0.00057 0.00030 0.00225
Si3 -0.00251 0.00340 -0.00133
Si4 0.00139 -0.00020 0.00088
Si5 0.00672 0.00281 0.00204
Si6 0.00226 0.00107 -0.00170
Si7 0.00071 -0.00027 0.00092
Si8 0.00091 -0.00080 -0.00153
Si9 -0.00059 -0.00041 0.00045
Si10 0.00054 -0.00291 0.00140
Si11 0.00007 -0.00175 0.00285
Si12 -0.00292 -0.00091 -0.00074
S1 0.00060 0.00005 0.00059
S2 0.06702 -0.08994 -0.02864
S3 0.00166 -0.00047 0.00145
S4 0.00151 0.00050 0.00107
S5 -0.00018 -0.00038 -0.00132
S6 -0.00031 0.00010 0.00081
S7 0.00022 0.00007 0.00001
S8 0.00032 0.00023 0.00055
S9 -0.00062 0.00041 -0.00185
S10 0.00400 -0.00502 -0.00350
S11 0.00003 0.00024 0.00041
S12 -0.00001 -0.00002 -0.00111
S13 -0.00252 0.00171 -0.00292
S14 0.00002 0.00039 -0.00066
S15 -0.00350 -0.00090 0.00089
S16 -0.00817 0.00358 0.01168
S17 0.00093 -0.00080 -0.00108
S18 -0.00265 0.00014 -0.00151
S19 0.00088 0.00083 0.00068
S20 -0.00042 0.00182 -0.00139
S21 0.00006 -0.00023 -0.00051
S22 -0.00074 0.00006 0.00046
S23 0.00032 0.00129 -0.00018
S24 0.00028 0.00024 0.00147
S25 0.00059 -0.00004 -0.00120
S26 -0.00295 0.00504 0.00007
S27 -0.00161 0.00005 -0.00044
S28 -0.00056 -0.00069 0.00040
S29 -0.00031 0.00134 -0.00003
S30 0.00010 -0.00006 0.00001
S31 0.00070 -0.00075 0.00024
S32 -0.00221 -0.00014 0.00078
S33 -0.00065 0.00056 0.00079
S34 0.00056 -0.00002 0.00043
S35 -0.00559 0.01607 0.00203
S36 0.00029 0.00028 -0.00040
Mn1 -0.00042 -0.00109 0.00045
Mn2 0.00061 0.01027 -0.00585
Mn3 0.00151 -0.00177 -0.00238
Mn4 -0.00014 0.00022 -0.00013
Mn5 -0.00591 0.01282 -0.01291
Mn6 -0.00107 0.00032 0.00078
Mn7 -0.00050 -0.00062 -0.00016
Mn8 0.00227 -0.00161 -0.00144

S2 moved by 0.00211 0.01485 -0.00001; energy -73788.797198
O1 0.00133 0.00410 -0.00027
O2 -0.00252 -0.00271 0.00202
O3 -0.00020 -0.00218 -0.00040
O4 0.00192 0.00351 -0.00426
Si1 -0.03969 0.09300 0.05451
Si2 -0.00064 0.00162 0.00091
Si3 0.00265 -0.00545 -0.00066
Si4 0.00146 0.00111 0.00173
Si5 0.00094 0.00339 -0.00146
Si6 0.00278 0.00068 -0.00127
Si7 0.00054 -0.00083 0.00106
Si8 0.00107 -0.00614 -0.00177
Si9 -0.00052 -0.00006 -0.00106
Si10 0.00132 -0.00461 0.00189
Si11 -0.00015 -0.00291 0.00360
Si12 -0.00438 -0.00076 0.00124
S1 0.00055 -0.00058 0.00008
S2 0.07853 -0.19777 -0.00795
S3 0.00168 0.00063 0.00094
S4 -0.00019 0.00063 0.00138
S5 -0.00085 0.00131 0.00179
S6 -0.00002 -0.00015 0.00099
S7 0.00020 -0.00123 0.00000
S8 0.00054 -0.00024 0.00017
S9 -0.00041 -0.00049 -0.00158
S10 -0.00355 0.01026 0.00925
S11 0.00025 -0.00047 -0.00068
S12 0.00159 0.00195 -0.00028
S13 -0.00318 0.00146 -0.00291
S14 -0.00020 0.00047 -0.00081
S15 -0.00072 -0.00079 0.00156
S16 0.00318 -0.00503 -0.00197
S17 0.00092 -0.00072 -0.00143
S18 -0.00148 -0.00150 -0.00053
S19 0.00062 0.00108 0.00053
S20 -0.00063 0.00240 -0.00188
S21 0.00085 -0.00082 0.00019
S22 -0.00062 -0.00003 0.00091
S23 0.00031 0.00242 -0.00022
S24 0.00002 0.00068 0.00141
S25 0.00000 0.00065 -0.00130
S26 -0.00496 0.00741 -0.00032
S27 -0.00245 0.00478 -0.00244
S28 -0.00057 -0.00044 0.00071
S29 -0.00124 0.00341 0.00005
S30 0.00012 -0.00021 0.00014
S31 0.00138 0.00043 -0.00186
S32 0.00199 0.00089 -0.00099
S33 -0.00062 0.00061 0.00043
S34 0.00062 0.00021 0.00031
S35 -0.01915 0.02113 0.00605
S36 0.00029 0.00064 -0.00040
Mn1 0.00051 -0.00117 0.00240
Mn2 -0.01084 0.04510 -0.03102
Mn3 0.00037 0.00129 -0.00096
Mn4 -0.00023 0.00022 -0.00011
Mn5 -0.01178 0.02333 -0.02319
Mn6 -0.00076 0.00005 0.00192
Mn7 -0.00027 -0.00140 -0.00089
Mn8 0.00429 -0.00219 -0.00334

S2 moved by -0.00211 -0.01485 0.00001; energy -73788.797194
O1 -0.00209 -0.00672 0.00279
O2 0.00038 0.00058 0.00071
O3 0.00027 -0.00017 -0.00291
O4 0.00005 0.00139 -0.00304
Si1 0.04282 -0.09665 -0.05457
Si2 0.00140 -0.00301 0.00308
Si3 -0.00257 0.00973 -0.00072
Si4 -0.00015 -0.00117 0.00156
Si5 0.00084 -0.00091 -0.00075
Si6 -0.00398 0.00035 -0.00049
Si7 0.00095 0.00033 0.00040
Si8 0.00095 0.00570 -0.00010
Si9 -0.00090 -0.00078 0.00116
Si10 -0.00122 0.00222 -0.00099
Si11 -0.00019 -0.00060 0.00189
Si12 -0.00024 -0.00144 0.00050
S1 0.00038 0.00034 0.00053
S2 -0.08301 0.19934 0.01156
S3 0.00148 -0.00138 0.00175
S4 0.00136 -0.00004 -0.00042
S5 -0.00001 -0.00093 -0.00288
S6 -0.00076 0.00058 0.00087
S7 0.00022 0.00174 -0.00384
S8 0.00042 0.00072 -0.00011
S9 -0.00104 0.00140 -0.00002
S10 0.00397 -0.01077 -0.01073
S11 0.00050 0.00038 -0.00119
S12 -0.00078 -0.00188 0.00060
S13 0.00295 -0.00087 0.00153
S14 0.00105 0.00021 -0.00095
S15 0.00130 -0.00001 0.00165
S16 -0.00130 0.00381 0.00119
S17 0.00084 -0.00082 -0.00027
S18 -0.00152 0.00113 -0.00158
S19 0.00196 0.00025 0.00120
S20 -0.00019 0.00090 -0.00043
S21 0.00035 0.00173 -0.00116
S22 -0.00051 0.00022 -0.00003
S23 -0.00024 -0.00067 0.00012
S24 0.00000 -0.00061 0.00103
S25 0.00105 -0.00146 -0.00119
S26 0.00412 -0.00445 0.00085
S27 -0.00119 -0.00494 0.00150
S28 -0.00048 -0.00088 0.00025
S29 0.00239 -0.00452 0.00032
S30 0.00010 0.00020 0.00052
S31 -0.00134 -0.00129 0.00170
S32 -0.00214 0.00077 -0.00013
S33 -0.00044 0.00043 0.00122
S34 0.00063 -0.00034 0.00070
S35 0.02022 -0.02163 -0.00743
S36 0.00044 -0.00017 -0.00053
Mn1 -0.00026 -0.00006 -0.00267
Mn2 0.00993 -0.04422 0.03027
Mn3 0.00024 -0.00097 -0.00048
Mn4 0.00016 -0.00050 0.00008
Mn5 0.01063 -0.02327 0.02376
Mn6 -0.00103 0.00131 -0.00087
Mn7 -0.00158 0.00127 0.00171
Mn8 -0.00517 0.00114 0.00347

S2 moved by 0.00461 0.00298 0.01396; energy -73788.797501
O1 0.00013 0.00172 0.00058
O2 -0.00198 -0.00186 0.00082
O3 0.00120 0.00054 -0.00113
O4 -0.00015 0.00150 -0.00296
Si1 -0.02928 0.06156 0.07911
Si2 -0.00192 -0.00270 -0.00127
Si3 0.00653 -0.00444 -0.00298
Si4 0.00343 0.00139 -0.00150
Si5 0.00575 0.00205 0.00491
Si6 -0.00323 0.00173 -0.00046
Si7 0.00032 0.00011 -0.00018
Si8 -0.00043 -0.00046 0.00184
Si9 -0.00174 -0.00202 0.00024
Si10 0.00000 -0.00112 0.00252
Si11 0.00014 -0.00118 0.00133
Si12 0.00049 -0.00120 0.00087
S1 -0.00019 0.00004 0.00063
S2 0.02148 -0.02524 -0.15612
S3 0.00145 0.00062 0.00138
S4 -0.00091 0.00095 0.00020
S5 -0.00112 0.00149 0.00256
S6 0.00052 0.00030 0.00172
S7 -0.00233 0.00260 0.00804
S8 0.00003 0.00026 0.00157
S9 -0.00005 0.00012 0.00220
S10 -0.00660 0.01591 0.00974
S11 -0.00074 0.00053 0.00142
S12 0.00256 0.00068 -0.00001
S13 0.00343 -0.00241 0.00203
S14 0.00108 0.00004 -0.00102
S15 -0.00080 -0.00085 0.00066
S16 -0.01178 0.00253 0.00438
S17 0.00100 -0.00094 -0.00014
S18 -0.00288 0.00102 -0.00228
S19 0.00144 0.00017 0.00037
S20 -0.00013 0.00100 -0.00026
S21 0.00141 0.00038 -0.00047
S22 -0.00024 0.00025 0.00050
S23 0.00000 0.00139 -0.00017
S24 -0.00046 -0.00005 0.00047
S25 0.00090 -0.00046 -0.00189
S26 -0.00127 0.00244 -0.00113
S27 -0.00131 -0.00119 -0.00077
S28 -0.00037 -0.00038 0.00076
S29 0.00063 -0.00045 -0.00043
S30 0.00020 0.00037 0.00059
S31 -0.00131 -0.00146 0.00136
S32 -0.00055 0.00050 -0.00076
S33 -0.00041 0.00034 0.00141
S34 0.00066 -0.00019 0.00090
S35 0.00387 -0.00669 -0.00707
S36 0.00034 0.00023 -0.00017
Mn1 0.00055 0.00021 -0.00151
Mn2 0.00483 -0.02565 0.02245
Mn3 0.00155 -0.00144 -0.00330
Mn4 0.00014 -0.00056 -0.00061
Mn5 0.00987 -0.02259 0.03008
Mn6 -0.00087 0.00155 -0.00160
Mn7 -0.00106 -0.00020 0.00058
Mn8 -0.00180 -0.00075 0.00194

S2 moved by -0.00461 -0.00298 -0.01396; energy -73788.797522
O1 -0.00092 -0.00448 0.00198
O2 -0.00011 -0.00022 0.00190
O3 -0.00111 -0.00285 -0.00219
O4 0.00209 0.00337 -0.00433
Si1 0.03210 -0.06536 -0.07732
Si2 0.00269 0.00126 0.00526
Si3 -0.00652 0.00876 0.00160
Si4 -0.00212 -0.00145 0.00477
Si5 -0.00404 0.00041 -0.00716
Si6 0.00198 -0.00072 -0.00131
Si7 0.00116 -0.00060 0.00164
Si8 0.00246 0.00012 -0.00371
Si9 0.00031 0.00115 -0.00010
Si10 0.00008 -0.00124 -0.00167
Si11 -0.00048 -0.00231 0.00414
Si12 -0.00506 -0.00098 0.00086
S1 0.00112 -0.00027 -0.00001
S2 -0.02646 0.02961 0.15558
S3 0.00171 -0.00137 0.00132
S4 0.00210 -0.00037 0.00077
S5 0.00027 -0.00112 -0.00366
S6 -0.00130 0.00013 0.00014
S7 0.00271 -0.00199 -0.01169
S8 0.00092 0.00022 -0.00150
S9 -0.00138 0.00078 -0.00373
S10 0.00708 -0.01670 -0.01130
S11 0.00148 -0.00060 -0.00330
S12 -0.00172 -0.00063 0.00036
S13 -0.00368 0.00303 -0.00344
S14 -0.00024 0.00064 -0.00074
S15 0.00139 0.00004 0.00255
S16 0.01392 -0.00380 -0.00529
S17 0.00077 -0.00059 -0.00155
S18 -0.00010 -0.00141 0.00019
S19 0.00114 0.00117 0.00137
S20 -0.00068 0.00229 -0.00203
S21 -0.00022 0.00052 -0.00050
S22 -0.00089 -0.00006 0.00037
S23 0.00006 0.00036 0.00006
S24 0.00049 0.00013 0.00197
S25 0.00015 -0.00036 -0.00059
S26 0.00053 0.00041 0.00164
S27 -0.00233 0.00094 -0.00012
S28 -0.00068 -0.00094 0.00019
S29 0.00054 -0.00068 0.00080
S30 0.00001 -0.00038 0.00007
S31 0.00133 0.00058 -0.00151
S32 0.00043 0.00119 -0.00038
S33 -0.00065 0.00070 0.00024
S34 0.00060 0.00006 0.00010
S35 -0.00327 0.00666 0.00576
S36 0.00039 0.00024 -0.00077
Mn1 -0.00031 -0.00144 0.00119
Mn2 -0.00475 0.02494 -0.02123
Mn3 -0.00095 0.00178 0.00188
Mn4 -0.00020 0.00026 0.00059
Mn5 -0.01103 0.02151 -0.02922
Mn6 -0.00091 -0.00017 0.00263
Mn7 -0.00080 0.00009 0.00029
Mn8 0.00093 -0.00027 -0.00186

S3 moved by 0.01500 0.00002 0.00001; energy -73788.797092
O1 -0.00109 0.00076 -0.00311
O2 -0.00122 -0.00113 0.00143
O3 0.00063 0.00061 -0.00840
O4 0.00103 0.00280 -0.00362
Si1 0.00023 -0.00084 0.00187
Si2 0.01652 0.00563 0.02696
Si3 0.00362 0.00119 0.00352
Si4 0.00247 -0.00343 0.00075
Si5 0.00103 0.00130 -0.00093
Si6 -0.00012 0.00028 -0.00119
Si7 -0.00021 -0.00114 -0.00155
Si8 0.00006 -0.00159 0.00055
Si9 -0.00389 -0.00333 0.00209
Si10 -0.00038 -0.00145 0.00070
Si11 -0.00035 -0.00175 0.00275
Si12 -0.00143 -0.00214 0.00047
S1 0.00090 -0.00018 -0.00053
S2 -0.00107 0.00026 -0.00064
S3 -0.19859 -0.00242 -0.00688
S4 0.00040 0.00108 0.00021
S5 0.02177 0.03237 -0.00885
S6 0.15509 -0.03099 -0.00015
S7 0.00168 0.00071 0.00185
S8 -0.00180 0.00096 -0.00011
S9 -0.00199 -0.00304 -0.00450
S10 0.00008 -0.00110 -0.00126
S11 0.00120 0.00074 -0.00048
S12 0.00034 0.00009 0.00007
S13 0.00003 0.00081 -0.00040
S14 0.00027 -0.00020 -0.00110
S15 0.00030 -0.00040 0.00163
S16 0.00108 -0.00061 -0.00077
S17 0.00171 -0.00155 -0.00024
S18 -0.00164 -0.00019 -0.00122
S19 0.00133 0.00096 0.00106
S20 0.00001 0.00211 -0.00029
S21 0.00088 0.00035 -0.00065
S22 0.00048 0.00020 0.00058
S23 0.00014 0.00120 -0.00027
S24 -0.00007 0.00011 0.00079
S25 0.00079 -0.00023 -0.00141
S26 -0.00038 0.00159 0.00026
S27 -0.00169 0.00030 -0.00062
S28 0.00035 0.00044 0.00062
S29 0.00063 -0.00052 0.00003
S30 0.00038 -0.00021 0.00047
S31 -0.00040 -0.00046 -0.00009
S32 -0.00009 0.00091 -0.00033
S33 -0.00072 0.00064 0.00092
S34 0.00080 -0.00013 0.00079
S35 0.00041 -0.00006 -0.00106
S36 0.00040 0.00008 -0.00037
Mn1 -0.00031 -0.00126 0.00036
Mn2 -0.00025 -0.00080 0.00043
Mn3 0.00153 -0.00048 0.00069
Mn4 0.00044 0.00196 -0.00117
Mn5 0.00063 -0.00044 0.00026
Mn6 -0.00053 0.00191 -0.00079
Mn7 -0.00097 -0.00008 0.00049
Mn8 -0.00041 -0.00017 0.00035

S3 moved by -0.01500 -0.00002 -0.00001; energy -73788.796984
O1 0.00027 -0.00350 0.00583
O2 -0.00088 -0.00097 0.00128
O3 -0.00048 -0.00295 0.00517
O4 0.00092 0.00208 -0.00367
Si1 0.00016 -0.00003 0.00157
Si2 -0.01634 -0.00698 -0.02336
Si3 -0.00367 0.00307 -0.00529
Si4 -0.00109 0.00333 0.00233
Si5 0.00068 0.00117 -0.00128
Si6 -0.00112 0.00072 -0.00056
Si7 0.00170 0.00067 0.00301
Si8 0.00201 0.00127 -0.00245
Si9 0.00249 0.00252 -0.00200
Si10 0.00048 -0.00092 0.00017
Si11 0.00001 -0.00173 0.00274
Si12 -0.00316 -0.00003 0.00124
S1 0.00006 -0.00008 0.00113
S2 -0.00092 0.00003 -0.00036
S3 0.21389 -0.00261 0.01139
S4 0.00081 -0.00050 0.00076
S5 -0.02217 -0.03175 0.00793
S6 -0.16785 0.03541 0.00077
S7 -0.00147 -0.00021 -0.00580
S8 0.00281 -0.00043 0.00021
S9 0.00063 0.00402 0.00302
S10 0.00036 0.00067 -0.00003
S11 -0.00048 -0.00079 -0.00136
S12 0.00050 -0.00003 0.00025
S13 -0.00025 -0.00022 -0.00099
S14 0.00058 0.00086 -0.00067
S15 0.00028 -0.00041 0.00158
S16 0.00093 -0.00065 -0.00013
S17 0.00006 -0.00001 -0.00146
S18 -0.00134 -0.00019 -0.00088
S19 0.00125 0.00037 0.00068
S20 -0.00082 0.00117 -0.00202
S21 0.00030 0.00056 -0.00032
S22 -0.00162 -0.00002 0.00031
S23 -0.00007 0.00053 0.00017
S24 0.00010 -0.00004 0.00167
S25 0.00026 -0.00059 -0.00107
S26 -0.00041 0.00132 0.00029
S27 -0.00196 -0.00052 -0.00029
S28 -0.00140 -0.00177 0.00034
S29 0.00054 -0.00061 0.00034
S30 -0.00016 0.00020 0.00018
S31 0.00045 -0.00042 -0.00005
S32 -0.00004 0.00076 -0.00079
S33 -0.00035 0.00039 0.00074
S34 0.00045 -0.00001 0.00022
S35 0.00028 -0.00008 -0.00026
S36 0.00033 0.00038 -0.00057
Mn1 0.00056 0.00004 -0.00065
Mn2 0.00030 -0.00049 0.00074
Mn3 -0.00095 0.00080 -0.00204
Mn4 -0.00051 -0.00219 0.00111
Mn5 -0.00226 0.00088 -0.00069
Mn6 -0.00125 -0.00056 0.00181
Mn7 -0.00088 -0.00004 0.00034
Mn8 -0.00048 -0.00087 -0.00026

S3 moved by 0.00211 0.01485 -0.00001; energy -73788.797244
O1 -0.00139 -0.00258 0.00298
O2 -0.00057 -0.00050 0.00095
O3 -0.00036 -0.00182 0.00108
O4 0.00087 0.00197 -0.00361
Si1 -0.00250 -0.00254 0.00042
Si2 0.00223 -0.00397 -0.00980
Si3 -0.00190 0.00607 -0.02789
Si4 -0.00177 -0.00279 0.00005
Si5 0.00069 0.00049 -0.00139
Si6 -0.00127 0.00074 -0.00020
Si7 -0.00059 0.00185 -0.00183
Si8 0.00146 0.00162 -0.00244
Si9 0.00003 0.00029 -0.00146
Si10 0.00010 -0.00073 0.00029
Si11 0.00033 -0.00101 0.00309
Si12 -0.00273 -0.00036 0.00069
S1 0.00118 0.00034 0.00049
S2 -0.00091 0.00115 0.00029
S3 -0.02708 -0.17455 0.04603
S4 0.00552 0.00088 0.00522
S5 0.01960 0.15067 -0.02472
S6 0.00186 0.01664 0.00417
S7 0.00133 0.00093 0.00079
S8 0.00207 0.00262 -0.00053
S9 0.00065 0.00353 0.00124
S10 0.00148 0.00098 0.00426
S11 -0.00028 0.00092 -0.00058
S12 0.00048 0.00000 0.00018
S13 0.00012 -0.00002 -0.00130
S14 0.00022 0.00025 -0.00111
S15 0.00032 -0.00033 0.00174
S16 0.00145 -0.00021 -0.00046
S17 0.00125 -0.00138 -0.00017
S18 -0.00112 0.00058 -0.00113
S19 0.00134 0.00037 0.00068
S20 0.00037 0.00071 -0.00095
S21 0.00050 0.00072 -0.00044
S22 -0.00033 0.00055 0.00055
S23 0.00005 0.00058 0.00036
S24 0.00018 -0.00014 0.00140
S25 0.00041 -0.00071 -0.00116
S26 -0.00035 0.00121 0.00041
S27 -0.00186 -0.00056 -0.00064
S28 -0.00031 -0.00086 0.00108
S29 0.00083 -0.00105 0.00074
S30 0.00019 0.00005 0.00010
S31 0.00041 -0.00047 0.00020
S32 -0.00004 0.00081 -0.00048
S33 -0.00097 0.00084 0.00131
S34 0.00026 -0.00052 0.00093
S35 0.00063 0.00014 0.00037
S36 0.00028 -0.00009 -0.00044
Mn1 -0.00035 0.00034 0.00148
Mn2 0.00027 -0.00088 0.00090
Mn3 -0.00103 -0.00164 0.00170
Mn4 0.00140 0.00071 -0.00121
Mn5 -0.00052 -0.00009 -0.00157
Mn6 0.00012 0.00120 0.00116
Mn7 -0.00085 0.00013 -0.00035
Mn8 -0.00135 -0.00102 -0.00148

S3 moved by -0.00211 -0.01485 0.00001; energy -73788.797189
O1 0.00052 -0.00026 -0.00022
O2 -0.00153 -0.00160 0.00177
O3 0.00044 -0.00047 -0.00448
O4 0.00108 0.00291 -0.00368
Si1 0.00294 0.00170 0.00305
Si2 -0.00143 0.00269 0.01409
Si3 0.00198 -0.00216 0.02690
Si4 0.00311 0.00277 0.00319
Si5 0.00104 0.00198 -0.00083
Si6 0.00003 0.00026 -0.00157
Si7 0.00202 -0.00229 0.00317
Si8 0.00061 -0.00196 0.00056
Si9 -0.00147 -0.00120 0.00159
Si10 -0.00001 -0.00164 0.00059
Si11 -0.00065 -0.00248 0.00238
Si12 -0.00186 -0.00184 0.00102
S1 -0.00027 -0.00057 0.00015
S2 -0.00108 -0.00087 -0.00130
S3 0.03044 0.18578 -0.04763
S4 -0.00435 -0.00028 -0.00433
S5 -0.02061 -0.16201 0.02750
S6 -0.00264 -0.01612 -0.00237
S7 -0.00095 -0.00042 -0.00462
S8 -0.00109 -0.00215 0.00061
S9 -0.00214 -0.00272 -0.00290
S10 -0.00106 -0.00141 -0.00568
S11 0.00098 -0.00099 -0.00127
S12 0.00035 0.00006 0.00013
S13 -0.00033 0.00062 -0.00009
S14 0.00061 0.00043 -0.00065
S15 0.00025 -0.00048 0.00148
S16 0.00054 -0.00105 -0.00044
S17 0.00055 -0.00018 -0.00147
S18 -0.00187 -0.00097 -0.00097
S19 0.00125 0.00097 0.00107
S20 -0.00117 0.00255 -0.00134
S21 0.00068 0.00019 -0.00054
S22 -0.00079 -0.00032 0.00031
S23 0.00001 0.00117 -0.00046
S24 -0.00016 0.00021 0.00105
S25 0.00064 -0.00010 -0.00132
S26 -0.00044 0.00170 0.00013
S27 -0.00179 0.00033 -0.00028
S28 -0.00072 -0.00045 -0.00009
S29 0.00033 -0.00007 -0.00037
S30 0.00005 -0.00006 0.00057
S31 -0.00038 -0.00040 -0.00035
S32 -0.00009 0.00086 -0.00064
S33 -0.00011 0.00022 0.00035
S34 0.00098 0.00038 0.00009
S35 0.00004 -0.00028 -0.00172
S36 0.00045 0.00056 -0.00049
Mn1 0.00058 -0.00155 -0.00173
Mn2 -0.00022 -0.00041 0.00027
Mn3 0.00165 0.00200 -0.00313
Mn4 -0.00141 -0.00102 0.00116
Mn5 -0.00107 0.00051 0.00118
Mn6 -0.00191 0.00019 -0.00017
Mn7 -0.00101 -0.00026 0.00118
Mn8 0.00048 0.00001 0.00158

S3 moved by 0.00461 0.00298 0.01396; energy -73788.798067
O1 -0.00134 -0.00549 0.00625
O2 -0.00111 -0.00102 0.00146
O3 0.00017 -0.00042 -0.00578
O4 0.00103 0.00242 -0.00360
Si1 -0.00099 -0.00160 0.00066
Si2 0.01641 0.00215 0.00732
Si3 -0.00492 -0.01005 0.00083
Si4 -0.00105 -0.00212 0.00305
Si5 0.00120 0.00110 -0.00134
Si6 -0.00057 0.00036 -0.00097
Si7 -0.00012 -0.00099 -0.00099
Si8 0.00244 0.00149 -0.00139
Si9 -0.00124 -0.00219 0.00107
Si10 0.00005 -0.00119 0.00034
Si11 0.00004 -0.00201 0.00256
Si12 -0.00263 -0.00042 0.00089
S1 0.00018 0.00032 0.00073
S2 -0.00109 0.00001 -0.00025
S3 -0.07009 0.00811 -0.05461
S4 0.00069 0.00103 -0.00002
S5 0.01261 0.01428 0.01734
S6 0.04221 -0.00810 0.01788
S7 0.00359 0.00174 0.00300
S8 -0.00016 -0.00002 -0.00068
S9 0.00249 0.00149 0.00155
S10 0.00045 -0.00222 0.00486
S11 0.00061 0.00027 -0.00031
S12 0.00034 0.00004 0.00010
S13 0.00005 0.00026 -0.00074
S14 -0.00009 0.00030 -0.00101
S15 0.00034 -0.00032 0.00170
S16 0.00091 -0.00057 -0.00052
S17 0.00137 -0.00105 0.00030
S18 -0.00167 -0.00018 -0.00100
S19 0.00125 0.00072 0.00096
S20 -0.00002 0.00224 -0.00084
S21 0.00052 0.00048 -0.00068
S22 -0.00006 0.00070 0.00036
S23 -0.00003 0.00107 -0.00007
S24 -0.00009 -0.00011 0.00160
S25 0.00036 -0.00049 -0.00124
S26 -0.00035 0.00141 0.00025
S27 -0.00194 -0.00046 -0.00059
S28 -0.00023 0.00004 0.00079
S29 0.00058 -0.00050 0.00015
S30 0.00049 -0.00026 0.00061
S31 0.00075 -0.00033 -0.00001
S32 -0.00001 0.00072 -0.00055
S33 -0.00059 0.00099 0.00060
S34 0.00061 -0.00007 0.00090
S35 0.00067 0.00012 -0.00019
S36 0.00040 0.00039 -0.00033
Mn1 0.00002 -0.00084 0.00062
Mn2 -0.00002 -0.00045 0.00036
Mn3 0.00159 0.00016 -0.00026
Mn4 -0.00034 -0.00030 -0.00073
Mn5 -0.00042 -0.00055 -0.00140
Mn6 -0.00180 0.00069 0.00044
Mn7 -0.00117 -0.00041 0.00037
Mn8 -0.00029 -0.00034 0.00018

S3 moved by -0.00461 -0.00298 -0.01396; energy -73788.798020
O1 0.00058 0.00286 -0.00373
O2 -0.00100 -0.00108 0.00125
O3 -0.00013 -0.00192 0.00244
O4 0.00092 0.00247 -0.00368
Si1 0.00136 0.00070 0.00281
Si2 -0.01564 -0.00365 -0.00317
Si3 0.00503 0.01425 -0.00228
Si4 0.00238 0.00208 0.00027
Si5 0.00054 0.00137 -0.00088
Si6 -0.00067 0.00065 -0.00079
Si7 0.00160 0.00050 0.00245
Si8 -0.00043 -0.00189 -0.00046
Si9 -0.00020 0.00136 -0.00096
Si10 0.00004 -0.00118 0.00053
Si11 -0.00037 -0.00149 0.00292
Si12 -0.00196 -0.00182 0.00081
S1 0.00075 -0.00052 -0.00011
S2 -0.00090 0.00028 -0.00077
S3 0.07365 -0.01005 0.05689
S4 0.00049 -0.00045 0.00099
S5 -0.01326 -0.01291 -0.01858
S6 -0.04332 0.00911 -0.01566
S7 -0.00322 -0.00117 -0.00683
S8 0.00110 0.00051 0.00075
S9 -0.00420 -0.00078 -0.00340
S10 -0.00005 0.00170 -0.00585
S11 0.00022 -0.00035 -0.00154
S12 0.00050 0.00002 0.00021
S13 -0.00027 0.00033 -0.00063
S14 0.00094 0.00038 -0.00075
S15 0.00023 -0.00048 0.00152
S16 0.00107 -0.00068 -0.00038
S17 0.00041 -0.00047 -0.00197
S18 -0.00132 -0.00020 -0.00110
S19 0.00133 0.00062 0.00078
S20 -0.00079 0.00106 -0.00146
S21 0.00067 0.00042 -0.00029
S22 -0.00109 -0.00053 0.00054
S23 0.00010 0.00067 -0.00004
S24 0.00012 0.00019 0.00084
S25 0.00068 -0.00032 -0.00124
S26 -0.00044 0.00150 0.00030
S27 -0.00170 0.00025 -0.00032
S28 -0.00081 -0.00136 0.00016
S29 0.00059 -0.00063 0.00023
S30 -0.00027 0.00025 0.00005
S31 -0.00077 -0.00053 -0.00014
S32 -0.00013 0.00096 -0.00057
S33 -0.00047 0.00005 0.00106
S34 0.00064 -0.00007 0.00011
S35 0.00003 -0.00026 -0.00116
S36 0.00033 0.00007 -0.00061
Mn1 0.00022 -0.00039 -0.00093
Mn2 0.00007 -0.00084 0.00081
Mn3 -0.00097 0.00018 -0.00117
Mn4 0.00027 -0.00001 0.00073
Mn5 -0.00116 0.00095 0.00101
Mn6 0.00003 0.00070 0.00058
Mn7 -0.00067 0.00030 0.00047
Mn8 -0.00060 -0.00068 -0.00008

S4 moved by 0.01500 0.00002 0.00001; energy -73788.796612
O1 0.03213 0.01835 -0.01006
O2 -0.00116 0.00177 0.00016
O3 -0.00028 -0.00166 -0.00065
O4 0.00067 0.00208 -0.00313
Si1 0.00952 0.00388 0.00784
Si2 -0.00143 -0.00166 -0.00159
Si3 0.15716 -0.03043 0.00429
Si4 0.00225 -0.00204 0.00452
Si5 0.00738 -0.00647 -0.00297
Si6 -0.00317 0.00013 0.00131
Si7 0.00106 0.00002 0.00037
Si8 -0.00537 -0.01075 0.00764
Si9 0.00026 0.00003 -0.00013
Si10 -0.00270 0.00060 0.00298
Si11 0.00009 -0.00189 0.00193
Si12 -0.00230 -0.00076 0.00014
S1 0.00024 -0.00011 0.00004
S2 -0.00192 -0.00051 -0.00167
S3 0.00136 0.00460 0.00046
S4 -0.26129 -0.01059 -0.01491
S5 0.01139 -0.00490 0.00867
S6 0.00198 -0.00086 0.00341
S7 0.00163 0.00128 -0.00263
S8 0.00575 0.00015 -0.00871
S9 0.00038 0.00075 0.00019
S10 0.00745 -0.00893 -0.00563
S11 -0.00026 0.00125 -0.00251
S12 -0.00028 0.00037 0.00097
S13 0.00107 -0.00002 -0.00090
S14 0.00026 0.00047 -0.00135
S15 0.00049 0.00043 0.00266
S16 -0.00296 0.00017 0.00019
S17 0.00079 -0.00091 -0.00055
S18 0.00537 0.01313 0.00428
S19 0.00297 -0.00093 0.00032
S20 -0.00021 0.00168 -0.00085
S21 0.00159 0.00046 -0.00041
S22 -0.00122 -0.00003 0.00054
S23 -0.00013 0.00078 -0.00037
S24 -0.00035 0.00058 -0.00021
S25 0.00363 0.00074 -0.00292
S26 0.00064 0.00047 -0.00026
S27 -0.00101 0.00141 -0.00074
S28 -0.00074 -0.00076 0.00052
S29 0.00259 -0.00356 0.00338
S30 0.00042 -0.00012 0.00058
S31 0.00040 -0.00057 -0.00024
S32 -0.00001 0.00078 -0.00060
S33 -0.00020 0.00060 0.00103
S34 0.00034 -0.00002 0.00089
S35 -0.00302 0.00072 -0.00204
S36 0.00034 0.00047 -0.00003
Mn1 -0.00037 -0.00092 -0.00038
Mn2 -0.00077 -0.00041 0.00100
Mn3 0.02080 0.02529 -0.00837
Mn4 0.00073 -0.00086 0.00006
Mn5 -0.00139 -0.00041 -0.00032
Mn6 -0.00358 0.00139 0.00066
Mn7 -0.00079 0.00103 -0.00112
Mn8 0.01381 0.00518 0.01516

S4 moved by -0.01500 -0.00002 -0.00001; energy -73788.796524
O1 -0.03386 -0.02147 0.01282
O2 -0.00095 -0.00387 0.00256
O3 0.00036 -0.00067 -0.00269
O4 0.00128 0.00279 -0.00415
Si1 -0.00923 -0.00474 -0.00443
Si2 0.00220 0.00024 0.00561
Si3 -0.17073 0.03744 -0.00649
Si4 -0.00093 0.00197 -0.00128
Si5 -0.00560 0.00895 0.00076
Si6 0.00194 0.00087 -0.00307
Si7 0.00042 -0.00052 0.00109
Si8 0.00741 0.01045 -0.00957
Si9 -0.00169 -0.00088 0.00026
Si10 0.00281 -0.00297 -0.00214
Si11 -0.00043 -0.00160 0.00354
Si12 -0.00230 -0.00143 0.00157
S1 0.00069 -0.00012 0.00058
S2 -0.00006 0.00079 0.00067
S3 0.00179 -0.00544 0.00224
S4 0.27668 0.00716 0.01650
S5 -0.01252 0.00540 -0.01007
S6 -0.00279 0.00131 -0.00157
S7 -0.00123 -0.00072 -0.00116
S8 -0.00479 0.00036 0.00871
S9 -0.00183 0.00016 -0.00178
S10 -0.00719 0.00868 0.00443
S11 0.00101 -0.00136 0.00068
S12 0.00111 -0.00031 -0.00066
S13 -0.00130 0.00061 -0.00049
S14 0.00059 0.00021 -0.00041
S15 0.00008 -0.00124 0.00056
S16 0.00496 -0.00150 -0.00112
S17 0.00098 -0.00062 -0.00114
S18 -0.00827 -0.01340 -0.00633
S19 -0.00040 0.00226 0.00142
S20 -0.00060 0.00161 -0.00146
S21 -0.00041 0.00044 -0.00057
S22 0.00008 0.00022 0.00034
S23 0.00020 0.00096 0.00027
S24 0.00038 -0.00051 0.00267
S25 -0.00260 -0.00157 0.00046
S26 -0.00143 0.00244 0.00080
S27 -0.00263 -0.00165 -0.00016
S28 -0.00030 -0.00056 0.00044
S29 -0.00144 0.00244 -0.00299
S30 -0.00020 0.00010 0.00008
S31 -0.00037 -0.00031 0.00008
S32 -0.00012 0.00090 -0.00052
S33 -0.00086 0.00044 0.00063
S34 0.00092 -0.00011 0.00012
S35 0.00377 -0.00093 0.00060
S36 0.00039 -0.00001 -0.00091
Mn1 0.00061 -0.00031 0.00009
Mn2 0.00082 -0.00088 0.00016
Mn3 -0.01973 -0.02380 0.00642
Mn4 -0.00081 0.00058 -0.00009
Mn5 -0.00022 0.00084 -0.00007
Mn6 0.00181 -0.00002 0.00038
Mn7 -0.00106 -0.00115 0.00196
Mn8 -0.01438 -0.00597 -0.01420

S4 moved by 0.00211 0.01485 -0.00001; energy -73788.797849
O1 0.02694 0.00872 -0.00614
O2 0.00071 0.00174 0.00046
O3 0.00030 -0.00056 -0.00185
O4 0.00049 0.00159 -0.00304
Si1 0.00195 -0.00017 -0.00187
Si2 -0.00022 -0.00147 0.00124
Si3 -0.02102 0.02458 -0.00316
Si4 0.00013 0.00104 0.00270
Si5 -0.00179 -0.00148 -0.00267
Si6 -0.00140 -0.00212 -0.00129
Si7 0.00085 -0.00034 0.00092
Si8 -0.00215 -0.00689 0.00412
Si9 -0.00046 -0.00074 0.00068
Si10 0.00019 -0.00148 0.00178
Si11 0.00005 -0.00112 0.00176
Si12 -0.00214 -0.00044 0.00011
S1 0.00050 -0.00027 0.00029
S2 -0.00134 0.00041 0.00002
S3 0.00233 0.00080 0.00166
S4 -0.04750 -0.09297 0.00662
S5 0.00024 -0.00422 0.00061
S6 0.00037 -0.00033 0.00176
S7 0.00076 0.00024 -0.00200
S8 0.00175 -0.00077 -0.00107
S9 -0.00056 0.00062 -0.00047
S10 -0.00548 -0.00108 0.00064
S11 0.00074 0.00133 -0.00284
S12 0.00034 0.00006 0.00053
S13 -0.00028 0.00093 -0.00063
S14 0.00029 0.00062 -0.00088
S15 0.00071 -0.00017 0.00196
S16 0.00139 0.00542 0.00319
S17 0.00080 -0.00062 -0.00081
S18 0.00333 0.00280 0.00112
S19 0.00061 0.00362 0.00101
S20 -0.00030 0.00153 -0.00097
S21 0.00102 0.00076 -0.00016
S22 -0.00082 0.00025 0.00018
S23 0.00003 0.00070 -0.00076
S24 -0.00009 0.00046 0.00028
S25 0.00196 0.00054 -0.00206
S26 -0.00055 0.00184 -0.00013
S27 -0.00163 0.00119 -0.00050
S28 -0.00064 -0.00067 0.00033
S29 -0.00024 -0.00017 -0.00149
S30 0.00033 -0.00023 0.00063
S31 0.00001 -0.00061 0.00013
S32 -0.00002 0.00078 -0.00037
S33 -0.00040 0.00083 0.00137
S34 0.00075 -0.00003 0.00065
S35 -0.00015 -0.00019 0.00243
S36 0.00031 0.00054 -0.00033
Mn1 -0.00009 -0.00117 -0.00061
Mn2 0.00027 -0.00185 0.00085
Mn3 0.03152 0.05103 -0.02284
Mn4 0.00049 -0.00128 0.00042
Mn5 -0.00076 -0.00003 -0.00087
Mn6 -0.00142 0.00110 0.00038
Mn7 -0.00108 -0.00034 0.00085
Mn8 0.01009 0.00774 0.01812

S4 moved by -0.00211 -0.01485 0.00001; energy -73788.797847
O1 -0.02795 -0.01135 0.00872
O2 -0.00281 -0.00384 0.00225
O3 -0.00023 -0.00178 -0.00147
O4 0.00146 0.00329 -0.00425
Si1 -0.00148 -0.00063 0.00535
Si2 0.00097 0.00005 0.00274
Si3 0.02220 -0.02080 0.00164
Si4 0.00120 -0.00112 0.00058
Si5 0.00348 0.00397 0.00045
Si6 0.00017 0.00312 -0.00047
Si7 0.00063 -0.00015 0.00053
Si8 0.00414 0.00646 -0.00595
Si9 -0.00096 -0.00010 -0.00056
Si10 -0.00010 -0.00089 -0.00090
Si11 -0.00038 -0.00238 0.00371
Si12 -0.00246 -0.00176 0.00161
S1 0.00043 0.00005 0.00033
S2 -0.00065 -0.00014 -0.00103
S3 0.00083 -0.00154 0.00104
S4 0.04559 0.09222 -0.00423
S5 -0.00104 0.00460 -0.00166
S6 -0.00115 0.00076 0.00011
S7 -0.00034 0.00032 -0.00180
S8 -0.00081 0.00128 0.00112
S9 -0.00088 0.00029 -0.00110
S10 0.00589 0.00058 -0.00195
S11 0.00002 -0.00141 0.00097
S12 0.00050 0.00000 -0.00022
S13 0.00007 -0.00035 -0.00075
S14 0.00055 0.00007 -0.00088
S15 -0.00013 -0.00064 0.00126
S16 0.00059 -0.00651 -0.00403
S17 0.00097 -0.00092 -0.00088
S18 -0.00626 -0.00317 -0.00322
S19 0.00200 -0.00235 0.00074
S20 -0.00051 0.00176 -0.00133
S21 0.00017 0.00013 -0.00081
S22 -0.00031 -0.00006 0.00070
S23 0.00003 0.00104 0.00067
S24 0.00012 -0.00039 0.00216
S25 -0.00091 -0.00136 -0.00042
S26 -0.00024 0.00106 0.00067
S27 -0.00200 -0.00140 -0.00041
S28 -0.00041 -0.00065 0.00062
S29 0.00140 -0.00096 0.00187
S30 -0.00011 0.00022 0.00004
S31 0.00002 -0.00026 -0.00028
S32 -0.00011 0.00090 -0.00076
S33 -0.00066 0.00020 0.00026
S34 0.00050 -0.00010 0.00036
S35 0.00082 0.00002 -0.00379
S36 0.00042 -0.00008 -0.00061
Mn1 0.00033 -0.00007 0.00031
Mn2 -0.00022 0.00056 0.00031
Mn3 -0.02889 -0.04867 0.02001
Mn4 -0.00056 0.00099 -0.00044
Mn5 -0.00086 0.00044 0.00047
Mn6 -0.00038 0.00027 0.00066
Mn7 -0.00078 0.00023 -0.00001
Mn8 -0.01092 -0.00908 -0.01807

S4 moved by 0.00461 0.00298 0.01396; energy -73788.797707
O1 0.00797 0.00386 -0.00794
O2 -0.00058 0.00096 0.00026
O3 -0.00074 -0.00226 -0.00003
O4 0.00065 0.00221 -0.00284
Si1 0.00494 -0.00279 0.00476
Si2 0.00010 -0.00153 -0.00195
Si3 0.04359 -0.00424 0.02266
Si4 0.00050 -0.00022 0.00053
Si5 0.00276 -0.00313 -0.00234
Si6 -0.00163 0.00018 0.00122
Si7 0.00095 -0.00024 -0.00010
Si8 -0.00135 -0.00384 0.00201
Si9 -0.00014 0.00031 -0.00133
Si10 -0.00137 0.00064 0.00278
Si11 -0.00012 -0.00176 0.00165
Si12 -0.00195 -0.00178 -0.00102
S1 0.00059 0.00059 0.00089
S2 -0.00188 0.00094 -0.00103
S3 0.00140 0.00575 -0.00022
S4 -0.09919 -0.01408 -0.09161
S5 0.01635 -0.00649 0.00991
S6 0.00228 -0.00131 0.00390
S7 0.00068 0.00074 -0.00094
S8 -0.00242 0.00052 0.00206
S9 -0.00014 0.00104 0.00132
S10 -0.00229 -0.00090 -0.00466
S11 -0.00022 -0.00133 0.00010
S12 0.00011 0.00040 0.00053
S13 0.00010 0.00037 -0.00127
S14 0.00009 0.00041 -0.00152
S15 0.00059 -0.00001 0.00218
S16 0.00011 0.00185 -0.00056
S17 0.00094 -0.00098 -0.00068
S18 0.00367 0.00686 0.00030
S19 0.00176 -0.00026 0.00016
S20 -0.00039 0.00217 -0.00102
S21 0.00105 0.00074 -0.00055
S22 -0.00068 -0.00015 0.00102
S23 -0.00006 0.00060 0.00042
S24 -0.00016 0.00016 0.00054
S25 0.00176 -0.00019 -0.00204
S26 0.00015 0.00059 -0.00004
S27 -0.00147 0.00044 -0.00077
S28 -0.00060 -0.00063 0.00079
S29 0.00252 -0.00310 0.00250
S30 0.00046 -0.00008 0.00070
S31 -0.00002 -0.00028 0.00088
S32 0.00007 0.00076 -0.00004
S33 -0.00029 0.00078 0.00142
S34 0.00055 0.00001 0.00106
S35 -0.00374 0.00613 0.00773
S36 0.00039 0.00039 0.00021
Mn1 -0.00017 -0.00075 0.00075
Mn2 -0.00016 -0.00101 0.00112
Mn3 0.00277 -0.00252 0.00392
Mn4 -0.00025 0.00046 -0.00063
Mn5 0.00008 -0.00178 -0.00369
Mn6 -0.00212 -0.00051 -0.00085
Mn7 -0.00082 0.00090 -0.00166
Mn8 0.02501 0.01640 0.05103

S4 moved by -0.00461 -0.00298 -0.01396; energy -73788.797709
O1 -0.00865 -0.00644 0.01048
O2 -0.00154 -0.00306 0.00245
O3 0.00081 -0.00008 -0.00329
O4 0.00130 0.00267 -0.00444
Si1 -0.00445 0.00195 -0.00122
Si2 0.00066 0.00011 0.00594
Si3 -0.04394 0.00860 -0.02342
Si4 0.00079 0.00017 0.00273
Si5 -0.00099 0.00558 0.00013
Si6 0.00038 0.00085 -0.00296
Si7 0.00053 -0.00025 0.00155
Si8 0.00333 0.00340 -0.00383
Si9 -0.00128 -0.00115 0.00145
Si10 0.00144 -0.00299 -0.00190
Si11 -0.00022 -0.00174 0.00381
Si12 -0.00265 -0.00042 0.00273
S1 0.00034 -0.00081 -0.00026
S2 -0.00012 -0.00066 0.00001
S3 0.00174 -0.00657 0.00292
S4 0.09890 0.01381 0.08837
S5 -0.01751 0.00699 -0.01122
S6 -0.00309 0.00177 -0.00205
S7 -0.00027 -0.00019 -0.00285
S8 0.00339 -0.00004 -0.00196
S9 -0.00130 -0.00013 -0.00289
S10 0.00280 0.00039 0.00329
S11 0.00098 0.00124 -0.00197
S12 0.00072 -0.00034 -0.00022
S13 -0.00031 0.00021 -0.00012
S14 0.00075 0.00027 -0.00025
S15 -0.00002 -0.00079 0.00105
S16 0.00185 -0.00311 -0.00037
S17 0.00083 -0.00055 -0.00101
S18 -0.00660 -0.00718 -0.00239
S19 0.00083 0.00159 0.00156
S20 -0.00042 0.00112 -0.00128
S21 0.00014 0.00016 -0.00042
S22 -0.00046 0.00034 -0.00013
S23 0.00012 0.00114 -0.00052
S24 0.00018 -0.00008 0.00189
S25 -0.00068 -0.00061 -0.00045
S26 -0.00093 0.00230 0.00057
S27 -0.00216 -0.00066 -0.00014
S28 -0.00045 -0.00069 0.00017
S29 -0.00133 0.00196 -0.00209
S30 -0.00024 0.00006 -0.00004
S31 0.00005 -0.00059 -0.00103
S32 -0.00020 0.00092 -0.00108
S33 -0.00077 0.00024 0.00021
S34 0.00071 -0.00014 -0.00006
S35 0.00437 -0.00619 -0.00895
S36 0.00034 0.00007 -0.00115
Mn1 0.00041 -0.00048 -0.00105
Mn2 0.00020 -0.00027 0.00004
Mn3 -0.00235 0.00243 -0.00504
Mn4 0.00018 -0.00074 0.00061
Mn5 -0.00168 0.00219 0.00327
Mn6 0.00034 0.00188 0.00188
Mn7 -0.00103 -0.00101 0.00248
Mn8 -0.02374 -0.01641 -0.04760

S5 moved by 0.01500 0.00002 0.00001; energy -73788.798196
O1 -0.00269 0.00205 -0.00177
O2 -0.00101 -0.00077 0.00109
O3 -0.00056 -0.00146 -0.00042
O4 0.00076 0.00234 -0.00328
Si1 0.00209 -0.00105 0.00174
Si2 -0.00050 -0.00297 0.00017
Si3 0.02716 0.00676 0.04199
Si4 0.00030 0.00052 0.00198
Si5 0.00120 0.00054 -0.00135
Si6 -0.00081 0.00073 0.00006
Si7 0.00118 -0.00015 0.00139
Si8 0.00036 -0.00069 -0.00063
Si9 -0.00008 0.00010 -0.00051
Si10 -0.00049 -0.00063 0.00073
Si11 -0.00026 -0.00210 0.00211
Si12 -0.00222 -0.00055 0.00049
S1 0.00160 -0.00007 -0.00108
S2 -0.00124 -0.00026 -0.00110
S3 0.02332 0.01653 0.00438
S4 0.01260 -0.00080 0.01503
S5 -0.05121 0.00017 -0.05778
S6 -0.00195 -0.01589 0.00537
S7 0.00041 0.00034 -0.00257
S8 0.00123 -0.00057 -0.00002
S9 -0.00020 0.00032 0.00177
S10 -0.00472 -0.00153 -0.00255
S11 0.00017 -0.00010 -0.00136
S12 0.00037 0.00004 0.00027
S13 -0.00012 0.00021 -0.00087
S14 0.00029 0.00056 -0.00111
S15 0.00036 -0.00035 0.00167
S16 0.00062 -0.00041 -0.00027
S17 0.00077 -0.00012 -0.00119
S18 -0.00121 0.00077 -0.00085
S19 0.00140 0.00039 0.00057
S20 -0.00059 0.00198 -0.00133
S21 0.00066 0.00050 -0.00055
S22 -0.00076 0.00005 0.00048
S23 -0.00001 0.00080 0.00008
S24 -0.00002 0.00002 0.00119
S25 0.00074 -0.00054 -0.00124
S26 -0.00020 0.00121 0.00021
S27 -0.00170 0.00000 -0.00044
S28 -0.00075 -0.00087 0.00050
S29 0.00106 -0.00128 0.00099
S30 0.00003 -0.00027 0.00053
S31 0.00016 -0.00043 0.00008
S32 -0.00006 0.00078 -0.00054
S33 0.00019 0.00028 0.00080
S34 0.00068 0.00009 0.00049
S35 -0.00050 0.00059 -0.00043
S36 0.00041 0.00043 -0.00025
Mn1 0.00020 -0.00053 -0.00024
Mn2 -0.00005 -0.00052 0.00059
Mn3 -0.00157 -0.00146 0.00026
Mn4 -0.00032 -0.00052 0.00012
Mn5 -0.00085 -0.00013 -0.00054
Mn6 -0.00139 0.00006 -0.00012
Mn7 -0.00093 0.00017 -0.00008
Mn8 -0.00140 -0.00233 -0.00267

S5 moved by -0.01500 -0.00002 -0.00001; energy -73788.798203
O1 0.00185 -0.00470 0.00440
O2 -0.00110 -0.00134 0.00163
O3 0.00064 -0.00086 -0.00292
O4 0.00119 0.00254 -0.00401
Si1 -0.00161 0.00020 0.00175
Si2 0.00125 0.00158 0.00383
Si3 -0.02772 -0.00277 -0.04339
Si4 0.00101 -0.00057 0.00129
Si5 0.00052 0.00193 -0.00086
Si6 -0.00043 0.00028 -0.00182
Si7 0.00031 -0.00034 0.00005
Si8 0.00168 0.00032 -0.00123
Si9 -0.00135 -0.00097 0.00064
Si10 0.00057 -0.00174 0.00015
Si11 -0.00008 -0.00139 0.00337
Si12 -0.00238 -0.00165 0.00123
S1 -0.00067 -0.00016 0.00166
S2 -0.00076 0.00052 0.00007
S3 -0.02065 -0.01823 -0.00151
S4 -0.01130 0.00129 -0.01390
S5 0.05144 0.00140 0.05670
S6 0.00119 0.01647 -0.00373
S7 -0.00002 0.00021 -0.00124
S8 -0.00030 0.00106 0.00009
S9 -0.00127 0.00060 -0.00339
S10 0.00509 0.00100 0.00112
S11 0.00058 0.00002 -0.00051
S12 0.00046 0.00002 0.00004
S13 -0.00010 0.00038 -0.00051
S14 0.00056 0.00012 -0.00065
S15 0.00021 -0.00046 0.00154
S16 0.00136 -0.00085 -0.00063
S17 0.00100 -0.00143 -0.00050
S18 -0.00178 -0.00117 -0.00125
S19 0.00118 0.00094 0.00117
S20 -0.00023 0.00131 -0.00096
S21 0.00053 0.00040 -0.00043
S22 -0.00038 0.00014 0.00040
S23 0.00007 0.00094 -0.00018
S24 0.00004 0.00005 0.00126
S25 0.00030 -0.00027 -0.00124
S26 -0.00059 0.00169 0.00033
S27 -0.00194 -0.00022 -0.00047
S28 -0.00030 -0.00045 0.00046
S29 0.00010 0.00015 -0.00061
S30 0.00019 0.00028 0.00012
S31 -0.00013 -0.00045 -0.00024
S32 -0.00007 0.00090 -0.00058
S33 -0.00126 0.00073 0.00085
S34 0.00057 -0.00022 0.00052
S35 0.00118 -0.00073 -0.00093
S36 0.00032 0.00004 -0.00069
Mn1 0.00005 -0.00070 -0.00006
Mn2 0.00010 -0.00077 0.00058
Mn3 0.00218 0.00181 -0.00169
Mn4 0.00025 0.00022 -0.00014
Mn5 -0.00075 0.00055 0.00015
Mn6 -0.00041 0.00132 0.00113
Mn7 -0.00092 -0.00029 0.00093
Mn8 0.00053 0.00130 0.00279

S5 moved by 0.00211 0.01485 -0.00001; energy -73788.797024
O1 0.00246 0.01094 -0.02109
O2 -0.00104 -0.00115 0.00151
O3 0.00093 -0.00058 -0.00363
O4 0.00104 0.00262 -0.00354
Si1 -0.00296 -0.00039 0.00139
Si2 -0.00078 0.00163 0.01046
Si3 0.00828 0.02620 0.03326
Si4 0.00187 0.00139 0.00208
Si5 0.00040 0.00178 -0.00105
Si6 -0.00032 0.00014 -0.00132
Si7 0.00168 -0.00129 0.00123
Si8 -0.00245 -0.00508 0.00175
Si9 -0.00147 -0.00099 0.00109
Si10 -0.00059 -0.00163 0.00106
Si11 -0.00029 -0.00224 0.00261
Si12 -0.00230 -0.00148 0.00062
S1 0.00024 -0.00009 0.00020
S2 -0.00047 0.00114 0.00040
S3 0.03634 0.15979 -0.02848
S4 -0.00288 -0.00355 -0.00228
S5 -0.00761 -0.21126 0.01488
S6 -0.03299 0.01544 -0.00707
S7 -0.00024 -0.00020 -0.00214
S8 -0.00033 -0.00093 0.00040
S9 0.00000 -0.00104 -0.00112
S10 0.00305 0.00340 0.00627
S11 0.00093 -0.00067 -0.00096
S12 0.00052 0.00003 0.00007
S13 -0.00003 0.00053 -0.00049
S14 -0.00009 0.00039 -0.00083
S15 0.00026 -0.00048 0.00155
S16 0.00136 -0.00070 -0.00054
S17 0.00047 0.00083 -0.00154
S18 -0.00181 -0.00101 -0.00114
S19 0.00149 0.00097 0.00104
S20 -0.00072 0.00326 -0.00076
S21 0.00106 0.00018 -0.00044
S22 -0.00057 0.00001 0.00028
S23 -0.00001 0.00109 -0.00039
S24 0.00000 0.00046 -0.00013
S25 0.00107 -0.00004 -0.00143
S26 -0.00039 0.00174 0.00004
S27 -0.00153 0.00098 -0.00038
S28 -0.00040 -0.00026 0.00024
S29 0.00060 -0.00044 -0.00011
S30 0.00026 0.00036 0.00078
S31 -0.00014 -0.00042 -0.00001
S32 -0.00006 0.00088 -0.00043
S33 -0.00055 0.00101 -0.00035
S34 0.00080 0.00008 0.00031
S35 0.00079 -0.00058 -0.00095
S36 0.00039 0.00035 -0.00049
Mn1 0.00011 -0.00151 -0.00091
Mn2 -0.00014 -0.00130 0.00084
Mn3 0.00067 0.00121 -0.00183
Mn4 -0.00043 -0.00038 0.00037
Mn5 -0.00073 0.00072 -0.00015
Mn6 -0.00158 0.00061 -0.00074
Mn7 -0.00095 -0.00012 0.00081
Mn8 -0.00019 -0.00035 0.00118

S5 moved by -0.00211 -0.01485 0.00001; energy -73788.797080
O1 -0.00328 -0.01370 0.02393
O2 -0.00107 -0.00096 0.00121
O3 -0.00086 -0.00175 0.00032
O4 0.00092 0.00226 -0.00377
Si1 0.00335 -0.00046 0.00209
Si2 0.00153 -0.00305 -0.00647
Si3 -0.00846 -0.02212 -0.03506
Si4 -0.00056 -0.00144 0.00118
Si5 0.00133 0.00071 -0.00116
Si6 -0.00092 0.00086 -0.00046
Si7 -0.00019 0.00080 0.00023
Si8 0.00446 0.00468 -0.00358
Si9 0.00004 0.00015 -0.00097
Si10 0.00068 -0.00075 -0.00019
Si11 -0.00006 -0.00123 0.00287
Si12 -0.00230 -0.00074 0.00111
S1 0.00069 -0.00013 0.00044
S2 -0.00152 -0.00084 -0.00139
S3 -0.03296 -0.14876 0.02753
S4 0.00394 0.00412 0.00306
S5 0.00744 0.19957 -0.01223
S6 0.03172 -0.01454 0.00884
S7 0.00067 0.00075 -0.00164
S8 0.00129 0.00143 -0.00032
S9 -0.00145 0.00197 -0.00045
S10 -0.00264 -0.00377 -0.00744
S11 -0.00020 0.00058 -0.00091
S12 0.00032 0.00003 0.00024
S13 -0.00018 0.00006 -0.00089
S14 0.00095 0.00028 -0.00093
S15 0.00031 -0.00033 0.00167
S16 0.00062 -0.00056 -0.00036
S17 0.00131 -0.00234 -0.00015
S18 -0.00118 0.00060 -0.00096
S19 0.00110 0.00037 0.00070
S20 -0.00010 0.00000 -0.00155
S21 0.00013 0.00072 -0.00053
S22 -0.00057 0.00018 0.00060
S23 0.00007 0.00065 0.00028
S24 0.00002 -0.00039 0.00257
S25 -0.00002 -0.00077 -0.00105
S26 -0.00039 0.00116 0.00050
S27 -0.00211 -0.00119 -0.00053
S28 -0.00065 -0.00107 0.00071
S29 0.00056 -0.00068 0.00047
S30 -0.00004 -0.00039 -0.00012
S31 0.00017 -0.00045 -0.00014
S32 -0.00007 0.00080 -0.00069
S33 -0.00051 0.00003 0.00204
S34 0.00045 -0.00021 0.00069
S35 -0.00011 0.00044 -0.00041
S36 0.00034 0.00011 -0.00045
Mn1 0.00013 0.00028 0.00060
Mn2 0.00018 0.00001 0.00033
Mn3 -0.00005 -0.00085 0.00039
Mn4 0.00035 0.00009 -0.00038
Mn5 -0.00086 -0.00030 -0.00025
Mn6 -0.00017 0.00076 0.00179
Mn7 -0.00090 0.00000 0.00004
Mn8 -0.00068 -0.00066 -0.00105

S5 moved by 0.00461 0.00298 0.01396; energy -73788.796929
O1 -0.00057 -0.00777 0.00447
O2 -0.00042 -0.00031 0.00084
O3 -0.00121 -0.00248 0.00165
O4 0.00093 0.00273 -0.00330
Si1 -0.00723 -0.00316 -0.00110
Si2 -0.00141 -0.00772 -0.00467
Si3 0.04474 0.02808 0.15431
Si4 0.00085 0.00022 0.00212
Si5 -0.00003 0.00049 -0.00202
Si6 -0.00066 0.00057 0.00053
Si7 0.00141 0.00032 0.00099
Si8 0.00215 0.00079 -0.00232
Si9 -0.00015 0.00168 -0.00211
Si10 -0.00034 -0.00064 0.00050
Si11 -0.00013 -0.00227 0.00303
Si12 -0.00217 -0.00255 -0.00106
S1 -0.00033 0.00013 0.00186
S2 -0.00023 0.00234 0.00195
S3 0.00666 0.01173 0.02209
S4 0.01211 -0.00097 0.01183
S5 -0.07108 -0.02060 -0.21083
S6 0.00927 -0.00603 0.00596
S7 0.00089 0.00123 -0.00136
S8 0.00164 0.00022 -0.00039
S9 0.00141 0.00034 0.00564
S10 0.00641 0.00696 0.01433
S11 -0.00008 -0.00009 -0.00163
S12 0.00062 0.00020 0.00021
S13 -0.00034 0.00030 -0.00120
S14 0.00038 0.00036 -0.00123
S15 0.00041 -0.00036 0.00185
S16 0.00225 -0.00011 -0.00021
S17 0.00073 -0.00081 -0.00153
S18 -0.00086 0.00064 -0.00105
S19 0.00131 0.00034 0.00052
S20 -0.00064 0.00211 -0.00140
S21 0.00051 0.00081 -0.00042
S22 -0.00106 -0.00077 0.00121
S23 0.00013 0.00054 0.00043
S24 0.00024 -0.00003 0.00121
S25 0.00055 -0.00057 -0.00116
S26 -0.00047 0.00135 0.00051
S27 -0.00193 -0.00037 -0.00047
S28 -0.00074 -0.00112 0.00057
S29 0.00105 -0.00141 0.00112
S30 0.00008 0.00031 0.00016
S31 -0.00004 -0.00019 0.00055
S32 0.00003 0.00086 0.00011
S33 -0.00029 -0.00041 0.00068
S34 0.00049 -0.00016 0.00036
S35 0.00098 -0.00009 0.00079
S36 0.00032 0.00004 -0.00046
Mn1 0.00011 -0.00045 0.00072
Mn2 0.00044 -0.00145 0.00103
Mn3 -0.00159 -0.00140 0.00228
Mn4 0.00035 0.00069 0.00008
Mn5 -0.00085 -0.00017 -0.00245
Mn6 -0.00222 -0.00064 -0.00101
Mn7 -0.00053 0.00055 -0.00070
Mn8 -0.00182 -0.00183 -0.00247

S5 moved by -0.00461 -0.00298 -0.01396; energy -73788.797004
O1 -0.00016 0.00501 -0.00166
O2 -0.00167 -0.00178 0.00186
O3 0.00126 0.00012 -0.00491
O4 0.00102 0.00215 -0.00400
Si1 0.00757 0.00228 0.00453
Si2 0.00212 0.00625 0.00847
Si3 -0.04167 -0.02408 -0.14489
Si4 0.00044 -0.00030 0.00115
Si5 0.00175 0.00198 -0.00020
Si6 -0.00059 0.00045 -0.00228
Si7 0.00008 -0.00080 0.00047
Si8 -0.00013 -0.00118 0.00042
Si9 -0.00125 -0.00249 0.00221
Si10 0.00042 -0.00173 0.00036
Si11 -0.00020 -0.00122 0.00247
Si12 -0.00243 0.00035 0.00276
S1 0.00130 -0.00034 -0.00125
S2 -0.00176 -0.00203 -0.00293
S3 -0.00392 -0.01299 -0.01939
S4 -0.01063 0.00148 -0.01062
S5 0.06713 0.02169 0.19831
S6 -0.00973 0.00645 -0.00400
S7 -0.00045 -0.00066 -0.00241
S8 -0.00067 0.00028 0.00044
S9 -0.00293 0.00065 -0.00743
S10 -0.00596 -0.00720 -0.01525
S11 0.00082 0.00001 -0.00025
S12 0.00022 -0.00014 0.00010
S13 0.00012 0.00029 -0.00019
S14 0.00047 0.00032 -0.00054
S15 0.00017 -0.00045 0.00137
S16 -0.00025 -0.00114 -0.00068
S17 0.00104 -0.00072 -0.00017
S18 -0.00213 -0.00102 -0.00106
S19 0.00127 0.00099 0.00121
S20 -0.00016 0.00118 -0.00091
S21 0.00068 0.00010 -0.00055
S22 -0.00009 0.00095 -0.00033
S23 -0.00007 0.00119 -0.00053
S24 -0.00021 0.00011 0.00124
S25 0.00050 -0.00025 -0.00131
S26 -0.00032 0.00155 0.00003
S27 -0.00172 0.00015 -0.00043
S28 -0.00031 -0.00021 0.00039
S29 0.00012 0.00027 -0.00074
S30 0.00013 -0.00032 0.00049
S31 0.00008 -0.00067 -0.00070
S32 -0.00016 0.00082 -0.00123
S33 -0.00077 0.00145 0.00096
S34 0.00076 0.00003 0.00065
S35 -0.00030 -0.00005 -0.00212
S36 0.00041 0.00041 -0.00048
Mn1 0.00013 -0.00077 -0.00101
Mn2 -0.00039 0.00015 0.00014
Mn3 0.00218 0.00171 -0.00366
Mn4 -0.00041 -0.00097 -0.00011
Mn5 -0.00076 0.00058 0.00199
Mn6 0.00043 0.00201 0.00207
Mn7 -0.00131 -0.00067 0.00153
Mn8 0.00093 0.00078 0.00254

S6 moved by 0.01500 0.00002 0.00001; energy -73788.797171
O1 -0.00096 -0.00320 0.00444
O2 -0.00100 -0.00086 0.00146
O3 -0.00209 0.00006 -0.00609
O4 0.00127 0.00267 -0.00390
Si1 -0.00006 -0.00087 0.00101
Si2 0.01185 -0.00433 -0.01101
Si3 -0.00220 -0.00019 -0.01156
Si4 -0.00367 0.00197 0.00553
Si5 0.00101 0.00084 -0.00170
Si6 -0.00091 0.00040 -0.00083
Si7 0.00165 0.00008 0.00206
Si8 0.00194 0.00129 -0.00228
Si9 0.00004 -0.00044 -0.00139
Si10 0.00017 -0.00082 0.00005
Si11 -0.00025 -0.00171 0.00350
Si12 -0.00299 -0.00118 0.00063
S1 0.00157 -0.00006 0.00019
S2 -0.00107 0.00052 0.00042
S3 0.16873 -0.02314 -0.00107
S4 0.00296 0.00073 0.00248
S5 -0.00191 -0.03243 0.01725
S6 -0.19004 0.05061 -0.00259
S7 0.00640 0.00396 0.00642
S8 0.00602 0.00382 -0.00090
S9 -0.00021 0.00105 0.00055
S10 0.00047 0.00093 0.00019
S11 0.00368 -0.00085 -0.00228
S12 0.00040 0.00004 0.00016
S13 0.00009 0.00032 -0.00060
S14 0.00131 0.00018 -0.00068
S15 0.00037 -0.00030 0.00183
S16 0.00092 -0.00048 -0.00013
S17 0.00191 0.00121 -0.00095
S18 -0.00144 0.00017 -0.00074
S19 0.00131 0.00048 0.00080
S20 -0.00064 0.00160 -0.00166
S21 0.00053 0.00063 -0.00056
S22 -0.00097 0.00003 0.00052
S23 -0.00002 0.00093 0.00017
S24 0.00004 -0.00009 0.00161
S25 0.00030 -0.00060 -0.00104
S26 -0.00035 0.00122 0.00045
S27 -0.00193 -0.00047 -0.00030
S28 -0.00118 -0.00125 0.00053
S29 0.00066 -0.00078 0.00048
S30 -0.00016 -0.00011 -0.00014
S31 0.00055 -0.00014 0.00001
S32 0.00000 0.00077 -0.00054
S33 -0.00054 0.00040 0.00099
S34 0.00044 -0.00019 0.00026
S35 0.00008 0.00020 -0.00007
S36 0.00039 0.00017 -0.00071
Mn1 0.00044 -0.00028 -0.00014
Mn2 0.00016 -0.00038 0.00037
Mn3 -0.00060 0.00066 -0.00025
Mn4 -0.00027 -0.00083 0.00075
Mn5 -0.00041 -0.00071 -0.00159
Mn6 -0.00017 -0.00057 0.00123
Mn7 -0.00097 0.00014 0.00018
Mn8 -0.00063 -0.00081 -0.00084

S6 moved by -0.01500 -0.00002 -0.00001; energy -73788.797238
O1 0.00016 0.00052 -0.00186
O2 -0.00112 -0.00124 0.00127
O3 0.00221 -0.00232 0.00277
O4 0.00068 0.00221 -0.00339
Si1 0.00049 0.00002 0.00246
Si2 -0.01139 0.00316 0.01569
Si3 0.00228 0.00439 0.01012
Si4 0.00501 -0.00204 -0.00234
Si5 0.00072 0.00164 -0.00052
Si6 -0.00032 0.00061 -0.00094
Si7 -0.00015 -0.00057 -0.00060
Si8 0.00009 -0.00167 0.00041
Si9 -0.00145 -0.00038 0.00148
Si10 -0.00008 -0.00156 0.00083
Si11 -0.00008 -0.00178 0.00199
Si12 -0.00161 -0.00100 0.00108
S1 -0.00065 -0.00017 0.00044
S2 -0.00092 -0.00025 -0.00143
S3 -0.15417 0.01825 0.00484
S4 -0.00180 -0.00014 -0.00153
S5 0.00121 0.03242 -0.01803
S6 0.17822 -0.04579 0.00268
S7 -0.00625 -0.00349 -0.01051
S8 -0.00514 -0.00345 0.00099
S9 -0.00114 -0.00017 -0.00206
S10 -0.00005 -0.00139 -0.00154
S11 -0.00295 0.00078 0.00042
S12 0.00044 0.00002 0.00015
S13 -0.00031 0.00028 -0.00077
S14 -0.00049 0.00051 -0.00108
S15 0.00021 -0.00051 0.00139
S16 0.00106 -0.00078 -0.00077
S17 -0.00011 -0.00270 -0.00074
S18 -0.00155 -0.00056 -0.00136
S19 0.00127 0.00086 0.00094
S20 -0.00017 0.00169 -0.00065
S21 0.00066 0.00028 -0.00042
S22 -0.00017 0.00015 0.00037
S23 0.00008 0.00081 -0.00027
S24 -0.00001 0.00017 0.00083
S25 0.00075 -0.00021 -0.00143
S26 -0.00044 0.00169 0.00009
S27 -0.00171 0.00026 -0.00061
S28 0.00012 -0.00009 0.00043
S29 0.00050 -0.00035 -0.00011
S30 0.00039 0.00010 0.00080
S31 -0.00050 -0.00073 -0.00017
S32 -0.00013 0.00091 -0.00058
S33 -0.00052 0.00065 0.00066
S34 0.00081 0.00006 0.00075
S35 0.00059 -0.00034 -0.00126
S36 0.00033 0.00029 -0.00023
Mn1 -0.00020 -0.00096 -0.00015
Mn2 -0.00012 -0.00091 0.00079
Mn3 0.00119 -0.00033 -0.00117
Mn4 0.00022 0.00055 -0.00077
Mn5 -0.00123 0.00115 0.00118
Mn6 -0.00164 0.00194 -0.00019
Mn7 -0.00087 -0.00025 0.00066
Mn8 -0.00025 -0.00022 0.00095

S6 moved by 0.00211 0.01485 -0.00001; energy -73788.798070
O1 -0.00036 -0.00196 0.00236
O2 -0.00089 -0.00079 0.00125
O3 0.00199 -0.00239 -0.01246
O4 0.00110 0.00258 -0.00365
Si1 -0.00013 -0.00015 0.00086
Si2 0.00257 0.03441 0.05059
Si3 -0.00098 0.00253 0.00180
Si4 0.00171 0.00223 0.00197
Si5 0.00067 0.00071 -0.00134
Si6 -0.00076 0.00035 -0.00032
Si7 0.00064 -0.00157 0.00136
Si8 0.00124 0.00002 -0.00084
Si9 -0.00241 -0.00356 0.00148
Si10 0.00033 -0.00114 0.00045
Si11 -0.00021 -0.00233 0.00254
Si12 -0.00264 -0.00034 0.00084
S1 0.00029 -0.00054 0.00035
S2 -0.00090 -0.00018 -0.00024
S3 -0.00874 0.01795 -0.00189
S4 -0.00015 -0.00005 -0.00044
S5 -0.01657 0.01288 -0.00303
S6 0.02150 -0.07275 -0.04543
S7 -0.00040 -0.00234 -0.00414
S8 0.00474 0.00140 -0.00018
S9 -0.00102 0.00813 0.01174
S10 0.00035 -0.00017 -0.00039
S11 0.00116 -0.00020 -0.00151
S12 0.00045 0.00009 0.00029
S13 -0.00010 0.00034 -0.00057
S14 0.00045 0.00099 -0.00113
S15 0.00039 -0.00023 0.00174
S16 0.00101 -0.00072 -0.00028
S17 0.00279 0.00193 -0.00078
S18 -0.00176 -0.00023 -0.00073
S19 0.00122 0.00052 0.00068
S20 -0.00065 0.00222 -0.00137
S21 0.00069 0.00030 -0.00060
S22 -0.00020 0.00038 0.00036
S23 -0.00003 0.00124 -0.00020
S24 -0.00009 0.00001 0.00127
S25 0.00040 -0.00046 -0.00123
S26 -0.00040 0.00142 0.00015
S27 -0.00189 -0.00020 -0.00045
S28 -0.00031 0.00027 0.00024
S29 0.00052 -0.00050 0.00010
S30 -0.00039 0.00010 0.00045
S31 0.00086 -0.00049 -0.00004
S32 -0.00007 0.00068 -0.00061
S33 -0.00016 0.00044 0.00072
S34 0.00084 0.00040 0.00030
S35 0.00043 -0.00010 0.00038
S36 0.00045 0.00052 -0.00037
Mn1 0.00053 -0.00074 -0.00057
Mn2 0.00017 -0.00047 0.00064
Mn3 0.00067 0.00108 -0.00126
Mn4 -0.00072 -0.00076 0.00023
Mn5 -0.00351 0.00091 -0.00169
Mn6 -0.00260 -0.00089 0.00194
Mn7 -0.00110 -0.00037 0.00056
Mn8 0.00000 -0.00041 0.00006

S6 moved by -0.00211 -0.01485 0.00001; energy -73788.798069
O1 -0.00042 -0.00072 0.00018
O2 -0.00121 -0.00130 0.00146
O3 -0.00195 0.00000 0.00920
O4 0.00085 0.00229 -0.00363
Si1 0.00055 -0.00072 0.00259
Si2 -0.00177 -0.03513 -0.04669
Si3 0.00109 0.00175 -0.00316
Si4 -0.00045 -0.00225 0.00130
Si5 0.00105 0.00176 -0.00088
Si6 -0.00048 0.00063 -0.00143
Si7 0.00087 0.00108 0.00011
Si8 0.00079 -0.00041 -0.00101
Si9 0.00103 0.00275 -0.00136
Si10 -0.00024 -0.00123 0.00043
Si11 -0.00013 -0.00116 0.00293
Si12 -0.00195 -0.00185 0.00087
S1 0.00065 0.00031 0.00027
S2 -0.00110 0.00047 -0.00077
S3 0.01152 -0.01832 0.00455
S4 0.00133 0.00062 0.00140
S5 0.01595 -0.01253 0.00205
S6 -0.02224 0.07230 0.04750
S7 0.00083 0.00283 0.00035
S8 -0.00385 -0.00093 0.00025
S9 -0.00037 -0.00739 -0.01357
S10 0.00007 -0.00030 -0.00095
S11 -0.00045 0.00010 -0.00037
S12 0.00039 -0.00003 0.00002
S13 -0.00011 0.00027 -0.00081
S14 0.00039 -0.00029 -0.00063
S15 0.00019 -0.00058 0.00148
S16 0.00097 -0.00054 -0.00062
S17 -0.00096 -0.00340 -0.00091
S18 -0.00123 -0.00016 -0.00136
S19 0.00136 0.00081 0.00105
S20 -0.00016 0.00107 -0.00093
S21 0.00049 0.00060 -0.00037
S22 -0.00095 -0.00020 0.00051
S23 0.00009 0.00049 0.00010
S24 0.00012 0.00007 0.00117
S25 0.00065 -0.00035 -0.00124
S26 -0.00039 0.00149 0.00039
S27 -0.00175 -0.00001 -0.00046
S28 -0.00075 -0.00158 0.00070
S29 0.00065 -0.00064 0.00027
S30 0.00061 -0.00011 0.00021
S31 -0.00084 -0.00039 -0.00012
S32 -0.00006 0.00100 -0.00051
S33 -0.00089 0.00061 0.00093
S34 0.00042 -0.00053 0.00071
S35 0.00025 -0.00004 -0.00172
S36 0.00028 -0.00005 -0.00057
Mn1 -0.00028 -0.00050 0.00027
Mn2 -0.00012 -0.00083 0.00052
Mn3 -0.00007 -0.00072 -0.00015
Mn4 0.00065 0.00046 -0.00025
Mn5 0.00193 -0.00049 0.00129
Mn6 0.00083 0.00225 -0.00094
Mn7 -0.00075 0.00025 0.00028
Mn8 -0.00089 -0.00061 0.00004

S6 moved by 0.00461 0.00298 0.01396; energy -73788.797008
O1 -0.00167 -0.00333 0.00432
O2 -0.00106 -0.00096 0.00158
O3 -0.00545 -0.00864 0.01863
O4 0.00138 0.00292 -0.00407
Si1 -0.00035 -0.00050 0.00005
Si2 -0.00293 0.04489 0.15228
Si3 0.00068 0.00017 -0.01115
Si4 -0.00021 0.00143 0.00508
Si5 0.00068 0.00045 -0.00221
Si6 -0.00045 0.00034 -0.00088
Si7 0.00208 -0.00075 0.00329
Si8 0.00179 0.00113 -0.00280
Si9 0.00510 0.00891 -0.00131
Si10 0.00015 -0.00098 -0.00014
Si11 -0.00006 -0.00200 0.00394
Si12 -0.00324 -0.00102 0.00062
S1 0.00100 0.00023 -0.00002
S2 -0.00089 0.00022 0.00055
S3 0.04451 0.00035 0.01613
S4 0.00339 0.00079 0.00295
S5 0.00016 -0.01432 0.00907
S6 -0.04977 -0.04242 -0.19908
S7 0.00285 0.00011 -0.00283
S8 0.00262 0.00138 -0.00173
S9 0.00227 0.00969 0.00910
S10 0.00007 0.00086 0.00052
S11 0.00321 -0.00041 -0.00264
S12 0.00054 0.00010 0.00036
S13 0.00027 0.00084 0.00016
S14 0.00100 0.00008 -0.00099
S15 0.00043 -0.00024 0.00196
S16 0.00113 -0.00054 0.00002
S17 0.00186 0.00132 -0.00180
S18 -0.00146 0.00038 -0.00049
S19 0.00123 0.00064 0.00092
S20 -0.00082 0.00190 -0.00208
S21 -0.00002 0.00066 -0.00009
S22 -0.00192 -0.00046 0.00024
S23 -0.00001 -0.00031 0.00032
S24 0.00035 -0.00001 0.00177
S25 0.00039 -0.00053 -0.00092
S26 -0.00040 0.00134 0.00066
S27 -0.00184 -0.00032 -0.00013
S28 -0.00118 -0.00220 -0.00025
S29 0.00062 -0.00078 0.00065
S30 -0.00028 -0.00001 0.00010
S31 0.00110 -0.00028 0.00001
S32 -0.00005 0.00079 -0.00052
S33 -0.00054 0.00053 0.00074
S34 0.00037 0.00023 -0.00018
S35 0.00014 0.00008 0.00089
S36 0.00022 0.00015 -0.00081
Mn1 0.00038 -0.00079 -0.00036
Mn2 -0.00007 -0.00049 0.00011
Mn3 -0.00062 0.00010 -0.00041
Mn4 -0.00024 -0.00036 0.00128
Mn5 -0.00328 0.00059 -0.00241
Mn6 -0.00201 -0.00045 0.00331
Mn7 -0.00066 0.00028 -0.00001
Mn8 -0.00046 -0.00078 -0.00131

S6 moved by -0.00461 -0.00298 -0.01396; energy -73788.796923
O1 0.00091 0.00070 -0.00182
O2 -0.00104 -0.00114 0.00113
O3 0.00575 0.00647 -0.02251
O4 0.00057 0.00196 -0.00321
Si1 0.00080 -0.00036 0.00343
Si2 0.00302 -0.04970 -0.15975
Si3 -0.00059 0.00413 0.00990
Si4 0.00156 -0.00149 -0.00182
Si5 0.00105 0.00202 0.00001
Si6 -0.00079 0.00067 -0.00088
Si7 -0.00060 0.00027 -0.00185
Si8 0.00022 -0.00154 0.00096
Si9 -0.00660 -0.00989 0.00143
Si10 -0.00006 -0.00140 0.00102
Si11 -0.00028 -0.00150 0.00152
Si12 -0.00135 -0.00118 0.00109
S1 -0.00007 -0.00045 0.00064
S2 -0.00111 0.00006 -0.00156
S3 -0.04068 -0.00167 -0.01341
S4 -0.00228 -0.00021 -0.00203
S5 -0.00093 0.01487 -0.01037
S6 0.04890 0.04678 0.21339
S7 -0.00271 0.00043 -0.00114
S8 -0.00167 -0.00090 0.00183
S9 -0.00362 -0.00904 -0.01085
S10 0.00034 -0.00133 -0.00187
S11 -0.00250 0.00033 0.00078
S12 0.00029 -0.00004 -0.00005
S13 -0.00048 -0.00021 -0.00150
S14 -0.00014 0.00059 -0.00077
S15 0.00014 -0.00057 0.00125
S16 0.00085 -0.00071 -0.00092
S17 -0.00008 -0.00285 0.00010
S18 -0.00154 -0.00078 -0.00161
S19 0.00136 0.00069 0.00082
S20 0.00001 0.00139 -0.00021
S21 0.00122 0.00024 -0.00089
S22 0.00080 0.00065 0.00064
S23 0.00007 0.00207 -0.00043
S24 -0.00033 0.00008 0.00066
S25 0.00067 -0.00028 -0.00156
S26 -0.00038 0.00156 -0.00012
S27 -0.00180 0.00011 -0.00078
S28 0.00014 0.00089 0.00122
S29 0.00054 -0.00034 -0.00028
S30 0.00049 -0.00001 0.00057
S31 -0.00108 -0.00058 -0.00017
S32 -0.00009 0.00089 -0.00060
S33 -0.00051 0.00051 0.00093
S34 0.00088 -0.00036 0.00119
S35 0.00053 -0.00022 -0.00224
S36 0.00052 0.00032 -0.00012
Mn1 -0.00015 -0.00044 0.00006
Mn2 0.00011 -0.00080 0.00105
Mn3 0.00123 0.00025 -0.00103
Mn4 0.00018 0.00006 -0.00131
Mn5 0.00170 -0.00018 0.00204
Mn6 0.00024 0.00184 -0.00229
Mn7 -0.00119 -0.00040 0.00086
Mn8 -0.00042 -0.00024 0.00143

S7 moved by 0.01500 0.00002 0.00001; energy -73788.796735
O1 -0.00039 -0.00204 0.00202
O2 -0.00134 -0.00141 0.00137
O3 0.02563 0.01487 -0.00886
O4 0.00202 0.00651 -0.00366
Si1 -0.00184 -0.00135 0.00247
Si2 0.12283 -0.01450 0.04651
Si3 -0.00168 0.00265 -0.00294
Si4 0.04666 0.01796 -0.03483
Si5 0.00105 0.00170 -0.00116
Si6 0.00020 0.00069 -0.00070
Si7 0.00017 -0.00019 0.00002
Si8 0.00150 0.00020 -0.00098
Si9 -0.00563 -0.00910 0.00269
Si10 0.00013 -0.00112 0.00044
Si11 -0.00239 -0.00305 0.00363
Si12 0.00141 -0.01066 -0.00443
S1 0.01920 0.01498 -0.00127
S2 -0.00101 0.00013 -0.00318
S3 0.00314 0.00056 0.00431
S4 0.00202 0.00064 0.00044
S5 -0.00020 -0.00030 0.00021
S6 0.00600 -0.00130 0.00222
S7 -0.24845 -0.01219 0.01053
S8 -0.00327 0.00216 -0.00175
S9 0.01522 -0.01425 0.00358
S10 0.00079 -0.00016 -0.00040
S11 0.00714 -0.00083 -0.01634
S12 0.00016 0.00045 -0.00042
S13 -0.00044 0.00045 -0.00070
S14 0.00032 0.00006 -0.00107
S15 0.00031 -0.00045 0.00178
S16 0.00187 -0.00035 -0.00154
S17 0.00148 -0.00104 -0.00073
S18 -0.00138 -0.00021 -0.00152
S19 0.00117 0.00062 0.00079
S20 -0.00050 0.00122 -0.00069
S21 0.00088 0.00033 -0.00071
S22 0.00245 0.00102 0.00076
S23 0.00022 0.00140 -0.00015
S24 -0.00019 -0.00008 0.00124
S25 0.00035 -0.00044 -0.00121
S26 -0.00044 0.00150 0.00026
S27 -0.00188 -0.00013 -0.00050
S28 0.00010 0.00032 0.00095
S29 0.00062 -0.00052 0.00015
S30 0.00025 0.00010 0.00026
S31 -0.00318 0.00174 0.00031
S32 -0.00014 0.00114 0.00083
S33 -0.00066 0.00051 0.00078
S34 0.00139 -0.00041 0.00058
S35 0.00082 -0.00008 -0.00159
S36 0.00115 0.00011 -0.00041
Mn1 0.00004 -0.00056 -0.00022
Mn2 0.00022 -0.00095 0.00071
Mn3 0.00082 -0.00203 0.00233
Mn4 -0.00252 0.00298 -0.00118
Mn5 0.00564 0.00135 0.00198
Mn6 0.00460 0.00208 -0.00182
Mn7 -0.00143 -0.00001 0.00032
Mn8 -0.00101 -0.00072 0.00044

S7 moved by -0.01500 -0.00002 -0.00001; energy -73788.796775
O1 -0.00038 -0.00063 0.00051
O2 -0.00077 -0.00069 0.00135
O3 -0.02467 -0.01686 0.00539
O4 -0.00005 -0.00163 -0.00363
Si1 0.00227 0.00047 0.00099
Si2 -0.11242 0.01258 -0.03896
Si3 0.00175 0.00165 0.00155
Si4 -0.04682 -0.01936 0.04085
Si5 0.00068 0.00078 -0.00106
Si6 -0.00144 0.00032 -0.00106
Si7 0.00132 -0.00031 0.00143
Si8 0.00052 -0.00059 -0.00087
Si9 0.00419 0.00822 -0.00255
Si10 -0.00004 -0.00125 0.00043
Si11 0.00203 -0.00045 0.00184
Si12 -0.00606 0.00845 0.00614
S1 -0.01872 -0.01547 0.00195
S2 -0.00101 0.00016 0.00222
S3 0.00000 -0.00130 -0.00158
S4 -0.00084 -0.00006 0.00051
S5 -0.00064 0.00068 -0.00129
S6 -0.00666 0.00175 -0.00021
S7 0.23967 0.01484 -0.02088
S8 0.00427 -0.00165 0.00173
S9 -0.01634 0.01477 -0.00508
S10 -0.00036 -0.00030 -0.00092
S11 -0.00639 0.00075 0.01466
S12 0.00066 -0.00039 0.00073
S13 0.00022 0.00014 -0.00068
S14 0.00053 0.00062 -0.00069
S15 0.00027 -0.00036 0.00144
S16 0.00010 -0.00090 0.00065
S17 0.00030 -0.00049 -0.00096
S18 -0.00161 -0.00019 -0.00058
S19 0.00141 0.00072 0.00095
S20 -0.00031 0.00208 -0.00160
S21 0.00031 0.00057 -0.00026
S22 -0.00357 -0.00083 0.00012
S23 -0.00016 0.00035 0.00004
S24 0.00021 0.00015 0.00119
S25 0.00070 -0.00038 -0.00127
S26 -0.00035 0.00140 0.00028
S27 -0.00177 -0.00008 -0.00041
S28 -0.00114 -0.00162 0.00001
S29 0.00054 -0.00061 0.00022
S30 -0.00003 -0.00012 0.00040
S31 0.00323 -0.00256 -0.00046
S32 0.00001 0.00054 -0.00195
S33 -0.00040 0.00053 0.00087
S34 -0.00013 0.00028 0.00043
S35 -0.00015 -0.00005 0.00026
S36 -0.00042 0.00036 -0.00053
Mn1 0.00020 -0.00067 -0.00009
Mn2 -0.00018 -0.00034 0.00045
Mn3 -0.00023 0.00240 -0.00375
Mn4 0.00245 -0.00328 0.00114
Mn5 -0.00712 -0.00100 -0.00244
Mn6 -0.00633 -0.00071 0.00283
Mn7 -0.00043 -0.00011 0.00053
Mn8 0.00013 -0.00031 -0.00034

S7 moved by 0.00211 0.01485 -0.00001; energy -73788.798000
O1 -0.00025 -0.00148 0.00162
O2 -0.00120 -0.00139 0.00172
O3 0.02141 0.00672 -0.00724
O4 0.00230 0.00455 -0.00435
Si1 -0.00054 0.00015 0.00110
Si2 -0.00724 0.01751 -0.00025
Si3 -0.00100 0.00205 -0.00227
Si4 0.03263 0.04153 -0.04630
Si5 0.00054 0.00166 -0.00154
Si6 -0.00054 0.00063 -0.00134
Si7 0.00048 -0.00139 -0.00016
Si8 0.00134 -0.00009 -0.00083
Si9 -0.00348 -0.00685 0.00224
Si10 -0.00011 -0.00151 0.00058
Si11 -0.00031 -0.00388 0.00297
Si12 -0.00489 -0.00185 -0.00052
S1 0.00815 0.00119 -0.00050
S2 -0.00079 -0.00138 0.00184
S3 0.00224 0.00036 0.00302
S4 0.00177 0.00016 0.00068
S5 -0.00033 -0.00037 0.00066
S6 0.00418 -0.00311 0.00038
S7 -0.04657 -0.07238 0.05477
S8 0.00336 0.00189 -0.01013
S9 -0.01120 0.00181 -0.00131
S10 0.00060 -0.00045 -0.00054
S11 -0.00377 -0.00309 0.00493
S12 0.00038 0.00050 0.00020
S13 -0.00003 0.00034 -0.00060
S14 0.00035 0.00015 -0.00084
S15 0.00052 -0.00049 0.00167
S16 0.00111 -0.00080 -0.00010
S17 0.00067 -0.00022 -0.00073
S18 -0.00134 -0.00053 -0.00112
S19 0.00128 0.00081 0.00093
S20 -0.00084 0.00272 -0.00124
S21 0.00084 0.00013 -0.00064
S22 0.00098 0.00093 0.00034
S23 -0.00004 0.00137 -0.00025
S24 -0.00022 -0.00003 0.00122
S25 0.00047 -0.00033 -0.00136
S26 -0.00031 0.00156 0.00005
S27 -0.00191 -0.00004 -0.00045
S28 -0.00033 0.00020 0.00104
S29 0.00055 -0.00029 0.00005
S30 0.00034 -0.00014 0.00039
S31 0.00138 0.00473 0.00040
S32 0.00005 0.00053 -0.00009
S33 -0.00066 0.00085 0.00090
S34 0.00053 0.00036 0.00057
S35 0.00013 -0.00006 0.00030
S36 0.00006 0.00145 -0.00011
Mn1 0.00029 -0.00095 -0.00005
Mn2 -0.00005 -0.00041 0.00075
Mn3 -0.00165 0.00308 -0.00023
Mn4 0.00066 -0.00072 -0.00031
Mn5 0.00009 0.00672 -0.00205
Mn6 0.00097 -0.00111 0.00110
Mn7 -0.00078 -0.00051 0.00094
Mn8 -0.00025 -0.00080 0.00007

S7 moved by -0.00211 -0.01485 0.00001; energy -73788.797989
O1 -0.00052 -0.00118 0.00091
O2 -0.00090 -0.00071 0.00099
O3 -0.02103 -0.00899 0.00386
O4 -0.00036 0.00032 -0.00293
Si1 0.00097 -0.00101 0.00237
Si2 0.00712 -0.01872 0.00377
Si3 0.00108 0.00224 0.00091
Si4 -0.03248 -0.04133 0.05085
Si5 0.00120 0.00080 -0.00067
Si6 -0.00070 0.00038 -0.00042
Si7 0.00100 0.00089 0.00160
Si8 0.00068 -0.00030 -0.00102
Si9 0.00206 0.00599 -0.00210
Si10 0.00020 -0.00086 0.00030
Si11 -0.00002 0.00039 0.00249
Si12 0.00028 -0.00039 0.00225
S1 -0.00734 -0.00151 0.00110
S2 -0.00119 0.00165 -0.00279
S3 0.00089 -0.00112 -0.00034
S4 -0.00061 0.00042 0.00028
S5 -0.00052 0.00074 -0.00173
S6 -0.00498 0.00353 0.00149
S7 0.04873 0.07309 -0.05922
S8 -0.00243 -0.00142 0.01037
S9 0.00979 -0.00088 -0.00033
S10 -0.00017 -0.00001 -0.00079
S11 0.00454 0.00300 -0.00682
S12 0.00046 -0.00044 0.00011
S13 -0.00019 0.00025 -0.00078
S14 0.00050 0.00053 -0.00093
S15 0.00005 -0.00032 0.00154
S16 0.00086 -0.00045 -0.00080
S17 0.00110 -0.00132 -0.00096
S18 -0.00165 0.00014 -0.00098
S19 0.00131 0.00053 0.00081
S20 0.00003 0.00057 -0.00106
S21 0.00035 0.00077 -0.00033
S22 -0.00211 -0.00074 0.00054
S23 0.00010 0.00038 0.00014
S24 0.00024 0.00011 0.00121
S25 0.00058 -0.00048 -0.00112
S26 -0.00048 0.00135 0.00048
S27 -0.00173 -0.00017 -0.00046
S28 -0.00072 -0.00152 -0.00009
S29 0.00061 -0.00084 0.00032
S30 -0.00012 0.00013 0.00027
S31 -0.00136 -0.00577 -0.00058
S32 -0.00018 0.00115 -0.00103
S33 -0.00039 0.00019 0.00076
S34 0.00072 -0.00049 0.00043
S35 0.00054 -0.00008 -0.00162
S36 0.00066 -0.00096 -0.00082
Mn1 -0.00004 -0.00028 -0.00025
Mn2 0.00009 -0.00087 0.00042
Mn3 0.00226 -0.00276 -0.00119
Mn4 -0.00072 0.00043 0.00028
Mn5 -0.00154 -0.00666 0.00138
Mn6 -0.00280 0.00246 -0.00006
Mn7 -0.00107 0.00039 -0.00010
Mn8 -0.00063 -0.00024 0.00003

S7 moved by 0.00461 0.00298 0.01396; energy -73788.797497
O1 -0.00104 -0.00240 0.00261
O2 -0.00127 -0.00119 0.00178
O3 -0.00649 -0.00532 -0.00423
O4 0.00216 0.00481 -0.00418
Si1 0.00101 -0.00284 -0.00018
Si2 0.08063 -0.00655 0.06001
Si3 0.00059 0.00172 -0.00357
Si4 -0.02278 -0.02478 0.07197
Si5 0.00125 0.00081 -0.00196
Si6 -0.00061 0.00051 -0.00139
Si7 0.00106 -0.00045 0.00223
Si8 0.00116 0.00047 -0.00184
Si9 -0.00051 0.00080 -0.00029
Si10 -0.00008 -0.00088 -0.00038
Si11 -0.00110 -0.00292 0.00420
Si12 -0.00331 -0.00412 -0.00128
S1 0.01068 0.00692 -0.00296
S2 -0.00271 0.00188 0.00911
S3 0.00572 0.00208 0.00585
S4 0.00054 0.00037 0.00168
S5 -0.00097 -0.00021 0.00067
S6 0.01033 -0.00412 -0.00154
S7 -0.06392 0.03422 -0.14039
S8 -0.00281 -0.00574 0.00515
S9 -0.00092 0.00040 -0.00553
S10 0.00019 0.00098 0.00067
S11 -0.00870 0.00078 0.00539
S12 -0.00005 0.00023 0.00011
S13 0.00022 0.00030 -0.00027
S14 0.00037 0.00023 -0.00073
S15 0.00064 -0.00028 0.00196
S16 -0.00015 -0.00040 0.00105
S17 0.00074 -0.00036 -0.00134
S18 -0.00165 0.00027 -0.00032
S19 0.00141 0.00075 0.00119
S20 -0.00052 0.00160 -0.00175
S21 0.00055 0.00043 -0.00050
S22 -0.00114 -0.00008 0.00025
S23 0.00005 0.00088 -0.00003
S24 0.00009 -0.00002 0.00149
S25 0.00051 -0.00053 -0.00092
S26 -0.00021 0.00110 0.00061
S27 -0.00180 -0.00033 -0.00013
S28 -0.00054 -0.00091 0.00011
S29 0.00063 -0.00066 0.00053
S30 0.00028 -0.00018 0.00018
S31 0.00038 0.00361 -0.00112
S32 0.00008 0.00072 -0.00015
S33 -0.00056 0.00075 0.00053
S34 0.00086 0.00003 0.00005
S35 -0.00033 0.00053 0.00083
S36 0.00057 0.00051 -0.00084
Mn1 0.00010 -0.00072 -0.00052
Mn2 -0.00038 0.00044 -0.00028
Mn3 0.00031 -0.00030 -0.00334
Mn4 -0.00007 -0.00131 0.00215
Mn5 0.00400 -0.00297 -0.00367
Mn6 -0.00101 0.00181 0.00394
Mn7 -0.00117 0.00036 0.00031
Mn8 -0.00026 -0.00075 -0.00100

S7 moved by -0.00461 -0.00298 -0.01396; energy -73788.797551
O1 0.00027 -0.00027 -0.00007
O2 -0.00083 -0.00091 0.00093
O3 0.00650 0.00296 0.00103
O4 -0.00021 0.00007 -0.00311
Si1 -0.00060 0.00200 0.00364
Si2 -0.07655 0.00456 -0.05606
Si3 -0.00053 0.00258 0.00219
Si4 0.02282 0.02376 -0.06821
Si5 0.00047 0.00166 -0.00026
Si6 -0.00063 0.00050 -0.00037
Si7 0.00043 -0.00005 -0.00078
Si8 0.00086 -0.00086 -0.00002
Si9 -0.00092 -0.00162 0.00042
Si10 0.00018 -0.00150 0.00126
Si11 0.00076 -0.00058 0.00128
Si12 -0.00127 0.00191 0.00299
S1 -0.00981 -0.00719 0.00364
S2 0.00076 -0.00163 -0.01033
S3 -0.00254 -0.00281 -0.00308
S4 0.00063 0.00021 -0.00073
S5 0.00011 0.00059 -0.00175
S6 -0.01081 0.00452 0.00352
S7 0.06226 -0.03187 0.13603
S8 0.00373 0.00611 -0.00503
S9 -0.00058 0.00051 0.00396
S10 0.00024 -0.00145 -0.00200
S11 0.00931 -0.00082 -0.00729
S12 0.00089 -0.00017 0.00020
S13 -0.00044 0.00029 -0.00112
S14 0.00048 0.00045 -0.00104
S15 -0.00006 -0.00053 0.00126
S16 0.00215 -0.00085 -0.00197
S17 0.00103 -0.00118 -0.00036
S18 -0.00134 -0.00067 -0.00179
S19 0.00117 0.00058 0.00055
S20 -0.00029 0.00170 -0.00055
S21 0.00064 0.00047 -0.00048
S22 0.00000 0.00027 0.00063
S23 0.00002 0.00086 -0.00008
S24 -0.00007 0.00009 0.00095
S25 0.00054 -0.00028 -0.00157
S26 -0.00058 0.00182 -0.00007
S27 -0.00184 0.00012 -0.00078
S28 -0.00051 -0.00040 0.00085
S29 0.00053 -0.00047 -0.00016
S30 -0.00006 0.00016 0.00048
S31 -0.00035 -0.00450 0.00099
S32 -0.00021 0.00097 -0.00097
S33 -0.00050 0.00029 0.00113
S34 0.00039 -0.00016 0.00096
S35 0.00101 -0.00067 -0.00216
S36 0.00016 -0.00005 -0.00009
Mn1 0.00014 -0.00051 0.00023
Mn2 0.00043 -0.00174 0.00145
Mn3 0.00029 0.00063 0.00194
Mn4 -0.00002 0.00103 -0.00219
Mn5 -0.00555 0.00330 0.00321
Mn6 -0.00078 -0.00046 -0.00291
Mn7 -0.00067 -0.00049 0.00053
Mn8 -0.00063 -0.00028 0.00110

S8 moved by 0.01500 0.00002 0.00001; energy -73788.797775
O1 0.00082 -0.00081 0.00155
O2 -0.00144 -0.00165 0.00151
O3 0.00049 0.00029 -0.00259
O4 0.00121 0.00440 -0.00352
Si1 -0.00063 -0.00078 0.00251
Si2 0.00112 -0.00468 0.00387
Si3 -0.00321 0.00266 -0.00321
Si4 0.05289 -0.04915 0.04285
Si5 0.00091 0.00199 -0.00088
Si6 0.00011 0.00095 -0.00080
Si7 -0.00082 0.00180 0.00304
Si8 0.00044 -0.00055 -0.00080
Si9 -0.00276 -0.00073 0.00079
Si10 0.00056 -0.00111 -0.00002
Si11 -0.00159 -0.00220 0.00285
Si12 0.00342 -0.00920 -0.00292
S1 0.00681 -0.00070 0.01452
S2 -0.00083 0.00018 -0.00105
S3 -0.00074 0.00156 0.00102
S4 0.00584 0.00082 -0.00446
S5 0.00035 -0.00075 0.00065
S6 0.00523 0.00381 0.00063
S7 -0.00357 0.00372 -0.00489
S8 -0.10872 0.10201 -0.00888
S9 0.00111 0.00188 -0.00493
S10 0.00065 -0.00029 -0.00056
S11 0.00630 -0.01853 0.00487
S12 0.00029 0.00036 0.00043
S13 -0.00045 0.00015 -0.00056
S14 0.00039 0.00010 -0.00102
S15 0.00001 -0.00038 0.00134
S16 0.00165 -0.00080 -0.00118
S17 0.00273 -0.00263 -0.00104
S18 -0.00165 -0.00018 -0.00155
S19 0.00118 0.00051 0.00088
S20 0.00209 -0.00312 -0.00227
S21 0.00061 0.00050 -0.00045
S22 0.00045 -0.00023 0.00074
S23 0.00023 0.00083 -0.00014
S24 0.00012 0.00003 0.00122
S25 0.00057 -0.00035 -0.00099
S26 -0.00052 0.00146 0.00047
S27 -0.00168 -0.00017 -0.00032
S28 -0.00004 -0.00107 0.00005
S29 0.00042 -0.00036 0.00016
S30 0.00030 -0.00018 0.00039
S31 -0.00370 0.00001 -0.00175
S32 -0.00048 0.00139 0.00047
S33 -0.00071 0.00025 0.00068
S34 0.00170 -0.00036 0.00012
S35 0.00073 -0.00029 -0.00155
S36 0.00062 -0.00027 -0.00022
Mn1 -0.00032 0.00016 -0.00151
Mn2 0.00002 -0.00054 0.00053
Mn3 0.00722 -0.00965 -0.00712
Mn4 -0.00213 0.00279 -0.00203
Mn5 0.00021 0.00015 0.00191
Mn6 0.02738 -0.02254 -0.02812
Mn7 -0.00100 0.00015 0.00032
Mn8 -0.00017 -0.00070 0.00089

S8 moved by -0.01500 -0.00002 -0.00001; energy -73788.797765
O1 -0.00158 -0.00185 0.00098
O2 -0.00066 -0.00045 0.00121
O3 -0.00043 -0.00263 -0.00073
O4 0.00074 0.00049 -0.00377
Si1 0.00105 -0.00008 0.00096
Si2 -0.00030 0.00323 0.00012
Si3 0.00325 0.00163 0.00182
Si4 -0.05147 0.05048 -0.04094
Si5 0.00082 0.00049 -0.00134
Si6 -0.00134 0.00007 -0.00096
Si7 0.00230 -0.00228 -0.00157
Si8 0.00156 0.00015 -0.00106
Si9 0.00134 -0.00011 -0.00066
Si10 -0.00045 -0.00126 0.00089
Si11 0.00124 -0.00130 0.00262
Si12 -0.00803 0.00700 0.00461
S1 -0.00596 0.00050 -0.01411
S2 -0.00116 0.00010 0.00004
S3 0.00387 -0.00229 0.00167
S4 -0.00469 -0.00026 0.00550
S5 -0.00118 0.00111 -0.00172
S6 -0.00593 -0.00328 0.00122
S7 0.00397 -0.00319 0.00113
S8 0.10878 -0.10229 0.01149
S9 -0.00253 -0.00095 0.00329
S10 -0.00022 -0.00018 -0.00077
S11 -0.00549 0.01863 -0.00676
S12 0.00054 -0.00031 -0.00012
S13 0.00022 0.00043 -0.00082
S14 0.00046 0.00058 -0.00074
S15 0.00057 -0.00043 0.00187
S16 0.00034 -0.00046 0.00027
S17 -0.00094 0.00109 -0.00066
S18 -0.00135 -0.00022 -0.00058
S19 0.00140 0.00082 0.00086
S20 -0.00289 0.00638 -0.00005
S21 0.00058 0.00041 -0.00052
S22 -0.00159 0.00041 0.00014
S23 -0.00017 0.00090 0.00004
S24 -0.00009 0.00005 0.00122
S25 0.00049 -0.00047 -0.00148
S26 -0.00027 0.00144 0.00007
S27 -0.00196 -0.00004 -0.00059
S28 -0.00101 -0.00025 0.00090
S29 0.00074 -0.00076 0.00022
S30 -0.00008 0.00017 0.00027
S31 0.00372 -0.00086 0.00162
S32 0.00035 0.00029 -0.00160
S33 -0.00035 0.00080 0.00098
S34 -0.00044 0.00023 0.00088
S35 -0.00005 0.00015 0.00021
S36 0.00011 0.00073 -0.00072
Mn1 0.00056 -0.00138 0.00120
Mn2 0.00002 -0.00075 0.00063
Mn3 -0.00664 0.01027 0.00601
Mn4 0.00206 -0.00306 0.00200
Mn5 -0.00179 0.00025 -0.00231
Mn6 -0.02847 0.02276 0.02785
Mn7 -0.00085 -0.00027 0.00052
Mn8 -0.00071 -0.00034 -0.00078

S8 moved by 0.00211 0.01485 -0.00001; energy -73788.797633
O1 -0.00074 -0.00168 0.00157
O2 -0.00076 -0.00064 0.00149
O3 0.00100 -0.00112 -0.00189
O4 0.00187 0.00278 -0.00394
Si1 0.00047 0.00063 0.00115
Si2 -0.00472 0.00225 0.00253
Si3 0.00015 0.00227 -0.00133
Si4 -0.04256 0.08812 -0.06386
Si5 0.00051 0.00047 -0.00195
Si6 -0.00101 0.00002 -0.00111
Si7 0.00226 -0.00307 -0.00143
Si8 0.00169 -0.00006 -0.00089
Si9 0.00020 -0.00167 0.00014
Si10 -0.00055 -0.00164 0.00106
Si11 0.00024 -0.00327 0.00264
Si12 -0.00712 0.00164 0.00022
S1 0.00206 -0.00474 0.00052
S2 -0.00096 -0.00033 -0.00046
S3 0.00195 0.00219 0.00031
S4 0.00125 -0.00064 0.00031
S5 -0.00113 -0.00101 0.00009
S6 0.00402 0.00138 0.00078
S7 0.00156 0.00214 -0.00959
S8 0.08774 -0.14130 0.04447
S9 -0.00054 -0.00227 0.00038
S10 0.00034 -0.00059 -0.00070
S11 -0.01611 0.02316 -0.00793
S12 0.00044 0.00039 0.00045
S13 0.00010 0.00052 -0.00077
S14 0.00021 0.00042 -0.00073
S15 0.00064 -0.00042 0.00191
S16 0.00075 -0.00063 0.00027
S17 -0.00118 0.00208 -0.00079
S18 -0.00151 -0.00001 0.00074
S19 0.00135 0.00087 0.00097
S20 -0.00396 0.00773 -0.00002
S21 0.00073 0.00023 -0.00055
S22 -0.00145 0.00051 -0.00014
S23 -0.00017 0.00116 -0.00012
S24 -0.00022 0.00003 0.00123
S25 0.00062 -0.00027 -0.00161
S26 -0.00033 0.00168 -0.00009
S27 -0.00199 0.00014 -0.00057
S28 -0.00083 0.00013 0.00092
S29 0.00066 -0.00051 0.00008
S30 0.00052 -0.00013 0.00047
S31 0.00148 -0.00005 0.00613
S32 0.00027 0.00012 -0.00058
S33 -0.00055 0.00136 0.00082
S34 -0.00016 0.00041 0.00084
S35 0.00013 -0.00028 -0.00010
S36 0.00018 0.00131 -0.00066
Mn1 0.00060 -0.00173 0.00099
Mn2 0.00004 -0.00090 0.00082
Mn3 -0.00948 0.01389 0.00897
Mn4 0.00161 -0.00470 0.00286
Mn5 -0.00075 0.00283 -0.00096
Mn6 -0.01780 0.01146 0.01617
Mn7 -0.00080 -0.00056 0.00070
Mn8 -0.00023 -0.00012 -0.00024

S8 moved by -0.00211 -0.01485 0.00001; energy -73788.797633
O1 -0.00003 -0.00098 0.00097
O2 -0.00135 -0.00147 0.00123
O3 -0.00094 -0.00122 -0.00143
O4 0.00009 0.00212 -0.00336
Si1 -0.00005 -0.00149 0.00232
Si2 0.00551 -0.00366 0.00142
Si3 -0.00009 0.00202 -0.00004
Si4 0.04147 -0.08641 0.06388
Si5 0.00121 0.00202 -0.00027
Si6 -0.00022 0.00099 -0.00066
Si7 -0.00078 0.00258 0.00292
Si8 0.00031 -0.00034 -0.00096
Si9 -0.00161 0.00084 -0.00002
Si10 0.00065 -0.00074 -0.00019
Si11 -0.00058 -0.00023 0.00284
Si12 0.00256 -0.00391 0.00148
S1 -0.00108 0.00451 0.00019
S2 -0.00103 0.00061 -0.00055
S3 0.00123 -0.00292 0.00239
S4 -0.00004 0.00123 0.00061
S5 0.00027 0.00138 -0.00117
S6 -0.00474 -0.00092 0.00109
S7 -0.00115 -0.00161 0.00571
S8 -0.08427 0.13943 -0.04112
S9 -0.00091 0.00319 -0.00193
S10 0.00009 0.00013 -0.00063
S11 0.01647 -0.02278 0.00600
S12 0.00040 -0.00033 -0.00013
S13 -0.00032 0.00007 -0.00061
S14 0.00064 0.00026 -0.00104
S15 -0.00007 -0.00039 0.00130
S16 0.00124 -0.00063 -0.00118
S17 0.00295 -0.00362 -0.00091
S18 -0.00147 -0.00040 -0.00286
S19 0.00123 0.00047 0.00077
S20 0.00321 -0.00451 -0.00230
S21 0.00046 0.00067 -0.00042
S22 0.00030 -0.00033 0.00101
S23 0.00023 0.00057 0.00002
S24 0.00025 0.00004 0.00121
S25 0.00043 -0.00054 -0.00086
S26 -0.00046 0.00122 0.00063
S27 -0.00165 -0.00035 -0.00034
S28 -0.00022 -0.00146 0.00003
S29 0.00050 -0.00061 0.00030
S30 -0.00031 0.00012 0.00019
S31 -0.00145 -0.00081 -0.00635
S32 -0.00040 0.00156 -0.00053
S33 -0.00051 -0.00033 0.00084
S34 0.00141 -0.00054 0.00016
S35 0.00055 0.00014 -0.00124
S36 0.00055 -0.00085 -0.00028
Mn1 -0.00036 0.00050 -0.00131
Mn2 0.00000 -0.00039 0.00035
Mn3 0.00966 -0.01338 -0.00993
Mn4 -0.00168 0.00440 -0.00285
Mn5 -0.00086 -0.00243 0.00054
Mn6 0.01647 -0.01003 -0.01544
Mn7 -0.00105 0.00044 0.00015
Mn8 -0.00066 -0.00092 0.00035

S8 moved by 0.00461 0.00298 0.01396; energy -73788.797496
O1 -0.00240 -0.00284 0.00202
O2 -0.00077 0.00005 0.00138
O3 -0.00216 -0.00297 -0.00162
O4 0.00290 0.00574 -0.00438
Si1 0.00087 -0.00098 -0.00059
Si2 0.00629 0.00122 0.00638
Si3 0.00457 0.00119 0.00106
Si4 0.04675 -0.06171 0.09719
Si5 0.00208 -0.00294 -0.00325
Si6 -0.00106 0.00030 -0.00034
Si7 0.00085 -0.00038 0.00232
Si8 0.00096 0.00076 -0.00248
Si9 -0.00009 0.00084 -0.00085
Si10 -0.00007 -0.00067 -0.00055
Si11 -0.00109 -0.00383 0.00467
Si12 -0.00421 -0.00684 -0.00423
S1 0.01130 -0.00312 0.01132
S2 -0.00142 0.00026 0.00101
S3 0.00086 0.00015 0.00049
S4 -0.00596 0.00038 0.00372
S5 -0.00040 0.00004 -0.00055
S6 0.00116 0.00136 -0.00066
S7 -0.00216 -0.00771 0.00332
S8 -0.02117 0.03989 -0.15734
S9 -0.00231 0.00053 -0.00082
S10 -0.00063 0.00065 -0.00017
S11 -0.00371 0.00563 -0.00783
S12 -0.00016 0.00103 0.00083
S13 0.00011 0.00028 -0.00067
S14 0.00026 0.00034 -0.00096
S15 0.00078 0.00051 0.00296
S16 -0.00002 0.00023 0.00117
S17 0.00080 -0.00058 -0.00123
S18 -0.00273 0.00345 0.00399
S19 0.00144 0.00062 0.00100
S20 -0.00044 0.00119 -0.00258
S21 0.00064 0.00054 -0.00048
S22 -0.00099 -0.00015 0.00043
S23 -0.00003 0.00073 0.00020
S24 0.00013 -0.00009 0.00162
S25 0.00056 -0.00064 -0.00086
S26 -0.00025 0.00101 0.00083
S27 -0.00174 -0.00030 -0.00018
S28 -0.00053 -0.00091 0.00020
S29 0.00075 -0.00106 0.00093
S30 0.00036 -0.00014 0.00021
S31 -0.00038 0.00316 0.00756
S32 0.00002 0.00038 0.00080
S33 -0.00052 0.00079 0.00042
S34 0.00080 0.00015 -0.00005
S35 -0.00045 0.00046 0.00112
S36 0.00050 0.00068 -0.00082
Mn1 0.00002 -0.00053 0.00018
Mn2 0.00004 -0.00041 -0.00004
Mn3 -0.00356 0.00672 0.00984
Mn4 0.00007 -0.00117 0.00120
Mn5 0.00094 0.00011 -0.00342
Mn6 -0.02431 0.01827 0.02932
Mn7 -0.00092 0.00024 -0.00027
Mn8 -0.00017 0.00006 -0.00245

S8 moved by -0.00461 -0.00298 -0.01396; energy -73788.797479
O1 0.00161 0.00015 0.00052
O2 -0.00133 -0.00213 0.00133
O3 0.00224 0.00062 -0.00170
O4 -0.00095 -0.00087 -0.00289
Si1 -0.00045 0.00011 0.00404
Si2 -0.00555 -0.00258 -0.00240
Si3 -0.00446 0.00311 -0.00241
Si4 -0.04746 0.06582 -0.09654
Si5 -0.00034 0.00537 0.00104
Si6 -0.00018 0.00071 -0.00140
Si7 0.00064 -0.00013 -0.00090
Si8 0.00106 -0.00114 0.00062
Si9 -0.00133 -0.00170 0.00096
Si10 0.00016 -0.00170 0.00143
Si11 0.00075 0.00034 0.00080
Si12 -0.00042 0.00467 0.00590
S1 -0.01063 0.00300 -0.01085
S2 -0.00057 0.00002 -0.00201
S3 0.00230 -0.00092 0.00220
S4 0.00706 0.00020 -0.00276
S5 -0.00044 0.00034 -0.00053
S6 -0.00195 -0.00093 0.00250
S7 0.00263 0.00840 -0.00719
S8 0.02413 -0.04391 0.16000
S9 0.00085 0.00036 -0.00072
S10 0.00105 -0.00110 -0.00115
S11 0.00454 -0.00583 0.00598
S12 0.00099 -0.00097 -0.00051
S13 -0.00033 0.00031 -0.00071
S14 0.00058 0.00034 -0.00081
S15 -0.00020 -0.00131 0.00027
S16 0.00200 -0.00148 -0.00206
S17 0.00096 -0.00094 -0.00046
S18 -0.00027 -0.00379 -0.00600
S19 0.00114 0.00071 0.00074
S20 -0.00041 0.00218 0.00027
S21 0.00055 0.00036 -0.00050
S22 -0.00015 0.00034 0.00045
S23 0.00009 0.00100 -0.00030
S24 -0.00011 0.00016 0.00082
S25 0.00050 -0.00018 -0.00161
S26 -0.00054 0.00189 -0.00029
S27 -0.00190 0.00008 -0.00073
S28 -0.00052 -0.00040 0.00076
S29 0.00042 -0.00008 -0.00055
S30 -0.00014 0.00012 0.00046
S31 0.00045 -0.00413 -0.00784
S32 -0.00014 0.00129 -0.00192
S33 -0.00054 0.00026 0.00124
S34 0.00045 -0.00028 0.00106
S35 0.00112 -0.00060 -0.00245
S36 0.00023 -0.00021 -0.00011
Mn1 0.00022 -0.00070 -0.00046
Mn2 0.00001 -0.00089 0.00121
Mn3 0.00360 -0.00584 -0.01078
Mn4 -0.00014 0.00089 -0.00124
Mn5 -0.00255 0.00030 0.00299
Mn6 0.02335 -0.01729 -0.02845
Mn7 -0.00093 -0.00036 0.00110
Mn8 -0.00071 -0.00107 0.00254

S9 moved by 0.01500 0.00002 0.00001; energy -73788.797518
O1 -0.00054 -0.00196 0.00186
O2 -0.00086 -0.00081 0.00080
O3 -0.00296 0.01282 -0.00549
O4 0.00311 0.00339 -0.00435
Si1 0.00003 -0.00189 0.00104
Si2 0.05317 -0.06831 -0.01397
Si3 -0.00054 0.00333 -0.00252
Si4 -0.00410 -0.00298 0.00612
Si5 0.00119 0.00177 -0.00045
Si6 -0.00062 0.00031 -0.00066
Si7 0.00087 -0.00011 0.00012
Si8 0.00130 0.00020 -0.00115
Si9 -0.00355 -0.00382 0.00087
Si10 -0.00006 -0.00095 0.00029
Si11 -0.00186 -0.00239 0.00328
Si12 -0.00665 0.00075 0.00044
S1 0.00278 0.00095 0.00119
S2 -0.00109 0.00047 0.00019
S3 0.00028 0.00123 0.00508
S4 0.00169 0.00029 0.00074
S5 0.00010 0.00085 0.00148
S6 0.00009 -0.00022 0.00402
S7 0.01585 -0.01241 -0.00459
S8 0.00231 0.00015 -0.00224
S9 -0.14135 0.04052 0.00362
S10 0.00044 0.00037 0.00040
S11 0.00139 -0.00042 -0.00263
S12 -0.00024 0.00052 0.00001
S13 -0.00009 0.00033 -0.00061
S14 0.00044 0.00030 -0.00097
S15 0.00073 -0.00070 0.00100
S16 0.00097 -0.00056 -0.00055
S17 0.00092 -0.00073 -0.00073
S18 -0.00145 -0.00038 -0.00134
S19 0.00132 0.00066 0.00089
S20 -0.00069 0.00101 -0.00041
S21 0.00082 0.00038 -0.00063
S22 0.00027 0.00017 0.00056
S23 0.00019 0.00120 -0.00028
S24 -0.00014 -0.00003 0.00130
S25 0.00047 -0.00048 -0.00119
S26 -0.00028 0.00126 0.00035
S27 -0.00186 -0.00019 -0.00038
S28 -0.00020 0.00011 0.00084
S29 0.00066 -0.00064 0.00022
S30 0.00014 -0.00001 0.00027
S31 0.00881 0.00293 0.00180
S32 0.00031 0.00022 0.00006
S33 -0.00053 0.00059 0.00076
S34 0.00140 -0.00069 0.00057
S35 -0.00004 0.00033 -0.00093
S36 0.00099 0.00007 -0.00054
Mn1 0.00011 -0.00066 -0.00023
Mn2 -0.00004 -0.00035 0.00027
Mn3 -0.00006 0.00040 0.00067
Mn4 -0.00106 0.00058 -0.00009
Mn5 0.03412 0.00229 0.02757
Mn6 0.03562 0.02140 -0.02232
Mn7 -0.00146 0.00010 0.00051
Mn8 -0.00055 -0.00056 0.00005

S9 moved by -0.01500 -0.00002 -0.00001; energy -73788.797532
O1 -0.00024 -0.00072 0.00069
O2 -0.00123 -0.00128 0.00190
O3 0.00295 -0.01530 0.00218
O4 -0.00115 0.00150 -0.00294
Si1 0.00039 0.00101 0.00241
Si2 -0.05173 0.06805 0.01820
Si3 0.00062 0.00099 0.00114
Si4 0.00539 0.00293 -0.00288
Si5 0.00054 0.00070 -0.00175
Si6 -0.00062 0.00070 -0.00110
Si7 0.00066 -0.00037 0.00130
Si8 0.00073 -0.00059 -0.00071
Si9 0.00218 0.00301 -0.00076
Si10 0.00014 -0.00142 0.00059
Si11 0.00149 -0.00111 0.00218
Si12 0.00202 -0.00293 0.00127
S1 -0.00179 -0.00116 -0.00056
S2 -0.00090 -0.00020 -0.00117
S3 0.00292 -0.00197 -0.00230
S4 -0.00052 0.00028 0.00022
S5 -0.00096 -0.00046 -0.00256
S6 -0.00084 0.00054 -0.00221
S7 -0.01572 0.01328 0.00074
S8 -0.00133 0.00031 0.00232
S9 0.14139 -0.03941 -0.00491
S10 -0.00001 -0.00083 -0.00171
S11 -0.00064 0.00033 0.00076
S12 0.00106 -0.00046 0.00030
S13 -0.00013 0.00026 -0.00078
S14 0.00041 0.00038 -0.00080
S15 -0.00015 -0.00011 0.00220
S16 0.00101 -0.00069 -0.00035
S17 0.00084 -0.00081 -0.00095
S18 -0.00154 -0.00002 -0.00076
S19 0.00126 0.00067 0.00085
S20 -0.00013 0.00231 -0.00190
S21 0.00037 0.00052 -0.00034
S22 -0.00142 0.00001 0.00032
S23 -0.00013 0.00054 0.00017
S24 0.00016 0.00011 0.00114
S25 0.00058 -0.00034 -0.00128
S26 -0.00050 0.00165 0.00019
S27 -0.00178 -0.00003 -0.00053
S28 -0.00086 -0.00143 0.00011
S29 0.00050 -0.00049 0.00015
S30 0.00008 0.00000 0.00039
S31 -0.00884 -0.00391 -0.00199
S32 -0.00043 0.00145 -0.00117
S33 -0.00053 0.00045 0.00090
S34 -0.00014 0.00052 0.00045
S35 0.00070 -0.00045 -0.00039
S36 -0.00025 0.00039 -0.00040
Mn1 0.00014 -0.00057 -0.00006
Mn2 0.00008 -0.00094 0.00090
Mn3 0.00065 -0.00005 -0.00209
Mn4 0.00099 -0.00086 0.00006
Mn5 -0.03672 -0.00209 -0.02956
Mn6 -0.03827 -0.02119 0.02445
Mn7 -0.00040 -0.00021 0.00034
Mn8 -0.00033 -0.00047 0.00005

S9 moved by 0.00211 0.01485 -0.00001; energy -73788.797002
O1 -0.00046 -0.00174 0.00181
O2 -0.00120 -0.00120 0.00152
O3 0.00499 0.03812 -0.01136
O4 0.00375 0.00374 -0.00519
Si1 -0.00132 0.00154 0.00019
Si2 -0.04685 0.13622 0.02577
Si3 -0.00094 0.00170 -0.00269
Si4 0.00371 0.00574 -0.00413
Si5 0.00114 0.00138 -0.00159
Si6 -0.00037 0.00046 -0.00100
Si7 0.00001 -0.00379 -0.00142
Si8 0.00138 0.00016 -0.00077
Si9 -0.00896 -0.01116 0.00365
Si10 0.00002 -0.00178 0.00040
Si11 0.00045 -0.00403 0.00400
Si12 -0.00880 0.00492 0.00214
S1 0.00026 -0.00246 -0.00023
S2 -0.00096 -0.00077 -0.00056
S3 -0.00210 0.00350 0.00350
S4 0.00103 0.00041 0.00102
S5 -0.00049 -0.00120 -0.00008
S6 0.00026 0.00789 0.00958
S7 -0.01199 0.00184 0.00170
S8 0.00216 -0.00271 -0.00005
S9 0.02215 -0.21818 -0.02179
S10 0.00096 -0.00021 0.00015
S11 0.00022 -0.00095 0.00064
S12 0.00025 0.00083 0.00030
S13 0.00005 0.00068 -0.00063
S14 0.00028 0.00015 -0.00092
S15 0.00091 -0.00049 0.00166
S16 0.00094 -0.00096 0.00003
S17 0.00032 0.00077 -0.00073
S18 -0.00159 -0.00039 -0.00081
S19 0.00125 0.00082 0.00090
S20 -0.00073 0.00625 -0.00303
S21 0.00111 -0.00007 -0.00092
S22 0.00114 0.00119 0.00039
S23 0.00029 0.00210 -0.00067
S24 -0.00040 -0.00003 0.00122
S25 0.00050 -0.00035 -0.00144
S26 -0.00040 0.00163 0.00014
S27 -0.00189 -0.00010 -0.00060
S28 0.00048 0.00256 0.00198
S29 0.00054 -0.00016 0.00021
S30 0.00041 -0.00016 0.00031
S31 0.01379 -0.00035 0.00212
S32 0.00044 -0.00050 -0.00025
S33 -0.00070 0.00095 0.00066
S34 -0.00002 0.00235 0.00059
S35 0.00040 0.00004 0.00353
S36 0.00010 0.00125 -0.00038
Mn1 0.00073 -0.00151 0.00123
Mn2 -0.00015 -0.00042 0.00056
Mn3 -0.00001 0.00112 -0.00088
Mn4 0.00004 -0.00117 -0.00047
Mn5 0.00450 0.00875 0.00378
Mn6 0.02002 0.02004 -0.01294
Mn7 -0.00097 -0.00125 0.00043
Mn8 0.00036 -0.00102 -0.00060

S9 moved by -0.00211 -0.01485 0.00001; energy -73788.797034
O1 -0.00032 -0.00093 0.00073
O2 -0.00091 -0.00091 0.00120
O3 -0.00494 -0.03945 0.00779
O4 -0.00180 0.00114 -0.00210
Si1 0.00175 -0.00240 0.00324
Si2 0.04320 -0.12870 -0.01954
Si3 0.00100 0.00258 0.00130
Si4 -0.00242 -0.00578 0.00740
Si5 0.00059 0.00109 -0.00063
Si6 -0.00087 0.00055 -0.00077
Si7 0.00146 0.00330 0.00286
Si8 0.00065 -0.00055 -0.00109
Si9 0.00748 0.01027 -0.00350
Si10 0.00007 -0.00059 0.00048
Si11 -0.00080 0.00053 0.00147
Si12 0.00417 -0.00713 -0.00042
S1 0.00067 0.00222 0.00085
S2 -0.00102 0.00104 -0.00042
S3 0.00526 -0.00419 -0.00071
S4 0.00014 0.00017 -0.00006
S5 -0.00037 0.00158 -0.00103
S6 -0.00105 -0.00735 -0.00753
S7 0.01231 -0.00133 -0.00550
S8 -0.00116 0.00318 0.00009
S9 -0.01786 0.20958 0.01695
S10 -0.00053 -0.00025 -0.00147
S11 0.00053 0.00086 -0.00252
S12 0.00059 -0.00078 0.00002
S13 -0.00027 -0.00009 -0.00074
S14 0.00057 0.00053 -0.00085
S15 -0.00033 -0.00032 0.00157
S16 0.00104 -0.00029 -0.00092
S17 0.00145 -0.00231 -0.00096
S18 -0.00141 0.00000 -0.00128
S19 0.00133 0.00051 0.00084
S20 -0.00008 -0.00298 0.00076
S21 0.00008 0.00097 -0.00005
S22 -0.00226 -0.00100 0.00048
S23 -0.00022 -0.00035 0.00055
S24 0.00042 0.00010 0.00122
S25 0.00055 -0.00046 -0.00104
S26 -0.00038 0.00127 0.00040
S27 -0.00175 -0.00011 -0.00030
S28 -0.00152 -0.00385 -0.00102
S29 0.00062 -0.00097 0.00016
S30 -0.00019 0.00015 0.00035
S31 -0.01381 -0.00050 -0.00230
S32 -0.00057 0.00219 -0.00088
S33 -0.00035 0.00009 0.00099
S34 0.00130 -0.00253 0.00041
S35 0.00027 -0.00016 -0.00484
S36 0.00063 -0.00079 -0.00056
Mn1 -0.00049 0.00028 -0.00154
Mn2 0.00019 -0.00086 0.00060
Mn3 0.00062 -0.00077 -0.00054
Mn4 -0.00011 0.00088 0.00044
Mn5 -0.00603 -0.00823 -0.00410
Mn6 -0.02296 -0.01926 0.01493
Mn7 -0.00088 0.00113 0.00042
Mn8 -0.00123 -0.00002 0.00069

S9 moved by 0.00461 0.00298 0.01396; energy -73788.797810
O1 -0.00084 -0.00252 0.00284
O2 -0.00164 -0.00164 0.00220
O3 -0.00126 -0.00169 -0.00675
O4 0.00338 0.00379 -0.00494
Si1 -0.00152 -0.00047 -0.00228
Si2 -0.00590 0.03294 0.03041
Si3 -0.00038 0.00294 -0.00578
Si4 0.00055 -0.00254 0.00625
Si5 0.00140 0.00102 -0.00241
Si6 -0.00003 0.00066 -0.00152
Si7 0.00038 -0.00060 0.00235
Si8 0.00130 0.00051 -0.00187
Si9 -0.00182 -0.00193 0.00075
Si10 0.00005 -0.00123 -0.00040
Si11 -0.00077 -0.00307 0.00418
Si12 -0.00663 0.00202 0.00154
S1 0.00098 -0.00065 -0.00031
S2 -0.00004 -0.00081 0.00248
S3 -0.00301 0.00335 0.00602
S4 0.00190 0.00048 0.00243
S5 0.00215 -0.00055 0.00609
S6 0.00108 0.01347 0.01068
S7 0.00627 -0.00406 -0.00777
S8 -0.00250 0.00126 0.00024
S9 -0.03104 -0.04992 -0.08869
S10 0.00113 0.00113 0.00201
S11 0.00089 0.00024 -0.00243
S12 0.00020 0.00010 0.00048
S13 0.00017 0.00044 -0.00003
S14 0.00035 0.00015 -0.00075
S15 0.00041 -0.00025 0.00256
S16 0.00069 -0.00071 0.00043
S17 0.00115 -0.00032 -0.00132
S18 -0.00170 0.00011 -0.00041
S19 0.00126 0.00080 0.00111
S20 -0.00057 0.00088 -0.00140
S21 0.00057 0.00016 -0.00059
S22 -0.00032 0.00030 0.00022
S23 0.00010 0.00124 -0.00027
S24 0.00003 -0.00001 0.00152
S25 0.00044 -0.00044 -0.00094
S26 -0.00024 0.00128 0.00055
S27 -0.00180 -0.00032 -0.00010
S28 -0.00038 -0.00067 0.00021
S29 0.00053 -0.00035 0.00045
S30 0.00031 -0.00010 0.00021
S31 0.00871 0.00120 -0.00029
S32 0.00028 0.00046 -0.00068
S33 -0.00067 0.00085 0.00059
S34 0.00082 0.00080 0.00003
S35 -0.00010 0.00187 0.00557
S36 0.00049 0.00046 -0.00072
Mn1 -0.00001 -0.00074 -0.00077
Mn2 -0.00049 0.00070 -0.00051
Mn3 0.00050 -0.00069 -0.00179
Mn4 -0.00058 -0.00021 0.00057
Mn5 0.03179 0.00366 0.03221
Mn6 -0.00572 -0.00112 0.00931
Mn7 -0.00105 -0.00020 0.00057
Mn8 0.00079 -0.00142 -0.00135

S9 moved by -0.00461 -0.00298 -0.01396; energy -73788.797820
O1 0.00006 -0.00015 -0.00030
O2 -0.00046 -0.00045 0.00051
O3 0.00131 -0.00079 0.00347
O4 -0.00143 0.00109 -0.00234
Si1 0.00194 -0.00038 0.00575
Si2 0.00652 -0.03447 -0.02703
Si3 0.00048 0.00139 0.00441
Si4 0.00071 0.00247 -0.00293
Si5 0.00032 0.00145 0.00020
Si6 -0.00120 0.00034 -0.00024
Si7 0.00114 0.00010 -0.00091
Si8 0.00072 -0.00090 0.00000
Si9 0.00044 0.00113 -0.00064
Si10 0.00004 -0.00114 0.00128
Si11 0.00042 -0.00041 0.00128
Si12 0.00203 -0.00425 0.00016
S1 -0.00004 0.00044 0.00094
S2 -0.00197 0.00110 -0.00352
S3 0.00621 -0.00398 -0.00310
S4 -0.00073 0.00010 -0.00146
S5 -0.00292 0.00094 -0.00699
S6 -0.00184 -0.01283 -0.00864
S7 -0.00575 0.00455 0.00399
S8 0.00347 -0.00078 -0.00019
S9 0.03197 0.05101 0.08964
S10 -0.00071 -0.00159 -0.00332
S11 -0.00014 -0.00033 0.00054
S12 0.00063 -0.00004 -0.00017
S13 -0.00039 0.00015 -0.00135
S14 0.00050 0.00053 -0.00102
S15 0.00017 -0.00055 0.00065
S16 0.00129 -0.00054 -0.00133
S17 0.00061 -0.00121 -0.00037
S18 -0.00129 -0.00051 -0.00169
S19 0.00132 0.00053 0.00063
S20 -0.00024 0.00244 -0.00091
S21 0.00062 0.00074 -0.00038
S22 -0.00082 -0.00012 0.00067
S23 -0.00004 0.00049 0.00017
S24 -0.00001 0.00009 0.00092
S25 0.00061 -0.00037 -0.00154
S26 -0.00054 0.00163 -0.00001
S27 -0.00184 0.00011 -0.00081
S28 -0.00068 -0.00066 0.00074
S29 0.00064 -0.00078 -0.00008
S30 -0.00009 0.00009 0.00046
S31 -0.00873 -0.00208 0.00015
S32 -0.00041 0.00122 -0.00044
S33 -0.00039 0.00019 0.00107
S34 0.00044 -0.00096 0.00099
S35 0.00078 -0.00205 -0.00697
S36 0.00025 -0.00001 -0.00022
Mn1 0.00026 -0.00050 0.00047
Mn2 0.00053 -0.00201 0.00168
Mn3 0.00010 0.00104 0.00038
Mn4 0.00051 -0.00007 -0.00059
Mn5 -0.03593 -0.00350 -0.03479
Mn6 0.00406 0.00256 -0.00862
Mn7 -0.00080 0.00009 0.00027
Mn8 -0.00168 0.00040 0.00145

S10 moved by 0.01500 0.00002 0.00001; energy -73788.797088
O1 -0.00390 0.00991 -0.00006
O2 0.00338 0.00197 0.00011
O3 -0.00022 -0.00153 -0.00107
O4 0.00088 0.00257 -0.00360
Si1 0.11955 0.03513 0.07454
Si2 -0.00024 -0.00146 0.00037
Si3 0.06797 -0.06412 -0.02935
Si4 0.00068 -0.00027 0.00259
Si5 -0.00503 0.00371 -0.00458
Si6 -0.00329 -0.00108 0.00085
Si7 0.00095 -0.00012 0.00044
Si8 -0.00149 -0.00399 0.00143
Si9 -0.00035 -0.00001 -0.00018
Si10 -0.00111 -0.00079 0.00086
Si11 -0.00020 -0.00194 0.00277
Si12 -0.00191 -0.00159 0.00072
S1 0.00026 -0.00007 0.00025
S2 -0.00478 -0.00311 -0.00587
S3 0.00143 0.00093 0.00140
S4 0.00798 -0.00658 -0.00326
S5 -0.00531 0.00382 0.00703
S6 -0.00013 0.00032 0.00069
S7 0.00079 0.00059 -0.00217
S8 0.00091 0.00030 -0.00102
S9 -0.00049 0.00117 -0.00001
S10 -0.20048 0.01922 -0.05483
S11 0.00032 0.00017 -0.00178
S12 -0.00028 0.00065 0.00055
S13 0.00142 -0.00039 -0.00071
S14 0.00045 0.00048 -0.00122
S15 0.00135 -0.00055 0.00220
S16 0.01776 0.00558 0.00509
S17 0.00087 -0.00086 -0.00068
S18 0.00140 -0.00057 -0.00113
S19 0.00211 0.00045 0.00074
S20 -0.00035 0.00165 -0.00100
S21 0.00131 0.00068 -0.00048
S22 -0.00076 0.00001 0.00050
S23 -0.00015 0.00078 -0.00010
S24 -0.00042 0.00033 0.00073
S25 0.00112 -0.00033 -0.00151
S26 0.00007 0.00109 0.00018
S27 -0.00152 0.00076 -0.00056
S28 -0.00060 -0.00074 0.00051
S29 0.00102 -0.00139 0.00047
S30 0.00014 -0.00005 0.00054
S31 -0.00014 -0.00033 0.00008
S32 0.00010 0.00066 -0.00072
S33 -0.00031 0.00045 0.00068
S34 0.00051 -0.00010 0.00063
S35 0.00480 0.00117 0.00919
S36 0.00039 0.00020 -0.00048
Mn1 0.00017 -0.00070 -0.00027
Mn2 -0.00030 0.00013 0.00027
Mn3 -0.00188 -0.00092 0.00184
Mn4 0.00027 -0.00021 0.00005
Mn5 0.00080 -0.00230 -0.00096
Mn6 -0.00151 0.00071 0.00040
Mn7 -0.00093 0.00025 0.00013
Mn8 -0.00305 0.00027 -0.00124

S10 moved by -0.01500 -0.00002 -0.00001; energy -73788.797102
O1 0.00321 -0.01242 0.00261
O2 -0.00544 -0.00405 0.00260
O3 0.00030 -0.00081 -0.00225
O4 0.00107 0.00230 -0.00368
Si1 -0.11521 -0.03325 -0.06643
Si2 0.00100 0.00005 0.00361
Si3 -0.06826 0.06673 0.02719
Si4 0.00062 0.00021 0.00069
Si5 0.00672 -0.00118 0.00234
Si6 0.00208 0.00208 -0.00260
Si7 0.00054 -0.00037 0.00101
Si8 0.00346 0.00357 -0.00324
Si9 -0.00107 -0.00084 0.00030
Si10 0.00120 -0.00159 0.00001
Si11 -0.00013 -0.00155 0.00271
Si12 -0.00270 -0.00060 0.00098
S1 0.00067 -0.00016 0.00037
S2 0.00281 0.00338 0.00487
S3 0.00171 -0.00167 0.00132
S4 -0.00665 0.00699 0.00416
S5 0.00451 -0.00334 -0.00802
S6 -0.00065 0.00011 0.00119
S7 -0.00036 -0.00003 -0.00162
S8 0.00004 0.00018 0.00109
S9 -0.00094 -0.00027 -0.00155
S10 0.19676 -0.02112 0.04935
S11 0.00043 -0.00025 -0.00009
S12 0.00113 -0.00060 -0.00024
S13 -0.00164 0.00100 -0.00067
S14 0.00039 0.00021 -0.00055
S15 -0.00077 -0.00026 0.00102
S16 -0.01545 -0.00658 -0.00595
S17 0.00090 -0.00067 -0.00102
S18 -0.00446 0.00018 -0.00097
S19 0.00047 0.00089 0.00101
S20 -0.00046 0.00165 -0.00130
S21 -0.00012 0.00022 -0.00049
S22 -0.00038 0.00018 0.00038
S23 0.00021 0.00096 0.00000
S24 0.00045 -0.00025 0.00171
S25 -0.00006 -0.00047 -0.00097
S26 -0.00086 0.00182 0.00036
S27 -0.00212 -0.00096 -0.00035
S28 -0.00045 -0.00057 0.00045
S29 0.00014 0.00027 -0.00010
S30 0.00008 0.00004 0.00012
S31 0.00017 -0.00054 -0.00023
S32 -0.00023 0.00102 -0.00038
S33 -0.00075 0.00059 0.00098
S34 0.00075 -0.00003 0.00037
S35 -0.00409 -0.00131 -0.01038
S36 0.00034 0.00026 -0.00045
Mn1 0.00007 -0.00054 -0.00002
Mn2 0.00033 -0.00144 0.00088
Mn3 0.00248 0.00126 -0.00325
Mn4 -0.00034 -0.00008 -0.00007
Mn5 -0.00240 0.00271 0.00054
Mn6 -0.00029 0.00066 0.00063
Mn7 -0.00092 -0.00037 0.00071
Mn8 0.00217 -0.00131 0.00133

S10 moved by 0.00211 0.01485 -0.00001; energy -73788.797273
O1 0.00299 0.03154 0.00312
O2 0.00419 0.00296 -0.00021
O3 0.00010 -0.00112 -0.00082
O4 0.00053 0.00184 -0.00292
Si1 0.04221 0.03498 0.03523
Si2 -0.00074 -0.00114 -0.00042
Si3 -0.04097 0.09398 0.03663
Si4 0.00062 0.00098 0.00075
Si5 -0.00726 0.00401 -0.00520
Si6 -0.00106 -0.00204 0.00057
Si7 0.00096 -0.00050 0.00045
Si8 -0.00627 -0.00989 0.00785
Si9 -0.00058 -0.00058 0.00000
Si10 -0.00060 -0.00218 0.00197
Si11 0.00008 -0.00153 0.00221
Si12 -0.00221 -0.00109 -0.00098
S1 0.00050 0.00010 0.00082
S2 0.00327 0.00959 0.01252
S3 0.00069 0.00109 -0.00066
S4 -0.00706 -0.00025 0.00207
S5 -0.00235 0.00443 0.00753
S6 0.00078 0.00013 0.00169
S7 0.00036 0.00009 -0.00062
S8 0.00049 -0.00010 0.00091
S9 -0.00009 0.00048 0.00058
S10 -0.00995 -0.17440 -0.10328
S11 0.00022 -0.00039 -0.00089
S12 0.00134 0.00012 0.00015
S13 -0.00095 0.00251 -0.00153
S14 0.00015 0.00067 -0.00119
S15 0.00069 -0.00079 0.00210
S16 0.02029 0.00149 0.00526
S17 0.00083 -0.00078 -0.00077
S18 -0.00021 -0.00293 -0.00148
S19 0.00136 0.00165 0.00100
S20 -0.00035 0.00193 -0.00093
S21 0.00154 0.00018 -0.00014
S22 -0.00070 0.00009 0.00051
S23 -0.00004 0.00106 -0.00046
S24 -0.00043 0.00077 -0.00025
S25 0.00163 0.00038 -0.00199
S26 -0.00074 0.00229 -0.00010
S27 -0.00093 0.00327 -0.00135
S28 -0.00064 -0.00060 0.00052
S29 0.00054 -0.00047 -0.00027
S30 0.00019 -0.00033 0.00062
S31 0.00015 -0.00061 0.00069
S32 -0.00013 0.00077 0.00027
S33 -0.00041 0.00047 0.00062
S34 0.00055 0.00001 0.00064
S35 -0.00035 -0.00421 -0.00235
S36 0.00034 0.00031 -0.00036
Mn1 -0.00044 -0.00165 -0.00013
Mn2 0.00074 -0.00429 0.00269
Mn3 0.00072 0.00398 0.00047
Mn4 0.00009 -0.00016 -0.00002
Mn5 -0.00196 0.00239 -0.00327
Mn6 -0.00148 0.00039 -0.00034
Mn7 -0.00082 -0.00028 0.00019
Mn8 0.00059 0.00138 0.00225

S10 moved by -0.00211 -0.01485 0.00001; energy -73788.797258
O1 -0.00376 -0.03510 -0.00072
O2 -0.00626 -0.00503 0.00292
O3 -0.00002 -0.00122 -0.00251
O4 0.00142 0.00304 -0.00438
Si1 -0.04029 -0.03551 -0.03036
Si2 0.00148 -0.00027 0.00440
Si3 0.04429 -0.09424 -0.04147
Si4 0.00068 -0.00104 0.00253
Si5 0.00900 -0.00155 0.00295
Si6 -0.00019 0.00305 -0.00233
Si7 0.00052 0.00001 0.00100
Si8 0.00836 0.00953 -0.00980
Si9 -0.00084 -0.00027 0.00012
Si10 0.00070 -0.00019 -0.00111
Si11 -0.00042 -0.00196 0.00327
Si12 -0.00239 -0.00110 0.00270
S1 0.00043 -0.00033 -0.00021
S2 -0.00519 -0.00917 -0.01328
S3 0.00247 -0.00191 0.00348
S4 0.00831 0.00085 -0.00111
S5 0.00155 -0.00410 -0.00885
S6 -0.00159 0.00030 0.00015
S7 0.00006 0.00046 -0.00318
S8 0.00047 0.00058 -0.00084
S9 -0.00135 0.00042 -0.00216
S10 0.00530 0.17890 0.10422
S11 0.00053 0.00030 -0.00099
S12 -0.00050 -0.00006 0.00017
S13 0.00070 -0.00187 0.00013
S14 0.00070 0.00002 -0.00057
S15 -0.00012 -0.00002 0.00112
S16 -0.01810 -0.00275 -0.00610
S17 0.00094 -0.00076 -0.00093
S18 -0.00277 0.00253 -0.00061
S19 0.00122 -0.00031 0.00075
S20 -0.00046 0.00136 -0.00138
S21 -0.00036 0.00072 -0.00084
S22 -0.00044 0.00009 0.00037
S23 0.00010 0.00068 0.00035
S24 0.00046 -0.00070 0.00270
S25 -0.00059 -0.00119 -0.00048
S26 -0.00005 0.00062 0.00064
S27 -0.00272 -0.00351 0.00045
S28 -0.00041 -0.00071 0.00043
S29 0.00062 -0.00065 0.00064
S30 0.00003 0.00032 0.00004
S31 -0.00011 -0.00026 -0.00085
S32 0.00000 0.00091 -0.00140
S33 -0.00065 0.00058 0.00104
S34 0.00071 -0.00014 0.00036
S35 0.00089 0.00406 0.00090
S36 0.00039 0.00015 -0.00058
Mn1 0.00069 0.00042 -0.00016
Mn2 -0.00068 0.00300 -0.00152
Mn3 -0.00011 -0.00364 -0.00189
Mn4 -0.00016 -0.00013 0.00000
Mn5 0.00033 -0.00194 0.00288
Mn6 -0.00031 0.00098 0.00138
Mn7 -0.00104 0.00015 0.00065
Mn8 -0.00144 -0.00243 -0.00218

S10 moved by 0.00461 0.00298 0.01396; energy -73788.797050
O1 -0.00059 0.01576 -0.00353
O2 0.00183 0.00119 0.00037
O3 -0.00020 -0.00177 -0.00015
O4 0.00049 0.00208 -0.00286
Si1 0.10295 0.04376 0.08477
Si2 -0.00113 -0.00154 -0.00191
Si3 -0.00779 0.04040 0.03474
Si4 0.00088 0.00046 0.00101
Si5 -0.00411 0.00268 -0.00314
Si6 -0.00080 -0.00115 0.00030
Si7 0.00101 -0.00035 -0.00005
Si8 -0.00319 -0.00684 0.00503
Si9 -0.00054 0.00001 -0.00094
Si10 -0.00059 -0.00149 0.00244
Si11 -0.00010 -0.00184 0.00203
Si12 -0.00169 -0.00184 -0.00099
S1 0.00030 0.00036 0.00087
S2 0.00148 0.01026 0.00843
S3 0.00079 0.00504 0.00535
S4 -0.00363 0.00018 -0.00306
S5 -0.00390 0.00866 0.01693
S6 0.00073 0.00037 0.00191
S7 0.00064 0.00041 -0.00048
S8 0.00070 0.00015 0.00039
S9 0.00044 0.00129 0.00191
S10 -0.10934 -0.12173 -0.15846
S11 0.00015 -0.00026 -0.00087
S12 0.00076 0.00029 -0.00010
S13 -0.00044 0.00097 -0.00140
S14 0.00010 0.00063 -0.00122
S15 0.00059 -0.00053 0.00168
S16 0.01096 0.00175 0.00044
S17 0.00092 -0.00092 -0.00067
S18 0.00008 -0.00178 -0.00206
S19 0.00139 0.00111 0.00074
S20 -0.00031 0.00203 -0.00087
S21 0.00126 0.00109 -0.00036
S22 -0.00063 -0.00008 0.00079
S23 -0.00002 0.00061 0.00003
S24 -0.00031 0.00027 0.00006
S25 0.00132 0.00021 -0.00203
S26 -0.00070 0.00196 -0.00010
S27 -0.00126 0.00206 -0.00123
S28 -0.00059 -0.00063 0.00069
S29 0.00083 -0.00111 -0.00041
S30 0.00015 -0.00022 0.00061
S31 -0.00029 -0.00039 0.00090
S32 -0.00027 0.00080 0.00071
S33 -0.00027 0.00037 0.00065
S34 0.00053 -0.00003 0.00085
S35 0.01508 -0.00205 0.01100
S36 0.00038 0.00026 -0.00026
Mn1 -0.00023 -0.00129 0.00028
Mn2 0.00071 -0.00351 0.00265
Mn3 0.00075 0.00209 0.00055
Mn4 0.00015 0.00012 -0.00029
Mn5 0.00004 -0.00062 -0.00543
Mn6 -0.00196 0.00014 -0.00065
Mn7 -0.00082 -0.00001 -0.00024
Mn8 -0.00267 0.00216 0.00463

S10 moved by -0.00461 -0.00298 -0.01396; energy -73788.797102
O1 -0.00009 -0.01840 0.00617
O2 -0.00394 -0.00329 0.00235
O3 0.00027 -0.00056 -0.00318
O4 0.00146 0.00279 -0.00443
Si1 -0.09558 -0.04102 -0.07671
Si2 0.00190 0.00012 0.00590
Si3 0.00876 -0.03765 -0.03640
Si4 0.00043 -0.00052 0.00226
Si5 0.00584 -0.00023 0.00092
Si6 -0.00044 0.00215 -0.00207
Si7 0.00048 -0.00014 0.00150
Si8 0.00518 0.00641 -0.00686
Si9 -0.00088 -0.00087 0.00106
Si10 0.00068 -0.00088 -0.00155
Si11 -0.00024 -0.00165 0.00344
Si12 -0.00290 -0.00035 0.00271
S1 0.00062 -0.00058 -0.00025
S2 -0.00341 -0.00971 -0.00917
S3 0.00238 -0.00580 -0.00290
S4 0.00472 0.00042 0.00404
S5 0.00307 -0.00844 -0.01841
S6 -0.00150 0.00005 -0.00005
S7 -0.00023 0.00015 -0.00331
S8 0.00026 0.00034 -0.00031
S9 -0.00189 -0.00038 -0.00348
S10 0.10141 0.11919 0.15285
S11 0.00060 0.00017 -0.00100
S12 0.00007 -0.00023 0.00041
S13 0.00022 -0.00039 0.00001
S14 0.00075 0.00006 -0.00054
S15 -0.00002 -0.00028 0.00154
S16 -0.00897 -0.00299 -0.00141
S17 0.00085 -0.00061 -0.00102
S18 -0.00306 0.00138 -0.00005
S19 0.00119 0.00023 0.00100
S20 -0.00050 0.00126 -0.00142
S21 -0.00006 -0.00019 -0.00061
S22 -0.00051 0.00027 0.00009
S23 0.00008 0.00113 -0.00013
S24 0.00033 -0.00018 0.00237
S25 -0.00027 -0.00102 -0.00045
S26 -0.00009 0.00095 0.00064
S27 -0.00237 -0.00226 0.00032
S28 -0.00046 -0.00069 0.00026
S29 0.00034 -0.00003 0.00077
S30 0.00007 0.00020 0.00005
S31 0.00031 -0.00048 -0.00105
S32 0.00013 0.00088 -0.00182
S33 -0.00079 0.00068 0.00100
S34 0.00073 -0.00010 0.00016
S35 -0.01402 0.00181 -0.01210
S36 0.00035 0.00020 -0.00068
Mn1 0.00047 0.00006 -0.00058
Mn2 -0.00066 0.00219 -0.00147
Mn3 -0.00013 -0.00172 -0.00198
Mn4 -0.00021 -0.00041 0.00026
Mn5 -0.00164 0.00102 0.00499
Mn6 0.00018 0.00123 0.00168
Mn7 -0.00103 -0.00011 0.00108
Mn8 0.00178 -0.00316 -0.00447

S11 moved by 0.01500 0.00002 0.00001; energy -73788.798174
O1 -0.00051 -0.00147 0.00118
O2 -0.00109 -0.00070 0.00097
O3 0.00194 0.00053 -0.00204
O4 0.00078 0.00294 -0.00351
Si1 -0.00053 -0.00037 0.00229
Si2 -0.00484 -0.00210 -0.00050
Si3 0.00037 0.00221 0.00014
Si4 0.03456 -0.04318 -0.02534
Si5 0.00164 0.00001 -0.00116
Si6 -0.00053 0.00070 -0.00066
Si7 -0.00015 0.00120 0.00019
Si8 0.00074 -0.00009 -0.00111
Si9 -0.00346 -0.00134 0.00046
Si10 0.00018 -0.00113 0.00032
Si11 -0.00033 -0.00127 0.00251
Si12 0.00045 -0.00269 0.00110
S1 -0.00288 0.00598 0.00416
S2 -0.00065 -0.00003 -0.00177
S3 0.00239 -0.00113 0.00143
S4 -0.00004 0.00075 -0.00006
S5 -0.00063 0.00077 -0.00107
S6 0.00287 0.00056 0.00282
S7 0.00697 -0.00492 -0.01278
S8 0.00636 -0.01712 -0.00265
S9 0.00029 0.00015 -0.00050
S10 0.00016 -0.00038 -0.00086
S11 -0.05515 0.09031 0.00908
S12 0.00034 0.00011 0.00002
S13 -0.00021 0.00033 -0.00089
S14 0.00080 0.00153 -0.00037
S15 0.00019 -0.00025 0.00174
S16 0.00129 -0.00046 -0.00229
S17 0.00332 -0.00370 -0.00058
S18 -0.00168 -0.00020 0.00031
S19 0.00128 0.00063 0.00092
S20 0.00058 -0.00038 -0.00112
S21 0.00060 0.00074 -0.00051
S22 0.00186 -0.00093 0.00234
S23 0.00050 0.00067 0.00031
S24 0.00017 -0.00005 0.00129
S25 0.00057 -0.00047 -0.00115
S26 -0.00054 0.00151 0.00047
S27 -0.00171 -0.00018 -0.00051
S28 -0.00009 -0.00076 0.00057
S29 0.00058 -0.00074 0.00042
S30 0.00069 0.00008 0.00062
S31 -0.00115 -0.00057 -0.00060
S32 -0.00030 0.00143 0.00032
S33 -0.00082 0.00004 0.00067
S34 0.00092 -0.00041 0.00054
S35 0.00048 -0.00011 -0.00101
S36 0.00032 0.00023 -0.00042
Mn1 -0.00025 -0.00005 0.00027
Mn2 0.00013 -0.00101 0.00085
Mn3 0.00244 -0.00976 0.00881
Mn4 0.00624 -0.02023 0.01301
Mn5 -0.00147 0.00213 0.00124
Mn6 -0.00324 0.00232 0.00260
Mn7 -0.00049 0.00037 -0.00029
Mn8 -0.00024 -0.00005 -0.00022

S11 moved by -0.01500 -0.00002 -0.00001; energy -73788.798160
O1 -0.00027 -0.00121 0.00136
O2 -0.00101 -0.00140 0.00174
O3 -0.00187 -0.00287 -0.00129
O4 0.00117 0.00196 -0.00379
Si1 0.00096 -0.00048 0.00118
Si2 0.00561 0.00069 0.00454
Si3 -0.00032 0.00209 -0.00153
Si4 -0.03374 0.04254 0.02820
Si5 0.00007 0.00247 -0.00106
Si6 -0.00070 0.00031 -0.00109
Si7 0.00164 -0.00170 0.00127
Si8 0.00129 -0.00030 -0.00075
Si9 0.00205 0.00049 -0.00033
Si10 -0.00009 -0.00125 0.00056
Si11 -0.00001 -0.00223 0.00299
Si12 -0.00501 0.00044 0.00060
S1 0.00379 -0.00613 -0.00349
S2 -0.00134 0.00031 0.00077
S3 0.00071 0.00039 0.00125
S4 0.00122 -0.00016 0.00101
S5 -0.00021 -0.00043 0.00002
S6 -0.00375 -0.00013 -0.00097
S7 -0.00657 0.00542 0.00884
S8 -0.00543 0.01741 0.00274
S9 -0.00174 0.00076 -0.00107
S10 0.00027 -0.00009 -0.00047
S11 0.05656 -0.09010 -0.01018
S12 0.00049 -0.00005 0.00029
S13 -0.00001 0.00026 -0.00049
S14 0.00005 -0.00084 -0.00139
S15 0.00039 -0.00056 0.00148
S16 0.00070 -0.00081 0.00140
S17 -0.00158 0.00220 -0.00111
S18 -0.00130 -0.00019 -0.00242
S19 0.00130 0.00070 0.00082
S20 -0.00140 0.00368 -0.00118
S21 0.00058 0.00016 -0.00046
S22 -0.00302 0.00112 -0.00149
S23 -0.00044 0.00107 -0.00041
S24 -0.00014 0.00012 0.00115
S25 0.00048 -0.00034 -0.00133
S26 -0.00025 0.00140 0.00007
S27 -0.00193 -0.00003 -0.00040
S28 -0.00095 -0.00056 0.00039
S29 0.00059 -0.00039 -0.00005
S30 -0.00050 -0.00010 0.00002
S31 0.00117 -0.00029 0.00045
S32 0.00017 0.00025 -0.00143
S33 -0.00023 0.00103 0.00098
S34 0.00033 0.00028 0.00046
S35 0.00020 -0.00003 -0.00033
S36 0.00042 0.00024 -0.00053
Mn1 0.00050 -0.00119 -0.00057
Mn2 -0.00008 -0.00029 0.00031
Mn3 -0.00208 0.01028 -0.01044
Mn4 -0.00598 0.02019 -0.01312
Mn5 -0.00013 -0.00171 -0.00165
Mn6 0.00145 -0.00095 -0.00156
Mn7 -0.00136 -0.00049 0.00114
Mn8 -0.00064 -0.00098 0.00032

S11 moved by 0.00211 0.01485 -0.00001; energy -73788.797043
O1 0.00079 -0.00003 0.00062
O2 -0.00174 -0.00277 0.00310
O3 -0.00180 -0.00328 -0.00084
O4 0.00320 0.00878 -0.00564
Si1 0.00117 0.00069 0.00178
Si2 0.00161 0.00120 0.00133
Si3 -0.00260 0.00186 -0.00045
Si4 -0.03588 0.10840 0.06036
Si5 -0.00021 0.00375 -0.00239
Si6 -0.00099 0.00109 -0.00461
Si7 0.00263 -0.00299 0.00155
Si8 0.00098 -0.00133 -0.00027
Si9 0.00270 0.00079 0.00008
Si10 -0.00074 -0.00188 0.00042
Si11 0.00037 -0.00712 0.00393
Si12 -0.00035 -0.00946 0.00050
S1 -0.00159 0.01253 0.01149
S2 -0.00123 -0.00027 0.00009
S3 0.00245 0.00036 0.00126
S4 0.00179 0.00154 -0.00164
S5 -0.00051 -0.00034 -0.00052
S6 -0.00073 0.00024 0.00108
S7 0.00034 -0.00335 -0.00163
S8 -0.01693 0.02319 0.00637
S9 -0.00095 -0.00043 -0.00014
S10 0.00041 -0.00063 -0.00091
S11 0.08097 -0.21862 -0.01591
S12 0.00033 0.00105 -0.00023
S13 0.00043 0.00022 0.00009
S14 0.00114 0.00318 0.00131
S15 0.00078 -0.00077 0.00173
S16 0.00079 -0.00223 0.00087
S17 -0.00249 0.00333 -0.00138
S18 -0.00092 -0.00120 -0.00183
S19 0.00163 0.00131 0.00174
S20 -0.00217 0.00543 -0.00121
S21 0.00068 -0.00005 -0.00045
S22 -0.00371 0.00072 -0.00144
S23 -0.00056 0.00127 -0.00062
S24 -0.00025 0.00019 0.00104
S25 0.00064 -0.00010 -0.00140
S26 -0.00015 0.00144 -0.00005
S27 -0.00194 0.00034 -0.00026
S28 -0.00124 -0.00055 0.00022
S29 0.00043 0.00027 -0.00039
S30 0.00136 0.00467 0.00119
S31 -0.00040 0.00024 0.00089
S32 -0.00046 0.00173 0.00165
S33 -0.00007 0.00196 0.00129
S34 -0.00034 0.00080 0.00017
S35 0.00036 -0.00043 -0.00052
S36 -0.00068 0.00414 -0.00181
Mn1 0.00068 -0.00192 -0.00100
Mn2 -0.00028 -0.00019 0.00008
Mn3 -0.00956 0.02883 -0.03098
Mn4 -0.01883 0.03752 -0.02780
Mn5 -0.00056 0.00081 -0.00097
Mn6 0.00299 -0.00234 -0.00325
Mn7 -0.00060 -0.00043 0.00267
Mn8 -0.00017 -0.00113 0.00161

S11 moved by -0.00211 -0.01485 0.00001; energy -73788.797028
O1 -0.00155 -0.00262 0.00190
O2 -0.00037 0.00065 -0.00037
O3 0.00184 0.00091 -0.00247
O4 -0.00124 -0.00386 -0.00166
Si1 -0.00074 -0.00156 0.00170
Si2 -0.00078 -0.00262 0.00265
Si3 0.00265 0.00242 -0.00091
Si4 0.03998 -0.11283 -0.06150
Si5 0.00194 -0.00125 0.00018
Si6 -0.00025 -0.00006 0.00281
Si7 -0.00113 0.00248 -0.00007
Si8 0.00103 0.00093 -0.00158
Si9 -0.00410 -0.00161 0.00005
Si10 0.00082 -0.00050 0.00045
Si11 -0.00070 0.00359 0.00153
Si12 -0.00427 0.00725 0.00120
S1 0.00250 -0.01286 -0.01107
S2 -0.00076 0.00055 -0.00110
S3 0.00070 -0.00112 0.00144
S4 -0.00061 -0.00096 0.00260
S5 -0.00034 0.00072 -0.00057
S6 -0.00004 0.00021 0.00079
S7 -0.00003 0.00398 -0.00203
S8 0.01827 -0.02314 -0.00633
S9 -0.00050 0.00136 -0.00143
S10 0.00001 0.00016 -0.00042
S11 -0.08256 0.22194 0.01883
S12 0.00051 -0.00099 0.00054
S13 -0.00064 0.00037 -0.00146
S14 -0.00024 -0.00243 -0.00304
S15 -0.00021 -0.00004 0.00149
S16 0.00119 0.00093 -0.00182
S17 0.00424 -0.00483 -0.00033
S18 -0.00207 0.00080 -0.00032
S19 0.00096 0.00003 0.00001
S20 0.00135 -0.00211 -0.00109
S21 0.00050 0.00095 -0.00052
S22 0.00256 -0.00053 0.00232
S23 0.00062 0.00047 0.00051
S24 0.00027 -0.00011 0.00139
S25 0.00041 -0.00071 -0.00107
S26 -0.00063 0.00147 0.00059
S27 -0.00170 -0.00055 -0.00065
S28 0.00019 -0.00078 0.00073
S29 0.00073 -0.00139 0.00076
S30 -0.00114 -0.00455 -0.00048
S31 0.00043 -0.00111 -0.00104
S32 0.00032 -0.00005 -0.00280
S33 -0.00098 -0.00090 0.00037
S34 0.00159 -0.00093 0.00083
S35 0.00032 0.00029 -0.00082
S36 0.00140 -0.00362 0.00085
Mn1 -0.00043 0.00068 0.00067
Mn2 0.00032 -0.00109 0.00108
Mn3 0.01060 -0.02897 0.03082
Mn4 0.01753 -0.03616 0.02628
Mn5 -0.00104 -0.00042 0.00055
Mn6 -0.00477 0.00369 0.00432
Mn7 -0.00124 0.00031 -0.00180
Mn8 -0.00072 0.00009 -0.00149

S11 moved by 0.00461 0.00298 0.01396; energy -73788.797402
O1 -0.00148 -0.00207 0.00165
O2 -0.00029 0.00026 0.00166
O3 -0.00120 -0.00227 -0.00170
O4 0.00227 0.00671 -0.00453
Si1 0.00312 0.00110 -0.00097
Si2 0.00620 -0.00036 0.00677
Si3 0.00319 0.00242 0.00027
Si4 -0.02110 0.07094 0.08023
Si5 -0.00058 -0.00137 -0.00463
Si6 -0.00163 -0.00061 -0.00149
Si7 0.00065 -0.00011 0.00274
Si8 0.00117 0.00007 -0.00218
Si9 -0.00326 0.00080 -0.00018
Si10 -0.00053 -0.00096 -0.00043
Si11 -0.00174 -0.00238 0.00618
Si12 0.00355 -0.00808 -0.00240
S1 -0.00405 0.01748 0.01196
S2 -0.00220 0.00043 0.00195
S3 0.00239 -0.00018 0.00179
S4 -0.00084 -0.00092 0.00177
S5 -0.00090 0.00028 -0.00126
S6 -0.00078 -0.00004 0.00027
S7 -0.01221 0.00565 0.00459
S8 0.00399 -0.00721 -0.00658
S9 -0.00206 0.00190 -0.00190
S10 -0.00055 -0.00019 -0.00048
S11 0.00900 -0.03424 -0.16414
S12 0.00013 0.00087 0.00017
S13 0.00043 0.00042 -0.00055
S14 0.00104 0.00263 -0.00007
S15 0.00114 -0.00008 0.00260
S16 -0.00212 0.00022 0.00711
S17 0.00048 -0.00039 -0.00199
S18 -0.00125 -0.00068 0.00294
S19 0.00156 0.00099 0.00134
S20 -0.00026 0.00163 -0.00186
S21 0.00048 0.00099 -0.00047
S22 0.00313 -0.00192 0.00286
S23 0.00073 0.00030 0.00072
S24 0.00032 -0.00007 0.00165
S25 0.00056 -0.00051 -0.00089
S26 -0.00041 0.00129 0.00099
S27 -0.00178 -0.00002 -0.00017
S28 -0.00025 -0.00114 -0.00004
S29 0.00078 -0.00113 0.00108
S30 0.00062 0.00103 -0.00033
S31 -0.00138 0.00029 -0.00015
S32 -0.00065 0.00182 0.00220
S33 -0.00033 0.00153 0.00025
S34 0.00102 -0.00014 -0.00025
S35 -0.00026 -0.00011 0.00081
S36 0.00103 -0.00109 -0.00073
Mn1 -0.00003 -0.00076 0.00015
Mn2 0.00023 -0.00094 0.00000
Mn3 0.00778 -0.02694 0.03545
Mn4 0.00973 -0.02543 0.02167
Mn5 0.00015 -0.00182 -0.00291
Mn6 -0.00213 0.00068 0.00259
Mn7 -0.00050 0.00080 -0.00105
Mn8 -0.00006 0.00060 -0.00212

S11 moved by -0.00461 -0.00298 -0.01396; energy -73788.797422
O1 0.00070 -0.00061 0.00088
O2 -0.00180 -0.00234 0.00105
O3 0.00129 -0.00005 -0.00162
O4 -0.00034 -0.00192 -0.00275
Si1 -0.00268 -0.00195 0.00443
Si2 -0.00545 -0.00108 -0.00282
Si3 -0.00310 0.00188 -0.00163
Si4 0.02457 -0.07455 -0.07871
Si5 0.00231 0.00382 0.00241
Si6 0.00038 0.00160 -0.00026
Si7 0.00083 -0.00037 -0.00132
Si8 0.00085 -0.00046 0.00032
Si9 0.00183 -0.00166 0.00029
Si10 0.00061 -0.00142 0.00131
Si11 0.00141 -0.00107 -0.00069
Si12 -0.00820 0.00590 0.00411
S1 0.00497 -0.01803 -0.01156
S2 0.00020 -0.00014 -0.00295
S3 0.00075 -0.00059 0.00092
S4 0.00200 0.00149 -0.00081
S5 0.00005 0.00010 0.00017
S6 0.00001 0.00048 0.00159
S7 0.01281 -0.00515 -0.00845
S8 -0.00310 0.00780 0.00665
S9 0.00062 -0.00100 0.00034
S10 0.00097 -0.00028 -0.00085
S11 -0.01065 0.03898 0.16281
S12 0.00071 -0.00081 0.00015
S13 -0.00064 0.00017 -0.00084
S14 -0.00017 -0.00191 -0.00169
S15 -0.00056 -0.00073 0.00062
S16 0.00406 -0.00145 -0.00791
S17 0.00134 -0.00119 0.00029
S18 -0.00174 0.00027 -0.00498
S19 0.00102 0.00034 0.00040
S20 -0.00054 0.00166 -0.00044
S21 0.00071 -0.00009 -0.00050
S22 -0.00429 0.00213 -0.00200
S23 -0.00067 0.00144 -0.00083
S24 -0.00030 0.00015 0.00078
S25 0.00049 -0.00031 -0.00159
S26 -0.00038 0.00162 -0.00045
S27 -0.00186 -0.00019 -0.00074
S28 -0.00079 -0.00018 0.00100
S29 0.00038 0.00000 -0.00070
S30 -0.00044 -0.00107 0.00094
S31 0.00143 -0.00117 0.00000
S32 0.00052 -0.00015 -0.00335
S33 -0.00072 -0.00046 0.00140
S34 0.00023 0.00000 0.00125
S35 0.00093 -0.00003 -0.00215
S36 -0.00029 0.00153 -0.00020
Mn1 0.00027 -0.00047 -0.00043
Mn2 -0.00018 -0.00036 0.00117
Mn3 -0.00694 0.02565 -0.03547
Mn4 -0.00986 0.02583 -0.02162
Mn5 -0.00175 0.00223 0.00249
Mn6 0.00035 0.00069 -0.00159
Mn7 -0.00135 -0.00092 0.00187
Mn8 -0.00081 -0.00161 0.00221

S12 moved by 0.01500 0.00002 0.00001; energy -73788.797179
O1 -0.00048 -0.00111 0.00113
O2 0.00118 0.00224 -0.00647
O3 -0.00055 -0.00147 -0.00096
O4 0.00194 0.00480 -0.00915
Si1 0.00235 -0.00452 -0.00015
Si2 0.00130 -0.00061 0.00166
Si3 0.00076 0.00115 -0.00078
Si4 0.00108 0.00003 0.00215
Si5 0.01336 0.00753 0.02731
Si6 -0.00385 -0.00285 0.00111
Si7 0.00027 -0.00066 0.00084
Si8 0.00122 -0.00008 -0.00022
Si9 -0.00035 -0.00120 -0.00134
Si10 -0.00080 -0.00114 -0.00198
Si11 -0.00132 -0.00409 0.00402
Si12 0.00165 -0.00227 0.01222
S1 0.00006 -0.00159 -0.00074
S2 -0.00064 0.00132 0.00147
S3 0.00150 -0.00030 0.00127
S4 -0.00011 0.00030 0.00039
S5 -0.00047 0.00030 -0.00032
S6 -0.00041 0.00024 0.00106
S7 -0.00003 0.00027 -0.00232
S8 0.00035 0.00028 -0.00054
S9 -0.00137 0.00038 -0.00079
S10 -0.00050 0.00080 -0.00026
S11 0.00030 -0.00011 -0.00120
S12 -0.18567 -0.00335 -0.02348
S13 0.00089 0.00052 -0.00053
S14 0.00039 0.00073 -0.00154
S15 0.15195 -0.00713 0.00325
S16 0.00139 -0.00064 0.00316
S17 0.00091 -0.00062 -0.00077
S18 -0.00252 -0.00399 -0.00577
S19 0.00182 0.00143 0.00144
S20 -0.00037 0.00176 -0.00121
S21 0.00056 0.00030 0.00019
S22 0.00034 0.00081 0.00113
S23 0.00074 0.00098 -0.00106
S24 -0.00062 0.00026 0.00080
S25 0.00035 -0.00059 -0.00088
S26 0.00018 0.00032 0.00117
S27 -0.00191 -0.00036 -0.00038
S28 -0.00038 -0.00025 0.00088
S29 0.00098 -0.00009 0.00113
S30 0.00056 -0.00017 0.00028
S31 -0.00004 0.00044 0.00028
S32 0.01359 0.00882 -0.00558
S33 -0.00056 0.00090 0.00049
S34 0.00100 0.00021 0.00036
S35 -0.00189 0.00074 -0.00082
S36 0.00059 0.00075 -0.00066
Mn1 0.00011 -0.00072 -0.00015
Mn2 0.00060 0.00109 -0.00116
Mn3 0.00182 -0.00032 0.00007
Mn4 -0.00047 -0.00035 -0.00031
Mn5 0.00147 -0.00049 0.00111
Mn6 -0.00065 0.00095 0.00075
Mn7 -0.00170 -0.00063 0.00122
Mn8 0.00007 0.00108 -0.00086

S12 moved by -0.01500 -0.00002 -0.00001; energy -73788.797099
O1 -0.00029 -0.00156 0.00141
O2 -0.00324 -0.00435 0.00930
O3 0.00062 -0.00086 -0.00236
O4 -0.00005 0.00003 0.00197
Si1 -0.00182 0.00361 0.00340
Si2 -0.00056 -0.00080 0.00232
Si3 -0.00069 0.00314 -0.00060
Si4 0.00017 -0.00010 0.00110
Si5 -0.01223 -0.00503 -0.02985
Si6 0.00263 0.00389 -0.00290
Si7 0.00122 0.00017 0.00061
Si8 0.00080 -0.00030 -0.00162
Si9 -0.00108 0.00035 0.00148
Si10 0.00088 -0.00122 0.00285
Si11 0.00101 0.00066 0.00142
Si12 -0.00636 0.00002 -0.01095
S1 0.00089 0.00140 0.00140
S2 -0.00141 -0.00097 -0.00239
S3 0.00166 -0.00045 0.00143
S4 0.00128 0.00027 0.00059
S5 -0.00038 0.00008 -0.00074
S6 -0.00037 0.00018 0.00079
S7 0.00048 0.00028 -0.00148
S8 0.00061 0.00020 0.00062
S9 -0.00006 0.00053 -0.00079
S10 0.00091 -0.00126 -0.00103
S11 0.00045 0.00004 -0.00066
S12 0.19999 0.00130 0.02555
S13 -0.00110 0.00007 -0.00084
S14 0.00046 -0.00005 -0.00022
S15 -0.16436 0.00822 -0.00147
S16 0.00037 -0.00067 -0.00425
S17 0.00086 -0.00091 -0.00092
S18 -0.00039 0.00367 0.00379
S19 0.00076 -0.00010 0.00030
S20 -0.00044 0.00154 -0.00109
S21 0.00062 0.00062 -0.00118
S22 -0.00149 -0.00062 -0.00027
S23 -0.00067 0.00071 0.00097
S24 0.00066 -0.00019 0.00164
S25 0.00070 -0.00023 -0.00160
S26 -0.00095 0.00255 -0.00062
S27 -0.00173 0.00014 -0.00053
S28 -0.00067 -0.00107 0.00008
S29 0.00018 -0.00105 -0.00077
S30 -0.00035 0.00016 0.00039
S31 0.00014 -0.00129 -0.00043
S32 -0.01355 -0.00700 0.00478
S33 -0.00050 0.00013 0.00117
S34 0.00025 -0.00035 0.00065
S35 0.00260 -0.00082 -0.00048
S36 0.00014 -0.00030 -0.00027
Mn1 0.00014 -0.00051 -0.00017
Mn2 -0.00055 -0.00232 0.00228
Mn3 -0.00125 0.00069 -0.00151
Mn4 0.00041 0.00005 0.00029
Mn5 -0.00307 0.00088 -0.00144
Mn6 -0.00115 0.00042 0.00027
Mn7 -0.00015 0.00052 -0.00036
Mn8 -0.00095 -0.00212 0.00095

S12 moved by 0.00211 0.01485 -0.00001; energy -73788.797115
O1 -0.00057 -0.00172 0.00147
O2 -0.00236 -0.00152 0.00287
O3 0.00051 -0.00070 -0.00216
O4 0.00093 0.00118 -0.00307
Si1 -0.00218 -0.00262 0.00031
Si2 0.00015 -0.00146 0.00206
Si3 -0.00014 0.00261 -0.00124
Si4 -0.00212 -0.00190 0.00093
Si5 0.00520 0.00020 -0.00938
Si6 -0.00017 0.00039 -0.00194
Si7 0.00064 0.00029 0.00072
Si8 0.00156 0.00028 -0.00068
Si9 -0.00136 -0.00009 0.00071
Si10 -0.00129 0.00108 -0.00184
Si11 0.00036 0.00007 0.00141
Si12 -0.00336 0.00646 -0.02492
S1 0.00215 0.00098 0.00507
S2 -0.00090 0.00221 0.00004
S3 0.00163 -0.00040 0.00134
S4 0.00082 0.00027 0.00076
S5 -0.00042 0.00020 -0.00033
S6 -0.00038 0.00028 0.00101
S7 0.00059 0.00068 -0.00196
S8 0.00079 0.00056 0.00083
S9 -0.00033 0.00118 -0.00102
S10 0.00073 -0.00009 -0.00053
S11 0.00044 0.00095 -0.00033
S12 -0.02991 -0.19181 0.02825
S13 0.00003 0.00052 -0.00032
S14 0.00058 0.00032 -0.00049
S15 0.03108 0.01566 0.00667
S16 0.00176 -0.00040 0.00228
S17 0.00102 -0.00105 -0.00078
S18 -0.00091 0.00244 0.00074
S19 0.00150 0.00053 0.00152
S20 0.00000 0.00103 -0.00048
S21 0.00031 0.00054 -0.00037
S22 -0.00074 0.00025 0.00012
S23 0.00002 0.00097 -0.00049
S24 -0.00003 0.00012 0.00114
S25 0.00021 -0.00085 -0.00071
S26 0.00024 0.00146 0.00159
S27 -0.00195 -0.00034 -0.00032
S28 -0.00047 -0.00094 0.00031
S29 0.00144 -0.00122 0.00037
S30 -0.00006 0.00016 0.00027
S31 0.00519 -0.00070 0.00520
S32 -0.00865 0.16427 -0.01488
S33 -0.00047 0.00042 0.00101
S34 0.00061 -0.00032 0.00055
S35 0.00183 0.00221 -0.00086
S36 0.00031 -0.00030 -0.00060
Mn1 0.00008 -0.00049 -0.00091
Mn2 0.00125 -0.00061 -0.00083
Mn3 0.00085 -0.00007 -0.00187
Mn4 0.00023 -0.00034 0.00028
Mn5 -0.00327 -0.00162 0.00189
Mn6 -0.00221 0.00003 -0.00080
Mn7 -0.00137 0.00092 0.00185
Mn8 0.00059 -0.00015 0.00053

S12 moved by -0.00211 -0.01485 0.00001; energy -73788.797053
O1 -0.00022 -0.00096 0.00107
O2 0.00026 -0.00053 -0.00025
O3 -0.00044 -0.00162 -0.00116
O4 0.00091 0.00360 -0.00409
Si1 0.00264 0.00182 0.00314
Si2 0.00063 0.00004 0.00192
Si3 0.00022 0.00169 -0.00014
Si4 0.00344 0.00185 0.00235
Si5 -0.00346 0.00238 0.00747
Si6 -0.00110 0.00054 0.00020
Si7 0.00085 -0.00079 0.00073
Si8 0.00049 -0.00066 -0.00118
Si9 -0.00006 -0.00078 -0.00058
Si10 0.00132 -0.00339 0.00261
Si11 -0.00069 -0.00353 0.00406
Si12 -0.00113 -0.00908 0.02700
S1 -0.00125 -0.00118 -0.00456
S2 -0.00113 -0.00193 -0.00104
S3 0.00153 -0.00034 0.00136
S4 0.00034 0.00031 0.00021
S5 -0.00043 0.00017 -0.00074
S6 -0.00040 0.00015 0.00085
S7 -0.00017 -0.00013 -0.00183
S8 0.00016 -0.00008 -0.00077
S9 -0.00111 -0.00027 -0.00054
S10 -0.00031 -0.00038 -0.00079
S11 0.00031 -0.00104 -0.00155
S12 0.02839 0.20425 -0.03116
S13 -0.00024 0.00009 -0.00106
S14 0.00027 0.00037 -0.00128
S15 -0.03025 -0.01618 -0.00349
S16 0.00020 -0.00089 -0.00323
S17 0.00075 -0.00048 -0.00091
S18 -0.00210 -0.00290 -0.00293
S19 0.00109 0.00082 0.00025
S20 -0.00081 0.00227 -0.00182
S21 0.00088 0.00036 -0.00060
S22 -0.00040 -0.00002 0.00077
S23 0.00005 0.00076 0.00038
S24 0.00005 -0.00004 0.00129
S25 0.00083 0.00003 -0.00174
S26 -0.00101 0.00144 -0.00097
S27 -0.00170 0.00014 -0.00059
S28 -0.00058 -0.00038 0.00065
S29 -0.00026 0.00008 0.00002
S30 0.00027 -0.00017 0.00039
S31 -0.00509 -0.00014 -0.00538
S32 0.01060 -0.17494 0.01652
S33 -0.00059 0.00062 0.00064
S34 0.00064 0.00019 0.00045
S35 -0.00114 -0.00236 -0.00047
S36 0.00042 0.00076 -0.00034
Mn1 0.00016 -0.00076 0.00060
Mn2 -0.00116 -0.00073 0.00196
Mn3 -0.00025 0.00042 0.00046
Mn4 -0.00030 0.00005 -0.00030
Mn5 0.00169 0.00205 -0.00230
Mn6 0.00042 0.00134 0.00182
Mn7 -0.00051 -0.00103 -0.00095
Mn8 -0.00149 -0.00086 -0.00047

S12 moved by 0.00461 0.00298 0.01396; energy -73788.797968
O1 -0.00022 -0.00108 0.00118
O2 0.00048 -0.00011 -0.00256
O3 -0.00012 -0.00095 -0.00111
O4 -0.00059 -0.00068 -0.00001
Si1 -0.00112 -0.00188 0.00387
Si2 0.00144 -0.00116 0.00127
Si3 -0.00036 0.00199 -0.00090
Si4 -0.00026 -0.00131 0.00143
Si5 0.01495 0.00664 0.00607
Si6 -0.00158 -0.00119 0.00025
Si7 0.00062 -0.00015 0.00064
Si8 0.00124 -0.00045 -0.00067
Si9 -0.00127 -0.00096 -0.00051
Si10 -0.00037 -0.00177 -0.00070
Si11 0.00042 -0.00022 0.00261
Si12 -0.00327 -0.01435 0.00124
S1 0.00164 -0.00226 0.00593
S2 0.00032 0.00029 -0.00031
S3 0.00148 -0.00032 0.00129
S4 0.00118 0.00054 0.00058
S5 -0.00033 0.00013 -0.00040
S6 -0.00039 0.00036 0.00116
S7 -0.00033 0.00048 -0.00192
S8 0.00078 0.00055 0.00056
S9 -0.00096 0.00073 -0.00050
S10 0.00049 0.00002 -0.00090
S11 0.00024 -0.00020 -0.00077
S12 -0.08162 -0.00980 -0.05963
S13 0.00022 0.00055 -0.00073
S14 0.00045 0.00059 -0.00120
S15 0.05111 -0.00257 0.01951
S16 0.00351 0.00023 0.00438
S17 0.00094 -0.00086 -0.00085
S18 0.00193 0.00166 0.00171
S19 0.00150 0.00123 0.00120
S20 -0.00032 0.00156 -0.00101
S21 0.00085 0.00040 -0.00010
S22 -0.00010 0.00036 0.00094
S23 0.00019 0.00111 -0.00063
S24 -0.00047 0.00010 0.00106
S25 0.00040 -0.00045 -0.00093
S26 -0.00005 0.00191 0.00121
S27 -0.00185 -0.00002 -0.00042
S28 -0.00041 -0.00063 0.00060
S29 0.00080 0.00043 0.00054
S30 0.00020 -0.00006 0.00042
S31 0.00154 0.00046 0.00117
S32 0.00887 0.02334 0.01720
S33 -0.00059 0.00031 0.00091
S34 0.00058 -0.00019 0.00049
S35 -0.00006 -0.00030 -0.00164
S36 0.00037 -0.00001 -0.00059
Mn1 0.00002 -0.00075 -0.00028
Mn2 -0.00042 -0.00108 0.00043
Mn3 0.00089 -0.00041 -0.00194
Mn4 -0.00009 0.00009 -0.00011
Mn5 0.00057 0.00008 -0.00005
Mn6 -0.00089 0.00065 0.00009
Mn7 -0.00099 -0.00008 0.00101
Mn8 -0.00116 -0.00053 0.00043

S12 moved by -0.00461 -0.00298 -0.01396; energy -73788.797962
O1 -0.00056 -0.00159 0.00136
O2 -0.00262 -0.00196 0.00524
O3 0.00020 -0.00139 -0.00222
O4 0.00257 0.00561 -0.00731
Si1 0.00157 0.00104 -0.00037
Si2 -0.00067 -0.00026 0.00272
Si3 0.00045 0.00229 -0.00047
Si4 0.00151 0.00120 0.00189
Si5 -0.01325 -0.00429 -0.00816
Si6 0.00032 0.00223 -0.00203
Si7 0.00087 -0.00033 0.00082
Si8 0.00078 0.00007 -0.00119
Si9 -0.00018 0.00011 0.00061
Si10 0.00048 -0.00061 0.00161
Si11 -0.00076 -0.00329 0.00287
Si12 -0.00130 0.01208 0.00042
S1 -0.00067 0.00197 -0.00494
S2 -0.00225 -0.00003 -0.00072
S3 0.00168 -0.00043 0.00141
S4 -0.00005 0.00004 0.00038
S5 -0.00052 0.00025 -0.00068
S6 -0.00040 0.00007 0.00070
S7 0.00074 0.00008 -0.00188
S8 0.00020 -0.00007 -0.00050
S9 -0.00048 0.00018 -0.00108
S10 -0.00006 -0.00049 -0.00044
S11 0.00051 0.00013 -0.00112
S12 0.08337 0.00860 0.05952
S13 -0.00045 0.00002 -0.00064
S14 0.00040 0.00009 -0.00056
S15 -0.05134 0.00229 -0.01587
S16 -0.00156 -0.00147 -0.00533
S17 0.00083 -0.00067 -0.00085
S18 -0.00515 -0.00228 -0.00412
S19 0.00108 0.00010 0.00054
S20 -0.00049 0.00173 -0.00130
S21 0.00034 0.00051 -0.00087
S22 -0.00102 -0.00018 -0.00006
S23 -0.00012 0.00061 0.00053
S24 0.00049 -0.00003 0.00138
S25 0.00065 -0.00037 -0.00155
S26 -0.00073 0.00105 -0.00069
S27 -0.00180 -0.00020 -0.00049
S28 -0.00062 -0.00070 0.00035
S29 0.00036 -0.00155 -0.00017
S30 0.00002 0.00005 0.00024
S31 -0.00151 -0.00133 -0.00131
S32 -0.00894 -0.02054 -0.01836
S33 -0.00047 0.00073 0.00075
S34 0.00067 0.00006 0.00051
S35 0.00073 0.00016 0.00031
S36 0.00036 0.00047 -0.00035
Mn1 0.00023 -0.00047 -0.00002
Mn2 0.00047 -0.00022 0.00076
Mn3 -0.00027 0.00074 0.00056
Mn4 0.00003 -0.00038 0.00010
Mn5 -0.00217 0.00032 -0.00039
Mn6 -0.00091 0.00073 0.00095
Mn7 -0.00085 -0.00003 -0.00019
Mn8 0.00029 -0.00048 -0.00035

S13 moved by 0.01500 0.00002 0.00001; energy -73788.796641
O1 0.00001 0.00188 -0.00006
O2 0.02908 0.01225 -0.00979
O3 -0.00006 -0.00136 -0.00134
O4 0.00051 0.00163 -0.00247
Si1 -0.00264 0.00117 0.00432
Si2 0.00054 -0.00088 0.00151
Si3 -0.00246 0.00151 0.00111
Si4 0.00143 -0.00026 0.00094
Si5 -0.00576 -0.01134 0.00690
Si6 0.15559 -0.04696 0.00443
Si7 0.00185 -0.00162 0.00251
Si8 0.00569 -0.00840 -0.00280
Si9 -0.00064 -0.00025 -0.00044
Si10 0.00943 0.00154 0.00521
Si11 -0.00119 -0.00251 -0.00117
Si12 -0.00104 -0.00063 0.00069
S1 0.00020 -0.00004 0.00039
S2 0.00140 -0.00329 0.00326
S3 0.00172 -0.00017 0.00143
S4 0.00176 -0.00006 0.00038
S5 -0.00043 0.00027 -0.00080
S6 -0.00019 0.00019 0.00128
S7 -0.00012 0.00040 -0.00146
S8 0.00015 0.00050 0.00032
S9 -0.00070 0.00062 -0.00052
S10 0.00174 -0.00129 -0.00130
S11 0.00028 0.00051 -0.00045
S12 0.00141 0.00003 0.00019
S13 -0.25703 0.02267 -0.01703
S14 0.01683 -0.00538 0.00138
S15 0.00004 0.00015 0.00016
S16 0.00418 0.00069 -0.00186
S17 0.00681 -0.00074 -0.00849
S18 -0.00066 0.00150 -0.00129
S19 0.00521 -0.00795 -0.00248
S20 -0.00070 0.00257 -0.00261
S21 0.00004 0.00079 0.00015
S22 -0.00014 -0.00008 0.00029
S23 0.00005 0.00083 0.00000
S24 0.00043 0.00086 0.00210
S25 -0.00260 0.00124 -0.00028
S26 -0.00395 0.00294 -0.00004
S27 0.00696 0.01259 0.00387
S28 -0.00063 -0.00059 0.00039
S29 -0.00042 -0.00078 -0.00085
S30 -0.00142 0.00236 0.00457
S31 -0.00070 -0.00047 0.00002
S32 -0.00029 0.00077 -0.00076
S33 0.00096 -0.00065 0.00399
S34 0.00197 0.00097 0.00034
S35 0.00144 -0.00093 -0.00129
S36 0.00090 0.00058 0.00060
Mn1 0.01723 0.01807 -0.00689
Mn2 0.01522 0.00600 0.01692
Mn3 -0.00007 -0.00026 -0.00090
Mn4 -0.00306 -0.00106 -0.00151
Mn5 -0.00104 0.00117 -0.00183
Mn6 -0.00051 0.00002 0.00056
Mn7 -0.00131 -0.00090 -0.00017
Mn8 -0.00126 -0.00042 0.00067

S13 moved by -0.01500 -0.00002 -0.00001; energy -73788.796578
O1 -0.00080 -0.00454 0.00260
O2 -0.03206 -0.01458 0.01274
O3 0.00014 -0.00097 -0.00198
O4 0.00145 0.00325 -0.00483
Si1 0.00309 -0.00202 -0.00089
Si2 0.00021 -0.00054 0.00247
Si3 0.00254 0.00278 -0.00248
Si4 -0.00013 0.00021 0.00234
Si5 0.00750 0.01392 -0.00919
Si6 -0.16970 0.05247 -0.00661
Si7 -0.00035 0.00111 -0.00108
Si8 -0.00361 0.00801 0.00094
Si9 -0.00079 -0.00060 0.00056
Si10 -0.00945 -0.00389 -0.00437
Si11 0.00086 -0.00097 0.00669
Si12 -0.00357 -0.00157 0.00103
S1 0.00073 -0.00019 0.00022
S2 -0.00341 0.00358 -0.00426
S3 0.00144 -0.00058 0.00127
S4 -0.00061 0.00064 0.00058
S5 -0.00042 0.00011 -0.00028
S6 -0.00059 0.00024 0.00059
S7 0.00055 0.00015 -0.00234
S8 0.00082 -0.00002 -0.00026
S9 -0.00074 0.00030 -0.00105
S10 -0.00132 0.00081 -0.00003
S11 0.00047 -0.00060 -0.00143
S12 -0.00058 0.00003 0.00012
S13 0.26997 -0.02805 0.01573
S14 -0.01635 0.00617 -0.00334
S15 0.00054 -0.00096 0.00307
S16 -0.00221 -0.00196 0.00097
S17 -0.00506 -0.00077 0.00675
S18 -0.00233 -0.00191 -0.00081
S19 -0.00270 0.00947 0.00430
S20 -0.00011 0.00070 0.00035
S21 0.00115 0.00011 -0.00112
S22 -0.00100 0.00027 0.00059
S23 0.00001 0.00091 -0.00011
S24 -0.00041 -0.00078 0.00035
S25 0.00365 -0.00211 -0.00222
S26 0.00323 -0.00012 0.00048
S27 -0.01048 -0.01267 -0.00472
S28 -0.00042 -0.00073 0.00056
S29 0.00160 -0.00035 0.00124
S30 0.00165 -0.00237 -0.00400
S31 0.00074 -0.00040 -0.00017
S32 0.00016 0.00091 -0.00036
S33 -0.00206 0.00171 -0.00237
S34 -0.00073 -0.00110 0.00066
S35 -0.00077 0.00080 -0.00005
S36 -0.00017 -0.00012 -0.00155
Mn1 -0.01652 -0.01835 0.00605
Mn2 -0.01470 -0.00700 -0.01473
Mn3 0.00067 0.00061 -0.00052
Mn4 0.00302 0.00077 0.00150
Mn5 -0.00056 -0.00076 0.00142
Mn6 -0.00129 0.00136 0.00047
Mn7 -0.00055 0.00080 0.00103
Mn8 0.00038 -0.00060 -0.00057

S13 moved by 0.00211 0.01485 -0.00001; energy -73788.797925
O1 0.00110 0.00105 0.00046
O2 0.01944 0.00191 -0.00417
O3 -0.00041 -0.00201 -0.00104
O4 0.00123 0.00299 -0.00386
Si1 0.00039 -0.00113 0.00252
Si2 0.00036 -0.00036 0.00103
Si3 -0.00021 -0.00016 -0.00097
Si4 0.00084 -0.00029 0.00183
Si5 -0.00209 -0.00492 0.00283
Si6 -0.04056 0.03515 -0.00306
Si7 -0.00016 0.00104 0.00151
Si8 -0.00194 -0.00202 -0.00215
Si9 -0.00056 0.00037 -0.00061
Si10 0.00077 -0.00190 -0.00358
Si11 -0.00046 -0.00255 0.00210
Si12 -0.00204 -0.00138 0.00149
S1 0.00035 -0.00008 0.00018
S2 -0.00205 0.00101 -0.00269
S3 0.00211 -0.00074 0.00124
S4 0.00044 0.00092 0.00051
S5 -0.00051 0.00045 -0.00059
S6 -0.00035 0.00024 0.00152
S7 0.00032 0.00031 -0.00188
S8 0.00029 0.00052 0.00005
S9 -0.00069 0.00086 -0.00069
S10 -0.00026 0.00189 -0.00028
S11 0.00039 -0.00005 -0.00073
S12 0.00078 0.00021 0.00033
S13 -0.01314 -0.08737 0.00493
S14 0.00077 -0.00125 -0.00108
S15 0.00018 -0.00008 0.00080
S16 0.00201 0.00017 -0.00087
S17 0.00188 -0.00183 -0.00136
S18 -0.00125 0.00096 -0.00110
S19 -0.00492 0.00162 0.00175
S20 -0.00006 0.00279 -0.00313
S21 0.00050 0.00042 -0.00021
S22 -0.00061 -0.00008 0.00069
S23 0.00001 0.00088 0.00021
S24 0.00048 0.00013 0.00145
S25 0.00190 0.00446 0.00151
S26 -0.00074 0.00193 0.00421
S27 0.00314 0.00169 0.00120
S28 -0.00042 -0.00084 0.00050
S29 0.00030 -0.00006 0.00074
S30 -0.00154 -0.00085 0.00025
S31 -0.00025 -0.00021 -0.00037
S32 -0.00014 0.00075 -0.00107
S33 0.00043 0.00000 0.00188
S34 0.00111 -0.00013 0.00058
S35 0.00016 0.00043 -0.00092
S36 0.00046 0.00041 -0.00013
Mn1 0.02442 0.03991 -0.02057
Mn2 0.01179 0.00797 0.01899
Mn3 0.00002 -0.00044 -0.00126
Mn4 -0.00044 0.00007 -0.00027
Mn5 -0.00092 -0.00019 0.00036
Mn6 -0.00061 -0.00043 0.00104
Mn7 -0.00067 -0.00036 -0.00041
Mn8 -0.00035 -0.00181 0.00036

S13 moved by -0.00211 -0.01485 0.00001; energy -73788.797921
O1 -0.00187 -0.00373 0.00208
O2 -0.02160 -0.00392 0.00690
O3 0.00048 -0.00031 -0.00229
O4 0.00072 0.00188 -0.00342
Si1 0.00004 0.00028 0.00094
Si2 0.00040 -0.00107 0.00297
Si3 0.00029 0.00446 -0.00040
Si4 0.00047 0.00023 0.00145
Si5 0.00380 0.00733 -0.00501
Si6 0.03993 -0.03499 0.00115
Si7 0.00166 -0.00155 -0.00005
Si8 0.00393 0.00167 0.00029
Si9 -0.00087 -0.00123 0.00074
Si10 -0.00064 -0.00043 0.00447
Si11 0.00012 -0.00093 0.00336
Si12 -0.00256 -0.00081 0.00022
S1 0.00058 -0.00014 0.00044
S2 0.00006 -0.00074 0.00170
S3 0.00104 -0.00001 0.00147
S4 0.00073 -0.00035 0.00045
S5 -0.00034 -0.00007 -0.00048
S6 -0.00043 0.00018 0.00033
S7 0.00010 0.00024 -0.00191
S8 0.00067 -0.00004 0.00001
S9 -0.00075 0.00005 -0.00088
S10 0.00070 -0.00239 -0.00103
S11 0.00036 -0.00004 -0.00115
S12 0.00006 -0.00016 -0.00002
S13 0.01066 0.08748 -0.00504
S14 0.00016 0.00189 -0.00065
S15 0.00040 -0.00073 0.00242
S16 -0.00001 -0.00142 -0.00003
S17 -0.00013 0.00033 -0.00032
S18 -0.00174 -0.00135 -0.00100
S19 0.00743 -0.00029 0.00001
S20 -0.00074 0.00051 0.00083
S21 0.00069 0.00048 -0.00076
S22 -0.00053 0.00027 0.00018
S23 0.00005 0.00085 -0.00031
S24 -0.00045 -0.00005 0.00098
S25 -0.00083 -0.00514 -0.00394
S26 -0.00005 0.00096 -0.00367
S27 -0.00675 -0.00191 -0.00213
S28 -0.00063 -0.00048 0.00045
S29 0.00087 -0.00108 -0.00037
S30 0.00175 0.00086 0.00042
S31 0.00028 -0.00066 0.00022
S32 0.00001 0.00093 -0.00005
S33 -0.00149 0.00104 -0.00022
S34 0.00015 0.00001 0.00042
S35 0.00052 -0.00057 -0.00042
S36 0.00027 0.00006 -0.00080
Mn1 -0.02259 -0.03964 0.01896
Mn2 -0.01167 -0.00960 -0.01780
Mn3 0.00058 0.00078 -0.00016
Mn4 0.00037 -0.00037 0.00024
Mn5 -0.00068 0.00060 -0.00078
Mn6 -0.00118 0.00181 -0.00001
Mn7 -0.00119 0.00024 0.00125
Mn8 -0.00054 0.00079 -0.00026

S13 moved by 0.00461 0.00298 0.01396; energy -73788.797740
O1 0.00020 0.00067 0.00008
O2 0.00348 0.00105 -0.00605
O3 -0.00018 -0.00138 -0.00086
O4 0.00004 0.00102 -0.00188
Si1 -0.00128 0.00121 0.00407
Si2 0.00009 -0.00068 0.00083
Si3 -0.00066 0.00188 0.00116
Si4 0.00114 -0.00040 0.00059
Si5 -0.00116 -0.00179 0.00093
Si6 0.03915 -0.00676 0.02590
Si7 0.00011 0.00024 -0.00140
Si8 0.00203 -0.00414 -0.00179
Si9 -0.00034 -0.00110 -0.00168
Si10 0.00369 -0.00436 0.00310
Si11 0.00030 -0.00248 -0.00148
Si12 -0.00156 -0.00030 -0.00051
S1 0.00041 0.00005 0.00062
S2 0.00154 -0.00303 0.00269
S3 0.00200 -0.00100 0.00133
S4 0.00070 0.00040 -0.00007
S5 -0.00061 0.00047 -0.00112
S6 -0.00025 0.00030 0.00191
S7 0.00013 0.00040 -0.00136
S8 0.00047 0.00028 0.00012
S9 -0.00063 0.00062 -0.00007
S10 0.00053 -0.00088 -0.00130
S11 0.00016 0.00086 -0.00071
S12 0.00091 0.00039 0.00004
S13 -0.09240 -0.00382 -0.08983
S14 0.01825 -0.00625 -0.00243
S15 0.00017 -0.00033 0.00113
S16 0.00207 -0.00052 -0.00105
S17 -0.00103 -0.00083 0.00268
S18 -0.00114 0.00030 -0.00135
S19 -0.00213 0.00081 -0.00201
S20 -0.00051 0.00013 0.00018
S21 0.00040 0.00084 -0.00020
S22 -0.00062 0.00024 0.00167
S23 0.00011 0.00082 0.00049
S24 0.00034 0.00029 0.00158
S25 0.00031 0.00147 -0.00157
S26 -0.00377 0.00863 0.00904
S27 0.00371 0.00583 -0.00010
S28 -0.00032 0.00003 0.00145
S29 -0.00026 0.00047 -0.00029
S30 0.00026 0.00232 0.00564
S31 -0.00008 -0.00069 0.00050
S32 -0.00015 0.00055 -0.00004
S33 0.00078 -0.00076 0.00436
S34 0.00086 0.00026 0.00192
S35 0.00097 -0.00087 -0.00098
S36 0.00038 0.00094 0.00133
Mn1 0.00035 -0.00511 0.00655
Mn2 0.02600 0.01629 0.04556
Mn3 -0.00005 -0.00013 0.00027
Mn4 -0.00056 -0.00213 -0.00246
Mn5 -0.00099 0.00109 -0.00243
Mn6 -0.00121 0.00150 -0.00010
Mn7 0.00047 -0.00198 -0.00326
Mn8 -0.00060 -0.00095 0.00066

S13 moved by -0.00461 -0.00298 -0.01396; energy -73788.797780
O1 -0.00098 -0.00335 0.00246
O2 -0.00545 -0.00307 0.00874
O3 0.00025 -0.00095 -0.00247
O4 0.00191 0.00386 -0.00541
Si1 0.00169 -0.00206 -0.00062
Si2 0.00066 -0.00074 0.00316
Si3 0.00073 0.00243 -0.00252
Si4 0.00016 0.00035 0.00269
Si5 0.00283 0.00419 -0.00311
Si6 -0.04033 0.00777 -0.02715
Si7 0.00137 -0.00073 0.00284
Si8 0.00003 0.00374 -0.00006
Si9 -0.00108 0.00024 0.00181
Si10 -0.00355 0.00202 -0.00215
Si11 -0.00063 -0.00101 0.00699
Si12 -0.00304 -0.00189 0.00223
S1 0.00052 -0.00028 0.00000
S2 -0.00351 0.00330 -0.00366
S3 0.00115 0.00025 0.00137
S4 0.00047 0.00017 0.00103
S5 -0.00024 -0.00010 0.00004
S6 -0.00054 0.00011 -0.00008
S7 0.00029 0.00015 -0.00243
S8 0.00049 0.00020 -0.00005
S9 -0.00081 0.00029 -0.00150
S10 -0.00010 0.00041 -0.00003
S11 0.00059 -0.00095 -0.00116
S12 -0.00008 -0.00033 0.00028
S13 0.09002 0.00352 0.08471
S14 -0.01758 0.00701 0.00064
S15 0.00040 -0.00047 0.00209
S16 -0.00006 -0.00072 0.00016
S17 0.00281 -0.00070 -0.00437
S18 -0.00184 -0.00068 -0.00075
S19 0.00478 0.00047 0.00372
S20 -0.00030 0.00316 -0.00248
S21 0.00078 0.00006 -0.00077
S22 -0.00052 -0.00005 -0.00079
S23 -0.00005 0.00092 -0.00060
S24 -0.00032 -0.00022 0.00086
S25 0.00072 -0.00229 -0.00094
S26 0.00295 -0.00563 -0.00837
S27 -0.00731 -0.00600 -0.00080
S28 -0.00073 -0.00135 -0.00049
S29 0.00142 -0.00161 0.00065
S30 -0.00014 -0.00230 -0.00504
S31 0.00011 -0.00019 -0.00066
S32 0.00002 0.00112 -0.00109
S33 -0.00187 0.00182 -0.00274
S34 0.00039 -0.00040 -0.00091
S35 -0.00028 0.00072 -0.00036
S36 0.00034 -0.00048 -0.00227
Mn1 -0.00021 0.00358 -0.00656
Mn2 -0.02372 -0.01659 -0.04152
Mn3 0.00065 0.00047 -0.00170
Mn4 0.00051 0.00185 0.00244
Mn5 -0.00061 -0.00067 0.00201
Mn6 -0.00058 -0.00013 0.00113
Mn7 -0.00232 0.00185 0.00410
Mn8 -0.00029 -0.00007 -0.00055

S14 moved by 0.01500 0.00002 0.00001; energy -73788.797047
O1 0.00003 -0.00096 0.00072
O2 -0.00334 0.00036 -0.00172
O3 0.00016 -0.00084 -0.00162
O4 -0.00002 0.00121 -0.00090
Si1 -0.00023 0.00005 0.00176
Si2 0.00037 -0.00081 0.00223
Si3 -0.00006 0.00253 0.00029
Si4 0.00116 0.00020 0.00171
Si5 0.00130 0.00217 -0.00234
Si6 0.00991 -0.00240 -0.00283
Si7 -0.00069 0.00280 0.00010
Si8 0.00047 -0.00071 -0.00131
Si9 -0.00063 -0.00139 -0.00111
Si10 -0.00139 -0.00245 -0.00079
Si11 -0.00014 -0.00515 -0.00761
Si12 -0.00121 0.00025 -0.00044
S1 0.00025 -0.00027 0.00036
S2 -0.00060 -0.00054 0.00022
S3 0.00142 -0.00056 0.00089
S4 0.00043 0.00018 0.00021
S5 -0.00055 -0.00032 -0.00044
S6 0.00051 0.00012 0.00126
S7 0.00011 0.00022 -0.00191
S8 0.00044 0.00003 -0.00008
S9 -0.00070 0.00031 -0.00084
S10 0.00025 -0.00051 -0.00096
S11 0.00075 0.00061 -0.00055
S12 0.00039 0.00019 0.00016
S13 0.01660 -0.00182 0.01361
S14 -0.20340 0.03829 0.00369
S15 0.00039 -0.00044 0.00170
S16 0.00103 -0.00079 -0.00038
S17 0.00399 -0.00220 0.00130
S18 -0.00160 -0.00042 -0.00095
S19 0.00078 0.00081 0.00259
S20 0.00320 0.00275 -0.00289
S21 0.00066 0.00057 -0.00039
S22 -0.00067 0.00027 0.00081
S23 0.00002 0.00088 0.00033
S24 0.00013 0.00002 0.00128
S25 0.00107 -0.00017 -0.00108
S26 -0.00026 0.00153 0.00091
S27 -0.00103 0.00071 -0.00050
S28 0.00025 -0.00040 0.00117
S29 0.00053 -0.00005 0.00068
S30 0.16337 -0.00389 -0.02212
S31 -0.00029 -0.00066 0.00016
S32 -0.00008 0.00062 -0.00025
S33 0.00705 -0.02947 0.01492
S34 0.00152 0.00029 0.00180
S35 0.00045 -0.00023 -0.00061
S36 -0.00008 0.00219 -0.00014
Mn1 -0.00226 -0.00122 0.00270
Mn2 -0.00094 -0.00175 -0.00178
Mn3 0.00045 0.00040 -0.00032
Mn4 0.00291 -0.00054 0.00006
Mn5 -0.00077 0.00051 -0.00081
Mn6 -0.00074 0.00066 0.00061
Mn7 -0.00045 -0.00020 -0.00074
Mn8 -0.00021 -0.00060 0.00014

S14 moved by -0.01500 -0.00002 -0.00001; energy -73788.796966
O1 -0.00081 -0.00172 0.00183
O2 0.00131 -0.00239 0.00423
O3 -0.00008 -0.00149 -0.00172
O4 0.00201 0.00370 -0.00646
Si1 0.00064 -0.00092 0.00171
Si2 0.00039 -0.00062 0.00177
Si3 0.00012 0.00175 -0.00170
Si4 0.00015 -0.00028 0.00155
Si5 0.00036 0.00019 0.00017
Si6 -0.01115 0.00362 0.00060
Si7 0.00221 -0.00326 0.00133
Si8 0.00157 0.00033 -0.00054
Si9 -0.00079 0.00054 0.00124
Si10 0.00151 0.00010 0.00167
Si11 -0.00020 0.00173 0.01335
Si12 -0.00341 -0.00248 0.00219
S1 0.00068 0.00005 0.00026
S2 -0.00140 0.00083 -0.00123
S3 0.00173 -0.00020 0.00182
S4 0.00075 0.00040 0.00076
S5 -0.00029 0.00070 -0.00064
S6 -0.00128 0.00031 0.00059
S7 0.00031 0.00033 -0.00189
S8 0.00051 0.00046 0.00015
S9 -0.00074 0.00061 -0.00073
S10 0.00018 0.00006 -0.00036
S11 0.00000 -0.00068 -0.00133
S12 0.00046 -0.00014 0.00015
S13 -0.01654 0.00226 -0.01478
S14 0.21774 -0.04147 -0.00519
S15 0.00019 -0.00036 0.00149
S16 0.00097 -0.00045 -0.00052
S17 -0.00227 0.00064 -0.00298
S18 -0.00138 0.00005 -0.00115
S19 0.00173 0.00051 -0.00090
S20 -0.00395 0.00060 0.00056
S21 0.00052 0.00033 -0.00058
S22 -0.00047 -0.00009 0.00007
S23 0.00004 0.00086 -0.00044
S24 -0.00011 0.00006 0.00116
S25 -0.00003 -0.00065 -0.00140
S26 -0.00052 0.00136 -0.00040
S27 -0.00262 -0.00093 -0.00041
S28 -0.00130 -0.00092 -0.00023
S29 0.00063 -0.00108 -0.00032
S30 -0.17653 0.00688 0.02318
S31 0.00033 -0.00021 -0.00032
S32 -0.00005 0.00106 -0.00089
S33 -0.00850 0.03120 -0.01353
S34 -0.00030 -0.00045 -0.00081
S35 0.00023 0.00010 -0.00073
S36 0.00079 -0.00176 -0.00082
Mn1 0.00253 0.00001 -0.00301
Mn2 0.00103 0.00046 0.00296
Mn3 0.00014 -0.00008 -0.00111
Mn4 -0.00304 0.00028 -0.00010
Mn5 -0.00084 -0.00010 0.00041
Mn6 -0.00104 0.00071 0.00042
Mn7 -0.00140 0.00009 0.00161
Mn8 -0.00069 -0.00043 -0.00005

S14 moved by 0.00211 0.01485 -0.00001; energy -73788.798253
O1 -0.00006 -0.00106 0.00128
O2 0.00276 0.00415 -0.01584
O3 0.00005 -0.00123 -0.00171
O4 0.00087 0.00286 -0.00294
Si1 -0.00022 -0.00089 0.00216
Si2 0.00058 -0.00046 0.00271
Si3 0.00000 0.00161 -0.00095
Si4 0.00189 -0.00066 0.00078
Si5 -0.00147 -0.00317 0.00057
Si6 0.00195 0.01592 0.00356
Si7 0.00122 0.00139 -0.00078
Si8 0.00033 0.00028 -0.00108
Si9 -0.00084 -0.00071 -0.00048
Si10 -0.00627 -0.00284 -0.00125
Si11 -0.00048 -0.00256 0.00403
Si12 -0.00208 -0.00128 0.00091
S1 0.00027 0.00022 0.00058
S2 -0.00098 0.00018 -0.00073
S3 0.00104 -0.00041 0.00142
S4 0.00069 0.00053 0.00042
S5 -0.00023 0.00014 -0.00058
S6 -0.00042 0.00086 0.00062
S7 -0.00008 0.00012 -0.00189
S8 0.00024 0.00032 0.00007
S9 -0.00076 0.00026 -0.00094
S10 0.00035 0.00003 -0.00051
S11 0.00157 0.00264 0.00056
S12 0.00080 -0.00002 0.00031
S13 -0.00347 -0.00073 -0.00364
S14 0.00993 -0.04643 0.00083
S15 0.00041 0.00006 0.00042
S16 0.00138 -0.00035 -0.00059
S17 0.00310 -0.00137 0.00042
S18 -0.00137 0.00054 -0.00107
S19 0.00395 0.00568 0.01536
S20 0.00113 0.00158 -0.00151
S21 0.00076 0.00039 -0.00053
S22 -0.00055 0.00003 0.00078
S23 -0.00002 0.00097 0.00033
S24 0.00001 -0.00006 0.00122
S25 0.00136 -0.00049 -0.00141
S26 0.00052 0.00094 0.00084
S27 -0.00187 -0.00057 -0.00063
S28 -0.00024 -0.00037 0.00109
S29 0.00126 0.00098 0.00137
S30 0.00073 0.01983 -0.00443
S31 -0.00011 -0.00048 -0.00003
S32 -0.00013 0.00092 -0.00059
S33 -0.01703 0.00371 0.00221
S34 0.00043 -0.00052 0.00028
S35 0.00031 0.00016 -0.00075
S36 0.00025 0.00015 -0.00039
Mn1 0.00052 0.00044 0.00066
Mn2 -0.00022 0.00013 0.00124
Mn3 0.00005 -0.00058 -0.00043
Mn4 0.00091 -0.00061 -0.00169
Mn5 -0.00072 0.00020 -0.00018
Mn6 -0.00077 0.00082 0.00042
Mn7 -0.00084 0.00026 -0.00032
Mn8 -0.00036 -0.00143 0.00042

S14 moved by -0.00211 -0.01485 0.00001; energy -73788.798239
O1 -0.00071 -0.00160 0.00125
O2 -0.00486 -0.00618 0.01864
O3 0.00001 -0.00112 -0.00160
O4 0.00109 0.00203 -0.00435
Si1 0.00064 0.00004 0.00132
Si2 0.00017 -0.00095 0.00125
Si3 0.00007 0.00269 -0.00041
Si4 -0.00061 0.00060 0.00250
Si5 0.00317 0.00561 -0.00276
Si6 -0.00316 -0.01506 -0.00648
Si7 0.00027 -0.00192 0.00220
Si8 0.00170 -0.00069 -0.00077
Si9 -0.00057 -0.00011 0.00061
Si10 0.00636 0.00046 0.00216
Si11 0.00012 -0.00095 0.00142
Si12 -0.00253 -0.00092 0.00081
S1 0.00067 -0.00046 0.00003
S2 -0.00100 0.00009 -0.00027
S3 0.00213 -0.00033 0.00128
S4 0.00048 0.00005 0.00054
S5 -0.00062 0.00023 -0.00049
S6 -0.00035 -0.00045 0.00124
S7 0.00051 0.00043 -0.00190
S8 0.00072 0.00015 0.00000
S9 -0.00068 0.00066 -0.00062
S10 0.00007 -0.00050 -0.00082
S11 -0.00087 -0.00281 -0.00248
S12 0.00004 0.00008 0.00000
S13 0.00330 0.00137 0.00235
S14 -0.00982 0.04761 -0.00148
S15 0.00016 -0.00086 0.00279
S16 0.00061 -0.00090 -0.00032
S17 -0.00133 -0.00017 -0.00210
S18 -0.00162 -0.00093 -0.00104
S19 -0.00140 -0.00433 -0.01349
S20 -0.00192 0.00172 -0.00078
S21 0.00043 0.00051 -0.00044
S22 -0.00059 0.00015 0.00010
S23 0.00008 0.00077 -0.00044
S24 0.00001 0.00014 0.00122
S25 -0.00032 -0.00032 -0.00107
S26 -0.00131 0.00197 -0.00030
S27 -0.00177 0.00037 -0.00029
S28 -0.00079 -0.00096 -0.00014
S29 -0.00010 -0.00210 -0.00101
S30 0.00041 -0.02012 0.00501
S31 0.00015 -0.00039 -0.00013
S32 0.00000 0.00076 -0.00053
S33 0.01584 -0.00272 -0.00069
S34 0.00081 0.00039 0.00073
S35 0.00037 -0.00030 -0.00059
S36 0.00046 0.00033 -0.00057
Mn1 -0.00027 -0.00170 -0.00095
Mn2 0.00025 -0.00144 -0.00008
Mn3 0.00055 0.00093 -0.00100
Mn4 -0.00097 0.00035 0.00167
Mn5 -0.00089 0.00021 -0.00024
Mn6 -0.00102 0.00056 0.00061
Mn7 -0.00100 -0.00038 0.00118
Mn8 -0.00053 0.00040 -0.00031

S14 moved by 0.00461 0.00298 0.01396; energy -73788.796960
O1 0.00035 -0.00063 0.00051
O2 -0.00792 -0.01492 0.01909
O3 -0.00008 -0.00126 -0.00119
O4 -0.00013 0.00151 -0.00176
Si1 0.00062 -0.00030 0.00139
Si2 0.00075 -0.00082 0.00195
Si3 0.00033 0.00210 0.00065
Si4 0.00159 -0.00094 0.00041
Si5 0.00531 0.00811 -0.00391
Si6 0.00729 0.00601 0.16049
Si7 -0.00116 0.00164 -0.00153
Si8 -0.00027 -0.00051 -0.00102
Si9 -0.00093 -0.00102 -0.00168
Si10 -0.00992 -0.00301 -0.00277
Si11 0.00299 -0.00430 -0.00561
Si12 -0.00167 -0.00033 -0.00096
S1 0.00034 0.00024 0.00079
S2 -0.00109 0.00006 -0.00045
S3 0.00123 -0.00062 0.00121
S4 0.00011 0.00037 -0.00012
S5 -0.00064 0.00011 -0.00081
S6 0.00003 0.00006 0.00084
S7 -0.00005 0.00030 -0.00170
S8 0.00029 0.00036 -0.00006
S9 -0.00080 0.00035 -0.00067
S10 -0.00006 -0.00050 -0.00090
S11 0.00118 0.00264 -0.00029
S12 -0.00013 0.00052 -0.00002
S13 0.00611 -0.00103 0.00055
S14 -0.05273 0.00262 -0.21739
S15 0.00021 -0.00106 0.00314
S16 0.00031 -0.00109 -0.00024
S17 0.00677 -0.00181 0.00072
S18 -0.00182 -0.00127 -0.00127
S19 0.00857 0.00970 0.01927
S20 0.00059 0.00144 -0.00171
S21 0.00081 0.00053 -0.00047
S22 -0.00029 0.00023 0.00130
S23 0.00010 0.00081 0.00059
S24 0.00007 0.00009 0.00132
S25 0.00195 -0.00030 -0.00131
S26 0.00092 0.00062 0.00111
S27 -0.00183 0.00002 -0.00051
S28 0.00024 -0.00012 0.00204
S29 0.00168 0.00158 0.00281
S30 0.02450 0.00532 0.01653
S31 -0.00001 -0.00058 0.00038
S32 0.00004 0.00057 0.00008
S33 0.00460 -0.01132 0.00868
S34 0.00159 0.00057 0.00280
S35 0.00005 0.00004 -0.00044
S36 0.00017 0.00116 0.00134
Mn1 -0.00038 -0.00001 0.00274
Mn2 0.00007 0.00010 0.00070
Mn3 0.00045 0.00001 0.00100
Mn4 0.00131 -0.00222 -0.00344
Mn5 -0.00064 0.00019 -0.00097
Mn6 -0.00084 0.00108 0.00016
Mn7 -0.00045 0.00013 -0.00185
Mn8 0.00034 -0.00124 0.00046

S14 moved by -0.00461 -0.00298 -0.01396; energy -73788.797038
O1 -0.00112 -0.00205 0.00203
O2 0.00570 0.01262 -0.01606
O3 0.00016 -0.00107 -0.00213
O4 0.00208 0.00335 -0.00552
Si1 -0.00019 -0.00056 0.00206
Si2 0.00001 -0.00060 0.00205
Si3 -0.00025 0.00220 -0.00202
Si4 -0.00029 0.00088 0.00288
Si5 -0.00356 -0.00562 0.00168
Si6 -0.00719 -0.00564 -0.15076
Si7 0.00262 -0.00210 0.00298
Si8 0.00227 0.00013 -0.00084
Si9 -0.00049 0.00016 0.00179
Si10 0.00990 0.00062 0.00360
Si11 -0.00331 0.00082 0.01105
Si12 -0.00293 -0.00185 0.00267
S1 0.00059 -0.00047 -0.00017
S2 -0.00091 0.00023 -0.00058
S3 0.00194 -0.00013 0.00149
S4 0.00104 0.00021 0.00108
S5 -0.00022 0.00026 -0.00027
S6 -0.00083 0.00038 0.00101
S7 0.00048 0.00026 -0.00209
S8 0.00067 0.00012 0.00012
S9 -0.00064 0.00056 -0.00091
S10 0.00049 0.00004 -0.00043
S11 -0.00046 -0.00277 -0.00158
S12 0.00096 -0.00046 0.00034
S13 -0.00620 0.00156 -0.00189
S14 0.05253 -0.00152 0.20314
S15 0.00037 0.00025 0.00009
S16 0.00166 -0.00017 -0.00065
S17 -0.00498 0.00025 -0.00241
S18 -0.00118 0.00087 -0.00083
S19 -0.00599 -0.00813 -0.01709
S20 -0.00140 0.00184 -0.00060
S21 0.00038 0.00037 -0.00050
S22 -0.00084 -0.00004 -0.00041
S23 -0.00004 0.00093 -0.00069
S24 -0.00005 -0.00001 0.00112
S25 -0.00088 -0.00052 -0.00117
S26 -0.00169 0.00227 -0.00056
S27 -0.00182 -0.00025 -0.00040
S28 -0.00129 -0.00120 -0.00108
S29 -0.00050 -0.00268 -0.00240
S30 -0.02438 -0.00497 -0.01569
S31 0.00004 -0.00029 -0.00053
S32 -0.00017 0.00110 -0.00120
S33 -0.00569 0.01224 -0.00692
S34 -0.00033 -0.00071 -0.00178
S35 0.00062 -0.00017 -0.00089
S36 0.00050 -0.00069 -0.00235
Mn1 0.00062 -0.00120 -0.00304
Mn2 0.00001 -0.00136 0.00052
Mn3 0.00015 0.00034 -0.00243
Mn4 -0.00141 0.00190 0.00340
Mn5 -0.00096 0.00022 0.00056
Mn6 -0.00095 0.00029 0.00088
Mn7 -0.00140 -0.00025 0.00267
Mn8 -0.00122 0.00021 -0.00036

S15 moved by 0.01500 0.00002 0.00001; energy -73788.797140
O1 -0.00019 -0.00123 0.00138
O2 -0.00231 0.00048 -0.00284
O3 0.00056 -0.00043 -0.00236
O4 0.00007 0.00017 -0.00056
Si1 -0.00442 0.00106 0.00584
Si2 0.00022 -0.00138 0.00159
Si3 -0.00043 0.00191 -0.00136
Si4 0.00028 -0.00065 0.00098
Si5 0.01400 -0.00535 -0.02990
Si6 -0.00030 0.00101 -0.00195
Si7 0.00085 0.00038 0.00063
Si8 0.00056 -0.00020 -0.00119
Si9 -0.00120 -0.00047 0.00118
Si10 0.00040 -0.00120 0.00153
Si11 0.00075 0.00009 0.00160
Si12 -0.00346 -0.00198 -0.01133
S1 0.00065 0.00098 0.00134
S2 0.00273 -0.00141 -0.00259
S3 0.00159 -0.00034 0.00140
S4 0.00080 0.00068 0.00066
S5 -0.00035 0.00015 -0.00042
S6 -0.00031 0.00031 0.00104
S7 0.00023 0.00051 -0.00158
S8 0.00019 0.00064 0.00057
S9 -0.00029 0.00102 -0.00091
S10 0.00127 0.00002 -0.00074
S11 0.00028 0.00046 -0.00011
S12 0.16479 0.00752 0.00178
S13 -0.00037 0.00022 -0.00071
S14 0.00052 0.00045 -0.00102
S15 -0.19501 0.03111 0.01484
S16 0.00583 0.00309 0.00879
S17 0.00095 -0.00104 -0.00080
S18 -0.00087 -0.00083 -0.00186
S19 0.00113 0.00043 0.00068
S20 -0.00017 0.00119 -0.00075
S21 0.00037 -0.00042 -0.00125
S22 -0.00074 -0.00018 0.00016
S23 -0.00005 -0.00005 0.00129
S24 0.00084 -0.00004 0.00141
S25 0.00076 -0.00040 -0.00135
S26 -0.00042 0.00223 -0.00020
S27 -0.00167 -0.00005 -0.00053
S28 -0.00053 -0.00098 0.00015
S29 0.00037 -0.00062 -0.00026
S30 0.00013 0.00004 0.00035
S31 0.00328 -0.00041 0.00296
S32 0.00720 -0.03575 0.01437
S33 -0.00057 0.00029 0.00110
S34 0.00040 -0.00034 0.00065
S35 0.00486 0.00287 -0.00093
S36 0.00020 -0.00022 -0.00035
Mn1 -0.00009 -0.00040 -0.00050
Mn2 -0.00074 -0.00138 0.00149
Mn3 0.00143 -0.00069 -0.00189
Mn4 0.00025 0.00009 0.00000
Mn5 -0.00261 0.00021 0.00042
Mn6 -0.00165 0.00018 -0.00064
Mn7 -0.00050 0.00029 0.00025
Mn8 0.00052 -0.00164 0.00041

S15 moved by -0.01500 -0.00002 -0.00001; energy -73788.797193
O1 -0.00058 -0.00144 0.00115
O2 0.00023 -0.00251 0.00559
O3 -0.00050 -0.00190 -0.00093
O4 0.00188 0.00475 -0.00675
Si1 0.00491 -0.00191 -0.00243
Si2 0.00056 -0.00003 0.00238
Si3 0.00049 0.00239 -0.00001
Si4 0.00104 0.00060 0.00231
Si5 -0.01281 0.00793 0.02841
Si6 -0.00092 0.00004 0.00016
Si7 0.00063 -0.00088 0.00082
Si8 0.00148 -0.00018 -0.00066
Si9 -0.00022 -0.00041 -0.00108
Si10 -0.00031 -0.00116 -0.00067
Si11 -0.00110 -0.00360 0.00388
Si12 -0.00109 -0.00029 0.01301
S1 0.00026 -0.00120 -0.00075
S2 -0.00474 0.00169 0.00158
S3 0.00157 -0.00041 0.00130
S4 0.00038 -0.00011 0.00030
S5 -0.00050 0.00023 -0.00065
S6 -0.00047 0.00012 0.00082
S7 0.00018 0.00004 -0.00222
S8 0.00076 -0.00015 -0.00050
S9 -0.00116 -0.00011 -0.00065
S10 -0.00085 -0.00049 -0.00058
S11 0.00047 -0.00056 -0.00177
S12 -0.15147 -0.00950 -0.00026
S13 0.00014 0.00036 -0.00066
S14 0.00032 0.00023 -0.00074
S15 0.18343 -0.02939 -0.01343
S16 -0.00404 -0.00442 -0.00998
S17 0.00081 -0.00049 -0.00089
S18 -0.00204 0.00039 -0.00020
S19 0.00145 0.00090 0.00106
S20 -0.00064 0.00211 -0.00155
S21 0.00084 0.00136 0.00028
S22 -0.00038 0.00038 0.00072
S23 0.00011 0.00174 -0.00141
S24 -0.00082 0.00011 0.00102
S25 0.00028 -0.00042 -0.00112
S26 -0.00036 0.00067 0.00074
S27 -0.00198 -0.00016 -0.00038
S28 -0.00052 -0.00033 0.00081
S29 0.00080 -0.00051 0.00063
S30 0.00008 -0.00005 0.00031
S31 -0.00325 -0.00045 -0.00312
S32 -0.00707 0.03695 -0.01527
S33 -0.00049 0.00075 0.00056
S34 0.00086 0.00021 0.00036
S35 -0.00424 -0.00311 -0.00041
S36 0.00053 0.00069 -0.00058
Mn1 0.00034 -0.00083 0.00020
Mn2 0.00080 0.00009 -0.00033
Mn3 -0.00086 0.00105 0.00047
Mn4 -0.00032 -0.00038 -0.00003
Mn5 0.00104 0.00021 -0.00083
Mn6 -0.00013 0.00119 0.00167
Mn7 -0.00136 -0.00041 0.00060
Mn8 -0.00144 0.00060 -0.00030

S15 moved by 0.00211 0.01485 -0.00001; energy -73788.798182
O1 -0.00002 -0.00097 0.00111
O2 0.00341 0.00019 -0.01293
O3 0.00014 -0.00083 -0.00167
O4 0.00065 0.00206 -0.00247
Si1 0.00063 0.00170 0.00286
Si2 0.00019 -0.00150 0.00180
Si3 -0.00068 0.00222 -0.00088
Si4 0.00031 0.00024 0.00074
Si5 -0.00010 0.02638 0.02848
Si6 -0.00312 -0.00283 0.00057
Si7 0.00097 -0.00023 0.00072
Si8 0.00095 -0.00058 -0.00080
Si9 -0.00086 -0.00009 0.00065
Si10 -0.00029 -0.00207 0.00073
Si11 0.00005 -0.00128 0.00277
Si12 -0.00367 -0.00202 0.00167
S1 0.00068 -0.00006 0.00065
S2 0.00000 -0.00055 -0.00134
S3 0.00159 -0.00030 0.00143
S4 0.00143 0.00046 0.00062
S5 -0.00036 0.00010 -0.00047
S6 -0.00027 0.00038 0.00105
S7 0.00017 0.00023 -0.00169
S8 0.00047 0.00028 0.00107
S9 -0.00095 0.00049 -0.00054
S10 0.00022 -0.00057 -0.00068
S11 0.00051 -0.00035 -0.00045
S12 0.01463 0.01826 -0.00346
S13 0.00040 0.00054 -0.00086
S14 0.00040 0.00082 -0.00168
S15 0.00409 -0.05450 -0.02605
S16 0.00137 -0.00230 -0.00124
S17 0.00084 -0.00077 -0.00093
S18 -0.00356 0.00579 0.01208
S19 0.00140 0.00098 0.00107
S20 -0.00050 0.00176 -0.00126
S21 -0.00015 0.00052 -0.00031
S22 -0.00046 0.00017 0.00084
S23 -0.00037 0.00375 -0.00055
S24 -0.00020 0.00040 0.00125
S25 0.00070 -0.00011 -0.00139
S26 -0.00036 0.00181 0.00013
S27 -0.00170 0.00007 -0.00044
S28 -0.00057 -0.00077 0.00034
S29 0.00043 -0.00002 -0.00016
S30 0.00041 -0.00020 0.00046
S31 -0.00074 -0.00052 -0.00113
S32 -0.01660 0.00435 0.00072
S33 -0.00060 0.00050 0.00071
S34 0.00049 -0.00016 0.00050
S35 0.00407 0.00108 -0.00059
S36 0.00029 0.00013 -0.00050
Mn1 0.00000 -0.00087 -0.00002
Mn2 -0.00060 -0.00105 0.00091
Mn3 -0.00217 0.00045 -0.00254
Mn4 0.00003 0.00015 0.00002
Mn5 0.00005 0.00128 -0.00059
Mn6 -0.00027 0.00083 0.00042
Mn7 -0.00069 -0.00021 0.00017
Mn8 -0.00207 -0.00263 0.00104

S15 moved by -0.00211 -0.01485 0.00001; energy -73788.798196
O1 -0.00076 -0.00171 0.00144
O2 -0.00555 -0.00235 0.01566
O3 -0.00007 -0.00146 -0.00163
O4 0.00129 0.00280 -0.00482
Si1 -0.00025 -0.00250 0.00058
Si2 0.00058 0.00009 0.00216
Si3 0.00075 0.00208 -0.00051
Si4 0.00099 -0.00031 0.00253
Si5 0.00175 -0.02335 -0.02997
Si6 0.00192 0.00387 -0.00234
Si7 0.00052 -0.00026 0.00074
Si8 0.00107 0.00019 -0.00108
Si9 -0.00058 -0.00080 -0.00048
Si10 0.00038 -0.00032 0.00015
Si11 -0.00038 -0.00220 0.00270
Si12 -0.00090 -0.00018 0.00004
S1 0.00025 -0.00017 -0.00003
S2 -0.00203 0.00081 0.00031
S3 0.00157 -0.00045 0.00127
S4 -0.00027 0.00012 0.00034
S5 -0.00049 0.00028 -0.00060
S6 -0.00051 0.00005 0.00081
S7 0.00025 0.00032 -0.00211
S8 0.00049 0.00020 -0.00101
S9 -0.00049 0.00041 -0.00103
S10 0.00021 0.00010 -0.00064
S11 0.00024 0.00027 -0.00143
S12 -0.01465 -0.01812 0.00369
S13 -0.00063 0.00006 -0.00053
S14 0.00044 -0.00014 -0.00008
S15 -0.00267 0.05308 0.02871
S16 0.00062 0.00099 0.00030
S17 0.00093 -0.00076 -0.00077
S18 0.00064 -0.00626 -0.01438
S19 0.00118 0.00035 0.00067
S20 -0.00030 0.00153 -0.00104
S21 0.00133 0.00038 -0.00068
S22 -0.00068 0.00003 0.00004
S23 0.00038 -0.00194 0.00046
S24 0.00023 -0.00032 0.00120
S25 0.00035 -0.00070 -0.00109
S26 -0.00042 0.00111 0.00041
S27 -0.00194 -0.00028 -0.00046
S28 -0.00048 -0.00055 0.00060
S29 0.00073 -0.00111 0.00053
S30 -0.00019 0.00019 0.00020
S31 0.00078 -0.00036 0.00098
S32 0.01663 -0.00266 -0.00171
S33 -0.00046 0.00054 0.00095
S34 0.00076 0.00003 0.00051
S35 -0.00345 -0.00123 -0.00074
S36 0.00044 0.00033 -0.00044
Mn1 0.00024 -0.00036 -0.00028
Mn2 0.00065 -0.00026 0.00026
Mn3 0.00278 -0.00010 0.00113
Mn4 -0.00010 -0.00045 -0.00004
Mn5 -0.00167 -0.00084 0.00019
Mn6 -0.00152 0.00054 0.00061
Mn7 -0.00116 0.00009 0.00067
Mn8 0.00121 0.00160 -0.00096

S15 moved by 0.00461 0.00298 0.01396; energy -73788.797046
O1 0.00010 -0.00084 0.00094
O2 -0.00952 -0.01111 0.02025
O3 -0.00032 -0.00076 -0.00106
O4 -0.00011 0.00071 -0.00148
Si1 -0.00129 0.00038 0.00522
Si2 0.00007 -0.00162 0.00130
Si3 -0.00100 0.00190 -0.00138
Si4 -0.00008 -0.00030 -0.00017
Si5 -0.01384 0.03071 0.14868
Si6 0.00550 0.00835 -0.00351
Si7 0.00072 0.00006 0.00019
Si8 0.00099 -0.00024 0.00022
Si9 -0.00029 -0.00100 -0.00018
Si10 0.00099 -0.00142 0.00236
Si11 0.00042 -0.00034 0.00111
Si12 -0.00069 -0.00164 -0.00908
S1 0.00042 0.00069 0.00172
S2 0.00091 -0.00057 -0.00238
S3 0.00161 -0.00023 0.00144
S4 0.00179 0.00062 0.00076
S5 -0.00033 0.00010 -0.00026
S6 -0.00014 0.00037 0.00125
S7 0.00036 0.00037 -0.00148
S8 0.00015 0.00068 0.00174
S9 -0.00122 0.00074 0.00034
S10 0.00106 0.00015 -0.00088
S11 0.00049 0.00013 0.00032
S12 0.05025 0.01027 0.01569
S13 -0.00142 -0.00024 -0.00064
S14 0.00054 -0.00065 0.00064
S15 -0.03950 -0.02931 -0.20078
S16 0.00430 0.00033 -0.00015
S17 0.00096 -0.00090 -0.00038
S18 -0.00062 0.00875 0.01085
S19 0.00075 -0.00049 0.00016
S20 -0.00023 0.00123 -0.00052
S21 0.00006 0.00012 -0.00061
S22 0.00023 0.00085 0.00164
S23 0.00083 0.00064 -0.00024
S24 -0.00012 0.00035 0.00089
S25 0.00040 -0.00021 -0.00178
S26 -0.00050 0.00208 -0.00067
S27 -0.00192 -0.00024 -0.00079
S28 -0.00055 -0.00067 0.00049
S29 0.00035 -0.00031 -0.00083
S30 -0.00069 0.00053 0.00020
S31 0.00368 -0.00046 0.00307
S32 0.00122 -0.01585 0.00802
S33 -0.00038 0.00019 0.00145
S34 0.00055 -0.00017 0.00079
S35 0.00283 0.00148 -0.00191
S36 0.00041 0.00007 -0.00014
Mn1 0.00031 -0.00022 -0.00073
Mn2 -0.00023 -0.00060 0.00169
Mn3 -0.00200 0.00021 -0.00353
Mn4 -0.00031 -0.00013 -0.00073
Mn5 -0.00201 -0.00014 0.00081
Mn6 -0.00120 0.00028 -0.00095
Mn7 -0.00094 -0.00038 0.00049
Mn8 -0.00177 -0.00231 0.00247

S15 moved by -0.00461 -0.00298 -0.01396; energy -73788.796945
O1 -0.00088 -0.00184 0.00160
O2 0.00766 0.00921 -0.01796
O3 0.00038 -0.00158 -0.00227
O4 0.00207 0.00420 -0.00585
Si1 0.00176 -0.00123 -0.00179
Si2 0.00069 0.00020 0.00271
Si3 0.00108 0.00240 0.00001
Si4 0.00141 0.00026 0.00347
Si5 0.01617 -0.03024 -0.16215
Si6 -0.00680 -0.00742 0.00178
Si7 0.00077 -0.00056 0.00127
Si8 0.00104 -0.00016 -0.00209
Si9 -0.00113 0.00017 0.00030
Si10 -0.00091 -0.00094 -0.00150
Si11 -0.00076 -0.00318 0.00438
Si12 -0.00392 -0.00058 0.01092
S1 0.00049 -0.00093 -0.00113
S2 -0.00295 0.00085 0.00139
S3 0.00155 -0.00052 0.00126
S4 -0.00063 -0.00005 0.00020
S5 -0.00052 0.00028 -0.00082
S6 -0.00064 0.00006 0.00061
S7 0.00005 0.00018 -0.00232
S8 0.00080 -0.00020 -0.00169
S9 -0.00024 0.00016 -0.00191
S10 -0.00064 -0.00062 -0.00045
S11 0.00025 -0.00022 -0.00220
S12 -0.04824 -0.01074 -0.01547
S13 0.00122 0.00084 -0.00074
S14 0.00030 0.00134 -0.00242
S15 0.03820 0.03092 0.21621
S16 -0.00260 -0.00163 -0.00098
S17 0.00081 -0.00063 -0.00132
S18 -0.00221 -0.00938 -0.01317
S19 0.00184 0.00184 0.00159
S20 -0.00059 0.00207 -0.00179
S21 0.00114 0.00078 -0.00037
S22 -0.00134 -0.00061 -0.00071
S23 -0.00077 0.00108 0.00016
S24 0.00015 -0.00028 0.00155
S25 0.00065 -0.00061 -0.00069
S26 -0.00028 0.00081 0.00122
S27 -0.00172 0.00004 -0.00011
S28 -0.00049 -0.00065 0.00047
S29 0.00082 -0.00082 0.00122
S30 0.00092 -0.00055 0.00047
S31 -0.00370 -0.00040 -0.00328
S32 -0.00132 0.01773 -0.00930
S33 -0.00067 0.00085 0.00020
S34 0.00071 0.00004 0.00021
S35 -0.00219 -0.00165 0.00061
S36 0.00032 0.00040 -0.00080
Mn1 -0.00006 -0.00102 0.00044
Mn2 0.00029 -0.00071 -0.00054
Mn3 0.00262 0.00014 0.00216
Mn4 0.00024 -0.00016 0.00071
Mn5 0.00041 0.00056 -0.00125
Mn6 -0.00058 0.00110 0.00200
Mn7 -0.00092 0.00026 0.00035
Mn8 0.00090 0.00131 -0.00240

S16 moved by 0.01500 0.00002 0.00001; energy -73788.796813
O1 -0.00050 0.00182 0.00120
O2 0.02322 0.01669 -0.00329
O3 -0.00046 -0.00149 -0.00136
O4 0.00089 0.00182 -0.00310
Si1 0.04689 0.02141 -0.03058
Si2 0.00071 -0.00046 0.00137
Si3 0.00652 -0.00663 -0.00564
Si4 -0.00134 -0.00031 0.00284
Si5 0.11344 -0.00466 0.04710
Si6 -0.00646 -0.00678 0.00408
Si7 0.00077 -0.00016 0.00071
Si8 -0.00118 -0.00133 0.00037
Si9 0.00007 -0.00040 0.00011
Si10 -0.00104 -0.00081 -0.00010
Si11 0.00027 -0.00137 0.00284
Si12 -0.00379 -0.00033 -0.00106
S1 0.00102 -0.00014 0.00055
S2 0.00814 0.00106 -0.01740
S3 0.00165 0.00008 0.00115
S4 -0.00337 0.00130 0.00065
S5 -0.00079 0.00061 0.00084
S6 -0.00046 0.00024 0.00110
S7 0.00109 0.00028 -0.00341
S8 0.00113 -0.00010 -0.00119
S9 -0.00074 0.00041 -0.00109
S10 0.01662 0.01666 0.00093
S11 0.00066 -0.00029 -0.00429
S12 0.00092 0.00074 0.00257
S13 0.00309 0.00087 -0.00073
S14 0.00045 0.00072 -0.00170
S15 0.00525 -0.00072 0.00382
S16 -0.23849 -0.03325 -0.00405
S17 0.00085 -0.00074 -0.00081
S18 0.01735 -0.01478 0.00418
S19 0.00208 0.00174 0.00126
S20 -0.00032 0.00165 -0.00113
S21 0.00072 0.00014 -0.00045
S22 -0.00083 0.00026 0.00041
S23 0.00015 0.00084 -0.00032
S24 -0.00011 0.00026 0.00092
S25 0.00128 -0.00057 -0.00126
S26 0.00055 0.00078 0.00021
S27 -0.00097 -0.00108 -0.00042
S28 -0.00063 -0.00070 0.00047
S29 0.00069 -0.00136 0.00073
S30 0.00053 -0.00018 0.00081
S31 0.00152 -0.00026 -0.00021
S32 0.00035 0.00058 0.00011
S33 -0.00052 0.00053 0.00040
S34 0.00043 -0.00009 0.00054
S35 -0.00341 0.00231 -0.00261
S36 0.00031 0.00025 -0.00057
Mn1 -0.00038 -0.00063 -0.00048
Mn2 -0.00289 0.00332 -0.00061
Mn3 0.00581 0.00211 0.00304
Mn4 0.00039 -0.00054 0.00011
Mn5 0.00024 -0.00189 0.00335
Mn6 -0.00151 0.00062 0.00090
Mn7 -0.00103 0.00009 0.00048
Mn8 0.00521 0.00185 -0.00233

S16 moved by -0.01500 -0.00002 -0.00001; energy -73788.796822
O1 -0.00025 -0.00449 0.00134
O2 -0.02456 -0.01836 0.00600
O3 0.00053 -0.00084 -0.00197
O4 0.00106 0.00307 -0.00419
Si1 -0.04831 -0.02408 0.03668
Si2 0.00005 -0.00096 0.00262
Si3 -0.00651 0.01091 0.00425
Si4 0.00264 0.00024 0.00043
Si5 -0.10321 0.00752 -0.04520
Si6 0.00520 0.00776 -0.00582
Si7 0.00072 -0.00033 0.00074
Si8 0.00319 0.00093 -0.00223
Si9 -0.00149 -0.00045 0.00002
Si10 0.00112 -0.00157 0.00097
Si11 -0.00060 -0.00212 0.00264
Si12 -0.00082 -0.00186 0.00277
S1 -0.00009 -0.00009 0.00007
S2 -0.01019 -0.00082 0.01667
S3 0.00150 -0.00082 0.00155
S4 0.00454 -0.00065 0.00031
S5 -0.00005 -0.00024 -0.00191
S6 -0.00032 0.00019 0.00076
S7 -0.00068 0.00028 -0.00037
S8 -0.00018 0.00058 0.00126
S9 -0.00070 0.00050 -0.00048
S10 -0.01657 -0.01742 -0.00226
S11 0.00007 0.00021 0.00244
S12 -0.00010 -0.00069 -0.00224
S13 -0.00330 -0.00027 -0.00066
S14 0.00039 -0.00004 -0.00007
S15 -0.00463 -0.00007 -0.00047
S16 0.23283 0.03367 -0.00396
S17 0.00092 -0.00080 -0.00089
S18 -0.01990 0.01398 -0.00618
S19 0.00050 -0.00038 0.00048
S20 -0.00049 0.00164 -0.00118
S21 0.00047 0.00076 -0.00053
S22 -0.00031 -0.00007 0.00047
S23 -0.00008 0.00090 0.00022
S24 0.00013 -0.00019 0.00151
S25 -0.00023 -0.00025 -0.00122
S26 -0.00134 0.00212 0.00033
S27 -0.00266 0.00088 -0.00049
S28 -0.00042 -0.00062 0.00049
S29 0.00048 0.00023 -0.00035
S30 -0.00030 0.00016 -0.00015
S31 -0.00148 -0.00062 0.00005
S32 -0.00047 0.00111 -0.00126
S33 -0.00054 0.00051 0.00125
S34 0.00083 -0.00004 0.00047
S35 0.00414 -0.00241 0.00118
S36 0.00042 0.00022 -0.00037
Mn1 0.00062 -0.00061 0.00019
Mn2 0.00294 -0.00464 0.00176
Mn3 -0.00505 -0.00186 -0.00453
Mn4 -0.00046 0.00025 -0.00014
Mn5 -0.00186 0.00234 -0.00375
Mn6 -0.00028 0.00075 0.00014
Mn7 -0.00082 -0.00022 0.00036
Mn8 -0.00603 -0.00287 0.00242

S16 moved by 0.00211 0.01485 -0.00001; energy -73788.797872
O1 0.00110 0.00149 0.00039
O2 0.02315 0.01110 -0.00270
O3 -0.00015 -0.00141 -0.00132
O4 0.00111 0.00230 -0.00345
Si1 0.03701 0.04735 -0.04503
Si2 0.00012 -0.00025 0.00142
Si3 -0.00192 -0.00006 -0.00244
Si4 -0.00026 0.00083 0.00118
Si5 0.00060 0.01779 -0.00219
Si6 -0.00418 -0.00594 0.00309
Si7 0.00068 -0.00052 0.00095
Si8 0.00067 -0.00280 -0.00113
Si9 -0.00047 -0.00032 -0.00006
Si10 -0.00026 -0.00205 -0.00036
Si11 0.00014 -0.00159 0.00304
Si12 -0.00325 -0.00092 -0.00070
S1 0.00082 -0.00033 0.00044
S2 -0.00386 -0.00354 0.00264
S3 0.00161 0.00011 0.00128
S4 0.00085 0.00619 0.00160
S5 -0.00026 0.00014 0.00015
S6 -0.00025 0.00011 0.00102
S7 0.00060 0.00006 -0.00192
S8 0.00040 0.00022 0.00083
S9 -0.00066 0.00011 -0.00087
S10 0.00848 0.00336 -0.00020
S11 0.00059 -0.00169 -0.00022
S12 0.00048 0.00036 0.00133
S13 0.00166 0.00099 -0.00115
S14 0.00026 0.00070 -0.00149
S15 0.00469 -0.00262 0.00220
S16 -0.06406 -0.08625 0.05184
S17 0.00095 -0.00069 -0.00109
S18 -0.01002 -0.00150 -0.00111
S19 0.00156 0.00175 0.00129
S20 -0.00044 0.00192 -0.00132
S21 0.00051 -0.00010 -0.00037
S22 -0.00059 0.00015 0.00048
S23 0.00017 0.00100 -0.00042
S24 -0.00007 0.00054 0.00144
S25 0.00020 0.00009 -0.00109
S26 -0.00057 0.00195 0.00044
S27 -0.00255 0.00274 0.00033
S28 -0.00059 -0.00061 0.00050
S29 0.00020 0.00038 0.00015
S30 0.00040 -0.00028 0.00073
S31 0.00130 -0.00061 0.00007
S32 0.00008 0.00029 0.00064
S33 -0.00059 0.00059 0.00037
S34 0.00056 0.00001 0.00037
S35 0.00357 0.00345 -0.01069
S36 0.00028 0.00028 -0.00055
Mn1 0.00033 -0.00105 0.00047
Mn2 0.00108 -0.00073 -0.00013
Mn3 0.00080 0.00671 -0.00133
Mn4 -0.00007 -0.00004 0.00023
Mn5 -0.00248 0.00275 0.00105
Mn6 -0.00084 0.00032 0.00056
Mn7 -0.00084 -0.00040 0.00053
Mn8 0.00226 -0.00184 0.00030

S16 moved by -0.00211 -0.01485 0.00001; energy -73788.797881
O1 -0.00188 -0.00417 0.00214
O2 -0.02484 -0.01306 0.00540
O3 0.00022 -0.00093 -0.00201
O4 0.00085 0.00258 -0.00384
Si1 -0.03847 -0.04860 0.05037
Si2 0.00064 -0.00117 0.00257
Si3 0.00197 0.00432 0.00108
Si4 0.00157 -0.00090 0.00209
Si5 0.00049 -0.01528 -0.00043
Si6 0.00294 0.00694 -0.00484
Si7 0.00081 0.00003 0.00051
Si8 0.00136 0.00242 -0.00075
Si9 -0.00096 -0.00053 0.00018
Si10 0.00034 -0.00033 0.00122
Si11 -0.00048 -0.00191 0.00245
Si12 -0.00134 -0.00128 0.00244
S1 0.00011 0.00010 0.00017
S2 0.00191 0.00384 -0.00367
S3 0.00155 -0.00086 0.00142
S4 0.00033 -0.00579 -0.00069
S5 -0.00059 0.00023 -0.00123
S6 -0.00053 0.00032 0.00084
S7 -0.00019 0.00049 -0.00187
S8 0.00055 0.00027 -0.00075
S9 -0.00078 0.00081 -0.00070
S10 -0.00821 -0.00396 -0.00117
S11 0.00016 0.00159 -0.00159
S12 0.00032 -0.00032 -0.00104
S13 -0.00186 -0.00040 -0.00023
S14 0.00058 -0.00002 -0.00027
S15 -0.00412 0.00181 0.00104
S16 0.06829 0.08577 -0.05410
S17 0.00082 -0.00085 -0.00060
S18 0.00700 0.00117 -0.00107
S19 0.00102 -0.00041 0.00045
S20 -0.00037 0.00138 -0.00098
S21 0.00068 0.00100 -0.00060
S22 -0.00054 0.00004 0.00040
S23 -0.00011 0.00074 0.00031
S24 0.00009 -0.00046 0.00100
S25 0.00084 -0.00090 -0.00138
S26 -0.00022 0.00095 0.00010
S27 -0.00111 -0.00289 -0.00123
S28 -0.00046 -0.00071 0.00046
S29 0.00096 -0.00151 0.00023
S30 -0.00018 0.00027 -0.00007
S31 -0.00128 -0.00026 -0.00023
S32 -0.00021 0.00139 -0.00176
S33 -0.00046 0.00046 0.00128
S34 0.00070 -0.00014 0.00064
S35 -0.00294 -0.00365 0.00956
S36 0.00045 0.00018 -0.00039
Mn1 -0.00009 -0.00018 -0.00076
Mn2 -0.00103 -0.00057 0.00130
Mn3 -0.00003 -0.00661 -0.00032
Mn4 0.00000 -0.00024 -0.00025
Mn5 0.00090 -0.00236 -0.00148
Mn6 -0.00094 0.00104 0.00048
Mn7 -0.00102 0.00028 0.00031
Mn8 -0.00320 0.00079 -0.00018

S16 moved by 0.00461 0.00298 0.01396; energy -73788.797524
O1 0.00061 0.00134 0.00052
O2 -0.00299 -0.00236 -0.00245
O3 -0.00029 -0.00118 -0.00095
O4 0.00028 0.00126 -0.00227
Si1 -0.01738 -0.02358 0.05766
Si2 0.00080 -0.00109 0.00083
Si3 0.00030 -0.00200 -0.00344
Si4 0.00036 -0.00234 -0.00041
Si5 0.08392 -0.00081 0.06623
Si6 -0.00099 0.00011 -0.00092
Si7 0.00056 0.00000 -0.00001
Si8 -0.00007 -0.00141 0.00090
Si9 -0.00061 -0.00082 -0.00052
Si10 0.00036 -0.00125 0.00192
Si11 0.00002 -0.00100 0.00179
Si12 -0.00201 -0.00123 -0.00256
S1 0.00082 0.00082 0.00156
S2 -0.01044 -0.00019 0.00389
S3 0.00130 -0.00011 0.00130
S4 0.00013 0.00505 -0.00023
S5 -0.00033 0.00019 0.00019
S6 -0.00009 0.00032 0.00134
S7 -0.00048 0.00071 -0.00060
S8 -0.00003 0.00092 0.00152
S9 -0.00081 0.00083 -0.00008
S10 0.01161 0.00983 -0.00185
S11 -0.00120 0.00107 0.00595
S12 0.00402 0.00241 0.00437
S13 -0.00018 0.00038 -0.00091
S14 0.00047 0.00038 -0.00102
S15 0.01145 -0.00291 0.00035
S16 -0.08012 0.02302 -0.13037
S17 0.00103 -0.00103 -0.00054
S18 0.00021 -0.00149 -0.00508
S19 0.00124 0.00047 0.00062
S20 -0.00030 0.00154 -0.00077
S21 0.00098 0.00070 -0.00025
S22 -0.00026 0.00023 0.00082
S23 0.00010 0.00050 -0.00026
S24 -0.00028 0.00006 0.00059
S25 0.00076 -0.00030 -0.00172
S26 -0.00053 0.00181 -0.00032
S27 -0.00165 0.00033 -0.00085
S28 -0.00047 -0.00051 0.00076
S29 0.00053 -0.00071 -0.00034
S30 0.00020 0.00003 0.00031
S31 0.00061 -0.00042 0.00121
S32 -0.00062 0.00022 0.00104
S33 -0.00053 0.00033 0.00117
S34 0.00062 -0.00015 0.00085
S35 -0.00288 -0.00564 0.00244
S36 0.00042 0.00008 -0.00019
Mn1 -0.00015 -0.00021 -0.00032
Mn2 -0.00058 -0.00117 0.00290
Mn3 0.00603 -0.00206 -0.00344
Mn4 -0.00053 0.00066 -0.00084
Mn5 -0.00095 -0.00025 -0.00233
Mn6 -0.00089 0.00035 -0.00053
Mn7 -0.00101 -0.00023 0.00015
Mn8 -0.00009 0.00047 0.00313

S16 moved by -0.00461 -0.00298 -0.01396; energy -73788.797540
O1 -0.00139 -0.00402 0.00201
O2 0.00090 0.00025 0.00525
O3 0.00036 -0.00116 -0.00237
O4 0.00167 0.00362 -0.00503
Si1 0.01722 0.02215 -0.05438
Si2 -0.00004 -0.00032 0.00316
Si3 -0.00022 0.00627 0.00206
Si4 0.00093 0.00229 0.00369
Si5 -0.07782 0.00306 -0.06777
Si6 -0.00028 0.00090 -0.00084
Si7 0.00093 -0.00050 0.00146
Si8 0.00209 0.00102 -0.00276
Si9 -0.00081 -0.00003 0.00064
Si10 -0.00028 -0.00113 -0.00105
Si11 -0.00036 -0.00250 0.00369
Si12 -0.00260 -0.00096 0.00427
S1 0.00011 -0.00105 -0.00095
S2 0.00835 0.00049 -0.00499
S3 0.00185 -0.00063 0.00139
S4 0.00103 -0.00450 0.00121
S5 -0.00052 0.00019 -0.00126
S6 -0.00069 0.00011 0.00052
S7 0.00091 -0.00016 -0.00322
S8 0.00099 -0.00044 -0.00146
S9 -0.00064 0.00007 -0.00150
S10 -0.01128 -0.01036 0.00057
S11 0.00199 -0.00116 -0.00795
S12 -0.00319 -0.00233 -0.00398
S13 -0.00003 0.00021 -0.00046
S14 0.00038 0.00030 -0.00075
S15 -0.01055 0.00210 0.00302
S16 0.07814 -0.02322 0.12887
S17 0.00073 -0.00050 -0.00116
S18 -0.00323 0.00105 0.00296
S19 0.00134 0.00087 0.00112
S20 -0.00051 0.00176 -0.00153
S21 0.00021 0.00020 -0.00072
S22 -0.00088 -0.00004 0.00006
S23 -0.00004 0.00124 0.00015
S24 0.00030 0.00002 0.00185
S25 0.00029 -0.00051 -0.00075
S26 -0.00025 0.00109 0.00086
S27 -0.00199 -0.00055 -0.00006
S28 -0.00058 -0.00081 0.00019
S29 0.00063 -0.00042 0.00072
S30 0.00001 -0.00005 0.00036
S31 -0.00057 -0.00044 -0.00137
S32 0.00049 0.00146 -0.00216
S33 -0.00052 0.00071 0.00047
S34 0.00064 0.00003 0.00015
S35 0.00352 0.00543 -0.00378
S36 0.00031 0.00038 -0.00075
Mn1 0.00040 -0.00104 0.00002
Mn2 0.00060 -0.00010 -0.00176
Mn3 -0.00537 0.00235 0.00198
Mn4 0.00047 -0.00095 0.00082
Mn5 -0.00064 0.00065 0.00194
Mn6 -0.00090 0.00102 0.00157
Mn7 -0.00084 0.00011 0.00070
Mn8 -0.00077 -0.00151 -0.00304

S17 moved by 0.01500 0.00002 0.00001; energy -73788.797647
O1 -0.00077 -0.00188 0.00173
O2 -0.00028 -0.00126 0.00216
O3 -0.00038 0.00020 -0.00152
O4 0.00152 0.00386 -0.00475
Si1 0.00039 -0.00035 0.00136
Si2 -0.00055 -0.00077 0.00212
Si3 0.00037 0.00246 -0.00103
Si4 -0.00047 0.00218 0.00286
Si5 0.00079 0.00124 -0.00133
Si6 -0.00312 0.00178 -0.00590
Si7 0.04527 -0.04346 0.03442
Si8 0.00135 0.00003 -0.00119
Si9 0.00664 -0.00700 -0.00287
Si10 -0.00117 -0.00172 0.00093
Si11 0.00013 -0.00442 0.00607
Si12 -0.00438 -0.00145 0.00155
S1 0.00092 -0.00043 0.00010
S2 -0.00104 0.00019 -0.00038
S3 0.00241 -0.00014 0.00155
S4 0.00048 0.00022 0.00059
S5 -0.00054 -0.00022 -0.00058
S6 0.00060 0.00195 0.00126
S7 0.00080 -0.00002 -0.00219
S8 0.00232 -0.00211 -0.00016
S9 -0.00068 -0.00012 -0.00038
S10 0.00019 -0.00028 -0.00060
S11 0.00284 -0.00380 -0.00142
S12 0.00044 0.00017 0.00018
S13 0.00584 0.00045 -0.00471
S14 0.00360 0.00215 0.00405
S15 0.00036 -0.00046 0.00168
S16 0.00096 -0.00056 -0.00029
S17 -0.12653 0.08363 -0.01074
S18 -0.00144 -0.00029 -0.00094
S19 0.00174 0.00094 0.00137
S20 0.00546 -0.01967 0.00523
S21 0.00059 0.00075 -0.00014
S22 -0.00423 -0.00044 -0.00352
S23 -0.00073 0.00134 0.00084
S24 -0.00030 0.00021 0.00110
S25 0.00110 -0.00053 -0.00196
S26 0.00001 0.00128 -0.00027
S27 -0.00210 0.00025 -0.00048
S28 0.00377 -0.00118 0.01501
S29 0.00074 -0.00045 -0.00019
S30 0.01097 0.00194 0.00169
S31 0.00120 -0.00080 0.00039
S32 0.00011 0.00075 -0.00060
S33 0.00128 0.00182 0.00030
S34 -0.00350 0.00306 -0.00242
S35 0.00025 -0.00007 -0.00044
S36 0.00059 0.00084 -0.00183
Mn1 0.00547 -0.00869 -0.00444
Mn2 0.00016 -0.00082 0.00096
Mn3 -0.00001 0.00101 -0.00138
Mn4 0.04406 -0.01506 -0.03003
Mn5 -0.00080 0.00041 -0.00056
Mn6 -0.00171 0.00417 -0.00215
Mn7 -0.00062 -0.00030 0.00191
Mn8 -0.00037 -0.00049 -0.00003

S17 moved by -0.01500 -0.00002 -0.00001; energy -73788.797636
O1 -0.00001 -0.00080 0.00081
O2 -0.00182 -0.00084 0.00056
O3 0.00046 -0.00252 -0.00180
O4 0.00041 0.00101 -0.00254
Si1 0.00004 -0.00051 0.00209
Si2 0.00130 -0.00065 0.00187
Si3 -0.00029 0.00185 -0.00035
Si4 0.00177 -0.00223 0.00043
Si5 0.00093 0.00122 -0.00089
Si6 0.00186 -0.00077 0.00408
Si7 -0.04349 0.04391 -0.03392
Si8 0.00068 -0.00040 -0.00067
Si9 -0.00807 0.00615 0.00297
Si10 0.00125 -0.00066 -0.00006
Si11 -0.00042 0.00091 -0.00057
Si12 -0.00022 -0.00073 0.00017
S1 0.00002 0.00020 0.00051
S2 -0.00095 0.00009 -0.00063
S3 0.00076 -0.00061 0.00116
S4 0.00068 0.00036 0.00038
S5 -0.00031 0.00059 -0.00049
S6 -0.00141 -0.00156 0.00059
S7 -0.00038 0.00057 -0.00161
S8 -0.00136 0.00258 0.00023
S9 -0.00076 0.00103 -0.00119
S10 0.00023 -0.00018 -0.00072
S11 -0.00206 0.00369 -0.00048
S12 0.00040 -0.00011 0.00013
S13 -0.00602 0.00011 0.00341
S14 -0.00265 -0.00144 -0.00575
S15 0.00022 -0.00035 0.00154
S16 0.00103 -0.00069 -0.00060
S17 0.12529 -0.08537 0.01172
S18 -0.00155 -0.00010 -0.00116
S19 0.00085 0.00040 0.00037
S20 -0.00620 0.02317 -0.00754
S21 0.00060 0.00015 -0.00083
S22 0.00308 0.00065 0.00443
S23 0.00080 0.00040 -0.00094
S24 0.00032 -0.00014 0.00134
S25 -0.00005 -0.00028 -0.00053
S26 -0.00079 0.00162 0.00080
S27 -0.00155 -0.00047 -0.00046
S28 -0.00486 -0.00013 -0.01424
S29 0.00042 -0.00067 0.00057
S30 -0.01047 -0.00189 -0.00095
S31 -0.00117 -0.00008 -0.00055
S32 -0.00024 0.00093 -0.00053
S33 -0.00232 -0.00074 0.00134
S34 0.00473 -0.00322 0.00347
S35 0.00042 -0.00007 -0.00090
S36 0.00015 -0.00037 0.00087
Mn1 -0.00517 0.00759 0.00431
Mn2 -0.00011 -0.00049 0.00021
Mn3 0.00061 -0.00066 -0.00005
Mn4 -0.04196 0.01367 0.02813
Mn5 -0.00080 0.00001 0.00015
Mn6 -0.00007 -0.00277 0.00319
Mn7 -0.00122 0.00018 -0.00107
Mn8 -0.00051 -0.00054 0.00013

S17 moved by 0.00211 0.01485 -0.00001; energy -73788.797576
O1 -0.00002 -0.00055 0.00088
O2 -0.00104 -0.00111 0.00140
O3 0.00065 -0.00097 -0.00144
O4 0.00217 0.00322 -0.00386
Si1 0.00002 -0.00077 0.00237
Si2 0.00042 -0.00265 -0.00031
Si3 0.00025 0.00166 0.00041
Si4 0.00122 -0.00241 0.00073
Si5 0.00129 0.00136 -0.00095
Si6 -0.00078 0.00096 -0.00124
Si7 -0.04086 0.09704 -0.07052
Si8 0.00031 -0.00106 -0.00140
Si9 -0.00479 0.00140 -0.00103
Si10 0.00046 -0.00016 -0.00006
Si11 -0.00534 -0.00060 0.00265
Si12 -0.00165 -0.00267 0.00101
S1 0.00031 0.00054 0.00058
S2 -0.00097 0.00019 -0.00069
S3 0.00095 -0.00085 0.00142
S4 0.00043 0.00045 0.00028
S5 0.00020 0.00160 -0.00111
S6 0.00164 0.00282 0.00204
S7 0.00002 0.00083 -0.00154
S8 -0.00111 0.00302 0.00014
S9 -0.00068 0.00191 -0.00060
S10 0.00012 -0.00024 -0.00079
S11 -0.00219 0.00391 -0.00057
S12 0.00056 -0.00025 0.00008
S13 0.00075 -0.00075 -0.00113
S14 -0.00056 0.00019 -0.00075
S15 0.00003 -0.00038 0.00155
S16 0.00102 -0.00054 -0.00073
S17 0.06875 -0.14539 0.05758
S18 -0.00162 0.00000 -0.00115
S19 0.00135 0.00021 0.00082
S20 -0.01594 0.02303 -0.00749
S21 0.00057 0.00075 -0.00020
S22 -0.00033 0.00035 0.00761
S23 0.00044 0.00029 -0.00002
S24 0.00031 0.00003 0.00133
S25 0.00047 -0.00040 -0.00067
S26 -0.00060 0.00119 0.00071
S27 -0.00166 -0.00002 0.00134
S28 0.00192 -0.00508 0.00179
S29 0.00053 -0.00095 0.00007
S30 0.00258 0.00114 0.00013
S31 -0.00079 0.00024 -0.00081
S32 -0.00023 0.00122 -0.00069
S33 0.00267 0.00088 0.00059
S34 0.00251 0.00310 -0.00697
S35 0.00035 0.00016 -0.00104
S36 0.00108 -0.00170 -0.00026
Mn1 -0.00931 0.01896 0.01400
Mn2 0.00033 -0.00022 0.00045
Mn3 0.00061 -0.00072 -0.00020
Mn4 -0.00395 0.00054 0.00203
Mn5 -0.00087 -0.00036 0.00013
Mn6 -0.00076 -0.00420 0.00323
Mn7 -0.00083 0.00260 0.00051
Mn8 -0.00039 -0.00076 0.00037

S17 moved by -0.00211 -0.01485 0.00001; energy -73788.797607
O1 -0.00076 -0.00215 0.00167
O2 -0.00105 -0.00097 0.00130
O3 -0.00056 -0.00134 -0.00189
O4 -0.00023 0.00164 -0.00343
Si1 0.00041 -0.00009 0.00109
Si2 0.00033 0.00122 0.00434
Si3 -0.00018 0.00265 -0.00181
Si4 0.00009 0.00236 0.00257
Si5 0.00042 0.00109 -0.00126
Si6 -0.00047 0.00004 -0.00048
Si7 0.03990 -0.09524 0.06824
Si8 0.00171 0.00071 -0.00047
Si9 0.00340 -0.00232 0.00115
Si10 -0.00037 -0.00221 0.00095
Si11 0.00502 -0.00287 0.00280
Si12 -0.00294 0.00049 0.00071
S1 0.00062 -0.00077 0.00003
S2 -0.00102 0.00009 -0.00032
S3 0.00223 0.00007 0.00127
S4 0.00074 0.00013 0.00069
S5 -0.00107 -0.00127 0.00006
S6 -0.00250 -0.00246 -0.00020
S7 0.00041 -0.00027 -0.00226
S8 0.00207 -0.00254 -0.00008
S9 -0.00076 -0.00100 -0.00098
S10 0.00031 -0.00023 -0.00053
S11 0.00297 -0.00403 -0.00131
S12 0.00027 0.00031 0.00024
S13 -0.00096 0.00137 -0.00030
S14 0.00137 0.00048 -0.00104
S15 0.00055 -0.00043 0.00166
S16 0.00097 -0.00071 -0.00016
S17 -0.06349 0.14093 -0.05628
S18 -0.00137 -0.00039 -0.00095
S19 0.00123 0.00112 0.00092
S20 0.01474 -0.01935 0.00516
S21 0.00062 0.00015 -0.00077
S22 -0.00080 -0.00015 -0.00680
S23 -0.00039 0.00145 -0.00008
S24 -0.00029 0.00004 0.00110
S25 0.00059 -0.00042 -0.00182
S26 -0.00018 0.00172 -0.00018
S27 -0.00198 -0.00022 -0.00228
S28 -0.00293 0.00375 -0.00073
S29 0.00063 -0.00018 0.00030
S30 -0.00235 -0.00113 0.00054
S31 0.00082 -0.00112 0.00065
S32 0.00009 0.00046 -0.00044
S33 -0.00366 0.00022 0.00106
S34 -0.00126 -0.00322 0.00787
S35 0.00032 -0.00030 -0.00029
S36 -0.00035 0.00217 -0.00067
Mn1 0.00907 -0.01989 -0.01359
Mn2 -0.00028 -0.00109 0.00072
Mn3 0.00000 0.00107 -0.00124
Mn4 0.00362 -0.00073 -0.00184
Mn5 -0.00073 0.00078 -0.00053
Mn6 -0.00104 0.00556 -0.00217
Mn7 -0.00103 -0.00273 0.00033
Mn8 -0.00050 -0.00027 -0.00027

S17 moved by 0.00461 0.00298 0.01396; energy -73788.797535
O1 -0.00007 -0.00018 0.00143
O2 -0.00317 -0.00255 0.00259
O3 0.00177 0.00218 -0.00240
O4 -0.00114 0.00092 -0.00402
Si1 -0.00006 0.00009 0.00090
Si2 -0.00063 -0.00251 0.00416
Si3 -0.00034 0.00186 -0.00044
Si4 0.00091 0.00024 0.00309
Si5 0.00109 0.00245 -0.00286
Si6 0.00365 -0.00086 -0.00163
Si7 0.03958 -0.06158 0.08889
Si8 0.00181 -0.00470 -0.00317
Si9 -0.00102 -0.00671 -0.00543
Si10 0.00025 -0.00174 -0.00183
Si11 0.00548 0.00025 0.00875
Si12 -0.00183 -0.00027 0.00005
S1 0.00043 -0.00033 0.00015
S2 -0.00078 -0.00042 0.00025
S3 0.00224 0.00011 0.00226
S4 0.00080 0.00029 0.00054
S5 -0.00065 -0.00024 -0.00112
S6 0.00021 0.00131 0.00032
S7 0.00044 0.00040 -0.00245
S8 0.00050 0.00023 -0.00034
S9 -0.00060 0.00068 -0.00116
S10 0.00035 -0.00020 -0.00056
S11 0.00078 -0.00081 -0.00212
S12 0.00052 0.00007 0.00011
S13 -0.00541 0.00066 0.00387
S14 0.00314 0.00172 0.00123
S15 0.00030 -0.00050 0.00209
S16 0.00103 -0.00083 -0.00012
S17 -0.03044 0.04658 -0.14935
S18 -0.00146 -0.00039 -0.00075
S19 0.00085 0.00168 0.00163
S20 -0.00356 0.00498 -0.00742
S21 0.00014 0.00156 0.00024
S22 -0.00265 0.00393 0.01056
S23 -0.00004 0.00034 0.00151
S24 0.00052 0.00103 0.00242
S25 -0.00019 0.00054 0.00026
S26 -0.00116 0.00201 0.00212
S27 -0.00214 0.00368 0.00514
S28 0.01071 -0.00391 0.01528
S29 0.00028 -0.00036 0.00159
S30 0.00310 -0.00159 -0.00098
S31 -0.00034 -0.00052 -0.00014
S32 -0.00010 0.00079 -0.00034
S33 0.00034 0.00227 -0.00207
S34 -0.00224 -0.00766 0.00446
S35 0.00052 -0.00045 -0.00020
S36 -0.00087 -0.00001 -0.00137
Mn1 -0.00449 0.01175 0.01633
Mn2 0.00026 -0.00022 -0.00201
Mn3 0.00014 0.00025 -0.00045
Mn4 -0.01537 0.00419 0.01485
Mn5 -0.00091 0.00047 -0.00087
Mn6 -0.00128 -0.00009 0.00143
Mn7 0.00127 0.00043 -0.00245
Mn8 -0.00045 -0.00031 -0.00050

S17 moved by -0.00461 -0.00298 -0.01396; energy -73788.797549
O1 -0.00069 -0.00247 0.00109
O2 0.00104 0.00044 0.00013
O3 -0.00169 -0.00452 -0.00091
O4 0.00310 0.00395 -0.00327
Si1 0.00048 -0.00094 0.00256
Si2 0.00138 0.00109 -0.00019
Si3 0.00041 0.00243 -0.00091
Si4 0.00040 -0.00031 0.00016
Si5 0.00063 0.00003 0.00064
Si6 -0.00485 0.00186 -0.00013
Si7 -0.03968 0.06505 -0.08972
Si8 0.00023 0.00427 0.00132
Si9 -0.00044 0.00588 0.00550
Si10 -0.00016 -0.00065 0.00270
Si11 -0.00581 -0.00370 -0.00327
Si12 -0.00277 -0.00193 0.00166
S1 0.00050 0.00011 0.00047
S2 -0.00121 0.00069 -0.00126
S3 0.00090 -0.00090 0.00045
S4 0.00037 0.00029 0.00041
S5 -0.00020 0.00063 0.00003
S6 -0.00099 -0.00087 0.00155
S7 -0.00002 0.00015 -0.00134
S8 0.00046 0.00026 0.00041
S9 -0.00084 0.00023 -0.00041
S10 0.00008 -0.00027 -0.00076
S11 -0.00006 0.00076 0.00022
S12 0.00031 -0.00001 0.00020
S13 0.00513 -0.00006 -0.00521
S14 -0.00220 -0.00103 -0.00299
S15 0.00028 -0.00031 0.00113
S16 0.00096 -0.00043 -0.00078
S17 0.03440 -0.05310 0.14939
S18 -0.00153 -0.00001 -0.00136
S19 0.00173 -0.00033 0.00012
S20 0.00283 -0.00178 0.00515
S21 0.00105 -0.00065 -0.00120
S22 0.00160 -0.00384 -0.00984
S23 0.00011 0.00139 -0.00160
S24 -0.00050 -0.00095 0.00003
S25 0.00124 -0.00136 -0.00274
S26 0.00037 0.00090 -0.00157
S27 -0.00150 -0.00384 -0.00597
S28 -0.01207 0.00271 -0.01458
S29 0.00088 -0.00076 -0.00121
S30 -0.00293 0.00152 0.00158
S31 0.00038 -0.00035 -0.00001
S32 -0.00003 0.00089 -0.00078
S33 -0.00139 -0.00119 0.00370
S34 0.00354 0.00762 -0.00348
S35 0.00016 0.00031 -0.00114
S36 0.00159 0.00046 0.00044
Mn1 0.00407 -0.01213 -0.01586
Mn2 -0.00021 -0.00107 0.00316
Mn3 0.00046 0.00009 -0.00095
Mn4 0.01549 -0.00442 -0.01468
Mn5 -0.00070 -0.00006 0.00044
Mn6 -0.00051 0.00148 -0.00041
Mn7 -0.00312 -0.00056 0.00327
Mn8 -0.00044 -0.00072 0.00060

S18 moved by 0.01500 0.00002 0.00001; energy -73788.797418
O1 0.00110 -0.00050 0.00077
O2 -0.00514 0.00944 -0.00094
O3 0.00010 -0.00107 -0.00201
O4 0.00077 0.00190 -0.00321
Si1 -0.00473 -0.00436 0.00587
Si2 0.00049 -0.00048 0.00227
Si3 -0.00294 0.00303 -0.00113
Si4 0.00049 -0.00159 0.00168
Si5 0.06855 -0.07454 -0.02404
Si6 -0.00305 -0.00237 0.00048
Si7 0.00064 -0.00001 0.00070
Si8 -0.00052 -0.00048 -0.00051
Si9 -0.00058 -0.00048 0.00036
Si10 -0.00005 -0.00077 0.00011
Si11 0.00002 -0.00144 0.00248
Si12 -0.00259 0.00027 -0.00041
S1 0.00068 0.00035 0.00117
S2 0.00015 -0.00001 -0.00234
S3 0.00142 0.00003 0.00113
S4 0.00742 0.00412 0.00291
S5 -0.00013 -0.00018 0.00013
S6 -0.00034 -0.00006 0.00101
S7 0.00033 0.00042 -0.00213
S8 0.00032 0.00026 -0.00122
S9 -0.00067 0.00036 -0.00101
S10 0.00318 0.00063 -0.00013
S11 0.00018 0.00056 -0.00072
S12 -0.00065 0.00079 0.00418
S13 0.00072 0.00043 -0.00062
S14 0.00031 0.00048 -0.00122
S15 0.00090 -0.00263 0.00274
S16 0.01940 -0.01171 -0.00239
S17 0.00094 -0.00090 -0.00080
S18 -0.15382 0.04973 0.00017
S19 0.00165 0.00119 0.00112
S20 -0.00031 0.00154 -0.00115
S21 0.00063 0.00033 -0.00046
S22 -0.00069 0.00012 0.00046
S23 0.00003 0.00091 -0.00013
S24 0.00011 0.00010 0.00107
S25 0.00127 -0.00071 -0.00116
S26 -0.00013 0.00127 0.00031
S27 -0.00124 -0.00050 -0.00045
S28 -0.00053 -0.00070 0.00046
S29 0.00055 -0.00161 0.00125
S30 0.00055 -0.00011 0.00032
S31 0.00089 -0.00060 -0.00010
S32 0.00017 0.00164 0.00145
S33 -0.00062 0.00053 0.00085
S34 0.00059 -0.00011 0.00059
S35 0.00193 0.00043 -0.00242
S36 0.00034 0.00020 -0.00040
Mn1 -0.00044 -0.00046 -0.00014
Mn2 -0.00133 0.00035 0.00057
Mn3 0.03252 0.00327 0.03047
Mn4 -0.00002 -0.00004 -0.00015
Mn5 -0.00112 0.00038 0.00120
Mn6 -0.00128 0.00076 0.00066
Mn7 -0.00097 0.00003 0.00023
Mn8 0.03455 0.02254 -0.01778

S18 moved by -0.01500 -0.00002 -0.00001; energy -73788.797455
O1 -0.00185 -0.00216 0.00176
O2 0.00298 -0.01170 0.00368
O3 -0.00003 -0.00126 -0.00133
O4 0.00117 0.00297 -0.00408
Si1 0.00516 0.00353 -0.00246
Si2 0.00027 -0.00094 0.00172
Si3 0.00296 0.00128 -0.00024
Si4 0.00082 0.00150 0.00158
Si5 -0.06679 0.07943 0.02253
Si6 0.00187 0.00340 -0.00228
Si7 0.00084 -0.00048 0.00076
Si8 0.00252 0.00007 -0.00135
Si9 -0.00085 -0.00037 -0.00023
Si10 0.00017 -0.00160 0.00075
Si11 -0.00035 -0.00205 0.00299
Si12 -0.00201 -0.00244 0.00212
S1 0.00025 -0.00057 -0.00053
S2 -0.00214 0.00028 0.00134
S3 0.00173 -0.00077 0.00157
S4 -0.00625 -0.00364 -0.00198
S5 -0.00071 0.00055 -0.00120
S6 -0.00044 0.00049 0.00084
S7 0.00009 0.00014 -0.00166
S8 0.00062 0.00025 0.00131
S9 -0.00077 0.00055 -0.00057
S10 -0.00267 -0.00111 -0.00120
S11 0.00057 -0.00066 -0.00112
S12 0.00150 -0.00073 -0.00381
S13 -0.00095 0.00017 -0.00077
S14 0.00053 0.00020 -0.00054
S15 -0.00027 0.00175 0.00044
S16 -0.01784 0.01079 0.00142
S17 0.00083 -0.00063 -0.00090
S18 0.15243 -0.05114 -0.00235
S19 0.00092 0.00013 0.00062
S20 -0.00050 0.00176 -0.00116
S21 0.00056 0.00057 -0.00051
S22 -0.00044 0.00006 0.00042
S23 0.00003 0.00083 0.00003
S24 -0.00008 -0.00003 0.00137
S25 -0.00022 -0.00012 -0.00131
S26 -0.00066 0.00164 0.00024
S27 -0.00239 0.00029 -0.00046
S28 -0.00052 -0.00062 0.00049
S29 0.00060 0.00051 -0.00088
S30 -0.00034 0.00009 0.00034
S31 -0.00084 -0.00027 -0.00005
S32 -0.00032 0.00005 -0.00257
S33 -0.00043 0.00052 0.00080
S34 0.00067 -0.00002 0.00042
S35 -0.00124 -0.00059 0.00109
S36 0.00039 0.00026 -0.00053
Mn1 0.00068 -0.00077 -0.00015
Mn2 0.00138 -0.00165 0.00058
Mn3 -0.03245 -0.00314 -0.03329
Mn4 -0.00005 -0.00025 0.00013
Mn5 -0.00049 0.00004 -0.00161
Mn6 -0.00050 0.00061 0.00038
Mn7 -0.00089 -0.00015 0.00062
Mn8 -0.03624 -0.02483 0.01873

S18 moved by 0.00211 0.01485 -0.00001; energy -73788.797136
O1 0.00275 0.00065 -0.00035
O2 0.00159 0.03817 -0.00704
O3 -0.00033 -0.00118 -0.00103
O4 0.00091 0.00211 -0.00328
Si1 0.00276 0.00625 -0.00272
Si2 0.00076 -0.00054 0.00099
Si3 -0.00787 0.00597 0.00057
Si4 -0.00094 0.00178 0.00018
Si5 -0.05255 0.11967 0.02274
Si6 -0.01085 -0.01041 0.00615
Si7 0.00076 -0.00079 0.00080
Si8 0.00121 -0.00228 0.00011
Si9 -0.00047 -0.00084 -0.00013
Si10 -0.00082 -0.00439 -0.00250
Si11 0.00007 -0.00133 0.00311
Si12 -0.00307 -0.00130 -0.00114
S1 0.00119 -0.00004 0.00104
S2 -0.00116 -0.00115 0.00090
S3 0.00156 0.00045 0.00116
S4 0.01462 0.00195 0.00370
S5 0.00058 -0.00080 0.00032
S6 -0.00002 0.00009 0.00146
S7 0.00022 -0.00003 -0.00136
S8 0.00047 0.00044 0.00367
S9 -0.00089 0.00028 -0.00039
S10 0.00025 -0.00279 -0.00158
S11 0.00035 -0.00096 -0.00119
S12 -0.00352 0.00337 0.00343
S13 0.00170 0.00123 -0.00091
S14 0.00018 0.00113 -0.00216
S15 -0.00026 0.00541 0.01037
S16 -0.01063 -0.00156 0.00249
S17 0.00080 -0.00058 -0.00106
S18 0.03037 -0.20000 -0.03160
S19 0.00282 0.00423 0.00231
S20 -0.00045 0.00207 -0.00120
S21 0.00045 0.00015 -0.00017
S22 -0.00028 0.00055 0.00055
S23 0.00038 0.00085 -0.00053
S24 -0.00007 0.00039 0.00102
S25 0.00038 0.00071 -0.00106
S26 -0.00112 0.00304 0.00068
S27 -0.00196 0.00086 -0.00034
S28 -0.00059 -0.00054 0.00051
S29 0.00044 0.00502 -0.00221
S30 0.00087 -0.00060 0.00074
S31 0.00070 -0.00036 0.00052
S32 -0.00007 -0.00010 -0.00017
S33 -0.00069 0.00056 0.00025
S34 0.00066 0.00001 0.00026
S35 0.00247 -0.00270 -0.00115
S36 0.00029 0.00024 -0.00081
Mn1 -0.00004 -0.00171 0.00008
Mn2 0.00013 -0.00155 -0.00019
Mn3 0.00622 0.00863 0.00565
Mn4 -0.00023 0.00013 0.00002
Mn5 -0.00118 0.00121 -0.00012
Mn6 -0.00028 -0.00001 -0.00015
Mn7 -0.00070 -0.00118 0.00204
Mn8 0.02215 0.02214 -0.01132

S18 moved by -0.00211 -0.01485 0.00001; energy -73788.797177
O1 -0.00353 -0.00332 0.00289
O2 -0.00378 -0.03928 0.00962
O3 0.00040 -0.00116 -0.00228
O4 0.00104 0.00277 -0.00401
Si1 -0.00236 -0.00711 0.00620
Si2 0.00000 -0.00088 0.00299
Si3 0.00793 -0.00170 -0.00195
Si4 0.00224 -0.00186 0.00307
Si5 0.04963 -0.11056 -0.02271
Si6 0.00952 0.01138 -0.00786
Si7 0.00073 0.00030 0.00065
Si8 0.00080 0.00189 -0.00197
Si9 -0.00095 0.00000 0.00025
Si10 0.00090 0.00202 0.00338
Si11 -0.00041 -0.00216 0.00236
Si12 -0.00153 -0.00090 0.00285
S1 -0.00026 -0.00018 -0.00041
S2 -0.00083 0.00142 -0.00192
S3 0.00160 -0.00121 0.00154
S4 -0.01355 -0.00137 -0.00277
S5 -0.00143 0.00118 -0.00140
S6 -0.00076 0.00034 0.00040
S7 0.00020 0.00059 -0.00243
S8 0.00048 0.00006 -0.00359
S9 -0.00055 0.00064 -0.00118
S10 0.00017 0.00232 0.00025
S11 0.00041 0.00087 -0.00066
S12 0.00436 -0.00327 -0.00302
S13 -0.00190 -0.00064 -0.00047
S14 0.00067 -0.00045 0.00038
S15 0.00080 -0.00618 -0.00701
S16 0.01260 0.00022 -0.00339
S17 0.00097 -0.00095 -0.00064
S18 -0.02701 0.19295 0.02608
S19 -0.00022 -0.00287 -0.00056
S20 -0.00036 0.00123 -0.00111
S21 0.00074 0.00076 -0.00080
S22 -0.00086 -0.00036 0.00033
S23 -0.00032 0.00088 0.00043
S24 0.00009 -0.00031 0.00142
S25 0.00068 -0.00154 -0.00142
S26 0.00034 -0.00014 -0.00014
S27 -0.00167 -0.00108 -0.00057
S28 -0.00045 -0.00078 0.00045
S29 0.00071 -0.00619 0.00263
S30 -0.00064 0.00058 -0.00008
S31 -0.00067 -0.00051 -0.00068
S32 -0.00008 0.00179 -0.00099
S33 -0.00037 0.00048 0.00140
S34 0.00059 -0.00014 0.00075
S35 -0.00176 0.00255 -0.00021
S36 0.00044 0.00023 -0.00012
Mn1 0.00027 0.00048 -0.00037
Mn2 -0.00010 0.00027 0.00135
Mn3 -0.00554 -0.00818 -0.00695
Mn4 0.00016 -0.00041 -0.00005
Mn5 -0.00042 -0.00079 -0.00029
Mn6 -0.00150 0.00137 0.00118
Mn7 -0.00115 0.00106 -0.00122
Mn8 -0.02448 -0.02418 0.01238

S18 moved by 0.00461 0.00298 0.01396; energy -73788.797732
O1 0.00230 0.00050 -0.00020
O2 -0.00165 0.00241 -0.00510
O3 -0.00070 -0.00142 -0.00055
O4 0.00052 0.00143 -0.00228
Si1 -0.00019 -0.00276 0.00631
Si2 0.00132 -0.00074 0.00047
Si3 -0.00522 0.00430 -0.00032
Si4 -0.00101 -0.00080 -0.00218
Si5 -0.00773 0.02930 0.02701
Si6 -0.00255 -0.00149 0.00066
Si7 0.00073 -0.00031 -0.00007
Si8 0.00037 -0.00134 0.00077
Si9 -0.00022 -0.00102 -0.00067
Si10 -0.00035 -0.00131 0.00189
Si11 0.00001 -0.00104 0.00194
Si12 -0.00251 -0.00002 -0.00402
S1 0.00152 0.00135 0.00300
S2 -0.00028 0.00027 -0.00221
S3 0.00137 -0.00015 0.00136
S4 0.01021 0.00303 0.00124
S5 0.00004 -0.00022 -0.00021
S6 -0.00002 0.00037 0.00147
S7 -0.00019 0.00026 -0.00098
S8 -0.00002 0.00203 0.00516
S9 -0.00101 0.00065 -0.00010
S10 0.00097 -0.00089 -0.00159
S11 0.00157 -0.00094 0.00278
S12 -0.00511 0.00333 0.00592
S13 0.00026 0.00050 -0.00094
S14 0.00044 0.00051 -0.00147
S15 -0.00046 0.01279 0.01335
S16 0.00874 -0.00468 -0.00584
S17 0.00099 -0.00087 -0.00058
S18 -0.03614 -0.05266 -0.09676
S19 0.00149 0.00083 0.00078
S20 -0.00044 0.00184 -0.00085
S21 0.00073 0.00049 -0.00032
S22 -0.00004 0.00050 0.00121
S23 0.00038 0.00060 -0.00027
S24 -0.00030 0.00023 0.00077
S25 0.00083 0.00005 -0.00169
S26 -0.00016 0.00156 -0.00017
S27 -0.00170 0.00004 -0.00074
S28 -0.00057 -0.00046 0.00073
S29 0.00060 -0.00164 0.00006
S30 0.00026 -0.00002 0.00050
S31 0.00144 -0.00044 0.00158
S32 0.00245 0.00004 0.00612
S33 -0.00057 0.00033 0.00093
S34 0.00057 -0.00005 0.00081
S35 -0.00199 0.00033 -0.00109
S36 0.00045 0.00009 -0.00016
Mn1 0.00000 -0.00075 -0.00001
Mn2 -0.00062 -0.00054 0.00114
Mn3 0.03442 0.00544 0.04052
Mn4 -0.00083 0.00128 -0.00109
Mn5 -0.00067 -0.00040 -0.00094
Mn6 0.00003 -0.00035 -0.00086
Mn7 -0.00110 -0.00024 -0.00005
Mn8 -0.00066 0.00089 0.00584

S18 moved by -0.00461 -0.00298 -0.01396; energy -73788.797758
O1 -0.00309 -0.00318 0.00275
O2 -0.00048 -0.00463 0.00785
O3 0.00077 -0.00091 -0.00278
O4 0.00143 0.00344 -0.00501
Si1 0.00056 0.00187 -0.00281
Si2 -0.00057 -0.00067 0.00353
Si3 0.00530 -0.00002 -0.00107
Si4 0.00231 0.00075 0.00548
Si5 0.00938 -0.02695 -0.02981
Si6 0.00136 0.00254 -0.00246
Si7 0.00075 -0.00018 0.00152
Si8 0.00164 0.00096 -0.00264
Si9 -0.00120 0.00017 0.00080
Si10 0.00047 -0.00107 -0.00104
Si11 -0.00034 -0.00245 0.00353
Si12 -0.00207 -0.00214 0.00574
S1 -0.00059 -0.00158 -0.00236
S2 -0.00170 0.00001 0.00119
S3 0.00179 -0.00060 0.00133
S4 -0.00912 -0.00248 -0.00028
S5 -0.00089 0.00060 -0.00086
S6 -0.00076 0.00006 0.00038
S7 0.00061 0.00030 -0.00282
S8 0.00097 -0.00157 -0.00513
S9 -0.00043 0.00026 -0.00148
S10 -0.00054 0.00044 0.00027
S11 -0.00085 0.00087 -0.00469
S12 0.00597 -0.00314 -0.00536
S13 -0.00048 0.00008 -0.00044
S14 0.00041 0.00017 -0.00029
S15 0.00101 -0.01342 -0.00995
S16 -0.00666 0.00338 0.00497
S17 0.00078 -0.00066 -0.00111
S18 0.03554 0.05249 0.09777
S19 0.00109 0.00050 0.00096
S20 -0.00037 0.00145 -0.00145
S21 0.00046 0.00041 -0.00065
S22 -0.00110 -0.00031 -0.00034
S23 -0.00032 0.00114 0.00017
S24 0.00032 -0.00016 0.00167
S25 0.00022 -0.00088 -0.00078
S26 -0.00063 0.00135 0.00071
S27 -0.00194 -0.00026 -0.00016
S28 -0.00048 -0.00086 0.00022
S29 0.00056 0.00054 0.00031
S30 -0.00004 0.00001 0.00016
S31 -0.00139 -0.00044 -0.00173
S32 -0.00251 0.00165 -0.00706
S33 -0.00049 0.00071 0.00073
S34 0.00068 -0.00008 0.00020
S35 0.00268 -0.00046 -0.00026
S36 0.00028 0.00037 -0.00077
Mn1 0.00024 -0.00047 -0.00029
Mn2 0.00066 -0.00075 0.00003
Mn3 -0.03646 -0.00551 -0.04485
Mn4 0.00077 -0.00159 0.00107
Mn5 -0.00094 0.00082 0.00055
Mn6 -0.00182 0.00173 0.00190
Mn7 -0.00075 0.00012 0.00090
Mn8 0.00002 -0.00175 -0.00601

S19 moved by 0.01500 0.00002 0.00001; energy -73788.797117
O1 0.00452 0.00187 -0.00022
O2 -0.00124 0.01761 -0.00170
O3 0.00001 -0.00093 -0.00188
O4 0.00077 0.00212 -0.00329
Si1 -0.00089 -0.00027 0.00227
Si2 0.00032 -0.00082 0.00216
Si3 -0.00268 -0.00037 0.00078
Si4 0.00103 -0.00019 0.00118
Si5 -0.00249 -0.00307 0.00210
Si6 0.05213 -0.06064 -0.01945
Si7 0.00080 -0.00028 0.00118
Si8 -0.00564 0.00343 -0.00473
Si9 0.00019 -0.00102 0.00070
Si10 0.12814 0.02786 0.07522
Si11 -0.00024 -0.00194 0.00151
Si12 -0.00191 -0.00086 0.00075
S1 0.00037 -0.00010 0.00035
S2 -0.00059 -0.00059 -0.00032
S3 0.00162 -0.00034 0.00129
S4 0.00226 -0.00063 0.00062
S5 -0.00032 0.00037 -0.00060
S6 -0.00037 0.00014 0.00087
S7 0.00009 0.00028 -0.00173
S8 0.00037 0.00032 0.00021
S9 -0.00069 0.00041 -0.00082
S10 0.00103 -0.00027 -0.00081
S11 0.00037 0.00030 -0.00072
S12 0.00095 0.00016 0.00018
S13 0.00388 -0.00658 -0.00428
S14 -0.00007 0.00322 0.00661
S15 0.00013 -0.00027 0.00105
S16 0.00179 -0.00046 -0.00080
S17 0.00133 -0.00077 -0.00146
S18 -0.00113 0.00130 -0.00127
S19 -0.19783 0.01280 -0.06574
S20 -0.00049 0.00170 -0.00181
S21 0.00016 0.00152 -0.00056
S22 -0.00083 0.00014 0.00060
S23 0.00059 0.00064 -0.00154
S24 0.00124 -0.00025 0.00188
S25 0.02062 0.00500 0.00415
S26 0.00452 0.00166 0.00933
S27 0.00047 -0.00059 -0.00038
S28 -0.00077 -0.00076 0.00014
S29 -0.00258 -0.00167 -0.00347
S30 -0.00390 0.00125 0.00054
S31 -0.00018 -0.00045 -0.00005
S32 -0.00015 0.00072 -0.00055
S33 -0.00064 0.00045 0.00136
S34 0.00103 0.00019 0.00057
S35 0.00076 -0.00029 -0.00083
S36 0.00054 0.00066 0.00059
Mn1 -0.00148 -0.00061 0.00239
Mn2 -0.00226 0.00063 0.00011
Mn3 0.00035 -0.00001 -0.00089
Mn4 -0.00089 -0.00046 -0.00056
Mn5 -0.00087 0.00042 -0.00049
Mn6 -0.00074 0.00058 0.00054
Mn7 0.00038 -0.00224 -0.00063
Mn8 -0.00087 -0.00004 0.00032

S19 moved by -0.01500 -0.00002 -0.00001; energy -73788.797103
O1 -0.00523 -0.00453 0.00274
O2 -0.00072 -0.01955 0.00441
O3 0.00007 -0.00141 -0.00144
O4 0.00118 0.00275 -0.00399
Si1 0.00131 -0.00060 0.00119
Si2 0.00044 -0.00060 0.00183
Si3 0.00278 0.00466 -0.00215
Si4 0.00028 0.00012 0.00209
Si5 0.00417 0.00548 -0.00426
Si6 -0.05405 0.06082 0.01745
Si7 0.00068 -0.00021 0.00027
Si8 0.00762 -0.00375 0.00284
Si9 -0.00163 0.00017 -0.00060
Si10 -0.12304 -0.02757 -0.06919
Si11 -0.00010 -0.00156 0.00395
Si12 -0.00268 -0.00133 0.00096
S1 0.00056 -0.00013 0.00027
S2 -0.00141 0.00087 -0.00069
S3 0.00154 -0.00042 0.00141
S4 -0.00111 0.00124 0.00033
S5 -0.00054 0.00001 -0.00049
S6 -0.00041 0.00029 0.00099
S7 0.00033 0.00027 -0.00206
S8 0.00059 0.00017 -0.00015
S9 -0.00075 0.00050 -0.00075
S10 -0.00061 -0.00019 -0.00051
S11 0.00039 -0.00038 -0.00116
S12 -0.00011 -0.00010 0.00013
S13 -0.00402 0.00702 0.00286
S14 0.00089 -0.00235 -0.00821
S15 0.00045 -0.00054 0.00217
S16 0.00020 -0.00078 -0.00010
S17 0.00044 -0.00077 -0.00023
S18 -0.00185 -0.00168 -0.00083
S19 0.19543 -0.01373 0.06222
S20 -0.00032 0.00159 -0.00049
S21 0.00103 -0.00062 -0.00041
S22 -0.00031 0.00005 0.00029
S23 -0.00052 0.00109 0.00148
S24 -0.00121 0.00032 0.00056
S25 -0.01911 -0.00555 -0.00660
S26 -0.00526 0.00122 -0.00864
S27 -0.00416 0.00036 -0.00054
S28 -0.00028 -0.00055 0.00082
S29 0.00377 0.00057 0.00389
S30 0.00408 -0.00126 0.00006
S31 0.00021 -0.00042 -0.00011
S32 0.00002 0.00095 -0.00058
S33 -0.00039 0.00056 0.00031
S34 0.00022 -0.00032 0.00044
S35 -0.00008 0.00016 -0.00051
S36 0.00019 -0.00020 -0.00153
Mn1 0.00172 -0.00062 -0.00268
Mn2 0.00231 -0.00192 0.00106
Mn3 0.00024 0.00034 -0.00053
Mn4 0.00082 0.00016 0.00053
Mn5 -0.00073 0.00000 0.00007
Mn6 -0.00105 0.00079 0.00049
Mn7 -0.00223 0.00212 0.00146
Mn8 -0.00002 -0.00102 -0.00023

S19 moved by 0.00211 0.01485 -0.00001; energy -73788.797148
O1 0.00451 0.00214 -0.00042
O2 0.00823 0.03739 -0.00018
O3 -0.00030 -0.00173 -0.00104
O4 0.00096 0.00224 -0.00280
Si1 -0.00028 -0.00174 0.00308
Si2 0.00055 -0.00065 0.00140
Si3 0.00018 -0.00033 0.00051
Si4 0.00104 -0.00069 0.00130
Si5 -0.00535 -0.00819 0.00732
Si6 -0.03834 0.10446 0.03337
Si7 0.00048 0.00090 -0.00036
Si8 -0.00655 0.00330 -0.00430
Si9 -0.00050 -0.00030 -0.00156
Si10 0.03758 0.03146 0.02925
Si11 -0.00085 -0.00193 0.00012
Si12 -0.00213 -0.00119 0.00061
S1 0.00038 0.00008 0.00042
S2 -0.00111 0.00048 -0.00105
S3 0.00188 -0.00071 0.00137
S4 -0.00079 0.00340 -0.00066
S5 -0.00068 0.00055 -0.00087
S6 -0.00057 0.00009 0.00098
S7 0.00014 0.00042 -0.00180
S8 0.00031 0.00047 0.00002
S9 -0.00072 0.00061 -0.00068
S10 0.00011 0.00077 -0.00036
S11 0.00034 0.00064 -0.00069
S12 0.00125 -0.00021 0.00056
S13 -0.00812 0.00151 0.00137
S14 0.00048 0.00568 0.00839
S15 0.00003 -0.00004 0.00030
S16 0.00214 0.00033 -0.00125
S17 0.00121 -0.00126 0.00015
S18 -0.00092 0.00347 -0.00182
S19 -0.01512 -0.19123 -0.09291
S20 -0.00045 0.00111 -0.00105
S21 0.00105 0.00087 -0.00023
S22 -0.00042 -0.00009 0.00125
S23 0.00004 0.00081 0.00018
S24 0.00049 -0.00049 0.00168
S25 0.01928 -0.00071 0.00333
S26 -0.00207 -0.00294 -0.00226
S27 -0.00063 -0.00288 -0.00074
S28 -0.00044 -0.00047 0.00099
S29 0.00621 0.00942 0.01428
S30 -0.00247 0.00214 0.00106
S31 -0.00004 -0.00038 -0.00001
S32 -0.00019 0.00111 -0.00087
S33 -0.00004 -0.00011 0.00191
S34 0.00065 -0.00028 0.00159
S35 -0.00007 0.00078 -0.00097
S36 0.00087 0.00022 0.00111
Mn1 0.00089 0.00348 0.00067
Mn2 0.00156 0.00104 0.00288
Mn3 -0.00021 -0.00099 -0.00074
Mn4 -0.00068 -0.00081 -0.00133
Mn5 -0.00073 -0.00011 -0.00039
Mn6 -0.00092 0.00066 0.00055
Mn7 -0.00181 0.00263 -0.00293
Mn8 0.00070 -0.00418 0.00220

S19 moved by -0.00211 -0.01485 0.00001; energy -73788.797090
O1 -0.00527 -0.00479 0.00296
O2 -0.01052 -0.04054 0.00280
O3 0.00038 -0.00059 -0.00230
O4 0.00100 0.00265 -0.00450
Si1 0.00072 0.00089 0.00036
Si2 0.00021 -0.00077 0.00259
Si3 -0.00012 0.00464 -0.00189
Si4 0.00026 0.00064 0.00199
Si5 0.00710 0.01069 -0.00961
Si6 0.04034 -0.10988 -0.03876
Si7 0.00102 -0.00139 0.00182
Si8 0.00861 -0.00372 0.00242
Si9 -0.00091 -0.00055 0.00171
Si10 -0.03626 -0.03372 -0.02743
Si11 0.00052 -0.00156 0.00537
Si12 -0.00247 -0.00101 0.00111
S1 0.00056 -0.00031 0.00020
S2 -0.00089 -0.00019 0.00004
S3 0.00128 -0.00004 0.00133
S4 0.00191 -0.00275 0.00160
S5 -0.00017 -0.00018 -0.00020
S6 -0.00021 0.00035 0.00088
S7 0.00028 0.00013 -0.00200
S8 0.00065 0.00001 0.00005
S9 -0.00072 0.00031 -0.00089
S10 0.00031 -0.00123 -0.00097
S11 0.00042 -0.00074 -0.00119
S12 -0.00042 0.00026 -0.00025
S13 0.00802 -0.00094 -0.00277
S14 0.00034 -0.00507 -0.01041
S15 0.00054 -0.00077 0.00293
S16 -0.00017 -0.00159 0.00036
S17 0.00055 -0.00027 -0.00185
S18 -0.00207 -0.00389 -0.00028
S19 0.01316 0.19985 0.09769
S20 -0.00035 0.00219 -0.00126
S21 0.00013 0.00005 -0.00075
S22 -0.00072 0.00028 -0.00038
S23 0.00002 0.00093 -0.00031
S24 -0.00047 0.00057 0.00078
S25 -0.01809 -0.00015 -0.00578
S26 0.00113 0.00588 0.00269
S27 -0.00301 0.00266 -0.00015
S28 -0.00061 -0.00085 -0.00004
S29 -0.00495 -0.01044 -0.01366
S30 0.00273 -0.00220 -0.00045
S31 0.00008 -0.00049 -0.00015
S32 0.00005 0.00057 -0.00026
S33 -0.00102 0.00115 -0.00026
S34 0.00060 0.00015 -0.00059
S35 0.00075 -0.00092 -0.00037
S36 -0.00014 0.00023 -0.00207
Mn1 -0.00065 -0.00472 -0.00097
Mn2 -0.00149 -0.00236 -0.00177
Mn3 0.00082 0.00134 -0.00068
Mn4 0.00063 0.00053 0.00133
Mn5 -0.00087 0.00052 -0.00002
Mn6 -0.00087 0.00071 0.00049
Mn7 -0.00006 -0.00271 0.00381
Mn8 -0.00157 0.00317 -0.00210

S19 moved by 0.00461 0.00298 0.01396; energy -73788.797146
O1 0.00224 0.00053 0.00029
O2 0.00109 0.01888 -0.00627
O3 -0.00037 -0.00169 -0.00092
O4 0.00064 0.00175 -0.00226
Si1 -0.00045 -0.00089 0.00347
Si2 0.00039 -0.00071 0.00115
Si3 0.00005 0.00071 0.00040
Si4 0.00123 -0.00066 0.00055
Si5 -0.00313 -0.00499 0.00406
Si6 -0.00281 0.03820 0.03029
Si7 0.00076 0.00022 -0.00055
Si8 -0.00375 0.00176 -0.00272
Si9 -0.00020 -0.00088 -0.00149
Si10 0.10595 0.03540 0.08008
Si11 -0.00056 -0.00227 -0.00097
Si12 -0.00203 -0.00084 -0.00011
S1 0.00041 0.00013 0.00061
S2 -0.00073 -0.00034 -0.00106
S3 0.00183 -0.00064 0.00141
S4 0.00027 0.00084 -0.00028
S5 -0.00073 0.00051 -0.00092
S6 -0.00049 0.00001 0.00103
S7 0.00009 0.00038 -0.00150
S8 0.00042 0.00040 0.00019
S9 -0.00069 0.00050 -0.00054
S10 0.00030 0.00009 -0.00076
S11 0.00041 0.00100 -0.00054
S12 0.00127 0.00054 0.00029
S13 -0.00381 -0.00008 -0.00335
S14 0.00190 0.01540 0.01767
S15 0.00002 -0.00008 0.00049
S16 0.00181 -0.00005 -0.00115
S17 0.00154 -0.00098 -0.00019
S18 -0.00105 0.00228 -0.00172
S19 -0.11996 -0.11658 -0.14426
S20 -0.00044 0.00139 -0.00098
S21 0.00072 0.00072 -0.00030
S22 -0.00092 0.00004 0.00144
S23 -0.00122 0.00072 0.00240
S24 0.00025 -0.00014 0.00108
S25 0.01007 0.00075 -0.00116
S26 0.01408 -0.00182 0.01075
S27 -0.00018 -0.00150 -0.00127
S28 -0.00058 -0.00013 0.00113
S29 0.00378 0.00940 0.00901
S30 -0.00579 0.00339 0.00161
S31 0.00002 -0.00051 0.00023
S32 -0.00019 0.00076 -0.00041
S33 0.00024 -0.00098 0.00280
S34 0.00072 0.00007 0.00180
S35 0.00012 0.00036 -0.00097
S36 0.00083 0.00085 0.00187
Mn1 0.00070 0.00121 0.00102
Mn2 -0.00190 0.00214 0.00511
Mn3 -0.00005 -0.00060 -0.00022
Mn4 -0.00126 -0.00116 -0.00200
Mn5 -0.00079 0.00018 -0.00086
Mn6 -0.00086 0.00094 0.00017
Mn7 0.00027 -0.00064 -0.00476
Mn8 0.00058 -0.00327 0.00206

S19 moved by -0.00461 -0.00298 -0.01396; energy -73788.797138
O1 -0.00302 -0.00320 0.00226
O2 -0.00309 -0.02091 0.00913
O3 0.00044 -0.00064 -0.00241
O4 0.00131 0.00313 -0.00503
Si1 0.00087 0.00003 0.00001
Si2 0.00036 -0.00071 0.00283
Si3 0.00003 0.00358 -0.00179
Si4 0.00008 0.00061 0.00272
Si5 0.00483 0.00739 -0.00623
Si6 0.00219 -0.03867 -0.03222
Si7 0.00073 -0.00070 0.00199
Si8 0.00578 -0.00218 0.00086
Si9 -0.00122 0.00002 0.00163
Si10 -0.09874 -0.03490 -0.07510
Si11 0.00022 -0.00123 0.00644
Si12 -0.00257 -0.00136 0.00183
S1 0.00053 -0.00036 0.00000
S2 -0.00126 0.00061 0.00004
S3 0.00133 -0.00011 0.00129
S4 0.00089 -0.00027 0.00124
S5 -0.00013 -0.00013 -0.00016
S6 -0.00029 0.00043 0.00083
S7 0.00033 0.00018 -0.00229
S8 0.00054 0.00008 -0.00012
S9 -0.00075 0.00041 -0.00103
S10 0.00013 -0.00055 -0.00056
S11 0.00034 -0.00109 -0.00134
S12 -0.00042 -0.00048 0.00002
S13 0.00352 0.00070 0.00199
S14 -0.00106 -0.01500 -0.01984
S15 0.00056 -0.00072 0.00273
S16 0.00018 -0.00120 0.00025
S17 0.00023 -0.00056 -0.00150
S18 -0.00194 -0.00266 -0.00039
S19 0.11443 0.11669 0.14199
S20 -0.00038 0.00190 -0.00132
S21 0.00046 0.00019 -0.00067
S22 -0.00022 0.00015 -0.00056
S23 0.00125 0.00102 -0.00249
S24 -0.00022 0.00022 0.00135
S25 -0.00905 -0.00156 -0.00139
S26 -0.01451 0.00460 -0.01000
S27 -0.00346 0.00128 0.00036
S28 -0.00047 -0.00119 -0.00017
S29 -0.00253 -0.01026 -0.00839
S30 0.00599 -0.00348 -0.00109
S31 0.00002 -0.00036 -0.00038
S32 0.00006 0.00092 -0.00071
S33 -0.00131 0.00203 -0.00115
S34 0.00053 -0.00020 -0.00079
S35 0.00056 -0.00050 -0.00037
S36 -0.00010 -0.00039 -0.00281
Mn1 -0.00044 -0.00242 -0.00133
Mn2 0.00194 -0.00340 -0.00389
Mn3 0.00065 0.00094 -0.00121
Mn4 0.00120 0.00087 0.00198
Mn5 -0.00081 0.00023 0.00044
Mn6 -0.00093 0.00043 0.00087
Mn7 -0.00211 0.00052 0.00558
Mn8 -0.00145 0.00222 -0.00195

S20 moved by 0.01500 0.00002 0.00001; energy -73788.798045
O1 -0.00044 -0.00108 0.00136
O2 -0.00129 -0.00126 0.00133
O3 -0.00026 -0.00064 -0.00178
O4 0.00321 0.00455 -0.00440
Si1 0.00022 -0.00045 0.00152
Si2 0.00047 -0.00006 0.00281
Si3 -0.00020 0.00201 -0.00089
Si4 -0.00018 0.00170 0.00053
Si5 0.00068 0.00137 -0.00145
Si6 0.00009 0.00045 -0.00052
Si7 0.05280 -0.05556 -0.04134
Si8 0.00203 -0.00120 -0.00141
Si9 0.00218 -0.00167 0.00055
Si10 -0.00085 -0.00109 0.00102
Si11 -0.00556 -0.00336 0.00154
Si12 -0.00586 -0.00174 0.00164
S1 0.00100 -0.00028 0.00044
S2 -0.00098 -0.00008 -0.00017
S3 0.00199 0.00035 0.00147
S4 0.00077 0.00037 0.00042
S5 -0.00060 -0.00010 -0.00067
S6 -0.00062 0.00000 0.00061
S7 0.00012 -0.00015 -0.00190
S8 0.00295 -0.00370 0.00004
S9 -0.00100 0.00017 -0.00081
S10 0.00027 -0.00018 -0.00059
S11 0.00136 -0.00195 -0.00071
S12 0.00046 0.00043 0.00015
S13 -0.00040 0.00068 -0.00079
S14 0.00397 0.00135 -0.00120
S15 0.00053 -0.00054 0.00175
S16 0.00107 -0.00067 -0.00035
S17 0.00671 -0.01717 -0.00271
S18 -0.00140 -0.00025 -0.00110
S19 0.00121 0.00063 0.00087
S20 -0.07169 0.09712 0.02618
S21 0.00053 0.00053 -0.00060
S22 -0.00154 -0.00021 -0.00015
S23 -0.00038 0.00138 0.00078
S24 -0.00012 0.00014 0.00135
S25 0.00031 -0.00014 -0.00281
S26 -0.00020 0.00146 -0.00013
S27 -0.00203 0.00000 0.00050
S28 -0.00454 0.00419 0.00349
S29 0.00088 -0.00074 -0.00103
S30 -0.00162 0.00198 -0.00055
S31 0.00289 -0.00242 0.00272
S32 0.00046 0.00048 -0.00017
S33 0.00050 -0.00052 0.00162
S34 0.00883 -0.00426 -0.01059
S35 0.00019 0.00000 -0.00040
S36 0.00154 -0.00031 -0.00027
Mn1 0.00896 -0.01508 0.01735
Mn2 0.00012 -0.00026 0.00014
Mn3 -0.00024 0.00073 0.00001
Mn4 -0.00275 0.00093 0.00100
Mn5 -0.00007 0.00078 -0.00098
Mn6 -0.00225 -0.00764 0.00497
Mn7 -0.00192 0.00187 0.00204
Mn8 -0.00030 -0.00088 0.00024

S20 moved by -0.01500 -0.00002 -0.00001; energy -73788.798056
O1 -0.00034 -0.00160 0.00117
O2 -0.00080 -0.00083 0.00139
O3 0.00033 -0.00168 -0.00155
O4 -0.00127 0.00032 -0.00289
Si1 0.00021 -0.00041 0.00195
Si2 0.00028 -0.00137 0.00118
Si3 0.00028 0.00229 -0.00048
Si4 0.00149 -0.00178 0.00276
Si5 0.00104 0.00109 -0.00077
Si6 -0.00134 0.00055 -0.00125
Si7 -0.05146 0.05352 0.04156
Si8 -0.00004 0.00082 -0.00043
Si9 -0.00357 0.00078 -0.00043
Si10 0.00095 -0.00128 -0.00015
Si11 0.00523 -0.00012 0.00394
Si12 0.00128 -0.00045 0.00007
S1 -0.00007 0.00005 0.00018
S2 -0.00101 0.00037 -0.00085
S3 0.00116 -0.00109 0.00123
S4 0.00038 0.00021 0.00054
S5 -0.00024 0.00048 -0.00040
S6 -0.00015 0.00043 0.00125
S7 0.00031 0.00071 -0.00189
S8 -0.00202 0.00423 0.00003
S9 -0.00043 0.00074 -0.00076
S10 0.00016 -0.00028 -0.00073
S11 -0.00062 0.00188 -0.00117
S12 0.00038 -0.00037 0.00016
S13 0.00019 -0.00009 -0.00060
S14 -0.00318 -0.00072 -0.00054
S15 0.00005 -0.00027 0.00147
S16 0.00091 -0.00058 -0.00054
S17 -0.00495 0.01543 0.00104
S18 -0.00159 -0.00014 -0.00100
S19 0.00138 0.00070 0.00086
S20 0.07113 -0.09160 -0.02759
S21 0.00066 0.00038 -0.00037
S22 0.00039 0.00040 0.00103
S23 0.00043 0.00036 -0.00088
S24 0.00015 -0.00007 0.00108
S25 0.00076 -0.00068 0.00034
S26 -0.00059 0.00144 0.00067
S27 -0.00161 -0.00022 -0.00141
S28 0.00346 -0.00544 -0.00248
S29 0.00029 -0.00039 0.00141
S30 0.00184 -0.00200 0.00121
S31 -0.00287 0.00156 -0.00291
S32 -0.00059 0.00121 -0.00096
S33 -0.00154 0.00156 0.00002
S34 -0.00755 0.00408 0.01141
S35 0.00048 -0.00014 -0.00094
S36 -0.00081 0.00078 -0.00067
Mn1 -0.00901 0.01370 -0.01744
Mn2 -0.00007 -0.00103 0.00103
Mn3 0.00085 -0.00039 -0.00144
Mn4 0.00269 -0.00122 -0.00103
Mn5 -0.00154 -0.00037 0.00057
Mn6 0.00067 0.00868 -0.00369
Mn7 0.00007 -0.00199 -0.00120
Mn8 -0.00058 -0.00014 -0.00014

S20 moved by 0.00211 0.01485 -0.00001; energy -73788.797201
O1 -0.00079 -0.00257 0.00241
O2 0.00010 0.00016 0.00033
O3 0.00180 0.00447 -0.00320
O4 -0.00082 0.00038 -0.00272
Si1 -0.00008 -0.00091 0.00199
Si2 0.00035 -0.00662 0.00158
Si3 0.00033 0.00273 -0.00225
Si4 0.00244 -0.00332 0.00331
Si5 0.00077 0.00009 -0.00025
Si6 -0.00275 0.00096 0.00008
Si7 -0.04159 0.09208 0.05229
Si8 -0.00010 0.00183 -0.00185
Si9 0.00213 -0.00760 -0.00027
Si10 0.00097 -0.00018 0.00046
Si11 0.00040 0.00017 0.00162
Si12 0.00149 -0.00084 0.00062
S1 -0.00030 0.00021 0.00005
S2 -0.00116 0.00089 -0.00126
S3 0.00211 -0.00126 0.00205
S4 0.00064 0.00018 0.00105
S5 -0.00012 0.00174 -0.00050
S6 -0.00047 0.00077 0.00105
S7 -0.00023 0.00136 -0.00205
S8 -0.00390 0.00651 -0.00039
S9 -0.00141 0.00515 -0.00242
S10 0.00022 0.00006 -0.00030
S11 -0.00150 0.00375 -0.00112
S12 0.00053 -0.00055 0.00016
S13 0.00078 0.00136 -0.00284
S14 0.00199 0.00026 -0.00145
S15 -0.00013 -0.00025 0.00129
S16 0.00101 -0.00036 -0.00061
S17 -0.01933 0.02097 0.00433
S18 -0.00159 0.00023 -0.00091
S19 0.00133 0.00011 0.00070
S20 0.08195 -0.19952 -0.00850
S21 0.00058 0.00149 -0.00074
S22 -0.00121 0.00044 0.00148
S23 -0.00064 0.00156 0.00208
S24 0.00047 -0.00029 0.00126
S25 0.00064 -0.00172 0.00067
S26 -0.00038 0.00108 0.00035
S27 -0.00144 -0.00101 -0.00101
S28 -0.00471 0.00978 0.01037
S29 0.00042 -0.00094 0.00051
S30 0.00057 0.00154 -0.00032
S31 -0.00337 0.00089 -0.00239
S32 -0.00064 0.00144 -0.00114
S33 -0.00083 -0.00035 0.00143
S34 0.00214 -0.00392 -0.00013
S35 0.00053 -0.00011 -0.00119
S36 0.00042 -0.00069 -0.00004
Mn1 -0.01209 0.01877 -0.02043
Mn2 0.00035 -0.00115 0.00198
Mn3 0.00110 -0.00118 -0.00207
Mn4 0.00512 -0.00138 -0.00283
Mn5 -0.00057 -0.00035 0.00238
Mn6 -0.01007 0.05301 -0.03254
Mn7 -0.00072 0.00081 0.00006
Mn8 -0.00069 -0.00017 -0.00025

S20 moved by -0.00211 -0.01485 0.00001; energy -73788.797153
O1 0.00001 -0.00013 0.00015
O2 -0.00218 -0.00223 0.00237
O3 -0.00171 -0.00675 -0.00014
O4 0.00274 0.00446 -0.00455
Si1 0.00050 0.00005 0.00147
Si2 0.00041 0.00515 0.00241
Si3 -0.00025 0.00158 0.00086
Si4 -0.00111 0.00325 -0.00001
Si5 0.00095 0.00236 -0.00195
Si6 0.00149 0.00004 -0.00181
Si7 0.04589 -0.09533 -0.05427
Si8 0.00213 -0.00219 0.00000
Si9 -0.00355 0.00673 0.00038
Si10 -0.00087 -0.00220 0.00043
Si11 -0.00069 -0.00364 0.00385
Si12 -0.00605 -0.00134 0.00109
S1 0.00123 -0.00044 0.00056
S2 -0.00083 -0.00060 0.00024
S3 0.00106 0.00052 0.00065
S4 0.00052 0.00039 -0.00008
S5 -0.00073 -0.00135 -0.00056
S6 -0.00031 -0.00034 0.00081
S7 0.00065 -0.00079 -0.00175
S8 0.00482 -0.00596 0.00044
S9 -0.00004 -0.00419 0.00082
S10 0.00020 -0.00052 -0.00102
S11 0.00225 -0.00382 -0.00076
S12 0.00030 0.00061 0.00015
S13 -0.00099 -0.00076 0.00145
S14 -0.00115 0.00042 -0.00032
S15 0.00071 -0.00056 0.00192
S16 0.00097 -0.00089 -0.00029
S17 0.02151 -0.02287 -0.00605
S18 -0.00140 -0.00062 -0.00119
S19 0.00125 0.00122 0.00104
S20 -0.08534 0.20337 0.01117
S21 0.00061 -0.00060 -0.00023
S22 0.00007 -0.00024 -0.00060
S23 0.00070 0.00018 -0.00220
S24 -0.00045 0.00036 0.00118
S25 0.00041 0.00086 -0.00319
S26 -0.00040 0.00183 0.00019
S27 -0.00221 0.00080 0.00007
S28 0.00366 -0.01115 -0.00957
S29 0.00075 -0.00019 -0.00013
S30 -0.00037 -0.00154 0.00098
S31 0.00339 -0.00175 0.00223
S32 0.00051 0.00024 0.00001
S33 -0.00024 0.00139 0.00023
S34 -0.00098 0.00383 0.00123
S35 0.00015 -0.00003 -0.00015
S36 0.00030 0.00116 -0.00090
Mn1 0.01271 -0.02011 0.02080
Mn2 -0.00030 -0.00016 -0.00080
Mn3 -0.00049 0.00152 0.00062
Mn4 -0.00519 0.00106 0.00283
Mn5 -0.00102 0.00076 -0.00276
Mn6 0.00736 -0.04901 0.03151
Mn7 -0.00112 -0.00096 0.00077
Mn8 -0.00020 -0.00085 0.00034

S20 moved by 0.00461 0.00298 0.01396; energy -73788.797512
O1 0.00059 0.00010 0.00160
O2 -0.00223 -0.00190 0.00198
O3 0.00060 0.00247 -0.00225
O4 0.00004 0.00151 -0.00410
Si1 -0.00022 -0.00019 0.00085
Si2 -0.00111 -0.00114 0.00506
Si3 -0.00075 0.00086 -0.00053
Si4 0.00090 0.00018 0.00394
Si5 0.00111 0.00166 -0.00257
Si6 0.00247 0.00070 -0.00077
Si7 -0.02960 0.05901 0.07521
Si8 -0.00154 -0.00208 -0.00425
Si9 0.00638 -0.00649 -0.00259
Si10 0.00301 0.00025 -0.00267
Si11 0.00497 -0.00078 0.00871
Si12 -0.00518 0.00034 0.00121
S1 0.00064 -0.00070 -0.00026
S2 -0.00080 -0.00049 0.00041
S3 0.00261 -0.00029 0.00155
S4 0.00093 0.00042 0.00058
S5 -0.00059 0.00081 -0.00084
S6 -0.00094 0.00012 0.00011
S7 0.00052 0.00022 -0.00263
S8 -0.00071 0.00157 -0.00141
S9 -0.00024 -0.00059 -0.00118
S10 0.00037 0.00003 -0.00038
S11 0.00031 0.00012 -0.00162
S12 0.00040 0.00066 0.00018
S13 -0.00139 -0.00105 0.00100
S14 0.00014 0.00050 -0.00109
S15 0.00065 -0.00057 0.00213
S16 0.00104 -0.00075 -0.00005
S17 0.00434 -0.00767 -0.00713
S18 -0.00148 -0.00017 -0.00073
S19 0.00066 0.00073 0.00117
S20 0.01987 -0.02319 -0.15442
S21 0.00036 0.00139 -0.00037
S22 -0.00199 0.00073 0.00010
S23 -0.00095 0.00163 0.00274
S24 0.00099 0.00023 0.00200
S25 -0.00190 0.00182 0.00830
S26 -0.00090 0.00140 0.00178
S27 -0.00144 -0.00032 0.00223
S28 -0.00785 0.01535 0.01110
S29 -0.00059 -0.00012 0.00257
S30 0.00013 -0.00029 -0.00014
S31 0.00412 -0.00370 0.00293
S32 0.00066 0.00011 0.00014
S33 -0.00069 0.00034 -0.00079
S34 -0.01160 0.00321 0.00501
S35 0.00029 -0.00020 0.00003
S36 -0.00127 0.00136 -0.00159
Mn1 0.01614 -0.02216 0.03380
Mn2 0.00010 0.00022 -0.00154
Mn3 0.00019 0.00001 -0.00065
Mn4 -0.00145 -0.00048 0.00204
Mn5 -0.00024 0.00108 -0.00161
Mn6 0.00215 -0.02330 0.02043
Mn7 0.00022 -0.00173 -0.00235
Mn8 -0.00021 -0.00082 -0.00041

S20 moved by -0.00461 -0.00298 -0.01396; energy -73788.797540
O1 -0.00136 -0.00276 0.00094
O2 0.00012 -0.00020 0.00073
O3 -0.00054 -0.00489 -0.00106
O4 0.00193 0.00338 -0.00319
Si1 0.00064 -0.00067 0.00261
Si2 0.00188 -0.00023 -0.00108
Si3 0.00081 0.00342 -0.00084
Si4 0.00039 -0.00023 -0.00069
Si5 0.00062 0.00081 0.00035
Si6 -0.00369 0.00032 -0.00098
Si7 0.03340 -0.06220 -0.07515
Si8 0.00358 0.00167 0.00238
Si9 -0.00787 0.00566 0.00271
Si10 -0.00292 -0.00263 0.00354
Si11 -0.00532 -0.00273 -0.00327
Si12 0.00056 -0.00252 0.00049
S1 0.00030 0.00047 0.00088
S2 -0.00119 0.00076 -0.00141
S3 0.00055 -0.00046 0.00115
S4 0.00023 0.00016 0.00038
S5 -0.00026 -0.00043 -0.00024
S6 0.00016 0.00030 0.00175
S7 -0.00010 0.00032 -0.00116
S8 0.00171 -0.00115 0.00144
S9 -0.00120 0.00146 -0.00037
S10 0.00006 -0.00050 -0.00094
S11 0.00045 -0.00021 -0.00026
S12 0.00044 -0.00060 0.00013
S13 0.00117 0.00163 -0.00237
S14 0.00072 0.00018 -0.00068
S15 -0.00007 -0.00024 0.00109
S16 0.00094 -0.00051 -0.00085
S17 -0.00264 0.00625 0.00545
S18 -0.00151 -0.00022 -0.00137
S19 0.00192 0.00060 0.00057
S20 -0.02391 0.03058 0.15190
S21 0.00083 -0.00050 -0.00060
S22 0.00087 -0.00054 0.00078
S23 0.00102 0.00011 -0.00286
S24 -0.00096 -0.00015 0.00044
S25 0.00291 -0.00257 -0.01065
S26 0.00011 0.00151 -0.00123
S27 -0.00220 0.00010 -0.00310
S28 0.00686 -0.01698 -0.01037
S29 0.00175 -0.00100 -0.00219
S30 0.00008 0.00028 0.00080
S31 -0.00413 0.00286 -0.00312
S32 -0.00079 0.00157 -0.00126
S33 -0.00036 0.00070 0.00245
S34 0.01299 -0.00335 -0.00400
S35 0.00038 0.00006 -0.00137
S36 0.00201 -0.00091 0.00067
Mn1 -0.01515 0.01936 -0.03248
Mn2 -0.00004 -0.00150 0.00269
Mn3 0.00041 0.00033 -0.00076
Mn4 0.00140 0.00019 -0.00208
Mn5 -0.00136 -0.00067 0.00117
Mn6 -0.00386 0.02509 -0.01921
Mn7 -0.00207 0.00161 0.00319
Mn8 -0.00067 -0.00021 0.00051

S21 moved by 0.01500 0.00002 0.00001; energy -73788.797170
O1 0.00129 0.00157 -0.00649
O2 -0.00112 -0.00086 0.00144
O3 0.00104 0.00182 -0.00759
O4 0.00073 0.00232 -0.00352
Si1 -0.00107 -0.00087 -0.00057
Si2 -0.00098 -0.00243 0.00367
Si3 -0.00271 -0.00128 0.00135
Si4 0.00039 -0.00034 0.00188
Si5 0.00078 0.00117 -0.00103
Si6 0.00019 -0.00038 -0.00114
Si7 0.00106 -0.00034 0.00107
Si8 0.01490 0.00632 0.02660
Si9 0.00251 -0.00054 0.01094
Si10 0.00217 -0.00443 -0.00136
Si11 0.00006 -0.00166 0.00304
Si12 -0.00167 -0.00140 0.00050
S1 0.00047 0.00020 0.00051
S2 -0.00046 0.00031 0.00016
S3 0.00186 -0.00051 0.00120
S4 0.00158 0.00057 0.00058
S5 -0.00036 0.00065 -0.00075
S6 -0.00046 0.00033 0.00027
S7 0.00049 0.00048 -0.00208
S8 0.00049 0.00037 0.00005
S9 -0.00050 0.00094 -0.00099
S10 0.00092 0.00062 -0.00037
S11 0.00038 0.00005 -0.00108
S12 0.00037 -0.00025 0.00049
S13 -0.00066 0.00027 -0.00070
S14 0.00049 0.00050 -0.00070
S15 0.00007 -0.00112 0.00125
S16 0.00111 -0.00073 -0.00005
S17 0.00089 -0.00079 -0.00132
S18 -0.00146 -0.00036 -0.00089
S19 0.00086 0.00119 0.00105
S20 -0.00047 0.00164 -0.00137
S21 -0.18708 -0.00024 -0.01195
S22 -0.00121 0.00095 -0.00005
S23 0.01627 0.00854 -0.00693
S24 0.14995 -0.01027 -0.00371
S25 0.00106 -0.00062 0.00202
S26 -0.00241 0.00236 0.00032
S27 -0.00310 -0.00384 -0.00491
S28 -0.00040 -0.00159 -0.00140
S29 0.00072 0.00005 0.00148
S30 -0.00004 0.00009 0.00036
S31 0.00019 0.00021 0.00030
S32 0.00020 0.00115 -0.00091
S33 -0.00051 0.00044 0.00081
S34 0.00083 -0.00004 0.00021
S35 0.00130 -0.00131 0.00014
S36 0.00006 0.00014 -0.00081
Mn1 0.00152 -0.00112 0.00053
Mn2 0.00072 0.00079 -0.00038
Mn3 0.00022 0.00004 -0.00069
Mn4 0.00012 0.00019 0.00040
Mn5 -0.00147 -0.00035 0.00037
Mn6 -0.00128 0.00055 0.00035
Mn7 0.00123 -0.00047 0.00201
Mn8 -0.00008 0.00135 -0.00164

S21 moved by -0.01500 -0.00002 -0.00001; energy -73788.797087
O1 -0.00201 -0.00426 0.00915
O2 -0.00098 -0.00124 0.00127
O3 -0.00102 -0.00421 0.00438
O4 0.00123 0.00256 -0.00377
Si1 0.00151 0.00002 0.00402
Si2 0.00176 0.00105 0.00028
Si3 0.00281 0.00561 -0.00275
Si4 0.00091 0.00028 0.00140
Si5 0.00094 0.00131 -0.00115
Si6 -0.00143 0.00140 -0.00062
Si7 0.00040 -0.00015 0.00037
Si8 -0.01348 -0.00666 -0.02877
Si9 -0.00398 -0.00035 -0.01124
Si10 -0.00198 0.00201 0.00204
Si11 -0.00042 -0.00182 0.00243
Si12 -0.00294 -0.00080 0.00121
S1 0.00046 -0.00043 0.00011
S2 -0.00153 -0.00004 -0.00117
S3 0.00129 -0.00024 0.00150
S4 -0.00042 0.00000 0.00038
S5 -0.00049 -0.00028 -0.00032
S6 -0.00032 0.00010 0.00161
S7 -0.00008 0.00007 -0.00171
S8 0.00046 0.00011 0.00002
S9 -0.00095 -0.00004 -0.00058
S10 -0.00050 -0.00110 -0.00095
S11 0.00036 -0.00013 -0.00080
S12 0.00043 0.00031 -0.00019
S13 0.00045 0.00031 -0.00067
S14 0.00036 0.00019 -0.00106
S15 0.00054 0.00031 0.00196
S16 0.00086 -0.00053 -0.00085
S17 0.00089 -0.00074 -0.00036
S18 -0.00153 -0.00005 -0.00122
S19 0.00173 0.00013 0.00070
S20 -0.00033 0.00166 -0.00092
S21 0.20141 -0.00133 0.01226
S22 0.00011 -0.00075 0.00092
S23 -0.01603 -0.00661 0.00713
S24 -0.16263 0.01260 0.00525
S25 -0.00023 -0.00024 -0.00470
S26 0.00167 0.00059 0.00025
S27 -0.00046 0.00367 0.00409
S28 -0.00064 0.00030 0.00238
S29 0.00040 -0.00114 -0.00105
S30 0.00026 -0.00011 0.00030
S31 -0.00016 -0.00109 -0.00046
S32 -0.00032 0.00051 -0.00021
S33 -0.00054 0.00060 0.00085
S34 0.00046 -0.00009 0.00080
S35 -0.00061 0.00114 -0.00148
S36 0.00068 0.00032 -0.00014
Mn1 -0.00131 -0.00008 -0.00084
Mn2 -0.00068 -0.00210 0.00153
Mn3 0.00039 0.00030 -0.00074
Mn4 -0.00020 -0.00048 -0.00043
Mn5 -0.00013 0.00077 -0.00077
Mn6 -0.00050 0.00082 0.00069
Mn7 -0.00310 0.00033 -0.00109
Mn8 -0.00081 -0.00231 0.00169

S21 moved by 0.00211 0.01485 -0.00001; energy -73788.797145
O1 -0.00155 -0.00174 0.00315
O2 -0.00133 -0.00166 0.00163
O3 -0.00009 -0.00233 -0.00083
O4 0.00150 0.00307 -0.00410
Si1 -0.00171 0.00230 -0.00098
Si2 0.00093 0.00100 0.00055
Si3 0.00039 0.00229 -0.00193
Si4 0.00060 0.00042 0.00155
Si5 0.00146 0.00206 -0.00099
Si6 -0.00081 0.00123 -0.00131
Si7 -0.00201 -0.00234 -0.00070
Si8 0.00436 -0.00211 -0.01070
Si9 -0.00156 0.00861 -0.02588
Si10 -0.00256 -0.00364 -0.00134
Si11 -0.00052 -0.00237 0.00261
Si12 -0.00286 -0.00096 0.00162
S1 0.00051 -0.00042 0.00010
S2 -0.00022 -0.00123 -0.00041
S3 0.00151 -0.00011 0.00134
S4 0.00074 0.00065 0.00073
S5 -0.00036 -0.00002 -0.00014
S6 -0.00023 0.00005 0.00105
S7 0.00013 0.00000 -0.00184
S8 0.00053 0.00004 0.00016
S9 -0.00076 0.00001 -0.00100
S10 0.00055 -0.00041 0.00006
S11 0.00066 -0.00057 -0.00036
S12 0.00025 0.00010 0.00018
S13 0.00014 0.00021 -0.00037
S14 0.00055 0.00029 -0.00079
S15 -0.00063 -0.00031 0.00146
S16 0.00070 -0.00115 0.00010
S17 0.00118 -0.00052 0.00010
S18 -0.00162 -0.00050 -0.00088
S19 0.00228 0.00100 0.00078
S20 -0.00034 0.00268 -0.00042
S21 -0.02702 -0.18851 0.03055
S22 0.00370 0.00017 0.00552
S23 -0.00337 0.16105 -0.01229
S24 0.02580 0.01690 0.00628
S25 0.00146 -0.00017 0.00151
S26 0.00165 0.00356 0.00004
S27 -0.00152 0.00220 0.00041
S28 0.00054 0.00042 0.00544
S29 -0.00007 0.00109 0.00064
S30 0.00009 0.00003 0.00038
S31 0.00026 -0.00073 -0.00072
S32 -0.00016 0.00106 -0.00084
S33 -0.00047 0.00058 0.00089
S34 0.00123 0.00036 0.00056
S35 0.00100 0.00020 0.00065
S36 0.00082 0.00080 -0.00060
Mn1 0.00056 -0.00095 -0.00129
Mn2 0.00112 -0.00033 0.00092
Mn3 0.00035 0.00031 -0.00149
Mn4 -0.00126 -0.00093 -0.00141
Mn5 -0.00142 0.00120 0.00143
Mn6 -0.00064 0.00035 0.00085
Mn7 -0.00348 -0.00212 0.00219
Mn8 0.00104 -0.00017 -0.00180

S21 moved by -0.00211 -0.01485 0.00001; energy -73788.797068
O1 0.00079 -0.00089 -0.00071
O2 -0.00078 -0.00045 0.00109
O3 0.00006 -0.00013 -0.00235
O4 0.00045 0.00181 -0.00319
Si1 0.00205 -0.00308 0.00430
Si2 -0.00016 -0.00239 0.00342
Si3 -0.00033 0.00193 0.00057
Si4 0.00070 -0.00048 0.00173
Si5 0.00029 0.00042 -0.00124
Si6 -0.00042 -0.00023 -0.00046
Si7 0.00352 0.00186 0.00216
Si8 -0.00232 0.00184 0.00919
Si9 0.00025 -0.00989 0.02631
Si10 0.00271 0.00130 0.00220
Si11 0.00019 -0.00114 0.00285
Si12 -0.00174 -0.00124 0.00010
S1 0.00042 0.00019 0.00052
S2 -0.00174 0.00147 -0.00058
S3 0.00164 -0.00063 0.00136
S4 0.00044 -0.00005 0.00022
S5 -0.00049 0.00041 -0.00093
S6 -0.00055 0.00037 0.00082
S7 0.00029 0.00055 -0.00195
S8 0.00043 0.00045 -0.00010
S9 -0.00068 0.00089 -0.00058
S10 -0.00011 -0.00005 -0.00135
S11 0.00009 0.00049 -0.00152
S12 0.00058 -0.00005 0.00014
S13 -0.00037 0.00038 -0.00101
S14 0.00030 0.00040 -0.00097
S15 0.00120 -0.00049 0.00176
S16 0.00128 -0.00012 -0.00097
S17 0.00058 -0.00102 -0.00181
S18 -0.00138 0.00012 -0.00121
S19 0.00028 0.00033 0.00099
S20 -0.00047 0.00061 -0.00188
S21 0.02603 0.20213 -0.03451
S22 -0.00477 0.00005 -0.00464
S23 0.00533 -0.17183 0.01482
S24 -0.02555 -0.01665 -0.00395
S25 -0.00045 -0.00068 -0.00404
S26 -0.00243 -0.00067 0.00051
S27 -0.00216 -0.00250 -0.00139
S28 -0.00160 -0.00170 -0.00460
S29 0.00118 -0.00220 -0.00025
S30 0.00013 -0.00004 0.00029
S31 -0.00023 -0.00013 0.00056
S32 0.00004 0.00061 -0.00029
S33 -0.00059 0.00046 0.00077
S34 0.00002 -0.00049 0.00045
S35 -0.00030 -0.00035 -0.00190
S36 -0.00009 -0.00032 -0.00033
Mn1 -0.00031 -0.00027 0.00101
Mn2 -0.00108 -0.00094 0.00021
Mn3 0.00025 0.00002 0.00006
Mn4 0.00120 0.00064 0.00137
Mn5 -0.00021 -0.00077 -0.00178
Mn6 -0.00115 0.00102 0.00019
Mn7 0.00166 0.00202 -0.00134
Mn8 -0.00187 -0.00090 0.00185

S21 moved by 0.00461 0.00298 0.01396; energy -73788.798030
O1 0.00113 -0.00114 -0.00202
O2 -0.00109 -0.00100 0.00152
O3 -0.00155 -0.00480 0.00207
O4 0.00092 0.00261 -0.00358
Si1 -0.00086 -0.00094 0.00050
Si2 0.00127 0.00051 0.00160
Si3 -0.00034 0.00065 0.00020
Si4 0.00068 0.00006 0.00151
Si5 0.00111 0.00078 -0.00147
Si6 -0.00077 0.00063 -0.00119
Si7 -0.00048 -0.00160 -0.00022
Si8 0.01484 0.00424 0.00415
Si9 -0.00258 -0.01230 -0.00036
Si10 -0.00150 -0.00279 0.00210
Si11 0.00034 -0.00216 0.00244
Si12 -0.00228 -0.00130 0.00105
S1 0.00043 -0.00013 0.00034
S2 -0.00068 0.00055 -0.00043
S3 0.00149 -0.00029 0.00115
S4 0.00096 0.00072 0.00041
S5 -0.00045 0.00032 -0.00045
S6 -0.00044 0.00011 0.00120
S7 0.00006 0.00016 -0.00185
S8 0.00053 0.00017 0.00008
S9 -0.00080 0.00012 -0.00086
S10 0.00049 0.00030 -0.00039
S11 0.00041 -0.00009 -0.00085
S12 0.00101 -0.00001 0.00043
S13 0.00036 0.00045 -0.00058
S14 0.00055 0.00032 -0.00082
S15 -0.00067 -0.00031 0.00154
S16 0.00101 -0.00066 -0.00003
S17 0.00127 -0.00050 -0.00023
S18 -0.00149 -0.00001 -0.00088
S19 0.00130 0.00114 0.00105
S20 -0.00052 0.00163 -0.00087
S21 -0.06996 -0.00707 -0.05479
S22 0.00032 0.00106 0.00105
S23 0.00895 0.02472 0.01817
S24 0.04444 -0.00214 0.01720
S25 0.00324 0.00044 0.00362
S26 -0.00084 0.00138 -0.00055
S27 0.00028 0.00063 0.00049
S28 0.00004 -0.00360 0.00693
S29 0.00113 -0.00032 0.00084
S30 0.00006 0.00009 0.00043
S31 0.00017 -0.00044 -0.00011
S32 -0.00017 0.00128 -0.00099
S33 -0.00054 0.00058 0.00094
S34 0.00054 0.00012 0.00052
S35 0.00089 0.00008 0.00066
S36 0.00014 0.00047 -0.00036
Mn1 0.00058 -0.00141 -0.00138
Mn2 -0.00057 -0.00062 0.00088
Mn3 0.00014 -0.00005 -0.00091
Mn4 -0.00010 -0.00016 -0.00032
Mn5 -0.00087 0.00017 0.00043
Mn6 -0.00091 0.00085 0.00034
Mn7 0.00054 -0.00029 0.00105
Mn8 -0.00114 -0.00120 -0.00041

S21 moved by -0.00461 -0.00298 -0.01396; energy -73788.798040
O1 -0.00196 -0.00147 0.00448
O2 -0.00102 -0.00110 0.00120
O3 0.00165 0.00251 -0.00542
O4 0.00102 0.00226 -0.00370
Si1 0.00128 0.00008 0.00300
Si2 -0.00052 -0.00194 0.00239
Si3 0.00037 0.00367 -0.00159
Si4 0.00062 -0.00011 0.00177
Si5 0.00061 0.00168 -0.00075
Si6 -0.00045 0.00034 -0.00058
Si7 0.00191 0.00106 0.00169
Si8 -0.01274 -0.00476 -0.00582
Si9 0.00116 0.01140 0.00040
Si10 0.00162 0.00044 -0.00118
Si11 -0.00065 -0.00132 0.00303
Si12 -0.00232 -0.00089 0.00066
S1 0.00051 -0.00010 0.00028
S2 -0.00132 -0.00027 -0.00058
S3 0.00166 -0.00046 0.00155
S4 0.00019 -0.00016 0.00056
S5 -0.00040 0.00005 -0.00063
S6 -0.00034 0.00032 0.00065
S7 0.00036 0.00039 -0.00194
S8 0.00043 0.00031 -0.00001
S9 -0.00064 0.00080 -0.00071
S10 -0.00006 -0.00077 -0.00094
S11 0.00034 0.00000 -0.00103
S12 -0.00017 0.00008 -0.00012
S13 -0.00061 0.00014 -0.00081
S14 0.00029 0.00036 -0.00095
S15 0.00124 -0.00050 0.00168
S16 0.00098 -0.00060 -0.00087
S17 0.00051 -0.00103 -0.00148
S18 -0.00150 -0.00039 -0.00122
S19 0.00129 0.00021 0.00068
S20 -0.00029 0.00167 -0.00144
S21 0.07169 0.00661 0.05302
S22 -0.00146 -0.00088 -0.00016
S23 -0.00879 -0.02183 -0.01820
S24 -0.04487 0.00273 -0.01429
S25 -0.00222 -0.00123 -0.00613
S26 0.00004 0.00153 0.00110
S27 -0.00413 -0.00101 -0.00161
S28 -0.00112 0.00219 -0.00560
S29 0.00011 -0.00080 -0.00046
S30 0.00016 -0.00011 0.00023
S31 -0.00013 -0.00043 -0.00003
S32 0.00004 0.00040 -0.00013
S33 -0.00052 0.00047 0.00071
S34 0.00072 -0.00025 0.00049
S35 -0.00020 -0.00016 -0.00199
S36 0.00059 0.00000 -0.00058
Mn1 -0.00032 0.00016 0.00111
Mn2 0.00064 -0.00065 0.00027
Mn3 0.00047 0.00041 -0.00051
Mn4 0.00003 -0.00013 0.00031
Mn5 -0.00072 0.00026 -0.00086
Mn6 -0.00088 0.00052 0.00070
Mn7 -0.00238 0.00016 -0.00023
Mn8 0.00024 0.00016 0.00055

S22 moved by 0.01500 0.00002 0.00001; energy -73788.796694
O1 -0.00062 -0.00190 0.00234
O2 -0.00142 -0.00148 0.00201
O3 0.03219 0.01677 -0.00942
O4 0.00066 0.00527 -0.00460
Si1 0.00044 -0.00012 0.00134
Si2 -0.00618 -0.01126 0.01172
Si3 0.00107 0.00275 -0.00082
Si4 -0.00193 0.00187 0.00434
Si5 0.00126 0.00121 -0.00230
Si6 -0.00073 0.00072 -0.00173
Si7 0.00998 0.00414 0.00673
Si8 -0.00064 -0.00117 -0.00483
Si9 0.15376 -0.03504 0.02120
Si10 0.00136 -0.00356 0.00295
Si11 0.00679 -0.00929 0.00104
Si12 -0.00474 -0.00176 0.00269
S1 0.00201 -0.00170 -0.00029
S2 -0.00083 0.00006 -0.00020
S3 0.00262 -0.00029 0.00154
S4 -0.00007 0.00012 0.00061
S5 -0.00062 0.00022 -0.00100
S6 -0.00079 0.00065 -0.00049
S7 0.00321 0.00140 -0.00374
S8 0.00150 -0.00079 -0.00054
S9 0.00012 0.00204 -0.00113
S10 0.00002 -0.00034 -0.00064
S11 0.00281 -0.00355 0.00300
S12 0.00134 -0.00028 0.00041
S13 0.00032 0.00019 -0.00087
S14 0.00032 0.00037 -0.00056
S15 0.00011 -0.00026 0.00248
S16 0.00073 -0.00061 -0.00003
S17 -0.00273 -0.00005 -0.00213
S18 -0.00162 0.00012 -0.00051
S19 0.00103 0.00085 0.00054
S20 -0.00136 0.00113 -0.00225
S21 -0.00006 0.00479 -0.00026
S22 -0.24925 -0.00082 -0.02807
S23 0.00946 -0.00570 0.00812
S24 0.00258 -0.00079 0.00375
S25 0.00203 0.00060 -0.00176
S26 0.00362 0.00173 -0.00727
S27 -0.00078 0.00030 0.00055
S28 0.00686 -0.00994 -0.00332
S29 -0.00003 0.00049 -0.00113
S30 0.00045 0.00125 0.00081
S31 0.00127 -0.00067 -0.00030
S32 -0.00020 0.00099 -0.00105
S33 -0.00104 0.00084 0.00225
S34 -0.00358 0.00072 0.00101
S35 0.00024 -0.00031 -0.00034
S36 0.00861 0.01437 0.00348
Mn1 -0.00051 -0.00128 -0.00034
Mn2 -0.00240 -0.00003 0.00078
Mn3 0.00032 0.00124 -0.00233
Mn4 0.00907 0.00356 0.00812
Mn5 -0.00134 -0.00007 -0.00041
Mn6 -0.00166 0.00089 0.00092
Mn7 0.01661 0.02241 -0.01021
Mn8 0.00038 -0.00102 0.00009

S22 moved by -0.01500 -0.00002 -0.00001; energy -73788.796643
O1 -0.00016 -0.00077 0.00019
O2 -0.00068 -0.00061 0.00070
O3 -0.03307 -0.01953 0.00618
O4 0.00128 -0.00038 -0.00269
Si1 -0.00002 -0.00074 0.00213
Si2 0.00696 0.00994 -0.00782
Si3 -0.00101 0.00154 -0.00056
Si4 0.00325 -0.00192 -0.00109
Si5 0.00046 0.00125 0.00008
Si6 -0.00052 0.00028 -0.00003
Si7 -0.00863 -0.00463 -0.00533
Si8 0.00268 0.00079 0.00300
Si9 -0.16828 0.03716 -0.02351
Si10 -0.00127 0.00119 -0.00210
Si11 -0.00706 0.00580 0.00444
Si12 0.00015 -0.00044 -0.00098
S1 -0.00110 0.00146 0.00091
S2 -0.00117 0.00022 -0.00082
S3 0.00053 -0.00046 0.00116
S4 0.00123 0.00045 0.00035
S5 -0.00023 0.00016 -0.00007
S6 0.00001 -0.00022 0.00236
S7 -0.00281 -0.00086 -0.00003
S8 -0.00055 0.00127 0.00060
S9 -0.00156 -0.00116 -0.00043
S10 0.00041 -0.00013 -0.00068
S11 -0.00207 0.00347 -0.00485
S12 -0.00050 0.00033 -0.00010
S13 -0.00053 0.00040 -0.00052
S14 0.00053 0.00031 -0.00121
S15 0.00047 -0.00054 0.00074
S16 0.00126 -0.00064 -0.00087
S17 0.00459 -0.00157 0.00032
S18 -0.00137 -0.00051 -0.00159
S19 0.00155 0.00048 0.00120
S20 0.00057 0.00215 -0.00004
S21 0.00126 -0.00396 -0.00074
S22 0.26187 -0.00312 0.03145
S23 -0.00957 0.00761 -0.00850
S24 -0.00258 0.00088 -0.00133
S25 -0.00099 -0.00141 -0.00072
S26 -0.00443 0.00119 0.00779
S27 -0.00287 -0.00052 -0.00147
S28 -0.00810 0.00885 0.00438
S29 0.00119 -0.00164 0.00153
S30 -0.00023 -0.00127 -0.00016
S31 -0.00125 -0.00020 0.00015
S32 0.00007 0.00069 -0.00008
S33 -0.00002 0.00021 -0.00059
S34 0.00485 -0.00093 -0.00004
S35 0.00044 0.00017 -0.00100
S36 -0.00777 -0.01377 -0.00437
Mn1 0.00074 0.00007 0.00006
Mn2 0.00247 -0.00127 0.00038
Mn3 0.00028 -0.00090 0.00091
Mn4 -0.00879 -0.00356 -0.00740
Mn5 -0.00026 0.00050 0.00001
Mn6 -0.00013 0.00049 0.00011
Mn7 -0.01824 -0.02164 0.01055
Mn8 -0.00127 0.00000 0.00001

S22 moved by 0.00211 0.01485 -0.00001; energy -73788.797842
O1 -0.00006 -0.00059 0.00084
O2 -0.00167 -0.00200 0.00223
O3 0.02642 0.00724 -0.00571
O4 0.00282 0.00529 -0.00450
Si1 0.00034 -0.00059 0.00191
Si2 -0.00307 -0.00730 0.00772
Si3 0.00039 0.00191 0.00010
Si4 0.00077 -0.00008 0.00290
Si5 0.00085 0.00191 -0.00282
Si6 -0.00036 0.00112 -0.00160
Si7 0.00308 0.00035 -0.00272
Si8 0.00047 -0.00106 -0.00144
Si9 -0.02631 0.02408 -0.00491
Si10 -0.00039 -0.00048 0.00144
Si11 -0.00304 -0.00458 0.00117
Si12 -0.00307 -0.00366 0.00055
S1 -0.00038 0.00299 0.00026
S2 -0.00094 0.00000 -0.00028
S3 0.00183 0.00005 0.00191
S4 0.00037 0.00044 0.00024
S5 -0.00049 0.00011 -0.00148
S6 -0.00051 0.00058 0.00010
S7 0.00155 0.00114 -0.00280
S8 0.00030 0.00056 -0.00030
S9 -0.00052 0.00177 -0.00087
S10 0.00010 -0.00024 -0.00082
S11 -0.00030 0.00023 -0.00237
S12 0.00125 0.00001 0.00024
S13 -0.00022 0.00013 -0.00048
S14 0.00059 0.00026 -0.00073
S15 -0.00002 -0.00028 0.00257
S16 0.00112 -0.00059 -0.00031
S17 -0.00017 -0.00035 0.00320
S18 -0.00148 0.00030 -0.00065
S19 0.00130 0.00050 0.00079
S20 -0.00084 0.00195 -0.00062
S21 0.00134 0.00101 0.00031
S22 -0.03672 -0.09505 0.01397
S23 -0.00125 -0.00376 -0.00073
S24 0.00062 -0.00026 0.00182
S25 0.00100 -0.00039 -0.00132
S26 0.00089 0.00056 -0.00098
S27 -0.00174 0.00009 -0.00025
S28 -0.00568 -0.00195 0.00092
S29 0.00072 0.00020 -0.00118
S30 -0.00003 0.00045 0.00037
S31 -0.00020 0.00023 -0.00005
S32 -0.00014 0.00113 -0.00053
S33 -0.00032 0.00033 0.00158
S34 0.00075 0.00728 0.00439
S35 0.00023 0.00011 -0.00065
S36 0.00570 0.00351 0.00114
Mn1 0.00017 -0.00101 -0.00083
Mn2 -0.00046 -0.00011 0.00043
Mn3 0.00008 -0.00001 -0.00040
Mn4 0.01001 0.00889 0.01730
Mn5 -0.00099 -0.00034 -0.00064
Mn6 -0.00064 -0.00055 0.00075
Mn7 0.02694 0.05001 -0.02878
Mn8 0.00003 -0.00152 0.00060

S22 moved by -0.00211 -0.01485 0.00001; energy -73788.797850
O1 -0.00072 -0.00210 0.00171
O2 -0.00043 -0.00010 0.00048
O3 -0.02657 -0.00955 0.00238
O4 -0.00086 -0.00042 -0.00279
Si1 0.00008 -0.00027 0.00155
Si2 0.00380 0.00585 -0.00370
Si3 -0.00032 0.00239 -0.00148
Si4 0.00055 0.00003 0.00038
Si5 0.00088 0.00055 0.00061
Si6 -0.00088 -0.00011 -0.00015
Si7 -0.00155 -0.00078 0.00420
Si8 0.00155 0.00067 -0.00043
Si9 0.02594 -0.02554 0.00507
Si10 0.00049 -0.00191 -0.00056
Si11 0.00267 0.00112 0.00430
Si12 -0.00153 0.00147 0.00116
S1 0.00134 -0.00329 0.00038
S2 -0.00105 0.00028 -0.00073
S3 0.00133 -0.00081 0.00079
S4 0.00079 0.00014 0.00072
S5 -0.00036 0.00026 0.00042
S6 -0.00027 -0.00014 0.00176
S7 -0.00113 -0.00058 -0.00100
S8 0.00066 -0.00008 0.00037
S9 -0.00091 -0.00086 -0.00070
S10 0.00033 -0.00023 -0.00050
S11 0.00105 -0.00032 0.00050
S12 -0.00042 0.00004 0.00007
S13 0.00000 0.00046 -0.00091
S14 0.00026 0.00042 -0.00103
S15 0.00059 -0.00054 0.00063
S16 0.00086 -0.00066 -0.00059
S17 0.00194 -0.00122 -0.00491
S18 -0.00151 -0.00069 -0.00145
S19 0.00128 0.00083 0.00095
S20 0.00003 0.00133 -0.00169
S21 -0.00016 -0.00010 -0.00129
S22 0.03272 0.09401 -0.01168
S23 0.00138 0.00549 0.00066
S24 -0.00058 0.00033 0.00063
S25 0.00005 -0.00042 -0.00116
S26 -0.00170 0.00237 0.00152
S27 -0.00190 -0.00030 -0.00066
S28 0.00461 0.00060 0.00005
S29 0.00045 -0.00133 0.00155
S30 0.00025 -0.00046 0.00029
S31 0.00024 -0.00111 -0.00011
S32 0.00001 0.00054 -0.00059
S33 -0.00073 0.00071 0.00007
S34 0.00049 -0.00722 -0.00333
S35 0.00044 -0.00025 -0.00069
S36 -0.00491 -0.00303 -0.00209
Mn1 0.00007 -0.00022 0.00054
Mn2 0.00049 -0.00119 0.00073
Mn3 0.00052 0.00035 -0.00103
Mn4 -0.00991 -0.00942 -0.01715
Mn5 -0.00061 0.00076 0.00023
Mn6 -0.00115 0.00193 0.00028
Mn7 -0.02703 -0.04819 0.02787
Mn8 -0.00092 0.00049 -0.00050

S22 moved by 0.00461 0.00298 0.01396; energy -73788.797693
O1 -0.00111 -0.00262 0.00311
O2 -0.00160 -0.00147 0.00241
O3 0.01186 0.00516 -0.01131
O4 0.00138 0.00459 -0.00475
Si1 0.00025 -0.00031 0.00086
Si2 -0.00210 -0.00492 0.00606
Si3 0.00051 0.00303 -0.00218
Si4 -0.00074 0.00169 0.00385
Si5 0.00082 0.00146 -0.00299
Si6 -0.00015 -0.00027 -0.00302
Si7 0.00553 -0.00243 0.00396
Si8 0.00089 -0.00120 -0.00550
Si9 0.05766 -0.01011 0.03297
Si10 -0.00058 -0.00123 -0.00074
Si11 0.00212 -0.00606 0.00174
Si12 -0.00331 -0.00159 0.00310
S1 0.00105 -0.00115 -0.00037
S2 -0.00096 0.00054 -0.00040
S3 0.00205 -0.00018 0.00136
S4 0.00045 0.00001 0.00107
S5 -0.00046 0.00003 -0.00006
S6 -0.00046 0.00033 0.00016
S7 0.00163 0.00063 -0.00286
S8 0.00101 -0.00057 -0.00017
S9 -0.00033 0.00111 -0.00115
S10 0.00020 -0.00021 -0.00037
S11 0.00272 -0.00300 0.00217
S12 0.00149 -0.00046 0.00061
S13 -0.00015 0.00050 0.00053
S14 0.00077 0.00060 -0.00008
S15 -0.00009 0.00006 0.00320
S16 0.00091 -0.00058 0.00008
S17 -0.00410 0.00689 0.00957
S18 -0.00151 0.00009 -0.00007
S19 0.00136 0.00144 0.00156
S20 -0.00131 0.00262 -0.00175
S21 0.00009 0.00658 -0.00055
S22 -0.10657 -0.00334 -0.09276
S23 0.01486 -0.00883 0.00961
S24 0.00342 -0.00138 0.00463
S25 0.00111 -0.00001 0.00000
S26 -0.00314 0.00184 0.00303
S27 -0.00121 0.00065 0.00178
S28 -0.00311 -0.00137 -0.00338
S29 0.00010 -0.00136 0.00071
S30 -0.00023 0.00072 0.00056
S31 0.00029 -0.00032 -0.00072
S32 -0.00030 0.00127 -0.00121
S33 -0.00049 0.00077 0.00151
S34 -0.00050 0.00247 -0.00007
S35 0.00050 -0.00043 -0.00049
S36 0.00604 0.00792 -0.00009
Mn1 0.00072 -0.00307 -0.00396
Mn2 -0.00079 -0.00182 -0.00058
Mn3 0.00034 0.00107 -0.00287
Mn4 0.01787 0.01482 0.03373
Mn5 -0.00113 0.00011 0.00075
Mn6 -0.00107 0.00022 0.00105
Mn7 -0.00194 -0.00897 0.00932
Mn8 -0.00055 0.00004 -0.00061

S22 moved by -0.00461 -0.00298 -0.01396; energy -73788.797702
O1 0.00033 -0.00005 -0.00057
O2 -0.00051 -0.00062 0.00031
O3 -0.01171 -0.00742 0.00802
O4 0.00056 0.00028 -0.00254
Si1 0.00018 -0.00055 0.00260
Si2 0.00282 0.00345 -0.00201
Si3 -0.00044 0.00127 0.00080
Si4 0.00202 -0.00173 -0.00057
Si5 0.00090 0.00099 0.00077
Si6 -0.00108 0.00127 0.00126
Si7 -0.00399 0.00196 -0.00242
Si8 0.00114 0.00082 0.00366
Si9 -0.06055 0.00966 -0.03228
Si10 0.00065 -0.00113 0.00160
Si11 -0.00241 0.00256 0.00374
Si12 -0.00129 -0.00058 -0.00136
S1 -0.00011 0.00091 0.00096
S2 -0.00103 -0.00025 -0.00061
S3 0.00111 -0.00058 0.00134
S4 0.00071 0.00056 -0.00011
S5 -0.00040 0.00035 -0.00101
S6 -0.00032 0.00010 0.00170
S7 -0.00118 -0.00007 -0.00094
S8 -0.00005 0.00104 0.00024
S9 -0.00110 -0.00020 -0.00042
S10 0.00023 -0.00026 -0.00095
S11 -0.00194 0.00290 -0.00399
S12 -0.00066 0.00051 -0.00031
S13 -0.00007 0.00010 -0.00190
S14 0.00008 0.00008 -0.00168
S15 0.00065 -0.00090 -0.00002
S16 0.00107 -0.00067 -0.00097
S17 0.00579 -0.00832 -0.01111
S18 -0.00148 -0.00048 -0.00203
S19 0.00122 -0.00010 0.00019
S20 0.00050 0.00067 -0.00057
S21 0.00107 -0.00576 -0.00045
S22 0.10541 0.00210 0.09031
S23 -0.01506 0.01079 -0.00996
S24 -0.00344 0.00149 -0.00221
S25 -0.00007 -0.00081 -0.00247
S26 0.00237 0.00106 -0.00247
S27 -0.00244 -0.00086 -0.00269
S28 0.00214 0.00001 0.00432
S29 0.00106 0.00022 -0.00034
S30 0.00043 -0.00074 0.00008
S31 -0.00025 -0.00055 0.00056
S32 0.00017 0.00041 0.00008
S33 -0.00057 0.00028 0.00014
S34 0.00173 -0.00263 0.00103
S35 0.00017 0.00029 -0.00085
S36 -0.00526 -0.00738 -0.00085
Mn1 -0.00047 0.00182 0.00365
Mn2 0.00085 0.00052 0.00173
Mn3 0.00027 -0.00072 0.00143
Mn4 -0.01621 -0.01405 -0.03132
Mn5 -0.00047 0.00030 -0.00115
Mn6 -0.00073 0.00116 -0.00001
Mn7 0.00002 0.00856 -0.00809
Mn8 -0.00034 -0.00106 0.00071

S23 moved by 0.01500 0.00002 0.00001; energy -73788.798276
O1 -0.00105 -0.00153 0.00230
O2 -0.00128 -0.00107 0.00186
O3 -0.00291 0.00379 -0.00533
O4 0.00103 0.00268 -0.00390
Si1 0.00070 -0.00050 0.00219
Si2 -0.00044 -0.00097 0.00258
Si3 0.00057 0.00244 -0.00108
Si4 0.00014 0.00043 0.00191
Si5 0.00073 0.00078 -0.00235
Si6 -0.00045 0.00084 -0.00135
Si7 0.00363 -0.00037 0.00078
Si8 0.00086 -0.00240 -0.00335
Si9 0.01806 -0.00314 0.01922
Si10 -0.00019 -0.00031 0.00152
Si11 0.00005 -0.00237 0.00254
Si12 -0.00249 -0.00088 0.00178
S1 0.00057 -0.00036 0.00002
S2 -0.00129 0.00047 -0.00051
S3 0.00169 -0.00037 0.00125
S4 0.00041 0.00031 0.00043
S5 -0.00046 0.00015 -0.00041
S6 -0.00044 0.00016 0.00091
S7 0.00040 0.00018 -0.00192
S8 0.00068 0.00001 -0.00005
S9 -0.00056 0.00070 -0.00082
S10 0.00003 -0.00028 -0.00065
S11 0.00085 -0.00070 -0.00020
S12 0.00111 -0.00009 0.00012
S13 -0.00009 0.00028 -0.00061
S14 0.00042 0.00029 -0.00079
S15 0.00024 -0.00076 0.00257
S16 0.00111 -0.00051 -0.00044
S17 0.00012 -0.00024 -0.00079
S18 -0.00149 0.00016 -0.00075
S19 0.00184 0.00060 -0.00063
S20 -0.00081 0.00102 -0.00195
S21 0.01677 -0.00627 0.00503
S22 0.00899 -0.00263 0.01401
S23 -0.04122 0.03354 -0.03058
S24 0.00625 -0.01835 0.00331
S25 0.00053 -0.00018 -0.00211
S26 -0.00001 0.00082 -0.00002
S27 -0.00116 -0.00014 0.00268
S28 -0.00591 -0.00324 -0.00319
S29 0.00141 0.00044 -0.00082
S30 0.00014 0.00011 0.00038
S31 0.00001 -0.00053 -0.00026
S32 -0.00035 0.00100 -0.00073
S33 -0.00052 0.00057 0.00097
S34 0.00015 0.00011 0.00070
S35 0.00014 0.00061 -0.00093
S36 0.00068 0.00096 -0.00017
Mn1 0.00008 -0.00092 -0.00010
Mn2 -0.00060 -0.00107 -0.00010
Mn3 0.00022 0.00033 -0.00110
Mn4 -0.00105 -0.00193 -0.00214
Mn5 -0.00069 0.00020 -0.00032
Mn6 -0.00099 0.00090 0.00050
Mn7 -0.00358 -0.00157 0.00044
Mn8 -0.00057 -0.00116 0.00042

S23 moved by -0.01500 -0.00002 -0.00001; energy -73788.798275
O1 0.00027 -0.00114 0.00023
O2 -0.00081 -0.00102 0.00084
O3 0.00296 -0.00607 0.00197
O4 0.00091 0.00219 -0.00339
Si1 -0.00027 -0.00036 0.00125
Si2 0.00119 -0.00045 0.00142
Si3 -0.00049 0.00184 -0.00029
Si4 0.00116 -0.00049 0.00136
Si5 0.00099 0.00169 0.00015
Si6 -0.00079 0.00014 -0.00041
Si7 -0.00211 -0.00010 0.00069
Si8 0.00117 0.00206 0.00145
Si9 -0.01979 0.00210 -0.02008
Si10 0.00029 -0.00203 -0.00064
Si11 -0.00039 -0.00112 0.00293
Si12 -0.00211 -0.00131 -0.00008
S1 0.00036 0.00014 0.00060
S2 -0.00070 -0.00018 -0.00050
S3 0.00147 -0.00038 0.00145
S4 0.00075 0.00027 0.00052
S5 -0.00039 0.00022 -0.00067
S6 -0.00034 0.00027 0.00094
S7 0.00002 0.00037 -0.00187
S8 0.00028 0.00048 0.00011
S9 -0.00088 0.00022 -0.00075
S10 0.00039 -0.00018 -0.00067
S11 -0.00010 0.00062 -0.00168
S12 -0.00030 0.00013 0.00019
S13 -0.00013 0.00032 -0.00078
S14 0.00043 0.00040 -0.00097
S15 0.00039 -0.00003 0.00065
S16 0.00087 -0.00075 -0.00046
S17 0.00165 -0.00130 -0.00091
S18 -0.00150 -0.00055 -0.00135
S19 0.00073 0.00074 0.00236
S20 0.00000 0.00227 -0.00036
S21 -0.01556 0.00661 -0.00618
S22 -0.01003 0.00272 -0.01299
S23 0.04135 -0.03126 0.03184
S24 -0.00613 0.01864 -0.00100
S25 0.00050 -0.00064 -0.00037
S26 -0.00078 0.00209 0.00056
S27 -0.00250 -0.00006 -0.00364
S28 0.00487 0.00189 0.00408
S29 -0.00021 -0.00154 0.00117
S30 0.00007 -0.00012 0.00028
S31 0.00003 -0.00035 0.00010
S32 0.00023 0.00066 -0.00038
S33 -0.00054 0.00047 0.00069
S34 0.00110 -0.00024 0.00030
S35 0.00054 -0.00076 -0.00040
S36 0.00005 -0.00050 -0.00076
Mn1 0.00016 -0.00031 -0.00019
Mn2 0.00064 -0.00022 0.00126
Mn3 0.00038 0.00001 -0.00031
Mn4 0.00100 0.00164 0.00213
Mn5 -0.00091 0.00021 -0.00009
Mn6 -0.00080 0.00048 0.00053
Mn7 0.00170 0.00146 0.00038
Mn8 -0.00031 0.00012 -0.00032

S23 moved by 0.00211 0.01485 -0.00001; energy -73788.797059
O1 0.00084 -0.00076 -0.00037
O2 -0.00071 -0.00072 0.00100
O3 0.00451 0.01176 -0.02234
O4 0.00085 0.00211 -0.00330
Si1 0.00193 -0.00175 0.00263
Si2 -0.00283 -0.00509 0.00486
Si3 -0.00032 0.00193 0.00024
Si4 0.00018 -0.00059 0.00215
Si5 0.00059 0.00093 -0.00072
Si6 -0.00087 -0.00004 -0.00068
Si7 -0.00127 -0.00010 0.00049
Si8 -0.00171 0.00165 0.00752
Si9 0.00202 0.01888 0.02199
Si10 0.00126 0.00042 0.00105
Si11 -0.00034 -0.00115 0.00276
Si12 -0.00208 -0.00138 0.00004
S1 0.00069 0.00023 0.00052
S2 -0.00147 0.00178 -0.00016
S3 0.00192 -0.00072 0.00151
S4 0.00047 0.00013 0.00025
S5 -0.00050 0.00042 -0.00090
S6 -0.00034 0.00057 -0.00043
S7 0.00076 0.00068 -0.00215
S8 0.00047 0.00051 -0.00018
S9 -0.00038 0.00167 -0.00075
S10 0.00010 -0.00004 -0.00095
S11 0.00024 0.00029 -0.00147
S12 0.00065 0.00010 0.00035
S13 -0.00015 0.00031 -0.00073
S14 0.00043 0.00043 -0.00096
S15 -0.00060 0.00247 0.00118
S16 0.00098 -0.00047 -0.00086
S17 0.00124 -0.00134 -0.00142
S18 -0.00145 -0.00016 -0.00130
S19 0.00114 0.00063 0.00058
S20 0.00004 0.00219 -0.00075
S21 0.00909 0.17106 -0.01378
S22 -0.00583 -0.00396 -0.00519
S23 0.02805 -0.21234 0.01398
S24 -0.03394 0.00692 -0.00672
S25 0.00013 -0.00099 -0.00195
S26 -0.00123 0.00061 0.00049
S27 -0.00090 -0.00159 -0.00057
S28 -0.00052 0.00198 0.00580
S29 0.00122 -0.00073 -0.00027
S30 0.00010 -0.00012 0.00035
S31 0.00018 -0.00021 0.00023
S32 0.00003 0.00099 -0.00067
S33 -0.00052 0.00045 0.00072
S34 0.00068 -0.00028 0.00034
S35 -0.00027 0.00265 -0.00186
S36 -0.00009 -0.00064 -0.00037
Mn1 0.00005 -0.00013 0.00021
Mn2 -0.00083 -0.00066 -0.00039
Mn3 0.00032 0.00014 -0.00008
Mn4 0.00088 0.00076 0.00162
Mn5 -0.00074 -0.00076 -0.00115
Mn6 -0.00118 0.00023 0.00065
Mn7 -0.00027 0.00134 -0.00097
Mn8 -0.00066 -0.00051 0.00083

S23 moved by -0.00211 -0.01485 0.00001; energy -73788.797092
O1 -0.00160 -0.00190 0.00290
O2 -0.00140 -0.00138 0.00173
O3 -0.00454 -0.01427 0.01936
O4 0.00110 0.00277 -0.00399
Si1 -0.00151 0.00089 0.00085
Si2 0.00358 0.00367 -0.00086
Si3 0.00039 0.00236 -0.00161
Si4 0.00114 0.00052 0.00112
Si5 0.00113 0.00154 -0.00154
Si6 -0.00037 0.00105 -0.00107
Si7 0.00273 -0.00039 0.00097
Si8 0.00368 -0.00202 -0.00930
Si9 -0.00355 -0.01988 -0.02237
Si10 -0.00115 -0.00278 -0.00019
Si11 0.00001 -0.00235 0.00271
Si12 -0.00251 -0.00082 0.00168
S1 0.00023 -0.00045 0.00009
S2 -0.00053 -0.00153 -0.00086
S3 0.00123 -0.00003 0.00119
S4 0.00069 0.00044 0.00071
S5 -0.00035 -0.00004 -0.00018
S6 -0.00044 -0.00015 0.00230
S7 -0.00034 -0.00013 -0.00164
S8 0.00048 -0.00002 0.00024
S9 -0.00107 -0.00076 -0.00082
S10 0.00033 -0.00043 -0.00038
S11 0.00050 -0.00037 -0.00042
S12 0.00019 -0.00004 -0.00004
S13 -0.00008 0.00028 -0.00066
S14 0.00041 0.00025 -0.00080
S15 0.00120 -0.00337 0.00206
S16 0.00101 -0.00078 -0.00004
S17 0.00053 -0.00019 -0.00029
S18 -0.00154 -0.00022 -0.00079
S19 0.00144 0.00071 0.00117
S20 -0.00084 0.00112 -0.00155
S21 -0.00997 -0.15787 0.01057
S22 0.00467 0.00419 0.00595
S23 -0.02513 0.20177 -0.01165
S24 0.03346 -0.00663 0.00899
S25 0.00091 0.00016 -0.00055
S26 0.00045 0.00230 0.00006
S27 -0.00272 0.00138 -0.00031
S28 -0.00058 -0.00322 -0.00474
S29 -0.00006 -0.00038 0.00064
S30 0.00011 0.00011 0.00031
S31 -0.00015 -0.00066 -0.00039
S32 -0.00016 0.00069 -0.00045
S33 -0.00054 0.00059 0.00093
S34 0.00057 0.00014 0.00066
S35 0.00096 -0.00277 0.00052
S36 0.00082 0.00111 -0.00057
Mn1 0.00020 -0.00109 -0.00050
Mn2 0.00090 -0.00062 0.00157
Mn3 0.00028 0.00020 -0.00134
Mn4 -0.00093 -0.00103 -0.00163
Mn5 -0.00086 0.00117 0.00074
Mn6 -0.00061 0.00114 0.00039
Mn7 -0.00155 -0.00144 0.00181
Mn8 -0.00023 -0.00053 -0.00072

S23 moved by 0.00461 0.00298 0.01396; energy -73788.797052
O1 -0.00119 -0.00285 0.00447
O2 -0.00090 -0.00081 0.00136
O3 -0.00066 -0.00594 0.00041
O4 0.00148 0.00291 -0.00400
Si1 0.00073 0.00029 0.00137
Si2 0.00153 0.00026 0.00079
Si3 0.00047 0.00428 -0.00290
Si4 0.00017 0.00037 0.00163
Si5 0.00087 0.00138 -0.00034
Si6 -0.00064 -0.00120 -0.00226
Si7 -0.00590 -0.00310 -0.00211
Si8 0.00013 -0.00658 -0.00705
Si9 0.01877 0.01267 0.15235
Si10 0.00016 -0.00146 0.00065
Si11 -0.00095 -0.00202 0.00205
Si12 -0.00237 -0.00099 0.00170
S1 0.00054 -0.00037 0.00007
S2 -0.00105 0.00038 -0.00056
S3 0.00147 -0.00002 0.00132
S4 0.00022 -0.00037 0.00113
S5 -0.00033 -0.00011 -0.00006
S6 -0.00018 0.00010 0.00100
S7 0.00028 0.00016 -0.00186
S8 0.00045 0.00018 0.00026
S9 -0.00082 0.00021 -0.00082
S10 0.00010 -0.00059 -0.00054
S11 0.00082 -0.00074 -0.00005
S12 -0.00030 -0.00026 -0.00003
S13 -0.00005 0.00053 -0.00020
S14 0.00078 0.00066 -0.00042
S15 0.00135 -0.00058 0.00129
S16 0.00077 -0.00087 -0.00058
S17 0.00157 -0.00083 0.00036
S18 -0.00156 -0.00054 -0.00113
S19 0.00004 0.00108 0.00319
S20 0.00034 0.00349 0.00086
S21 0.00024 0.01944 0.02140
S22 0.00889 -0.00329 0.01081
S23 -0.03553 -0.01446 -0.20664
S24 0.00873 -0.00434 0.00449
S25 0.00122 0.00058 -0.00058
S26 0.00024 0.00174 -0.00011
S27 0.00121 -0.00009 0.00630
S28 0.00209 0.00551 0.01556
S29 0.00014 -0.00024 -0.00035
S30 -0.00002 0.00001 0.00045
S31 -0.00002 -0.00044 -0.00047
S32 0.00003 0.00060 -0.00060
S33 -0.00042 0.00053 0.00098
S34 0.00168 0.00031 0.00069
S35 0.00027 -0.00082 -0.00128
S36 0.00086 0.00057 -0.00050
Mn1 -0.00012 -0.00114 -0.00202
Mn2 -0.00102 -0.00162 -0.00056
Mn3 0.00065 0.00070 -0.00159
Mn4 -0.00145 -0.00164 -0.00187
Mn5 -0.00096 0.00027 0.00076
Mn6 -0.00060 0.00002 0.00082
Mn7 -0.00254 -0.00146 0.00309
Mn8 0.00032 0.00057 -0.00019

S23 moved by -0.00461 -0.00298 -0.01396; energy -73788.797093
O1 0.00040 0.00014 -0.00188
O2 -0.00120 -0.00128 0.00134
O3 0.00069 0.00350 -0.00349
O4 0.00047 0.00196 -0.00329
Si1 -0.00031 -0.00113 0.00209
Si2 -0.00075 -0.00165 0.00316
Si3 -0.00038 0.00004 0.00150
Si4 0.00113 -0.00042 0.00163
Si5 0.00088 0.00108 -0.00182
Si6 -0.00061 0.00221 0.00050
Si7 0.00732 0.00259 0.00353
Si8 0.00185 0.00617 0.00503
Si9 -0.01926 -0.01481 -0.14252
Si10 -0.00010 -0.00095 0.00020
Si11 0.00061 -0.00146 0.00341
Si12 -0.00223 -0.00119 0.00001
S1 0.00039 0.00013 0.00055
S2 -0.00094 -0.00010 -0.00046
S3 0.00168 -0.00072 0.00138
S4 0.00094 0.00094 -0.00016
S5 -0.00052 0.00048 -0.00101
S6 -0.00059 0.00033 0.00087
S7 0.00013 0.00039 -0.00193
S8 0.00051 0.00030 -0.00019
S9 -0.00063 0.00068 -0.00075
S10 0.00033 0.00011 -0.00078
S11 -0.00007 0.00066 -0.00182
S12 0.00111 0.00033 0.00033
S13 -0.00015 0.00006 -0.00118
S14 0.00007 0.00003 -0.00134
S15 -0.00076 -0.00024 0.00188
S16 0.00121 -0.00038 -0.00032
S17 0.00020 -0.00071 -0.00205
S18 -0.00143 0.00013 -0.00099
S19 0.00260 0.00027 -0.00149
S20 -0.00115 -0.00018 -0.00314
S21 0.00045 -0.01924 -0.02257
S22 -0.00978 0.00334 -0.00971
S23 0.03489 0.01824 0.19653
S24 -0.00840 0.00446 -0.00197
S25 -0.00015 -0.00137 -0.00187
S26 -0.00101 0.00118 0.00065
S27 -0.00497 -0.00006 -0.00743
S28 -0.00322 -0.00666 -0.01423
S29 0.00101 -0.00089 0.00073
S30 0.00024 -0.00003 0.00020
S31 0.00006 -0.00043 0.00031
S32 -0.00016 0.00107 -0.00052
S33 -0.00064 0.00051 0.00067
S34 -0.00042 -0.00044 0.00032
S35 0.00041 0.00066 -0.00005
S36 -0.00013 -0.00012 -0.00044
Mn1 0.00035 -0.00009 0.00168
Mn2 0.00106 0.00032 0.00174
Mn3 -0.00004 -0.00036 0.00016
Mn4 0.00139 0.00133 0.00184
Mn5 -0.00064 0.00015 -0.00116
Mn6 -0.00118 0.00136 0.00021
Mn7 0.00068 0.00132 -0.00221
Mn8 -0.00121 -0.00158 0.00028

S24 moved by 0.01500 0.00002 0.00001; energy -73788.797165
O1 -0.00132 -0.00066 -0.00267
O2 -0.00066 -0.00064 0.00104
O3 -0.00074 -0.00331 0.00143
O4 0.00111 0.00271 -0.00367
Si1 0.00105 -0.00029 0.00296
Si2 0.00131 0.00061 0.00069
Si3 0.00085 0.00263 -0.00220
Si4 0.00062 0.00040 0.00129
Si5 0.00070 0.00125 -0.00006
Si6 -0.00139 0.00005 -0.00127
Si7 0.00066 -0.00074 0.00000
Si8 0.01255 -0.00531 -0.02124
Si9 -0.00160 -0.00111 -0.01198
Si10 -0.00463 0.00046 0.00490
Si11 -0.00007 -0.00218 0.00225
Si12 -0.00267 -0.00108 0.00112
S1 0.00051 -0.00032 0.00021
S2 -0.00127 0.00019 -0.00094
S3 0.00149 -0.00019 0.00123
S4 0.00021 0.00023 0.00043
S5 -0.00046 0.00018 -0.00028
S6 -0.00037 0.00010 0.00131
S7 0.00001 0.00007 -0.00170
S8 0.00058 -0.00001 0.00018
S9 -0.00087 0.00007 -0.00063
S10 -0.00022 -0.00062 -0.00078
S11 0.00053 -0.00033 -0.00060
S12 -0.00023 0.00008 -0.00016
S13 0.00032 0.00070 -0.00056
S14 0.00054 0.00032 -0.00085
S15 0.00113 -0.00075 0.00126
S16 0.00087 -0.00069 -0.00071
S17 0.00057 -0.00042 -0.00027
S18 -0.00140 -0.00029 -0.00140
S19 0.00251 0.00098 0.00065
S20 -0.00053 0.00213 -0.00017
S21 0.16295 0.00299 -0.00454
S22 0.00201 0.00034 0.00322
S23 0.00636 -0.03426 0.01466
S24 -0.19148 0.03161 0.01035
S25 0.00617 0.00343 0.00805
S26 0.00477 0.00412 -0.00041
S27 -0.00198 0.00023 -0.00011
S28 -0.00061 0.00066 0.00151
S29 0.00430 -0.00163 -0.00149
S30 0.00011 0.00013 0.00045
S31 0.00016 -0.00053 -0.00005
S32 -0.00004 0.00037 -0.00016
S33 -0.00051 0.00055 0.00103
S34 0.00048 0.00012 0.00081
S35 0.00053 0.00114 -0.00105
S36 0.00056 0.00065 -0.00026
Mn1 0.00080 -0.00184 -0.00164
Mn2 0.00047 -0.00212 0.00112
Mn3 0.00025 0.00040 -0.00088
Mn4 -0.00050 -0.00075 -0.00113
Mn5 -0.00044 0.00049 -0.00029
Mn6 -0.00071 0.00095 0.00032
Mn7 -0.00240 0.00000 0.00071
Mn8 -0.00092 -0.00127 0.00095

S24 moved by -0.01500 -0.00002 -0.00001; energy -73788.797224
O1 0.00059 -0.00196 0.00523
O2 -0.00144 -0.00145 0.00167
O3 0.00081 0.00101 -0.00476
O4 0.00084 0.00216 -0.00361
Si1 -0.00062 -0.00056 0.00050
Si2 -0.00056 -0.00204 0.00330
Si3 -0.00076 0.00170 0.00079
Si4 0.00068 -0.00047 0.00199
Si5 0.00103 0.00121 -0.00214
Si6 0.00014 0.00096 -0.00048
Si7 0.00084 0.00026 0.00146
Si8 -0.01094 0.00512 0.02017
Si9 0.00023 0.00020 0.01206
Si10 0.00478 -0.00283 -0.00409
Si11 -0.00026 -0.00131 0.00322
Si12 -0.00191 -0.00112 0.00058
S1 0.00042 0.00010 0.00041
S2 -0.00072 0.00010 -0.00008
S3 0.00166 -0.00056 0.00147
S4 0.00094 0.00034 0.00053
S5 -0.00039 0.00019 -0.00079
S6 -0.00041 0.00033 0.00055
S7 0.00041 0.00048 -0.00210
S8 0.00037 0.00050 -0.00011
S9 -0.00057 0.00085 -0.00094
S10 0.00065 0.00015 -0.00054
S11 0.00022 0.00025 -0.00128
S12 0.00106 -0.00002 0.00047
S13 -0.00052 -0.00012 -0.00082
S14 0.00030 0.00036 -0.00091
S15 -0.00054 -0.00007 0.00195
S16 0.00111 -0.00056 -0.00019
S17 0.00120 -0.00111 -0.00142
S18 -0.00159 -0.00010 -0.00071
S19 0.00006 0.00035 0.00110
S20 -0.00027 0.00116 -0.00214
S21 -0.14958 -0.00447 0.00428
S22 -0.00315 -0.00014 -0.00235
S23 -0.00605 0.03555 -0.01454
S24 0.17959 -0.02881 -0.00927
S25 -0.00535 -0.00431 -0.01083
S26 -0.00563 -0.00130 0.00095
S27 -0.00158 -0.00049 -0.00074
S28 -0.00044 -0.00197 -0.00058
S29 -0.00316 0.00051 0.00188
S30 0.00011 -0.00015 0.00021
S31 -0.00012 -0.00034 -0.00011
S32 -0.00008 0.00130 -0.00097
S33 -0.00054 0.00049 0.00063
S34 0.00077 -0.00025 0.00019
S35 0.00016 -0.00127 -0.00028
S36 0.00016 -0.00018 -0.00067
Mn1 -0.00059 0.00063 0.00134
Mn2 -0.00045 0.00082 0.00005
Mn3 0.00036 -0.00006 -0.00054
Mn4 0.00044 0.00046 0.00111
Mn5 -0.00117 -0.00008 -0.00011
Mn6 -0.00109 0.00043 0.00071
Mn7 0.00056 -0.00011 0.00014
Mn8 0.00004 0.00025 -0.00084

S24 moved by 0.00211 0.01485 -0.00001; energy -73788.798170
O1 0.00277 -0.00160 -0.01156
O2 -0.00079 -0.00078 0.00125
O3 -0.00034 -0.00173 -0.00050
O4 0.00116 0.00265 -0.00372
Si1 -0.00004 -0.00180 0.00218
Si2 0.00062 -0.00040 0.00204
Si3 -0.00166 -0.00144 0.00082
Si4 0.00087 0.00000 0.00160
Si5 0.00082 0.00064 -0.00135
Si6 -0.00113 0.00107 -0.00079
Si7 0.00050 -0.00005 -0.00024
Si8 0.00162 0.02962 0.03853
Si9 -0.00166 -0.00136 0.00110
Si10 0.00085 0.00065 0.00135
Si11 -0.00037 -0.00237 0.00231
Si12 -0.00257 -0.00104 0.00117
S1 0.00044 -0.00022 0.00021
S2 -0.00123 0.00082 -0.00074
S3 0.00164 -0.00054 0.00119
S4 0.00106 0.00063 0.00035
S5 -0.00045 0.00061 -0.00066
S6 -0.00051 0.00019 0.00098
S7 0.00007 0.00019 -0.00188
S8 0.00048 0.00020 -0.00007
S9 -0.00081 0.00035 -0.00078
S10 0.00044 0.00041 -0.00069
S11 0.00031 0.00007 -0.00101
S12 0.00055 0.00009 0.00009
S13 0.00076 0.00033 -0.00066
S14 0.00042 0.00024 -0.00080
S15 0.00033 -0.00008 0.00184
S16 0.00120 -0.00017 -0.00063
S17 0.00102 -0.00074 0.00023
S18 -0.00142 0.00013 -0.00099
S19 0.00119 0.00021 0.00085
S20 -0.00032 0.00138 -0.00078
S21 0.01088 0.01943 -0.00392
S22 -0.00103 -0.00005 -0.00039
S23 -0.01734 0.00535 0.00141
S24 0.00417 -0.05663 -0.03911
S25 0.00039 -0.00228 -0.00270
S26 0.00295 0.00182 0.00020
S27 -0.00207 0.00686 0.01319
S28 -0.00029 -0.00049 0.00073
S29 0.00198 -0.00093 -0.00042
S30 0.00008 0.00007 0.00023
S31 0.00005 -0.00040 0.00017
S32 -0.00027 0.00097 -0.00052
S33 -0.00052 0.00068 0.00121
S34 0.00065 -0.00012 0.00074
S35 0.00117 0.00122 -0.00085
S36 0.00012 0.00034 -0.00007
Mn1 -0.00252 -0.00003 -0.00182
Mn2 -0.00198 -0.00253 0.00187
Mn3 0.00012 -0.00015 -0.00058
Mn4 0.00041 -0.00003 -0.00016
Mn5 -0.00042 0.00007 -0.00058
Mn6 -0.00074 0.00093 0.00056
Mn7 -0.00044 0.00084 0.00003
Mn8 -0.00116 -0.00109 0.00050

S24 moved by -0.00211 -0.01485 0.00001; energy -73788.798172
O1 -0.00358 -0.00114 0.01417
O2 -0.00132 -0.00132 0.00147
O3 0.00040 -0.00061 -0.00283
O4 0.00079 0.00225 -0.00357
Si1 0.00048 0.00093 0.00129
Si2 0.00014 -0.00102 0.00195
Si3 0.00177 0.00578 -0.00221
Si4 0.00043 -0.00005 0.00168
Si5 0.00090 0.00183 -0.00088
Si6 -0.00010 -0.00006 -0.00098
Si7 0.00099 -0.00045 0.00169
Si8 0.00038 -0.02935 -0.04001
Si9 0.00027 0.00051 -0.00095
Si10 -0.00079 -0.00295 -0.00049
Si11 0.00003 -0.00113 0.00315
Si12 -0.00203 -0.00117 0.00056
S1 0.00049 -0.00001 0.00040
S2 -0.00076 -0.00054 -0.00027
S3 0.00151 -0.00021 0.00152
S4 0.00009 -0.00005 0.00061
S5 -0.00040 -0.00024 -0.00041
S6 -0.00026 0.00024 0.00088
S7 0.00035 0.00036 -0.00192
S8 0.00048 0.00028 0.00014
S9 -0.00063 0.00057 -0.00079
S10 -0.00002 -0.00087 -0.00065
S11 0.00044 -0.00016 -0.00086
S12 0.00029 -0.00003 0.00021
S13 -0.00098 0.00026 -0.00071
S14 0.00042 0.00044 -0.00097
S15 0.00025 -0.00073 0.00138
S16 0.00079 -0.00108 -0.00026
S17 0.00076 -0.00079 -0.00193
S18 -0.00157 -0.00052 -0.00111
S19 0.00140 0.00111 0.00090
S20 -0.00049 0.00192 -0.00153
S21 -0.01047 -0.01837 0.00290
S22 -0.00010 0.00024 0.00127
S23 0.01756 -0.00359 -0.00143
S24 -0.00355 0.05599 0.04136
S25 0.00066 0.00142 0.00018
S26 -0.00376 0.00110 0.00034
S27 -0.00152 -0.00719 -0.01433
S28 -0.00075 -0.00083 0.00023
S29 -0.00086 -0.00021 0.00078
S30 0.00014 -0.00008 0.00043
S31 -0.00002 -0.00046 -0.00032
S32 0.00012 0.00071 -0.00061
S33 -0.00053 0.00036 0.00045
S34 0.00061 -0.00001 0.00026
S35 -0.00046 -0.00132 -0.00049
S36 0.00060 0.00011 -0.00086
Mn1 0.00278 -0.00120 0.00153
Mn2 0.00205 0.00123 -0.00073
Mn3 0.00048 0.00049 -0.00085
Mn4 -0.00048 -0.00025 0.00013
Mn5 -0.00118 0.00035 0.00017
Mn6 -0.00105 0.00044 0.00048
Mn7 -0.00142 -0.00093 0.00083
Mn8 0.00028 0.00006 -0.00039

S24 moved by 0.00461 0.00298 0.01396; energy -73788.796999
O1 -0.00735 -0.01029 0.02121
O2 -0.00055 -0.00049 0.00082
O3 -0.00100 -0.00277 0.00062
O4 0.00104 0.00252 -0.00348
Si1 0.00145 -0.00088 0.00404
Si2 0.00093 0.00025 0.00019
Si3 0.00488 0.01136 -0.00274
Si4 0.00059 0.00013 0.00107
Si5 0.00095 0.00106 0.00041
Si6 -0.00163 0.00042 -0.00105
Si7 0.00049 -0.00026 -0.00100
Si8 -0.00604 0.03688 0.15492
Si9 0.00138 -0.00074 -0.01022
Si10 -0.00120 -0.00005 0.00413
Si11 -0.00054 -0.00252 0.00169
Si12 -0.00212 -0.00126 0.00072
S1 0.00046 -0.00008 0.00039
S2 -0.00136 0.00050 -0.00138
S3 0.00116 -0.00013 0.00175
S4 -0.00075 -0.00034 0.00036
S5 -0.00047 -0.00099 -0.00023
S6 -0.00005 0.00018 0.00148
S7 0.00015 0.00021 -0.00158
S8 0.00051 0.00017 0.00045
S9 -0.00071 0.00031 -0.00047
S10 -0.00031 -0.00153 -0.00141
S11 0.00047 -0.00027 -0.00041
S12 -0.00012 0.00004 0.00002
S13 0.00099 0.00052 -0.00058
S14 0.00051 0.00031 -0.00077
S15 0.00071 -0.00044 0.00117
S16 0.00073 -0.00031 -0.00115
S17 0.00071 -0.00054 0.00073
S18 -0.00159 -0.00032 -0.00150
S19 0.00222 0.00100 0.00039
S20 -0.00030 0.00175 -0.00007
S21 0.04255 0.01045 0.01355
S22 0.00240 0.00036 0.00362
S23 0.00030 -0.01555 0.00844
S24 -0.04212 -0.04054 -0.20371
S25 0.00368 0.00043 -0.00158
S26 0.00202 0.00256 -0.00108
S27 0.00049 0.00879 0.01056
S28 -0.00089 0.00047 0.00168
S29 0.00327 -0.00114 -0.00162
S30 0.00012 0.00016 0.00041
S31 0.00045 0.00024 0.00096
S32 0.00020 0.00056 -0.00045
S33 -0.00036 0.00064 0.00146
S34 0.00081 0.00002 0.00099
S35 0.00056 0.00118 -0.00175
S36 0.00037 0.00078 0.00021
Mn1 -0.00224 -0.00042 -0.00257
Mn2 -0.00133 -0.00204 0.00320
Mn3 0.00060 0.00055 -0.00110
Mn4 -0.00033 -0.00071 -0.00154
Mn5 -0.00068 -0.00012 -0.00037
Mn6 -0.00107 0.00081 0.00000
Mn7 -0.00237 -0.00028 0.00079
Mn8 -0.00065 -0.00060 0.00137

S24 moved by -0.00461 -0.00298 -0.01396; energy -73788.796904
O1 0.00679 0.00779 -0.01915
O2 -0.00156 -0.00161 0.00190
O3 0.00109 0.00047 -0.00398
O4 0.00091 0.00236 -0.00381
Si1 -0.00103 0.00003 -0.00060
Si2 -0.00019 -0.00168 0.00382
Si3 -0.00486 -0.00718 0.00138
Si4 0.00071 -0.00019 0.00222
Si5 0.00077 0.00141 -0.00264
Si6 0.00040 0.00058 -0.00070
Si7 0.00103 -0.00022 0.00248
Si8 0.00799 -0.03998 -0.16856
Si9 -0.00281 -0.00014 0.01046
Si10 0.00134 -0.00232 -0.00327
Si11 0.00020 -0.00097 0.00380
Si12 -0.00248 -0.00093 0.00100
S1 0.00048 -0.00015 0.00023
S2 -0.00063 -0.00022 0.00038
S3 0.00200 -0.00062 0.00095
S4 0.00193 0.00093 0.00061
S5 -0.00038 0.00137 -0.00085
S6 -0.00074 0.00025 0.00037
S7 0.00027 0.00035 -0.00222
S8 0.00045 0.00032 -0.00039
S9 -0.00073 0.00060 -0.00111
S10 0.00075 0.00108 0.00010
S11 0.00027 0.00019 -0.00147
S12 0.00096 0.00002 0.00029
S13 -0.00122 0.00007 -0.00081
S14 0.00033 0.00037 -0.00099
S15 -0.00013 -0.00037 0.00205
S16 0.00126 -0.00094 0.00026
S17 0.00106 -0.00100 -0.00244
S18 -0.00140 -0.00007 -0.00060
S19 0.00035 0.00034 0.00135
S20 -0.00051 0.00155 -0.00224
S21 -0.04058 -0.01006 -0.01457
S22 -0.00358 -0.00017 -0.00279
S23 -0.00020 0.01750 -0.00870
S24 0.04139 0.04377 0.21890
S25 -0.00291 -0.00125 -0.00109
S26 -0.00283 0.00032 0.00165
S27 -0.00402 -0.00927 -0.01169
S28 -0.00017 -0.00179 -0.00074
S29 -0.00216 0.00002 0.00200
S30 0.00010 -0.00018 0.00026
S31 -0.00042 -0.00108 -0.00108
S32 -0.00033 0.00112 -0.00067
S33 -0.00069 0.00040 0.00019
S34 0.00044 -0.00016 0.00001
S35 0.00012 -0.00133 0.00042
S36 0.00036 -0.00032 -0.00114
Mn1 0.00251 -0.00081 0.00231
Mn2 0.00139 0.00077 -0.00206
Mn3 0.00000 -0.00021 -0.00031
Mn4 0.00027 0.00042 0.00154
Mn5 -0.00092 0.00053 -0.00004
Mn6 -0.00072 0.00057 0.00104
Mn7 0.00053 0.00017 0.00003
Mn8 -0.00023 -0.00043 -0.00127

S25 moved by 0.01500 0.00002 0.00001; energy -73788.796707
O1 0.02606 0.01558 -0.00458
O2 -0.00009 0.00316 0.00079
O3 0.00002 -0.00173 -0.00110
O4 0.00063 0.00205 -0.00367
Si1 -0.00037 -0.00027 0.00085
Si2 0.00080 -0.00041 0.00206
Si3 -0.00447 -0.00697 0.00342
Si4 0.00071 -0.00005 0.00161
Si5 -0.00156 0.00016 0.00001
Si6 0.00394 -0.00954 -0.00564
Si7 -0.00128 -0.00110 0.00158
Si8 0.11968 -0.01501 0.04664
Si9 -0.00190 0.00023 -0.00206
Si10 0.05002 0.01891 -0.03758
Si11 0.00015 -0.00131 0.00301
Si12 -0.00147 -0.00089 0.00106
S1 0.00034 -0.00015 0.00026
S2 -0.00106 -0.00038 0.00003
S3 0.00185 -0.00053 0.00112
S4 0.00371 0.00130 0.00055
S5 -0.00021 0.00071 -0.00070
S6 -0.00062 0.00012 0.00087
S7 0.00004 0.00025 -0.00185
S8 0.00052 0.00033 0.00003
S9 -0.00078 0.00043 -0.00085
S10 0.00080 0.00081 -0.00022
S11 0.00042 0.00006 -0.00094
S12 0.00024 -0.00026 0.00014
S13 -0.00323 0.00215 -0.00027
S14 0.00098 0.00112 0.00029
S15 0.00053 -0.00026 0.00136
S16 0.00175 -0.00106 -0.00035
S17 0.00145 -0.00091 -0.00177
S18 -0.00075 -0.00045 -0.00092
S19 0.02090 0.01658 0.00117
S20 -0.00064 0.00180 -0.00365
S21 0.00123 0.00133 0.00206
S22 0.00094 0.00036 0.00051
S23 0.00005 0.00048 0.00076
S24 0.00583 -0.00092 0.00312
S25 -0.25222 -0.01535 0.00475
S26 -0.00381 0.00411 -0.00231
S27 0.01502 -0.01610 0.00473
S28 -0.00002 -0.00059 0.00072
S29 0.00842 -0.00093 -0.01586
S30 -0.00054 0.00046 0.00086
S31 -0.00031 -0.00024 -0.00011
S32 0.00002 0.00084 -0.00068
S33 -0.00057 0.00032 0.00058
S34 0.00143 0.00019 -0.00069
S35 0.00110 -0.00051 -0.00060
S36 0.00029 0.00015 -0.00101
Mn1 0.00672 0.00045 0.00232
Mn2 0.00585 0.00091 -0.00190
Mn3 -0.00024 0.00015 -0.00084
Mn4 -0.00068 -0.00052 0.00015
Mn5 -0.00091 0.00026 -0.00023
Mn6 -0.00072 0.00037 0.00063
Mn7 -0.00071 -0.00238 0.00368
Mn8 -0.00328 0.00266 -0.00138

S25 moved by -0.01500 -0.00002 -0.00001; energy -73788.796732
O1 -0.02594 -0.01787 0.00703
O2 -0.00199 -0.00525 0.00193
O3 0.00006 -0.00060 -0.00223
O4 0.00132 0.00282 -0.00362
Si1 0.00079 -0.00059 0.00260
Si2 -0.00004 -0.00101 0.00194
Si3 0.00452 0.01122 -0.00478
Si4 0.00059 -0.00001 0.00166
Si5 0.00327 0.00230 -0.00222
Si6 -0.00524 0.01054 0.00387
Si7 0.00279 0.00059 -0.00013
Si8 -0.10855 0.01407 -0.04446
Si9 0.00047 -0.00108 0.00217
Si10 -0.05192 -0.02292 0.04150
Si11 -0.00048 -0.00218 0.00246
Si12 -0.00313 -0.00131 0.00066
S1 0.00060 -0.00008 0.00036
S2 -0.00094 0.00066 -0.00104
S3 0.00132 -0.00022 0.00158
S4 -0.00252 -0.00072 0.00041
S5 -0.00065 -0.00033 -0.00038
S6 -0.00017 0.00031 0.00098
S7 0.00038 0.00030 -0.00194
S8 0.00044 0.00015 0.00003
S9 -0.00067 0.00048 -0.00072
S10 -0.00037 -0.00126 -0.00110
S11 0.00033 -0.00015 -0.00094
S12 0.00059 0.00032 0.00017
S13 0.00302 -0.00150 -0.00112
S14 -0.00013 -0.00043 -0.00206
S15 0.00005 -0.00054 0.00185
S16 0.00024 -0.00019 -0.00055
S17 0.00031 -0.00062 0.00009
S18 -0.00224 0.00006 -0.00118
S19 -0.01880 -0.01553 0.00059
S20 -0.00019 0.00151 0.00142
S21 -0.00006 -0.00043 -0.00301
S22 -0.00207 -0.00017 0.00036
S23 0.00002 0.00127 -0.00088
S24 -0.00571 0.00100 -0.00055
S25 0.24515 0.01703 -0.01462
S26 0.00307 -0.00118 0.00278
S27 -0.01833 0.01547 -0.00555
S28 -0.00103 -0.00072 0.00024
S29 -0.00728 -0.00020 0.01646
S30 0.00076 -0.00047 -0.00019
S31 0.00035 -0.00063 -0.00005
S32 -0.00015 0.00084 -0.00044
S33 -0.00049 0.00071 0.00108
S34 -0.00019 -0.00032 0.00170
S35 -0.00042 0.00037 -0.00074
S36 0.00044 0.00031 0.00007
Mn1 -0.00636 -0.00176 -0.00268
Mn2 -0.00575 -0.00220 0.00305
Mn3 0.00083 0.00019 -0.00058
Mn4 0.00062 0.00023 -0.00017
Mn5 -0.00070 0.00015 -0.00019
Mn6 -0.00107 0.00101 0.00040
Mn7 -0.00115 0.00229 -0.00284
Mn8 0.00240 -0.00371 0.00147

S25 moved by 0.00211 0.01485 -0.00001; energy -73788.797964
O1 0.02171 0.00705 -0.00330
O2 0.00027 0.00087 0.00056
O3 0.00016 -0.00130 -0.00138
O4 0.00086 0.00215 -0.00340
Si1 -0.00009 -0.00155 0.00093
Si2 0.00061 -0.00065 0.00215
Si3 -0.00239 -0.00469 0.00249
Si4 0.00066 -0.00038 0.00183
Si5 0.00067 -0.00088 -0.00096
Si6 -0.00315 -0.00031 -0.00188
Si7 0.00003 0.00030 0.00015
Si8 -0.00787 0.01803 -0.00525
Si9 -0.00158 -0.00039 -0.00156
Si10 0.03579 0.04123 -0.04617
Si11 -0.00050 -0.00141 0.00221
Si12 -0.00211 -0.00091 0.00081
S1 0.00041 -0.00006 0.00029
S2 -0.00137 0.00118 -0.00060
S3 0.00180 -0.00073 0.00124
S4 0.00217 0.00122 0.00017
S5 -0.00053 0.00065 -0.00077
S6 -0.00062 0.00017 0.00086
S7 0.00016 0.00036 -0.00203
S8 0.00054 0.00038 -0.00026
S9 -0.00080 0.00051 -0.00082
S10 0.00037 0.00069 -0.00013
S11 0.00031 0.00029 -0.00109
S12 0.00021 -0.00043 0.00026
S13 0.00110 0.00504 -0.00017
S14 0.00073 0.00034 -0.00065
S15 0.00033 -0.00009 0.00172
S16 0.00094 -0.00017 -0.00038
S17 0.00084 -0.00075 0.00007
S18 -0.00169 0.00095 -0.00069
S19 0.00925 0.00185 0.00062
S20 -0.00017 0.00034 0.00104
S21 0.00048 0.00084 0.00075
S22 0.00064 0.00000 0.00057
S23 0.00027 0.00021 0.00115
S24 0.00464 -0.00249 0.00162
S25 -0.04945 -0.07608 0.05214
S26 0.00325 0.00385 -0.00954
S27 -0.01270 0.00128 -0.00097
S28 -0.00015 -0.00082 0.00062
S29 -0.00377 -0.00370 0.00581
S30 0.00011 0.00028 0.00058
S31 0.00001 -0.00041 -0.00005
S32 0.00007 0.00099 -0.00083
S33 -0.00044 0.00046 0.00104
S34 0.00074 -0.00023 0.00088
S35 0.00013 0.00050 -0.00054
S36 0.00047 -0.00003 -0.00043
Mn1 0.00037 0.00711 -0.00095
Mn2 0.00192 -0.00237 0.00113
Mn3 0.00040 -0.00041 -0.00021
Mn4 0.00010 -0.00052 -0.00012
Mn5 -0.00065 -0.00012 -0.00014
Mn6 -0.00093 0.00097 0.00077
Mn7 -0.00274 0.00284 0.00100
Mn8 0.00021 -0.00103 -0.00021

S25 moved by -0.00211 -0.01485 0.00001; energy -73788.797972
O1 -0.02215 -0.00966 0.00581
O2 -0.00238 -0.00298 0.00216
O3 -0.00008 -0.00103 -0.00195
O4 0.00108 0.00273 -0.00389
Si1 0.00051 0.00069 0.00253
Si2 0.00014 -0.00077 0.00184
Si3 0.00247 0.00897 -0.00385
Si4 0.00065 0.00031 0.00145
Si5 0.00106 0.00334 -0.00127
Si6 0.00189 0.00128 0.00014
Si7 0.00146 -0.00079 0.00131
Si8 0.00900 -0.01818 0.00286
Si9 0.00016 -0.00047 0.00170
Si10 -0.03706 -0.04342 0.04838
Si11 0.00017 -0.00208 0.00327
Si12 -0.00249 -0.00128 0.00091
S1 0.00053 -0.00017 0.00032
S2 -0.00062 -0.00089 -0.00041
S3 0.00136 -0.00002 0.00146
S4 -0.00100 -0.00064 0.00079
S5 -0.00032 -0.00027 -0.00030
S6 -0.00016 0.00026 0.00100
S7 0.00026 0.00020 -0.00177
S8 0.00041 0.00010 0.00033
S9 -0.00064 0.00040 -0.00075
S10 0.00006 -0.00115 -0.00119
S11 0.00043 -0.00037 -0.00079
S12 0.00062 0.00049 0.00005
S13 -0.00133 -0.00460 -0.00124
S14 0.00011 0.00035 -0.00111
S15 0.00025 -0.00071 0.00150
S16 0.00104 -0.00108 -0.00052
S17 0.00092 -0.00078 -0.00175
S18 -0.00131 -0.00132 -0.00141
S19 -0.00678 -0.00062 0.00109
S20 -0.00064 0.00295 -0.00329
S21 0.00068 0.00004 -0.00174
S22 -0.00178 0.00019 0.00031
S23 -0.00020 0.00153 -0.00126
S24 -0.00464 0.00256 0.00083
S25 0.05242 0.07548 -0.05525
S26 -0.00407 -0.00098 0.01027
S27 0.00909 -0.00145 -0.00002
S28 -0.00090 -0.00050 0.00033
S29 0.00497 0.00258 -0.00545
S30 0.00011 -0.00029 0.00008
S31 0.00003 -0.00046 -0.00010
S32 -0.00020 0.00069 -0.00029
S33 -0.00061 0.00058 0.00061
S34 0.00051 0.00010 0.00013
S35 0.00055 -0.00064 -0.00080
S36 0.00026 0.00050 -0.00051
Mn1 0.00005 -0.00870 0.00035
Mn2 -0.00191 0.00105 0.00004
Mn3 0.00020 0.00075 -0.00121
Mn4 -0.00016 0.00023 0.00010
Mn5 -0.00095 0.00053 -0.00027
Mn6 -0.00086 0.00041 0.00027
Mn7 0.00090 -0.00298 -0.00016
Mn8 -0.00109 0.00001 0.00031

S25 moved by 0.00461 0.00298 0.01396; energy -73788.797504
O1 -0.00460 -0.00431 -0.00222
O2 0.00021 0.00172 0.00044
O3 -0.00062 -0.00212 -0.00045
O4 0.00082 0.00232 -0.00320
Si1 0.00061 -0.00070 0.00318
Si2 0.00055 -0.00015 0.00116
Si3 0.00013 0.00283 -0.00104
Si4 0.00043 0.00022 0.00090
Si5 -0.00012 0.00004 0.00057
Si6 -0.00106 -0.00333 -0.00289
Si7 0.00186 -0.00265 -0.00130
Si8 0.08336 -0.00792 0.06313
Si9 0.00015 -0.00062 -0.00302
Si10 -0.02272 -0.02370 0.06217
Si11 0.00017 -0.00213 0.00187
Si12 -0.00234 -0.00121 0.00032
S1 0.00059 0.00002 0.00058
S2 -0.00112 0.00016 -0.00100
S3 0.00154 -0.00039 0.00129
S4 0.00020 0.00020 0.00028
S5 -0.00038 0.00025 -0.00052
S6 -0.00032 0.00016 0.00117
S7 0.00018 0.00017 -0.00157
S8 0.00072 -0.00009 0.00035
S9 -0.00071 0.00027 -0.00048
S10 0.00016 -0.00043 -0.00099
S11 0.00046 -0.00011 -0.00061
S12 0.00066 0.00030 0.00028
S13 0.00016 0.00419 -0.00159
S14 0.00079 0.00038 -0.00058
S15 0.00026 -0.00043 0.00108
S16 0.00118 -0.00052 -0.00092
S17 0.00037 -0.00016 0.00066
S18 -0.00125 0.00012 -0.00145
S19 0.01340 0.00895 -0.00136
S20 -0.00188 0.00344 0.00800
S21 0.00388 0.00295 0.00389
S22 -0.00038 0.00014 0.00189
S23 -0.00073 0.00009 0.00145
S24 0.01150 -0.00335 -0.00073
S25 -0.07165 0.02982 -0.13659
S26 -0.00400 -0.00404 0.00397
S27 -0.00141 -0.00068 -0.00521
S28 -0.00058 0.00059 0.00185
S29 -0.00919 0.00008 0.00625
S30 -0.00004 0.00042 0.00066
S31 0.00037 -0.00041 0.00033
S32 0.00001 0.00049 -0.00052
S33 -0.00048 0.00042 0.00135
S34 -0.00042 0.00013 0.00188
S35 0.00010 0.00043 -0.00120
S36 0.00022 0.00066 0.00022
Mn1 0.00468 -0.00292 -0.00300
Mn2 -0.00001 0.00031 0.00367
Mn3 0.00006 0.00057 -0.00069
Mn4 0.00008 -0.00050 -0.00116
Mn5 -0.00080 0.00003 -0.00063
Mn6 -0.00123 0.00184 -0.00032
Mn7 -0.00116 -0.00027 -0.00197
Mn8 -0.00063 -0.00153 0.00235

S25 moved by -0.00461 -0.00298 -0.01396; energy -73788.797541
O1 0.00379 0.00161 0.00487
O2 -0.00231 -0.00381 0.00227
O3 0.00070 -0.00021 -0.00288
O4 0.00113 0.00255 -0.00409
Si1 -0.00020 -0.00016 0.00028
Si2 0.00021 -0.00127 0.00283
Si3 -0.00009 0.00147 -0.00034
Si4 0.00088 -0.00029 0.00238
Si5 0.00184 0.00242 -0.00279
Si6 -0.00017 0.00431 0.00112
Si7 -0.00039 0.00217 0.00275
Si8 -0.07747 0.00690 -0.06465
Si9 -0.00159 -0.00023 0.00313
Si10 0.02191 0.02061 -0.06122
Si11 -0.00051 -0.00136 0.00361
Si12 -0.00225 -0.00098 0.00140
S1 0.00034 -0.00025 0.00003
S2 -0.00087 0.00013 -0.00001
S3 0.00162 -0.00036 0.00141
S4 0.00097 0.00037 0.00068
S5 -0.00046 0.00013 -0.00056
S6 -0.00047 0.00027 0.00069
S7 0.00024 0.00039 -0.00223
S8 0.00023 0.00058 -0.00029
S9 -0.00073 0.00065 -0.00109
S10 0.00027 -0.00003 -0.00033
S11 0.00029 0.00003 -0.00127
S12 0.00017 -0.00024 0.00003
S13 -0.00038 -0.00363 0.00022
S14 0.00006 0.00031 -0.00117
S15 0.00032 -0.00038 0.00214
S16 0.00081 -0.00073 0.00002
S17 0.00140 -0.00137 -0.00235
S18 -0.00173 -0.00052 -0.00065
S19 -0.01090 -0.00766 0.00317
S20 0.00110 -0.00018 -0.01050
S21 -0.00268 -0.00204 -0.00479
S22 -0.00074 0.00005 -0.00101
S23 0.00079 0.00166 -0.00155
S24 -0.01116 0.00341 0.00329
S25 0.06966 -0.02896 0.13364
S26 0.00316 0.00686 -0.00342
S27 -0.00229 0.00045 0.00430
S28 -0.00046 -0.00192 -0.00090
S29 0.01022 -0.00116 -0.00592
S30 0.00025 -0.00043 0.00000
S31 -0.00034 -0.00046 -0.00048
S32 -0.00014 0.00119 -0.00061
S33 -0.00058 0.00063 0.00031
S34 0.00169 -0.00026 -0.00090
S35 0.00059 -0.00057 -0.00014
S36 0.00051 -0.00020 -0.00117
Mn1 -0.00436 0.00158 0.00264
Mn2 0.00007 -0.00162 -0.00251
Mn3 0.00055 -0.00024 -0.00074
Mn4 -0.00014 0.00020 0.00115
Mn5 -0.00080 0.00039 0.00022
Mn6 -0.00056 -0.00047 0.00136
Mn7 -0.00069 0.00014 0.00284
Mn8 -0.00027 0.00052 -0.00226

S26 moved by 0.01500 0.00002 0.00001; energy -73788.797804
O1 0.00023 0.00027 0.00036
O2 -0.00084 0.00084 0.00124
O3 0.00104 -0.00068 -0.00140
O4 0.00054 0.00177 -0.00347
Si1 -0.00120 0.00162 0.00385
Si2 -0.00008 -0.00108 0.00215
Si3 -0.00197 0.00174 0.00015
Si4 0.00110 -0.00006 0.00123
Si5 -0.00072 0.00094 -0.00063
Si6 0.00505 -0.00705 -0.00427
Si7 -0.00008 -0.00054 0.00157
Si8 0.00104 -0.00435 0.00048
Si9 -0.00355 0.00000 -0.00171
Si10 0.04517 -0.04482 0.03345
Si11 0.00001 -0.00091 0.00312
Si12 -0.00165 -0.00073 0.00064
S1 0.00035 -0.00015 0.00035
S2 0.00156 -0.00482 -0.00126
S3 0.00160 -0.00033 0.00139
S4 0.00162 -0.00002 0.00078
S5 -0.00023 0.00016 -0.00067
S6 -0.00034 0.00020 0.00091
S7 0.00017 0.00037 -0.00170
S8 0.00036 0.00032 0.00022
S9 -0.00061 0.00043 -0.00065
S10 0.00068 -0.00065 -0.00105
S11 0.00023 0.00022 -0.00097
S12 0.00098 0.00058 0.00022
S13 -0.00370 0.00047 -0.00312
S14 0.00055 0.00125 0.00028
S15 0.00025 -0.00038 0.00149
S16 0.00194 -0.00094 -0.00085
S17 0.00128 -0.00104 -0.00174
S18 -0.00123 -0.00097 -0.00072
S19 0.00616 -0.00162 0.01502
S20 -0.00021 0.00163 -0.00175
S21 -0.00145 0.00282 -0.00079
S22 0.00346 0.00082 -0.00399
S23 0.00042 -0.00004 0.00069
S24 0.00525 0.00273 0.00154
S25 -0.00293 0.00377 -0.00483
S26 -0.10418 0.09674 -0.00017
S27 -0.00008 0.00140 -0.00419
S28 -0.00016 -0.00077 0.00047
S29 0.00517 -0.01893 0.00595
S30 -0.00043 0.00016 0.00048
S31 -0.00025 -0.00052 0.00009
S32 -0.00018 0.00060 -0.00060
S33 -0.00068 0.00053 0.00047
S34 0.00128 -0.00028 -0.00027
S35 0.00232 -0.00213 -0.00099
S36 0.00002 0.00014 -0.00102
Mn1 0.00095 -0.00062 0.00210
Mn2 0.03506 -0.02282 -0.02887
Mn3 0.00023 0.00036 -0.00081
Mn4 0.00008 -0.00027 0.00081
Mn5 -0.00114 0.00099 -0.00150
Mn6 -0.00091 0.00075 0.00047
Mn7 0.00553 -0.00909 -0.00589
Mn8 -0.00283 0.00197 -0.00212

S26 moved by -0.01500 -0.00002 -0.00001; energy -73788.797824
O1 -0.00102 -0.00295 0.00218
O2 -0.00126 -0.00293 0.00147
O3 -0.00095 -0.00165 -0.00192
O4 0.00141 0.00310 -0.00382
Si1 0.00162 -0.00246 -0.00037
Si2 0.00082 -0.00035 0.00184
Si3 0.00204 0.00256 -0.00153
Si4 0.00021 0.00000 0.00204
Si5 0.00244 0.00152 -0.00158
Si6 -0.00628 0.00804 0.00248
Si7 0.00156 0.00004 -0.00011
Si8 0.00104 0.00393 -0.00232
Si9 0.00210 -0.00085 0.00182
Si10 -0.04469 0.04330 -0.03334
Si11 -0.00035 -0.00257 0.00236
Si12 -0.00294 -0.00145 0.00107
S1 0.00058 -0.00008 0.00026
S2 -0.00353 0.00506 0.00024
S3 0.00156 -0.00042 0.00131
S4 -0.00045 0.00059 0.00018
S5 -0.00062 0.00021 -0.00040
S6 -0.00044 0.00023 0.00095
S7 0.00026 0.00018 -0.00209
S8 0.00060 0.00016 -0.00015
S9 -0.00083 0.00048 -0.00091
S10 -0.00025 0.00018 -0.00027
S11 0.00052 -0.00031 -0.00091
S12 -0.00014 -0.00052 0.00009
S13 0.00347 0.00014 0.00177
S14 0.00029 -0.00057 -0.00205
S15 0.00031 -0.00044 0.00172
S16 0.00005 -0.00031 -0.00006
S17 0.00049 -0.00050 0.00004
S18 -0.00176 0.00058 -0.00138
S19 -0.00363 0.00299 -0.01346
S20 -0.00060 0.00167 -0.00055
S21 0.00263 -0.00189 -0.00019
S22 -0.00459 -0.00065 0.00491
S23 -0.00036 0.00177 -0.00079
S24 -0.00515 -0.00257 0.00090
S25 0.00395 -0.00460 0.00239
S26 0.10165 -0.09380 0.00289
S27 -0.00354 -0.00159 0.00322
S28 -0.00088 -0.00054 0.00049
S29 -0.00390 0.01793 -0.00558
S30 0.00065 -0.00017 0.00018
S31 0.00028 -0.00036 -0.00024
S32 0.00005 0.00108 -0.00052
S33 -0.00038 0.00051 0.00118
S34 -0.00002 0.00014 0.00126
S35 -0.00163 0.00198 -0.00035
S36 0.00071 0.00032 0.00006
Mn1 -0.00069 -0.00062 -0.00239
Mn2 -0.03383 0.02021 0.02850
Mn3 0.00037 -0.00002 -0.00061
Mn4 -0.00014 -0.00002 -0.00082
Mn5 -0.00047 -0.00057 0.00107
Mn6 -0.00088 0.00063 0.00057
Mn7 -0.00740 0.00922 0.00704
Mn8 0.00194 -0.00297 0.00221

S26 moved by 0.00211 0.01485 -0.00001; energy -73788.797563
O1 0.00077 -0.00100 0.00095
O2 -0.00036 -0.00096 0.00163
O3 -0.00035 -0.00169 -0.00140
O4 0.00152 0.00336 -0.00415
Si1 0.00151 -0.00320 -0.00003
Si2 0.00104 -0.00054 0.00214
Si3 0.00088 0.00068 -0.00052
Si4 0.00038 -0.00035 0.00245
Si5 0.00118 -0.00071 -0.00238
Si6 -0.00527 0.00389 -0.00184
Si7 0.00087 0.00077 0.00011
Si8 -0.00447 0.00227 -0.00066
Si9 -0.00068 0.00016 -0.00102
Si10 -0.03920 0.09657 -0.06941
Si11 -0.00062 -0.00284 0.00206
Si12 -0.00217 -0.00145 0.00240
S1 0.00039 -0.00013 0.00009
S2 -0.00415 0.00585 0.00026
S3 0.00171 -0.00063 0.00132
S4 -0.00025 0.00077 -0.00018
S5 -0.00064 0.00051 -0.00066
S6 -0.00061 0.00021 0.00089
S7 0.00026 0.00039 -0.00229
S8 0.00047 0.00048 -0.00046
S9 -0.00090 0.00066 -0.00093
S10 -0.00008 0.00059 -0.00026
S11 0.00041 -0.00002 -0.00113
S12 -0.00060 0.00025 0.00094
S13 0.00090 0.00059 0.00595
S14 0.00053 -0.00006 -0.00151
S15 0.00104 -0.00016 0.00196
S16 0.00046 -0.00008 -0.00003
S17 0.00077 -0.00105 -0.00028
S18 -0.00164 0.00131 -0.00118
S19 0.00222 -0.00411 0.00037
S20 -0.00036 0.00127 -0.00122
S21 0.00119 0.00278 -0.00133
S22 0.00028 -0.00073 0.00031
S23 -0.00055 -0.00001 0.00072
S24 0.00345 0.00039 0.00158
S25 0.00266 0.00223 -0.00890
S26 0.08108 -0.15103 0.05397
S27 -0.00150 -0.00275 0.00044
S28 -0.00037 -0.00096 0.00054
S29 -0.01519 0.02399 -0.00707
S30 0.00031 0.00021 0.00051
S31 -0.00018 -0.00023 -0.00036
S32 0.00027 0.00310 -0.00224
S33 -0.00036 0.00042 0.00132
S34 0.00044 -0.00008 0.00118
S35 -0.00204 0.00294 -0.00047
S36 0.00050 0.00061 0.00131
Mn1 0.00012 0.00213 -0.00043
Mn2 -0.01526 0.00651 0.01160
Mn3 0.00035 -0.00039 -0.00036
Mn4 0.00017 0.00017 -0.00037
Mn5 -0.00035 -0.00089 0.00064
Mn6 -0.00082 0.00042 0.00091
Mn7 -0.01072 0.01443 0.01104
Mn8 0.00155 -0.00483 0.00346

S26 moved by -0.00211 -0.01485 0.00001; energy -73788.797535
O1 -0.00156 -0.00169 0.00160
O2 -0.00174 -0.00111 0.00107
O3 0.00043 -0.00062 -0.00193
O4 0.00042 0.00149 -0.00311
Si1 -0.00109 0.00234 0.00352
Si2 -0.00030 -0.00089 0.00185
Si3 -0.00080 0.00364 -0.00086
Si4 0.00094 0.00029 0.00082
Si5 0.00054 0.00317 0.00018
Si6 0.00406 -0.00294 0.00009
Si7 0.00062 -0.00126 0.00135
Si8 0.00652 -0.00264 -0.00123
Si9 -0.00076 -0.00102 0.00115
Si10 0.03679 -0.09629 0.06635
Si11 0.00027 -0.00061 0.00341
Si12 -0.00243 -0.00074 -0.00072
S1 0.00054 -0.00010 0.00053
S2 0.00221 -0.00563 -0.00129
S3 0.00144 -0.00012 0.00138
S4 0.00140 -0.00020 0.00114
S5 -0.00022 -0.00013 -0.00042
S6 -0.00017 0.00022 0.00097
S7 0.00017 0.00017 -0.00150
S8 0.00049 0.00000 0.00053
S9 -0.00054 0.00025 -0.00063
S10 0.00051 -0.00107 -0.00108
S11 0.00034 -0.00006 -0.00074
S12 0.00144 -0.00025 -0.00064
S13 -0.00112 0.00001 -0.00740
S14 0.00032 0.00074 -0.00025
S15 -0.00049 -0.00065 0.00126
S16 0.00152 -0.00118 -0.00087
S17 0.00100 -0.00049 -0.00142
S18 -0.00135 -0.00170 -0.00093
S19 0.00040 0.00541 0.00146
S20 -0.00044 0.00202 -0.00109
S21 0.00003 -0.00186 0.00035
S22 -0.00139 0.00094 0.00052
S23 0.00060 0.00175 -0.00083
S24 -0.00338 -0.00031 0.00087
S25 -0.00161 -0.00303 0.00633
S26 -0.07897 0.15072 -0.04967
S27 -0.00216 0.00254 -0.00132
S28 -0.00068 -0.00036 0.00041
S29 0.01597 -0.02460 0.00739
S30 -0.00010 -0.00022 0.00015
S31 0.00021 -0.00064 0.00022
S32 -0.00040 -0.00149 0.00116
S33 -0.00069 0.00062 0.00033
S34 0.00082 -0.00006 -0.00019
S35 0.00272 -0.00308 -0.00087
S36 0.00024 -0.00017 -0.00227
Mn1 0.00011 -0.00337 0.00012
Mn2 0.01556 -0.00768 -0.01056
Mn3 0.00025 0.00073 -0.00105
Mn4 -0.00024 -0.00048 0.00036
Mn5 -0.00125 0.00131 -0.00106
Mn6 -0.00097 0.00095 0.00012
Mn7 0.00844 -0.01439 -0.00972
Mn8 -0.00244 0.00380 -0.00332

S26 moved by 0.00461 0.00298 0.01396; energy -73788.797588
O1 -0.00229 -0.00287 0.00114
O2 0.00098 0.00250 0.00028
O3 -0.00159 -0.00230 -0.00119
O4 0.00117 0.00340 -0.00348
Si1 0.00039 -0.00046 0.00350
Si2 0.00043 0.00005 0.00054
Si3 0.00043 0.00327 -0.00154
Si4 0.00047 0.00029 0.00067
Si5 -0.00010 -0.00067 0.00119
Si6 -0.00272 -0.00572 -0.00547
Si7 0.00133 -0.00046 -0.00168
Si8 0.00620 0.00112 0.00379
Si9 0.00330 -0.00143 0.00183
Si10 0.03776 -0.06230 0.08904
Si11 0.00148 -0.00538 0.00067
Si12 -0.00274 -0.00145 0.00091
S1 0.00061 0.00000 0.00048
S2 -0.00075 -0.00064 -0.00189
S3 0.00160 -0.00028 0.00131
S4 0.00021 0.00000 0.00036
S5 -0.00047 0.00004 -0.00030
S6 -0.00025 0.00008 0.00128
S7 0.00020 0.00012 -0.00154
S8 0.00063 -0.00005 0.00056
S9 -0.00065 0.00035 -0.00050
S10 0.00020 -0.00051 -0.00096
S11 0.00053 -0.00029 -0.00026
S12 0.00120 0.00131 0.00079
S13 -0.00114 0.00410 0.00787
S14 0.00110 0.00096 -0.00014
S15 0.00000 -0.00042 0.00086
S16 0.00110 -0.00043 -0.00108
S17 0.00047 -0.00041 0.00093
S18 -0.00142 0.00027 -0.00152
S19 0.01107 -0.00437 0.01301
S20 -0.00072 0.00170 0.00027
S21 0.00017 0.00135 -0.00153
S22 -0.00631 -0.00004 0.00429
S23 -0.00024 0.00068 -0.00004
S24 0.00152 0.00087 0.00021
S25 -0.00234 -0.00763 0.00260
S26 -0.01376 0.04446 -0.14794
S27 -0.00319 0.00001 -0.00086
S28 -0.00119 0.00008 0.00093
S29 -0.00349 0.00539 -0.00661
S30 -0.00030 0.00118 0.00121
S31 0.00029 -0.00042 0.00001
S32 -0.00020 0.00013 -0.00084
S33 -0.00072 0.00070 0.00257
S34 -0.00041 0.00070 0.00205
S35 0.00024 0.00004 -0.00108
S36 -0.00066 0.00391 0.00447
Mn1 0.00187 -0.00053 -0.00296
Mn2 -0.02172 0.01197 0.02378
Mn3 0.00036 0.00044 -0.00114
Mn4 -0.00007 -0.00012 -0.00286
Mn5 -0.00090 0.00020 -0.00008
Mn6 -0.00092 0.00088 -0.00011
Mn7 -0.00581 0.00802 0.01276
Mn8 -0.00022 -0.00138 0.00139

S26 moved by -0.00461 -0.00298 -0.01396; energy -73788.797570
O1 0.00152 0.00019 0.00140
O2 -0.00308 -0.00460 0.00245
O3 0.00166 -0.00005 -0.00214
O4 0.00079 0.00149 -0.00382
Si1 0.00003 -0.00041 -0.00006
Si2 0.00032 -0.00146 0.00344
Si3 -0.00036 0.00102 0.00016
Si4 0.00083 -0.00035 0.00261
Si5 0.00182 0.00313 -0.00340
Si6 0.00146 0.00674 0.00365
Si7 0.00016 -0.00003 0.00312
Si8 -0.00419 -0.00146 -0.00565
Si9 -0.00469 0.00058 -0.00168
Si10 -0.03903 0.06372 -0.09023
Si11 -0.00180 0.00185 0.00481
Si12 -0.00186 -0.00074 0.00083
S1 0.00032 -0.00023 0.00014
S2 -0.00127 0.00098 0.00086
S3 0.00156 -0.00047 0.00139
S4 0.00095 0.00058 0.00061
S5 -0.00038 0.00034 -0.00077
S6 -0.00053 0.00035 0.00058
S7 0.00022 0.00043 -0.00226
S8 0.00033 0.00053 -0.00049
S9 -0.00079 0.00055 -0.00107
S10 0.00023 0.00005 -0.00036
S11 0.00022 0.00020 -0.00162
S12 -0.00037 -0.00126 -0.00044
S13 0.00097 -0.00361 -0.00940
S14 -0.00024 -0.00028 -0.00161
S15 0.00059 -0.00039 0.00235
S16 0.00089 -0.00082 0.00018
S17 0.00129 -0.00112 -0.00261
S18 -0.00157 -0.00066 -0.00058
S19 -0.00875 0.00584 -0.01145
S20 -0.00010 0.00160 -0.00257
S21 0.00102 -0.00045 0.00055
S22 0.00512 0.00023 -0.00339
S23 0.00030 0.00106 -0.00007
S24 -0.00149 -0.00080 0.00221
S25 0.00344 0.00692 -0.00512
S26 0.01459 -0.04595 0.15023
S27 -0.00047 -0.00024 -0.00002
S28 0.00014 -0.00139 0.00002
S29 0.00472 -0.00661 0.00700
S30 0.00051 -0.00119 -0.00055
S31 -0.00026 -0.00045 -0.00017
S32 0.00007 0.00156 -0.00031
S33 -0.00035 0.00034 -0.00090
S34 0.00167 -0.00083 -0.00105
S35 0.00043 -0.00017 -0.00026
S36 0.00138 -0.00339 -0.00533
Mn1 -0.00164 -0.00071 0.00264
Mn2 0.02234 -0.01343 -0.02257
Mn3 0.00024 -0.00009 -0.00030
Mn4 0.00001 -0.00016 0.00283
Mn5 -0.00071 0.00022 -0.00031
Mn6 -0.00087 0.00049 0.00115
Mn7 0.00334 -0.00755 -0.01137
Mn8 -0.00067 0.00037 -0.00131

S27 moved by 0.01500 0.00002 0.00001; energy -73788.797490
O1 -0.00327 0.01322 -0.00222
O2 0.00069 -0.00010 0.00073
O3 -0.00014 -0.00167 -0.00121
O4 0.00102 0.00261 -0.00391
Si1 0.00037 -0.00028 0.00103
Si2 0.00061 -0.00037 0.00184
Si3 -0.00248 -0.00123 0.00065
Si4 0.00050 0.00023 0.00150
Si5 -0.00082 0.00068 -0.00062
Si6 -0.00444 0.00210 -0.00148
Si7 0.00058 -0.00154 0.00010
Si8 0.05454 -0.06881 -0.01931
Si9 -0.00075 0.00090 -0.00162
Si10 -0.00498 -0.00419 0.00462
Si11 0.00016 -0.00177 0.00355
Si12 -0.00225 -0.00121 0.00111
S1 0.00049 -0.00013 0.00032
S2 -0.00121 -0.00045 0.00023
S3 0.00172 -0.00043 0.00119
S4 0.00139 0.00036 0.00057
S5 -0.00030 0.00046 -0.00075
S6 -0.00050 0.00016 0.00095
S7 0.00016 0.00019 -0.00184
S8 0.00062 0.00005 0.00012
S9 -0.00076 0.00039 -0.00074
S10 0.00051 0.00063 -0.00035
S11 0.00048 -0.00018 -0.00090
S12 0.00033 -0.00008 0.00018
S13 0.00860 0.00400 0.00153
S14 0.00123 0.00017 -0.00112
S15 0.00044 -0.00030 0.00143
S16 0.00184 -0.00149 -0.00036
S17 0.00060 -0.00055 -0.00113
S18 -0.00092 -0.00042 -0.00106
S19 0.00363 0.00154 0.00168
S20 -0.00062 0.00206 -0.00075
S21 -0.00071 0.00097 0.00224
S22 0.00048 0.00002 0.00078
S23 0.00069 0.00170 0.00289
S24 -0.00017 -0.00024 0.00375
S25 0.01705 -0.01362 -0.00346
S26 0.00135 0.00153 -0.00177
S27 -0.14404 0.04221 0.00700
S28 -0.00047 -0.00018 0.00150
S29 0.00168 -0.00086 -0.00157
S30 0.00074 0.00005 -0.00043
S31 0.00001 -0.00041 -0.00002
S32 -0.00001 0.00084 -0.00063
S33 -0.00038 -0.00003 0.00079
S34 0.00062 0.00000 0.00033
S35 0.00043 -0.00005 -0.00055
S36 0.00030 0.00007 -0.00101
Mn1 0.03250 0.00047 0.02699
Mn2 0.03780 0.02142 -0.02193
Mn3 -0.00024 0.00035 -0.00064
Mn4 -0.00006 -0.00015 -0.00001
Mn5 -0.00080 0.00016 -0.00026
Mn6 -0.00090 0.00091 0.00025
Mn7 -0.00133 0.00010 0.00185
Mn8 -0.00157 0.00020 -0.00009

S27 moved by -0.01500 -0.00002 -0.00001; energy -73788.797537
O1 0.00241 -0.01605 0.00478
O2 -0.00277 -0.00198 0.00198
O3 0.00021 -0.00067 -0.00211
O4 0.00093 0.00227 -0.00338
Si1 0.00010 -0.00057 0.00240
Si2 0.00015 -0.00105 0.00215
Si3 0.00259 0.00556 -0.00205
Si4 0.00081 -0.00029 0.00178
Si5 0.00251 0.00177 -0.00161
Si6 0.00317 -0.00108 -0.00028
Si7 0.00091 0.00104 0.00134
Si8 -0.05186 0.06965 0.01779
Si9 -0.00066 -0.00172 0.00174
Si10 0.00506 0.00183 -0.00377
Si11 -0.00049 -0.00172 0.00194
Si12 -0.00235 -0.00098 0.00061
S1 0.00044 -0.00010 0.00029
S2 -0.00079 0.00075 -0.00125
S3 0.00144 -0.00032 0.00151
S4 -0.00023 0.00021 0.00039
S5 -0.00055 -0.00009 -0.00033
S6 -0.00028 0.00027 0.00091
S7 0.00026 0.00036 -0.00195
S8 0.00034 0.00044 -0.00005
S9 -0.00068 0.00052 -0.00083
S10 -0.00009 -0.00110 -0.00098
S11 0.00027 0.00009 -0.00098
S12 0.00051 0.00014 0.00013
S13 -0.00887 -0.00352 -0.00295
S14 -0.00037 0.00050 -0.00065
S15 0.00014 -0.00050 0.00179
S16 0.00016 0.00020 -0.00053
S17 0.00115 -0.00096 -0.00054
S18 -0.00206 0.00003 -0.00104
S19 -0.00099 -0.00019 0.00007
S20 -0.00019 0.00122 -0.00153
S21 0.00194 -0.00007 -0.00315
S22 -0.00161 0.00016 0.00011
S23 -0.00065 0.00005 -0.00296
S24 0.00023 0.00022 -0.00137
S25 -0.01630 0.01314 0.00092
S26 -0.00212 0.00136 0.00232
S27 0.14179 -0.04228 -0.00782
S28 -0.00058 -0.00113 -0.00052
S29 -0.00051 -0.00027 0.00195
S30 -0.00051 -0.00007 0.00107
S31 0.00002 -0.00047 -0.00014
S32 -0.00012 0.00083 -0.00049
S33 -0.00067 0.00107 0.00086
S34 0.00063 -0.00013 0.00068
S35 0.00024 -0.00009 -0.00077
S36 0.00043 0.00039 0.00006
Mn1 -0.03308 -0.00186 -0.02877
Mn2 -0.03870 -0.02396 0.02420
Mn3 0.00084 0.00000 -0.00078
Mn4 0.00000 -0.00015 -0.00001
Mn5 -0.00080 0.00025 -0.00015
Mn6 -0.00089 0.00047 0.00078
Mn7 -0.00053 -0.00022 -0.00100
Mn8 0.00068 -0.00122 0.00018

S27 moved by 0.00211 0.01485 -0.00001; energy -73788.796996
O1 0.00452 0.03925 -0.00806
O2 0.00157 -0.00007 -0.00009
O3 -0.00012 -0.00169 -0.00118
O4 0.00079 0.00229 -0.00338
Si1 -0.00057 -0.00390 -0.00046
Si2 0.00071 -0.00036 0.00220
Si3 -0.00710 -0.00872 0.00459
Si4 0.00075 -0.00065 0.00170
Si5 0.00154 -0.00072 0.00010
Si6 -0.00728 0.00630 0.00096
Si7 -0.00075 0.00152 -0.00095
Si8 -0.04737 0.13465 0.02666
Si9 -0.00138 -0.00046 -0.00204
Si10 0.00349 0.00497 -0.00524
Si11 0.00013 -0.00189 0.00204
Si12 -0.00194 -0.00110 0.00100
S1 0.00037 -0.00001 0.00028
S2 -0.00119 0.00492 -0.00250
S3 0.00200 -0.00089 0.00092
S4 0.00222 0.00138 0.00034
S5 -0.00030 0.00130 -0.00111
S6 -0.00077 0.00016 0.00083
S7 0.00018 0.00034 -0.00213
S8 0.00043 0.00046 -0.00019
S9 -0.00080 0.00046 -0.00098
S10 0.00110 0.00317 0.00071
S11 0.00032 0.00039 -0.00091
S12 0.00016 -0.00019 0.00038
S13 0.01358 0.00086 0.00177
S14 0.00135 -0.00027 -0.00092
S15 0.00037 -0.00023 0.00138
S16 0.00015 0.00217 -0.00028
S17 0.00119 -0.00067 0.00299
S18 -0.00181 0.00080 -0.00098
S19 0.00115 -0.00192 0.00023
S20 -0.00032 0.00078 -0.00115
S21 -0.00330 0.00343 0.00141
S22 -0.00002 0.00023 0.00112
S23 0.00007 -0.00049 0.00065
S24 0.00032 0.00701 0.00965
S25 -0.01281 0.00127 0.00226
S26 0.00136 -0.00140 0.00022
S27 0.02312 -0.21824 -0.02640
S28 0.00023 -0.00054 0.00144
S29 0.00034 -0.00154 0.00182
S30 -0.00062 0.00058 0.00066
S31 0.00015 -0.00004 -0.00005
S32 0.00018 0.00093 -0.00091
S33 -0.00033 0.00040 0.00133
S34 0.00065 -0.00032 0.00106
S35 -0.00029 0.00142 -0.00048
S36 0.00025 0.00013 -0.00014
Mn1 0.00408 0.00774 0.00302
Mn2 0.02243 0.01937 -0.01325
Mn3 0.00027 -0.00106 -0.00077
Mn4 0.00062 -0.00069 -0.00080
Mn5 -0.00029 -0.00079 0.00119
Mn6 -0.00106 0.00091 0.00058
Mn7 -0.00131 0.00088 0.00025
Mn8 -0.00039 -0.00162 -0.00043

S27 moved by -0.00211 -0.01485 0.00001; energy -73788.797048
O1 -0.00530 -0.04088 0.01041
O2 -0.00367 -0.00203 0.00280
O3 0.00020 -0.00064 -0.00214
O4 0.00116 0.00258 -0.00390
Si1 0.00098 0.00305 0.00392
Si2 0.00005 -0.00106 0.00179
Si3 0.00713 0.01299 -0.00593
Si4 0.00056 0.00059 0.00157
Si5 0.00017 0.00319 -0.00232
Si6 0.00601 -0.00531 -0.00272
Si7 0.00223 -0.00202 0.00237
Si8 0.04500 -0.12647 -0.02593
Si9 -0.00005 -0.00039 0.00215
Si10 -0.00342 -0.00733 0.00612
Si11 -0.00047 -0.00160 0.00342
Si12 -0.00266 -0.00109 0.00071
S1 0.00056 -0.00021 0.00034
S2 -0.00081 -0.00467 0.00152
S3 0.00115 0.00013 0.00177
S4 -0.00104 -0.00080 0.00061
S5 -0.00055 -0.00091 0.00003
S6 -0.00001 0.00027 0.00102
S7 0.00024 0.00022 -0.00166
S8 0.00052 0.00002 0.00026
S9 -0.00064 0.00045 -0.00058
S10 -0.00067 -0.00361 -0.00203
S11 0.00043 -0.00047 -0.00097
S12 0.00068 0.00025 -0.00007
S13 -0.01387 -0.00024 -0.00317
S14 -0.00050 0.00095 -0.00084
S15 0.00021 -0.00058 0.00184
S16 0.00186 -0.00349 -0.00062
S17 0.00057 -0.00084 -0.00466
S18 -0.00118 -0.00119 -0.00112
S19 0.00143 0.00324 0.00150
S20 -0.00048 0.00250 -0.00113
S21 0.00450 -0.00248 -0.00231
S22 -0.00112 -0.00003 -0.00024
S23 -0.00003 0.00223 -0.00079
S24 -0.00032 -0.00686 -0.00705
S25 0.01377 -0.00214 -0.00474
S26 -0.00211 0.00429 0.00030
S27 -0.02096 0.20898 0.02181
S28 -0.00127 -0.00078 -0.00047
S29 0.00083 0.00041 -0.00145
S30 0.00083 -0.00059 0.00001
S31 -0.00011 -0.00084 -0.00010
S32 -0.00031 0.00075 -0.00021
S33 -0.00073 0.00065 0.00032
S34 0.00060 0.00018 -0.00005
S35 0.00097 -0.00156 -0.00086
S36 0.00047 0.00034 -0.00080
Mn1 -0.00375 -0.00890 -0.00319
Mn2 -0.02363 -0.02130 0.01536
Mn3 0.00033 0.00140 -0.00065
Mn4 -0.00067 0.00039 0.00078
Mn5 -0.00131 0.00120 -0.00162
Mn6 -0.00073 0.00047 0.00044
Mn7 -0.00055 -0.00099 0.00059
Mn8 -0.00051 0.00060 0.00052

S27 moved by 0.00461 0.00298 0.01396; energy -73788.797799
O1 -0.00123 0.00053 -0.00472
O2 0.00136 0.00026 -0.00007
O3 -0.00042 -0.00223 -0.00025
O4 0.00049 0.00190 -0.00296
Si1 -0.00028 -0.00076 0.00342
Si2 0.00059 -0.00014 0.00106
Si3 -0.00126 0.00032 0.00028
Si4 0.00064 -0.00014 0.00084
Si5 0.00032 0.00000 0.00054
Si6 -0.00515 0.00354 0.00006
Si7 -0.00086 -0.00020 -0.00346
Si8 -0.00694 0.03580 0.02995
Si9 -0.00054 0.00075 -0.00496
Si10 -0.00056 -0.00378 0.00496
Si11 0.00038 -0.00183 0.00114
Si12 -0.00170 -0.00104 0.00033
S1 0.00042 0.00004 0.00052
S2 -0.00111 -0.00091 -0.00063
S3 0.00155 -0.00064 0.00117
S4 0.00086 0.00052 0.00025
S5 -0.00035 0.00055 -0.00075
S6 -0.00035 0.00017 0.00120
S7 0.00015 0.00027 -0.00160
S8 0.00064 0.00011 0.00027
S9 -0.00068 0.00029 -0.00045
S10 0.00037 -0.00015 -0.00086
S11 0.00034 0.00020 -0.00066
S12 0.00041 0.00007 0.00020
S13 0.00905 0.00244 -0.00075
S14 0.00079 0.00002 -0.00096
S15 0.00028 -0.00032 0.00119
S16 0.00109 0.00042 -0.00094
S17 0.00085 0.00099 0.00501
S18 -0.00139 0.00004 -0.00135
S19 0.00199 0.00011 0.00019
S20 0.00043 0.00096 0.00145
S21 -0.00474 0.00267 0.00285
S22 0.00078 0.00016 0.00258
S23 0.00322 0.00030 0.00702
S24 0.00029 0.01437 0.01198
S25 0.00735 -0.00496 -0.00724
S26 -0.00301 0.00223 0.00012
S27 -0.02925 -0.05482 -0.08963
S28 0.00019 0.00059 0.00317
S29 0.00132 -0.00033 -0.00148
S30 -0.00079 0.00028 0.00166
S31 0.00030 -0.00022 0.00060
S32 0.00011 0.00067 -0.00055
S33 -0.00067 0.00070 0.00181
S34 0.00033 -0.00013 0.00146
S35 0.00059 0.00028 -0.00118
S36 0.00019 0.00059 0.00027
Mn1 0.03028 0.00152 0.03255
Mn2 -0.00349 -0.00158 0.00866
Mn3 0.00019 -0.00001 -0.00058
Mn4 0.00109 -0.00100 -0.00143
Mn5 -0.00100 0.00004 -0.00084
Mn6 -0.00139 0.00196 -0.00051
Mn7 -0.00098 -0.00085 -0.00059
Mn8 -0.00108 -0.00063 0.00063

S27 moved by -0.00461 -0.00298 -0.01396; energy -73788.797813
O1 0.00042 -0.00336 0.00731
O2 -0.00347 -0.00236 0.00280
O3 0.00049 -0.00011 -0.00308
O4 0.00147 0.00298 -0.00434
Si1 0.00074 -0.00010 0.00002
Si2 0.00017 -0.00128 0.00293
Si3 0.00137 0.00402 -0.00168
Si4 0.00066 0.00008 0.00244
Si5 0.00139 0.00247 -0.00277
Si6 0.00391 -0.00256 -0.00184
Si7 0.00234 -0.00029 0.00493
Si8 0.00873 -0.03608 -0.03241
Si9 -0.00086 -0.00157 0.00510
Si10 0.00060 0.00139 -0.00405
Si11 -0.00072 -0.00166 0.00434
Si12 -0.00289 -0.00116 0.00140
S1 0.00051 -0.00027 0.00010
S2 -0.00089 0.00121 -0.00038
S3 0.00161 -0.00011 0.00153
S4 0.00029 0.00005 0.00071
S5 -0.00050 -0.00018 -0.00032
S6 -0.00042 0.00026 0.00066
S7 0.00027 0.00028 -0.00220
S8 0.00032 0.00037 -0.00021
S9 -0.00076 0.00063 -0.00113
S10 0.00005 -0.00033 -0.00046
S11 0.00041 -0.00028 -0.00122
S12 0.00042 -0.00001 0.00012
S13 -0.00932 -0.00187 -0.00062
S14 0.00006 0.00066 -0.00080
S15 0.00030 -0.00049 0.00203
S16 0.00090 -0.00170 0.00006
S17 0.00091 -0.00256 -0.00675
S18 -0.00160 -0.00044 -0.00074
S19 0.00060 0.00124 0.00155
S20 -0.00126 0.00234 -0.00377
S21 0.00594 -0.00168 -0.00366
S22 -0.00190 0.00002 -0.00170
S23 -0.00306 0.00146 -0.00693
S24 -0.00027 -0.01408 -0.00935
S25 -0.00621 0.00409 0.00478
S26 0.00223 0.00068 0.00040
S27 0.02794 0.05446 0.09137
S28 -0.00124 -0.00191 -0.00220
S29 -0.00015 -0.00081 0.00184
S30 0.00104 -0.00030 -0.00101
S31 -0.00027 -0.00065 -0.00076
S32 -0.00024 0.00101 -0.00058
S33 -0.00038 0.00033 -0.00017
S34 0.00093 0.00000 -0.00046
S35 0.00008 -0.00042 -0.00015
S36 0.00055 -0.00013 -0.00121
Mn1 -0.03248 -0.00290 -0.03513
Mn2 0.00371 0.00039 -0.00782
Mn3 0.00041 0.00036 -0.00085
Mn4 -0.00116 0.00071 0.00141
Mn5 -0.00060 0.00037 0.00044
Mn6 -0.00040 -0.00061 0.00155
Mn7 -0.00088 0.00074 0.00145
Mn8 0.00019 -0.00039 -0.00053

S28 moved by 0.01500 0.00002 0.00001; energy -73788.797049
O1 -0.00054 -0.00165 0.00188
O2 -0.00115 -0.00099 0.00140
O3 -0.00341 0.01158 -0.00270
O4 0.00557 0.00589 -0.00490
Si1 0.00041 -0.00027 0.00149
Si2 -0.00220 -0.00476 0.00477
Si3 0.00036 0.00261 -0.00069
Si4 -0.00055 0.00036 0.00201
Si5 0.00087 0.00116 -0.00106
Si6 -0.00024 0.00000 -0.00137
Si7 0.11783 0.03803 0.07298
Si8 0.00044 -0.00105 -0.00255
Si9 0.07295 -0.06750 -0.03122
Si10 0.00002 -0.00149 0.00120
Si11 -0.00615 0.00080 -0.00040
Si12 -0.00498 -0.00280 0.00216
S1 0.00130 -0.00023 0.00016
S2 -0.00096 0.00009 -0.00034
S3 0.00246 -0.00029 0.00136
S4 0.00036 0.00020 0.00049
S5 -0.00065 0.00035 -0.00073
S6 -0.00104 0.00054 0.00037
S7 0.00083 0.00039 -0.00214
S8 0.00097 -0.00014 -0.00005
S9 -0.00039 0.00143 -0.00094
S10 0.00014 -0.00034 -0.00069
S11 0.00080 -0.00082 -0.00063
S12 0.00057 0.00006 0.00021
S13 -0.00021 0.00042 -0.00046
S14 0.00120 0.00051 -0.00035
S15 0.00028 -0.00045 0.00159
S16 0.00088 -0.00067 -0.00034
S17 0.00520 0.00107 0.00965
S18 -0.00150 -0.00026 -0.00108
S19 0.00104 0.00079 0.00087
S20 -0.00438 -0.00200 -0.00693
S21 0.00070 0.00152 -0.00012
S22 0.00700 -0.00626 -0.00355
S23 -0.00537 0.00173 0.00449
S24 -0.00006 0.00028 0.00082
S25 0.00103 -0.00010 -0.00153
S26 -0.00004 0.00156 -0.00059
S27 -0.00176 0.00064 0.00014
S28 -0.20491 0.01789 -0.04817
S29 0.00051 -0.00041 -0.00055
S30 -0.00046 0.00013 0.00003
S31 0.00160 -0.00091 -0.00007
S32 -0.00001 0.00097 -0.00068
S33 -0.00008 0.00013 0.00158
S34 0.01776 0.00586 0.00585
S35 0.00029 -0.00018 -0.00050
S36 0.00371 -0.00026 -0.00058
Mn1 0.00171 -0.00328 -0.00057
Mn2 -0.00044 -0.00065 0.00042
Mn3 0.00026 0.00048 -0.00090
Mn4 -0.00268 0.00031 -0.00157
Mn5 -0.00079 0.00012 -0.00042
Mn6 -0.00125 0.00154 0.00009
Mn7 -0.00273 -0.00113 0.00322
Mn8 -0.00014 -0.00053 0.00011

S28 moved by -0.01500 -0.00002 -0.00001; energy -73788.797086
O1 -0.00024 -0.00103 0.00065
O2 -0.00096 -0.00111 0.00132
O3 0.00359 -0.01377 -0.00059
O4 -0.00358 -0.00099 -0.00240
Si1 0.00001 -0.00059 0.00197
Si2 0.00291 0.00331 -0.00073
Si3 -0.00029 0.00169 -0.00068
Si4 0.00185 -0.00042 0.00126
Si5 0.00085 0.00131 -0.00116
Si6 -0.00100 0.00101 -0.00040
Si7 -0.11264 -0.03572 -0.06700
Si8 0.00158 0.00068 0.00068
Si9 -0.07442 0.06460 0.03027
Si10 0.00006 -0.00089 -0.00032
Si11 0.00579 -0.00424 0.00585
Si12 0.00040 0.00060 -0.00043
S1 -0.00037 0.00001 0.00046
S2 -0.00103 0.00019 -0.00067
S3 0.00070 -0.00046 0.00135
S4 0.00080 0.00038 0.00047
S5 -0.00020 0.00003 -0.00035
S6 0.00026 -0.00010 0.00149
S7 -0.00041 0.00017 -0.00165
S8 -0.00001 0.00062 0.00012
S9 -0.00105 -0.00050 -0.00063
S10 0.00029 -0.00013 -0.00064
S11 -0.00006 0.00074 -0.00125
S12 0.00027 -0.00001 0.00010
S13 0.00000 0.00017 -0.00092
S14 -0.00036 0.00017 -0.00141
S15 0.00029 -0.00036 0.00163
S16 0.00110 -0.00058 -0.00056
S17 -0.00342 -0.00260 -0.01119
S18 -0.00149 -0.00013 -0.00102
S19 0.00154 0.00055 0.00087
S20 0.00359 0.00529 0.00463
S21 0.00046 -0.00061 -0.00083
S22 -0.00795 0.00627 0.00437
S23 0.00543 0.00012 -0.00447
S24 0.00010 -0.00021 0.00164
S25 0.00002 -0.00072 -0.00094
S26 -0.00075 0.00135 0.00112
S27 -0.00188 -0.00086 -0.00104
S28 0.19968 -0.02033 0.04533
S29 0.00065 -0.00072 0.00092
S30 0.00067 -0.00015 0.00064
S31 -0.00157 0.00006 -0.00009
S32 -0.00013 0.00071 -0.00045
S33 -0.00098 0.00091 0.00007
S34 -0.01618 -0.00575 -0.00481
S35 0.00039 0.00004 -0.00084
S36 -0.00306 0.00072 -0.00036
Mn1 -0.00146 0.00204 0.00026
Mn2 0.00048 -0.00065 0.00074
Mn3 0.00035 -0.00014 -0.00053
Mn4 0.00261 -0.00060 0.00154
Mn5 -0.00082 0.00028 0.00002
Mn6 -0.00055 -0.00018 0.00093
Mn7 0.00088 0.00101 -0.00236
Mn8 -0.00075 -0.00050 -0.00001

S28 moved by 0.00211 0.01485 -0.00001; energy -73788.797329
O1 -0.00036 -0.00132 0.00192
O2 -0.00159 -0.00165 0.00226
O3 0.00308 0.03143 0.00187
O4 0.00615 0.00688 -0.00518
Si1 0.00041 -0.00064 0.00141
Si2 -0.00643 -0.01010 0.01113
Si3 0.00027 0.00221 -0.00064
Si4 0.00007 -0.00088 0.00325
Si5 0.00105 0.00139 -0.00194
Si6 -0.00037 0.00030 -0.00255
Si7 0.04508 0.03643 0.03713
Si8 0.00000 -0.00083 -0.00317
Si9 -0.04081 0.08316 0.03566
Si10 0.00020 -0.00025 -0.00036
Si11 -0.00832 0.00061 -0.00128
Si12 -0.00277 -0.00371 0.00214
S1 0.00061 0.00078 0.00046
S2 -0.00096 0.00035 -0.00025
S3 0.00279 -0.00072 0.00181
S4 0.00045 0.00028 0.00055
S5 -0.00066 0.00064 -0.00107
S6 -0.00105 0.00125 -0.00081
S7 0.00125 0.00102 -0.00267
S8 0.00014 0.00104 -0.00029
S9 0.00008 0.00367 -0.00172
S10 0.00012 -0.00018 -0.00062
S11 0.00033 -0.00002 -0.00139
S12 0.00084 -0.00030 0.00014
S13 -0.00005 0.00012 0.00009
S14 0.00078 0.00062 -0.00038
S15 -0.00004 -0.00047 0.00172
S16 0.00094 -0.00057 -0.00027
S17 0.00089 -0.00486 -0.00188
S18 -0.00153 -0.00008 -0.00086
S19 0.00115 0.00088 0.00142
S20 0.00382 0.01101 0.01169
S21 -0.00032 0.00175 -0.00341
S22 -0.00878 -0.00073 0.00222
S23 -0.00323 0.00393 0.00716
S24 0.00129 0.00005 0.00192
S25 0.00066 -0.00054 0.00007
S26 -0.00046 0.00119 0.00102
S27 -0.00134 0.00005 0.00079
S28 -0.01230 -0.16617 -0.10342
S29 0.00036 -0.00089 0.00021
S30 0.00004 0.00002 0.00040
S31 -0.00061 0.00131 -0.00077
S32 -0.00029 0.00138 -0.00091
S33 0.00014 0.00001 0.00150
S34 0.01997 0.00185 0.00581
S35 0.00031 -0.00014 -0.00056
S36 0.00170 -0.00261 -0.00098
Mn1 -0.00105 0.00138 -0.00328
Mn2 -0.00038 -0.00084 -0.00022
Mn3 0.00038 0.00001 -0.00097
Mn4 0.00075 0.00203 0.00218
Mn5 -0.00136 -0.00080 -0.00015
Mn6 -0.00032 -0.00302 0.00253
Mn7 -0.00042 0.00384 0.00150
Mn8 -0.00027 -0.00055 0.00003

S28 moved by -0.00211 -0.01485 0.00001; energy -73788.797334
O1 -0.00041 -0.00136 0.00062
O2 -0.00051 -0.00044 0.00045
O3 -0.00302 -0.03462 -0.00540
O4 -0.00417 -0.00197 -0.00212
Si1 0.00001 -0.00022 0.00205
Si2 0.00723 0.00869 -0.00722
Si3 -0.00020 0.00209 -0.00073
Si4 0.00124 0.00082 0.00002
Si5 0.00068 0.00107 -0.00027
Si6 -0.00088 0.00071 0.00080
Si7 -0.04194 -0.03648 -0.03409
Si8 0.00201 0.00046 0.00131
Si9 0.04250 -0.08777 -0.03870
Si10 -0.00011 -0.00213 0.00124
Si11 0.00799 -0.00412 0.00671
Si12 -0.00183 0.00152 -0.00042
S1 0.00032 -0.00100 0.00016
S2 -0.00103 -0.00007 -0.00077
S3 0.00036 -0.00003 0.00089
S4 0.00071 0.00029 0.00041
S5 -0.00019 -0.00027 0.00000
S6 0.00027 -0.00084 0.00269
S7 -0.00084 -0.00046 -0.00112
S8 0.00082 -0.00055 0.00036
S9 -0.00153 -0.00278 0.00016
S10 0.00031 -0.00028 -0.00070
S11 0.00041 -0.00006 -0.00048
S12 -0.00001 0.00036 0.00017
S13 -0.00017 0.00047 -0.00148
S14 0.00006 0.00006 -0.00140
S15 0.00061 -0.00033 0.00150
S16 0.00105 -0.00068 -0.00063
S17 0.00073 0.00330 0.00006
S18 -0.00146 -0.00031 -0.00124
S19 0.00143 0.00044 0.00032
S20 -0.00456 -0.00755 -0.01374
S21 0.00151 -0.00091 0.00254
S22 0.00772 0.00094 -0.00134
S23 0.00338 -0.00221 -0.00744
S24 -0.00129 0.00002 0.00049
S25 0.00039 -0.00028 -0.00255
S26 -0.00033 0.00172 -0.00049
S27 -0.00229 -0.00027 -0.00170
S28 0.00614 0.16889 0.10617
S29 0.00081 -0.00024 0.00016
S30 0.00019 -0.00002 0.00026
S31 0.00062 -0.00215 0.00061
S32 0.00016 0.00029 -0.00021
S33 -0.00119 0.00103 0.00017
S34 -0.01850 -0.00198 -0.00475
S35 0.00037 0.00001 -0.00078
S36 -0.00095 0.00305 0.00005
Mn1 0.00127 -0.00257 0.00299
Mn2 0.00043 -0.00046 0.00140
Mn3 0.00023 0.00033 -0.00045
Mn4 -0.00078 -0.00233 -0.00224
Mn5 -0.00024 0.00122 -0.00026
Mn6 -0.00145 0.00439 -0.00149
Mn7 -0.00143 -0.00395 -0.00065
Mn8 -0.00061 -0.00048 0.00008

S28 moved by 0.00461 0.00298 0.01396; energy -73788.797031
O1 -0.00053 -0.00206 0.00282
O2 -0.00172 -0.00152 0.00235
O3 -0.00020 0.01882 -0.00555
O4 0.00377 0.00485 -0.00467
Si1 0.00033 -0.00041 0.00094
Si2 -0.00399 -0.00774 0.00907
Si3 0.00021 0.00280 -0.00166
Si4 0.00006 -0.00031 0.00361
Si5 0.00093 0.00118 -0.00211
Si6 0.00039 -0.00037 -0.00316
Si7 0.10280 0.04783 0.08486
Si8 -0.00067 -0.00120 -0.00496
Si9 -0.00879 0.03486 0.03573
Si10 0.00045 -0.00086 -0.00025
Si11 -0.00493 -0.00030 0.00127
Si12 -0.00253 -0.00276 0.00197
S1 0.00062 0.00030 0.00021
S2 -0.00090 0.00037 -0.00019
S3 0.00220 0.00011 0.00161
S4 0.00053 0.00012 0.00082
S5 -0.00052 0.00010 -0.00057
S6 -0.00066 0.00029 -0.00028
S7 0.00103 0.00093 -0.00274
S8 0.00015 0.00077 -0.00031
S9 -0.00013 0.00274 -0.00168
S10 0.00020 -0.00022 -0.00046
S11 0.00057 -0.00051 -0.00144
S12 0.00092 -0.00024 0.00022
S13 -0.00021 0.00033 0.00052
S14 0.00137 0.00093 0.00062
S15 -0.00008 -0.00051 0.00175
S16 0.00094 -0.00061 -0.00010
S17 0.01591 -0.00186 0.01260
S18 -0.00152 -0.00016 -0.00076
S19 0.00088 0.00128 0.00162
S20 0.00211 0.01160 0.00781
S21 -0.00131 0.00599 0.00467
S22 -0.00375 -0.00090 -0.00316
S23 -0.00549 0.00711 0.01733
S24 0.00123 0.00021 0.00211
S25 0.00092 -0.00024 0.00023
S26 -0.00032 0.00149 0.00063
S27 -0.00077 0.00090 0.00217
S28 -0.10647 -0.12251 -0.16279
S29 0.00021 -0.00077 0.00031
S30 -0.00097 -0.00072 0.00006
S31 -0.00025 0.00029 -0.00072
S32 -0.00037 0.00136 -0.00096
S33 -0.00011 0.00057 0.00041
S34 0.01039 0.00214 0.00111
S35 0.00043 -0.00039 -0.00044
S36 0.00192 -0.00148 -0.00141
Mn1 0.00073 -0.00165 -0.00520
Mn2 -0.00083 -0.00116 -0.00056
Mn3 0.00040 0.00023 -0.00135
Mn4 -0.00248 0.00215 0.00376
Mn5 -0.00120 -0.00041 0.00017
Mn6 -0.00039 -0.00223 0.00254
Mn7 -0.00029 0.00167 0.00180
Mn8 -0.00019 -0.00021 -0.00027

S28 moved by -0.00461 -0.00298 -0.01396; energy -73788.797062
O1 -0.00025 -0.00061 -0.00029
O2 -0.00038 -0.00058 0.00036
O3 0.00037 -0.02123 0.00234
O4 -0.00183 0.00002 -0.00262
Si1 0.00010 -0.00044 0.00252
Si2 0.00473 0.00629 -0.00508
Si3 -0.00014 0.00149 0.00030
Si4 0.00125 0.00025 -0.00032
Si5 0.00079 0.00129 -0.00012
Si6 -0.00163 0.00138 0.00140
Si7 -0.09440 -0.04448 -0.07875
Si8 0.00271 0.00081 0.00310
Si9 0.00826 -0.03710 -0.03589
Si10 -0.00036 -0.00151 0.00112
Si11 0.00461 -0.00321 0.00421
Si12 -0.00206 0.00057 -0.00026
S1 0.00031 -0.00053 0.00041
S2 -0.00109 -0.00009 -0.00082
S3 0.00097 -0.00086 0.00110
S4 0.00063 0.00046 0.00014
S5 -0.00034 0.00028 -0.00052
S6 -0.00012 0.00015 0.00214
S7 -0.00061 -0.00037 -0.00106
S8 0.00081 -0.00029 0.00037
S9 -0.00131 -0.00182 0.00011
S10 0.00022 -0.00025 -0.00086
S11 0.00018 0.00042 -0.00045
S12 -0.00008 0.00030 0.00010
S13 -0.00001 0.00026 -0.00190
S14 -0.00052 -0.00024 -0.00237
S15 0.00066 -0.00030 0.00147
S16 0.00104 -0.00064 -0.00080
S17 -0.01374 0.00024 -0.01402
S18 -0.00147 -0.00023 -0.00133
S19 0.00171 0.00006 0.00012
S20 -0.00287 -0.00804 -0.00986
S21 0.00253 -0.00509 -0.00591
S22 0.00254 0.00111 0.00406
S23 0.00564 -0.00547 -0.01781
S24 -0.00119 -0.00013 0.00032
S25 0.00013 -0.00057 -0.00270
S26 -0.00047 0.00141 -0.00008
S27 -0.00287 -0.00111 -0.00308
S28 0.09704 0.11876 0.15940
S29 0.00095 -0.00036 0.00006
S30 0.00116 0.00070 0.00059
S31 0.00028 -0.00117 0.00056
S32 0.00024 0.00032 -0.00017
S33 -0.00095 0.00048 0.00124
S34 -0.00915 -0.00227 -0.00017
S35 0.00024 0.00025 -0.00089
S36 -0.00118 0.00193 0.00047
Mn1 -0.00049 0.00040 0.00487
Mn2 0.00088 -0.00014 0.00172
Mn3 0.00020 0.00011 -0.00008
Mn4 0.00240 -0.00242 -0.00373
Mn5 -0.00040 0.00083 -0.00059
Mn6 -0.00140 0.00359 -0.00149
Mn7 -0.00154 -0.00176 -0.00097
Mn8 -0.00070 -0.00082 0.00037

S29 moved by 0.01500 0.00002 0.00001; energy -73788.798178
O1 0.00156 0.00036 0.00103
O2 -0.00126 -0.00067 0.00122
O3 -0.00005 -0.00117 -0.00185
O4 0.00085 0.00265 -0.00384
Si1 -0.00057 0.00115 0.00081
Si2 0.00017 -0.00063 0.00188
Si3 -0.00264 0.00113 -0.00023
Si4 0.00078 -0.00004 0.00151
Si5 0.00081 0.00195 -0.00070
Si6 0.00194 -0.00156 -0.00035
Si7 0.00009 -0.00003 0.00131
Si8 -0.00460 -0.00135 -0.00407
Si9 -0.00031 -0.00045 0.00143
Si10 0.03220 -0.04036 -0.02513
Si11 0.00068 -0.00294 0.00274
Si12 -0.00225 -0.00116 0.00087
S1 0.00045 -0.00012 0.00031
S2 -0.00011 -0.00181 -0.00034
S3 0.00162 -0.00013 0.00128
S4 0.00259 -0.00082 0.00211
S5 0.00005 0.00014 -0.00019
S6 -0.00031 0.00014 0.00097
S7 0.00025 0.00024 -0.00185
S8 0.00032 0.00034 0.00024
S9 -0.00064 0.00040 -0.00086
S10 0.00065 -0.00033 -0.00052
S11 0.00037 -0.00019 -0.00069
S12 0.00082 0.00083 0.00009
S13 -0.00113 0.00016 -0.00122
S14 0.00038 0.00105 0.00017
S15 0.00008 -0.00052 0.00145
S16 0.00110 -0.00102 -0.00045
S17 0.00105 -0.00084 -0.00120
S18 -0.00152 -0.00032 -0.00100
S19 -0.00191 0.00682 0.00405
S20 -0.00011 0.00144 -0.00246
S21 0.00073 -0.00019 0.00013
S22 -0.00117 0.00032 0.00008
S23 0.00084 0.00138 -0.00089
S24 0.00368 0.00094 0.00271
S25 0.00838 -0.00597 -0.01316
S26 0.00412 -0.01497 -0.00214
S27 -0.00073 -0.00051 0.00006
S28 -0.00060 -0.00088 0.00015
S29 -0.05479 0.08430 0.01261
S30 -0.00026 0.00016 0.00035
S31 0.00007 -0.00037 -0.00020
S32 -0.00019 0.00061 -0.00058
S33 -0.00064 0.00049 0.00092
S34 0.00088 0.00006 -0.00124
S35 0.00317 -0.00331 -0.00044
S36 0.00040 0.00022 0.00103
Mn1 -0.00064 0.00154 0.00138
Mn2 -0.00236 0.00078 0.00210
Mn3 0.00081 0.00063 -0.00145
Mn4 0.00009 0.00022 -0.00027
Mn5 -0.00120 0.00075 0.00042
Mn6 -0.00083 0.00027 0.00074
Mn7 0.00004 -0.00665 0.00533
Mn8 0.00886 -0.02213 0.01579

S29 moved by -0.01500 -0.00002 -0.00001; energy -73788.798158
O1 -0.00234 -0.00304 0.00150
O2 -0.00084 -0.00140 0.00148
O3 0.00013 -0.00117 -0.00147
O4 0.00110 0.00223 -0.00345
Si1 0.00099 -0.00202 0.00265
Si2 0.00058 -0.00079 0.00210
Si3 0.00272 0.00316 -0.00115
Si4 0.00053 -0.00002 0.00177
Si5 0.00091 0.00050 -0.00151
Si6 -0.00314 0.00250 -0.00142
Si7 0.00141 -0.00045 0.00014
Si8 0.00663 0.00098 0.00227
Si9 -0.00113 -0.00040 -0.00133
Si10 -0.03258 0.03758 0.02570
Si11 -0.00103 -0.00054 0.00273
Si12 -0.00234 -0.00103 0.00085
S1 0.00048 -0.00011 0.00030
S2 -0.00189 0.00210 -0.00068
S3 0.00153 -0.00062 0.00142
S4 -0.00144 0.00141 -0.00117
S5 -0.00090 0.00024 -0.00089
S6 -0.00047 0.00029 0.00089
S7 0.00017 0.00031 -0.00194
S8 0.00063 0.00014 -0.00017
S9 -0.00080 0.00051 -0.00071
S10 -0.00023 -0.00013 -0.00080
S11 0.00038 0.00011 -0.00119
S12 0.00001 -0.00077 0.00022
S13 0.00090 0.00044 -0.00016
S14 0.00047 -0.00035 -0.00192
S15 0.00050 -0.00028 0.00177
S16 0.00089 -0.00023 -0.00045
S17 0.00072 -0.00069 -0.00049
S18 -0.00146 -0.00007 -0.00111
S19 0.00446 -0.00541 -0.00226
S20 -0.00070 0.00185 0.00016
S21 0.00041 0.00111 -0.00113
S22 0.00005 -0.00012 0.00080
S23 -0.00078 0.00032 0.00081
S24 -0.00377 -0.00087 -0.00027
S25 -0.00734 0.00511 0.01052
S26 -0.00496 0.01773 0.00270
S27 -0.00292 0.00029 -0.00097
S28 -0.00045 -0.00044 0.00081
S29 0.05654 -0.08552 -0.01140
S30 0.00047 -0.00017 0.00031
S31 -0.00004 -0.00051 0.00005
S32 0.00007 0.00107 -0.00054
S33 -0.00042 0.00055 0.00074
S34 0.00037 -0.00021 0.00226
S35 -0.00253 0.00322 -0.00090
S36 0.00034 0.00024 -0.00197
Mn1 0.00089 -0.00277 -0.00169
Mn2 0.00241 -0.00208 -0.00094
Mn3 -0.00021 -0.00029 0.00003
Mn4 -0.00016 -0.00051 0.00025
Mn5 -0.00040 -0.00034 -0.00083
Mn6 -0.00096 0.00110 0.00029
Mn7 -0.00203 0.00677 -0.00473
Mn8 -0.00944 0.02149 -0.01589

S29 moved by 0.00211 0.01485 -0.00001; energy -73788.797105
O1 -0.00205 -0.00333 0.00201
O2 0.00098 0.00487 -0.00045
O3 0.00093 -0.00007 -0.00218
O4 0.00056 0.00119 -0.00243
Si1 0.00191 -0.00362 0.00301
Si2 0.00032 -0.00171 0.00266
Si3 0.00341 0.00337 -0.00069
Si4 0.00038 -0.00058 0.00193
Si5 0.00177 -0.00478 -0.00200
Si6 0.00074 -0.00746 -0.00063
Si7 0.00160 0.00081 0.00081
Si8 0.00186 0.00179 -0.00139
Si9 -0.00267 -0.00079 0.00043
Si10 -0.03306 0.10545 0.06032
Si11 -0.00123 0.00048 0.00152
Si12 -0.00212 -0.00061 -0.00072
S1 0.00053 0.00021 0.00070
S2 -0.00275 0.00411 -0.00064
S3 0.00163 -0.00084 0.00150
S4 -0.00211 0.00095 -0.00117
S5 -0.00107 0.00040 -0.00120
S6 -0.00059 0.00030 0.00075
S7 0.00026 0.00054 -0.00207
S8 0.00066 0.00028 -0.00053
S9 -0.00079 0.00087 -0.00063
S10 -0.00055 -0.00004 -0.00099
S11 0.00020 0.00080 -0.00164
S12 0.00096 -0.00056 0.00120
S13 -0.00047 0.00082 0.00030
S14 0.00092 0.00191 0.00104
S15 0.00020 0.00013 0.00176
S16 0.00021 0.00038 -0.00057
S17 0.00102 -0.00118 -0.00064
S18 -0.00256 0.00558 -0.00310
S19 -0.00029 0.01158 0.00990
S20 -0.00053 0.00127 -0.00073
S21 0.00120 0.00192 -0.00067
S22 0.00040 0.00075 -0.00093
S23 0.00112 0.00063 -0.00008
S24 -0.00052 -0.00003 0.00121
S25 0.00122 -0.00424 -0.00141
S26 -0.01785 0.02580 0.00660
S27 -0.00196 -0.00109 0.00017
S28 -0.00038 -0.00103 0.00024
S29 0.07610 -0.20905 -0.01477
S30 -0.00088 0.00026 0.00028
S31 0.00012 -0.00058 0.00043
S32 0.00027 0.00299 -0.00076
S33 -0.00019 0.00023 0.00104
S34 0.00037 -0.00167 0.00140
S35 -0.00433 0.00495 -0.00114
S36 0.00071 -0.00076 -0.00131
Mn1 0.00027 0.00009 -0.00067
Mn2 0.00443 -0.00331 -0.00290
Mn3 0.00068 -0.00026 0.00191
Mn4 0.00003 -0.00080 0.00109
Mn5 -0.00017 -0.00110 -0.00144
Mn6 -0.00114 0.00113 0.00024
Mn7 -0.00762 0.02861 -0.02689
Mn8 -0.02006 0.03410 -0.02711

S29 moved by -0.00211 -0.01485 0.00001; energy -73788.797101
O1 0.00125 0.00063 0.00055
O2 -0.00307 -0.00692 0.00315
O3 -0.00084 -0.00224 -0.00115
O4 0.00138 0.00367 -0.00484
Si1 -0.00148 0.00275 0.00049
Si2 0.00043 0.00027 0.00134
Si3 -0.00331 0.00096 -0.00068
Si4 0.00092 0.00052 0.00135
Si5 -0.00003 0.00719 -0.00023
Si6 -0.00198 0.00845 -0.00113
Si7 -0.00011 -0.00132 0.00066
Si8 0.00023 -0.00218 -0.00047
Si9 0.00123 -0.00008 -0.00030
Si10 0.03573 -0.11202 -0.06390
Si11 0.00090 -0.00393 0.00396
Si12 -0.00247 -0.00157 0.00241
S1 0.00040 -0.00043 -0.00008
S2 0.00076 -0.00381 -0.00037
S3 0.00153 0.00009 0.00120
S4 0.00326 -0.00037 0.00213
S5 0.00021 -0.00003 0.00011
S6 -0.00019 0.00013 0.00111
S7 0.00016 0.00002 -0.00173
S8 0.00030 0.00021 0.00060
S9 -0.00065 0.00005 -0.00094
S10 0.00097 -0.00043 -0.00034
S11 0.00055 -0.00087 -0.00025
S12 -0.00010 0.00065 -0.00088
S13 0.00025 -0.00022 -0.00168
S14 -0.00008 -0.00123 -0.00282
S15 0.00037 -0.00094 0.00146
S16 0.00177 -0.00162 -0.00034
S17 0.00075 -0.00035 -0.00106
S18 -0.00044 -0.00590 0.00096
S19 0.00285 -0.01031 -0.00832
S20 -0.00027 0.00203 -0.00156
S21 -0.00002 -0.00103 -0.00030
S22 -0.00153 -0.00055 0.00180
S23 -0.00107 0.00110 -0.00002
S24 0.00055 0.00012 0.00123
S25 -0.00029 0.00350 -0.00093
S26 0.01745 -0.02339 -0.00611
S27 -0.00169 0.00090 -0.00108
S28 -0.00067 -0.00028 0.00072
S29 -0.07697 0.21184 0.01983
S30 0.00110 -0.00028 0.00038
S31 -0.00008 -0.00030 -0.00058
S32 -0.00038 -0.00128 -0.00036
S33 -0.00087 0.00082 0.00061
S34 0.00088 0.00150 -0.00046
S35 0.00496 -0.00505 -0.00022
S36 0.00001 0.00122 0.00033
Mn1 -0.00002 -0.00135 0.00036
Mn2 -0.00438 0.00199 0.00410
Mn3 -0.00007 0.00061 -0.00330
Mn4 -0.00010 0.00049 -0.00110
Mn5 -0.00143 0.00151 0.00100
Mn6 -0.00065 0.00025 0.00078
Mn7 0.00614 -0.02939 0.02907
Mn8 0.01799 -0.03378 0.02581

S29 moved by 0.00461 0.00298 0.01396; energy -73788.797439
O1 -0.00152 -0.00236 0.00105
O2 0.00002 0.00246 0.00024
O3 -0.00092 -0.00187 -0.00134
O4 0.00183 0.00391 -0.00332
Si1 0.00005 -0.00048 0.00381
Si2 0.00058 -0.00046 0.00086
Si3 -0.00250 0.00320 -0.00085
Si4 0.00023 0.00016 0.00074
Si5 -0.00075 0.00090 0.00188
Si6 0.00499 -0.00756 -0.00297
Si7 0.00374 0.00150 -0.00211
Si8 0.00633 0.00013 0.00441
Si9 0.00185 -0.00010 0.00091
Si10 -0.01956 0.07113 0.08258
Si11 -0.00141 -0.00435 -0.00061
Si12 -0.00323 -0.00250 0.00078
S1 0.00067 0.00020 0.00063
S2 -0.00089 0.00023 -0.00113
S3 0.00146 0.00014 0.00125
S4 0.00356 -0.00188 0.00234
S5 0.00032 -0.00016 0.00019
S6 -0.00013 0.00010 0.00130
S7 0.00020 0.00020 -0.00154
S8 0.00044 0.00018 0.00075
S9 -0.00068 0.00054 -0.00053
S10 0.00045 -0.00069 -0.00127
S11 0.00056 -0.00049 -0.00006
S12 0.00153 0.00016 0.00040
S13 -0.00143 0.00102 -0.00092
S14 0.00097 0.00190 0.00201
S15 -0.00021 -0.00060 0.00077
S16 0.00137 -0.00065 -0.00114
S17 0.00060 -0.00093 0.00063
S18 -0.00072 -0.00152 -0.00137
S19 -0.00335 0.01803 0.01040
S20 -0.00149 0.00198 0.00123
S21 0.00193 0.00080 -0.00013
S22 -0.00179 -0.00082 0.00123
S23 -0.00044 0.00068 -0.00047
S24 -0.00062 -0.00007 0.00042
S25 -0.01209 0.00469 0.00485
S26 0.00268 -0.00569 -0.00609
S27 -0.00318 0.00134 -0.00167
S28 -0.00120 -0.00067 0.00066
S29 0.01055 -0.03466 -0.16031
S30 -0.00120 0.00112 0.00063
S31 0.00046 -0.00029 0.00002
S32 -0.00008 0.00193 -0.00075
S33 -0.00019 0.00019 0.00242
S34 -0.00253 0.00074 0.00810
S35 -0.00058 0.00076 -0.00190
S36 0.00110 -0.00033 0.00396
Mn1 0.00098 -0.00262 -0.00279
Mn2 -0.00136 -0.00076 0.00244
Mn3 0.00079 0.00100 -0.00202
Mn4 0.00021 0.00070 -0.00230
Mn5 -0.00096 0.00002 -0.00001
Mn6 -0.00071 0.00032 -0.00008
Mn7 0.00242 -0.02228 0.02794
Mn8 0.01286 -0.02756 0.02579

S29 moved by -0.00461 -0.00298 -0.01396; energy -73788.797424
O1 0.00076 -0.00030 0.00149
O2 -0.00214 -0.00464 0.00250
O3 0.00099 -0.00047 -0.00199
O4 0.00012 0.00099 -0.00397
Si1 0.00036 -0.00037 -0.00037
Si2 0.00018 -0.00096 0.00313
Si3 0.00257 0.00109 -0.00053
Si4 0.00107 -0.00022 0.00254
Si5 0.00248 0.00162 -0.00409
Si6 -0.00629 0.00860 0.00120
Si7 -0.00223 -0.00198 0.00356
Si8 -0.00432 -0.00052 -0.00632
Si9 -0.00326 -0.00074 -0.00077
Si10 0.02183 -0.07730 -0.08379
Si11 0.00108 0.00083 0.00608
Si12 -0.00138 0.00029 0.00094
S1 0.00026 -0.00043 -0.00001
S2 -0.00109 0.00004 0.00012
S3 0.00170 -0.00089 0.00145
S4 -0.00242 0.00248 -0.00139
S5 -0.00117 0.00054 -0.00127
S6 -0.00065 0.00034 0.00056
S7 0.00022 0.00036 -0.00226
S8 0.00051 0.00030 -0.00068
S9 -0.00076 0.00037 -0.00104
S10 -0.00002 0.00022 -0.00005
S11 0.00020 0.00040 -0.00181
S12 -0.00068 -0.00011 -0.00009
S13 0.00123 -0.00043 -0.00045
S14 -0.00013 -0.00123 -0.00380
S15 0.00078 -0.00021 0.00245
S16 0.00061 -0.00061 0.00025
S17 0.00116 -0.00061 -0.00232
S18 -0.00227 0.00108 -0.00071
S19 0.00596 -0.01702 -0.00888
S20 0.00067 0.00132 -0.00352
S21 -0.00075 0.00008 -0.00082
S22 0.00064 0.00100 -0.00036
S23 0.00051 0.00107 0.00036
S24 0.00065 0.00015 0.00203
S25 0.01331 -0.00554 -0.00738
S26 -0.00354 0.00872 0.00665
S27 -0.00046 -0.00157 0.00077
S28 0.00015 -0.00065 0.00029
S29 -0.01154 0.03810 0.16202
S30 0.00142 -0.00113 0.00003
S31 -0.00042 -0.00058 -0.00018
S32 -0.00005 -0.00023 -0.00038
S33 -0.00087 0.00085 -0.00076
S34 0.00373 -0.00085 -0.00700
S35 0.00131 -0.00094 0.00054
S36 -0.00035 0.00078 -0.00484
Mn1 -0.00073 0.00139 0.00248
Mn2 0.00142 -0.00054 -0.00131
Mn3 -0.00020 -0.00066 0.00058
Mn4 -0.00027 -0.00098 0.00227
Mn5 -0.00065 0.00040 -0.00038
Mn6 -0.00108 0.00105 0.00111
Mn7 -0.00420 0.02084 -0.02609
Mn8 -0.01396 0.02741 -0.02578

S30 moved by 0.01500 0.00002 0.00001; energy -73788.796903
O1 -0.00070 -0.00124 0.00150
O2 0.00240 0.00442 -0.00762
O3 -0.00001 -0.00131 -0.00160
O4 0.00206 0.00419 -0.00962
Si1 0.00048 -0.00046 0.00182
Si2 0.00034 -0.00096 0.00148
Si3 0.00012 0.00182 -0.00086
Si4 0.00058 -0.00113 0.00124
Si5 -0.00233 -0.00247 0.00117
Si6 0.01672 0.00387 0.02749
Si7 0.00421 -0.00255 0.00162
Si8 0.00210 -0.00046 -0.00129
Si9 -0.00075 0.00013 0.00085
Si10 0.00396 -0.00081 0.00142
Si11 0.00123 0.00152 0.01621
Si12 -0.00417 -0.00350 0.00284
S1 0.00076 0.00052 0.00039
S2 -0.00098 0.00014 -0.00040
S3 0.00185 -0.00036 0.00167
S4 0.00090 0.00047 0.00071
S5 -0.00050 0.00036 -0.00058
S6 -0.00066 -0.00024 0.00070
S7 0.00035 0.00049 -0.00181
S8 0.00067 0.00064 0.00016
S9 -0.00069 0.00075 -0.00064
S10 0.00025 -0.00015 -0.00064
S11 0.00097 0.00118 -0.00080
S12 0.00088 -0.00020 0.00015
S13 -0.00151 -0.00118 0.00044
S14 0.17733 -0.02524 -0.02576
S15 0.00031 -0.00010 0.00067
S16 0.00141 -0.00039 -0.00054
S17 0.01149 0.00014 -0.00131
S18 -0.00105 0.00051 -0.00119
S19 -0.00273 -0.00139 -0.00373
S20 -0.00214 0.00234 -0.00069
S21 0.00044 0.00046 -0.00049
S22 -0.00023 -0.00009 0.00003
S23 0.00007 0.00086 -0.00020
S24 0.00002 0.00001 0.00124
S25 -0.00013 -0.00031 -0.00120
S26 -0.00094 0.00174 -0.00005
S27 -0.00122 -0.00091 -0.00144
S28 -0.00108 -0.00065 -0.00045
S29 0.00021 -0.00151 -0.00090
S30 -0.22682 0.01741 0.00279
S31 0.00044 -0.00021 -0.00029
S32 -0.00009 0.00126 -0.00093
S33 0.01670 0.00289 -0.00366
S34 -0.00021 0.00062 -0.00073
S35 0.00042 -0.00016 -0.00065
S36 0.00094 -0.00213 -0.00127
Mn1 0.00350 -0.00105 -0.00176
Mn2 0.00048 -0.00105 0.00059
Mn3 -0.00013 -0.00050 -0.00080
Mn4 -0.00126 0.00366 0.00543
Mn5 -0.00089 -0.00001 -0.00007
Mn6 -0.00113 0.00070 0.00040
Mn7 -0.00119 -0.00004 0.00101
Mn8 -0.00103 -0.00031 -0.00007

S30 moved by -0.01500 -0.00002 -0.00001; energy -73788.796972
O1 -0.00008 -0.00144 0.00105
O2 -0.00448 -0.00644 0.01016
O3 0.00009 -0.00100 -0.00173
O4 -0.00005 0.00072 0.00217
Si1 -0.00008 -0.00040 0.00165
Si2 0.00040 -0.00047 0.00251
Si3 -0.00005 0.00247 -0.00053
Si4 0.00072 0.00104 0.00200
Si5 0.00403 0.00489 -0.00338
Si6 -0.01736 -0.00280 -0.02904
Si7 -0.00278 0.00223 -0.00035
Si8 -0.00007 0.00006 -0.00058
Si9 -0.00066 -0.00103 -0.00077
Si10 -0.00385 -0.00159 -0.00055
Si11 -0.00145 -0.00483 -0.01015
Si12 -0.00049 0.00124 -0.00109
S1 0.00019 -0.00073 0.00023
S2 -0.00100 0.00013 -0.00060
S3 0.00130 -0.00042 0.00104
S4 0.00027 0.00012 0.00025
S5 -0.00034 0.00004 -0.00050
S6 -0.00012 0.00070 0.00116
S7 0.00007 0.00007 -0.00198
S8 0.00030 -0.00015 -0.00009
S9 -0.00075 0.00016 -0.00093
S10 0.00018 -0.00031 -0.00068
S11 -0.00021 -0.00119 -0.00105
S12 -0.00003 0.00026 0.00016
S13 0.00154 0.00171 -0.00163
S14 -0.16263 0.02279 0.02373
S15 0.00026 -0.00070 0.00254
S16 0.00058 -0.00086 -0.00037
S17 -0.00996 -0.00180 -0.00028
S18 -0.00194 -0.00089 -0.00091
S19 0.00523 0.00272 0.00541
S20 0.00132 0.00089 -0.00158
S21 0.00074 0.00045 -0.00048
S22 -0.00092 0.00029 0.00088
S23 -0.00001 0.00088 0.00011
S24 0.00001 0.00007 0.00121
S25 0.00118 -0.00050 -0.00128
S26 0.00014 0.00118 0.00059
S27 -0.00247 0.00073 0.00059
S28 0.00006 -0.00067 0.00147
S29 0.00095 0.00038 0.00127
S30 0.21267 -0.01447 -0.00221
S31 -0.00039 -0.00066 0.00014
S32 -0.00004 0.00043 -0.00019
S33 -0.01789 -0.00176 0.00501
S34 0.00141 -0.00080 0.00178
S35 0.00026 0.00002 -0.00069
S36 -0.00021 0.00251 0.00033
Mn1 -0.00333 -0.00017 0.00157
Mn2 -0.00045 -0.00027 0.00055
Mn3 0.00072 0.00082 -0.00061
Mn4 0.00132 -0.00398 -0.00560
Mn5 -0.00071 0.00042 -0.00035
Mn6 -0.00066 0.00070 0.00061
Mn7 -0.00063 -0.00008 -0.00017
Mn8 0.00013 -0.00072 0.00017

S30 moved by 0.00211 0.01485 -0.00001; energy -73788.797227
O1 -0.00014 -0.00162 0.00095
O2 -0.00259 -0.00278 0.00427
O3 0.00042 -0.00102 -0.00183
O4 0.00103 0.00123 -0.00339
Si1 0.00055 0.00013 0.00123
Si2 0.00028 -0.00056 0.00236
Si3 -0.00002 0.00300 -0.00044
Si4 0.00017 0.00112 0.00170
Si5 0.00140 0.00277 -0.00244
Si6 -0.00139 0.00235 -0.01118
Si7 -0.00116 -0.00289 0.00334
Si8 0.00038 -0.00048 -0.00101
Si9 -0.00197 0.00012 0.00020
Si10 -0.00082 -0.00199 -0.00087
Si11 -0.00235 0.00138 -0.02189
Si12 -0.00200 0.00020 -0.00031
S1 0.00052 -0.00056 0.00014
S2 -0.00094 -0.00007 -0.00006
S3 0.00141 -0.00029 0.00118
S4 0.00052 0.00010 0.00051
S5 -0.00071 0.00062 -0.00021
S6 -0.00053 0.00027 0.00091
S7 0.00034 0.00016 -0.00207
S8 0.00033 0.00020 0.00000
S9 -0.00072 0.00035 -0.00083
S10 0.00017 -0.00055 -0.00080
S11 0.00052 0.00463 -0.00081
S12 0.00032 0.00018 0.00010
S13 0.00205 -0.00109 0.00143
S14 0.01876 0.01767 -0.00158
S15 0.00034 -0.00057 0.00208
S16 0.00087 -0.00085 -0.00030
S17 0.00436 0.00021 -0.00336
S18 -0.00153 -0.00068 -0.00093
S19 0.00200 0.00239 0.00306
S20 0.00132 0.00301 -0.00231
S21 0.00067 0.00047 -0.00041
S22 0.00074 0.00035 0.00069
S23 0.00015 0.00073 -0.00006
S24 0.00015 0.00009 0.00134
S25 0.00089 -0.00017 -0.00099
S26 -0.00031 0.00169 0.00140
S27 -0.00167 0.00035 -0.00044
S28 -0.00046 -0.00067 -0.00045
S29 0.00069 -0.00045 0.00113
S30 -0.01353 -0.18253 0.05565
S31 -0.00022 -0.00072 0.00012
S32 -0.00002 0.00074 -0.00038
S33 -0.00423 0.15159 -0.04119
S34 0.00177 0.00124 0.00190
S35 0.00033 -0.00028 -0.00044
S36 0.00015 0.00082 0.00879
Mn1 -0.00193 -0.00216 0.00018
Mn2 -0.00052 -0.00141 -0.00019
Mn3 0.00034 0.00092 -0.00039
Mn4 -0.00018 0.00304 0.00836
Mn5 -0.00075 0.00044 -0.00060
Mn6 -0.00074 0.00063 0.00074
Mn7 -0.00215 -0.00059 -0.00161
Mn8 -0.00035 -0.00023 -0.00006

S30 moved by -0.00211 -0.01485 0.00001; energy -73788.797272
O1 -0.00063 -0.00105 0.00158
O2 0.00051 0.00062 -0.00147
O3 -0.00034 -0.00132 -0.00149
O4 0.00102 0.00373 -0.00401
Si1 -0.00011 -0.00099 0.00223
Si2 0.00049 -0.00086 0.00162
Si3 0.00009 0.00130 -0.00093
Si4 0.00114 -0.00122 0.00155
Si5 0.00034 -0.00025 0.00020
Si6 0.00007 -0.00137 0.00921
Si7 0.00266 0.00245 -0.00197
Si8 0.00164 0.00008 -0.00085
Si9 0.00054 -0.00097 -0.00008
Si10 0.00089 -0.00040 0.00175
Si11 0.00177 -0.00463 0.02700
Si12 -0.00262 -0.00242 0.00203
S1 0.00042 0.00035 0.00048
S2 -0.00104 0.00035 -0.00094
S3 0.00174 -0.00047 0.00153
S4 0.00065 0.00047 0.00044
S5 -0.00014 -0.00025 -0.00087
S6 -0.00025 0.00016 0.00095
S7 0.00008 0.00040 -0.00172
S8 0.00062 0.00028 0.00007
S9 -0.00072 0.00057 -0.00074
S10 0.00025 0.00008 -0.00053
S11 0.00019 -0.00490 -0.00107
S12 0.00052 -0.00012 0.00020
S13 -0.00219 0.00169 -0.00273
S14 -0.01846 -0.01703 -0.00018
S15 0.00024 -0.00024 0.00114
S16 0.00110 -0.00041 -0.00059
S17 -0.00245 -0.00179 0.00171
S18 -0.00146 0.00028 -0.00118
S19 0.00065 -0.00102 -0.00130
S20 -0.00213 0.00029 0.00001
S21 0.00052 0.00043 -0.00056
S22 -0.00185 -0.00016 0.00020
S23 -0.00009 0.00100 -0.00004
S24 -0.00012 -0.00002 0.00109
S25 0.00016 -0.00064 -0.00149
S26 -0.00047 0.00122 -0.00084
S27 -0.00196 -0.00056 -0.00049
S28 -0.00059 -0.00066 0.00142
S29 0.00048 -0.00067 -0.00074
S30 0.01633 0.17303 -0.05009
S31 0.00026 -0.00015 -0.00027
S32 -0.00011 0.00094 -0.00074
S33 0.00134 -0.14076 0.03869
S34 -0.00062 -0.00142 -0.00095
S35 0.00035 0.00013 -0.00090
S36 0.00060 -0.00035 -0.00955
Mn1 0.00214 0.00090 -0.00045
Mn2 0.00055 0.00010 0.00134
Mn3 0.00026 -0.00058 -0.00102
Mn4 -0.00004 -0.00355 -0.00876
Mn5 -0.00085 -0.00003 0.00018
Mn6 -0.00105 0.00075 0.00029
Mn7 0.00027 0.00048 0.00244
Mn8 -0.00053 -0.00080 0.00016

S30 moved by 0.00461 0.00298 0.01396; energy -73788.797920
O1 -0.00053 -0.00158 0.00174
O2 -0.00052 0.00032 -0.00161
O3 0.00034 -0.00089 -0.00189
O4 -0.00071 -0.00066 -0.00016
Si1 -0.00072 -0.00057 0.00203
Si2 0.00030 -0.00090 0.00234
Si3 0.00026 0.00181 -0.00119
Si4 0.00065 -0.00039 0.00215
Si5 0.00013 -0.00074 0.00003
Si6 0.01766 0.00321 0.00100
Si7 0.00263 -0.00134 0.00269
Si8 0.00085 0.00033 -0.00174
Si9 -0.00143 -0.00045 0.00035
Si10 0.00119 -0.00225 -0.00048
Si11 -0.00302 -0.01312 0.01391
Si12 -0.00091 0.00092 0.00121
S1 0.00045 -0.00041 -0.00004
S2 -0.00069 -0.00012 -0.00018
S3 0.00176 -0.00059 0.00168
S4 0.00088 0.00054 0.00079
S5 -0.00031 0.00071 -0.00079
S6 -0.00093 0.00028 0.00074
S7 0.00021 0.00037 -0.00204
S8 0.00055 0.00048 -0.00011
S9 -0.00077 0.00051 -0.00086
S10 0.00041 -0.00003 -0.00052
S11 0.00084 0.00204 -0.00175
S12 0.00047 -0.00005 0.00026
S13 0.00390 -0.00104 0.00418
S14 0.03043 -0.00446 0.01521
S15 0.00032 -0.00024 0.00128
S16 0.00153 -0.00030 -0.00069
S17 0.00584 -0.00068 -0.00311
S18 -0.00139 0.00029 -0.00098
S19 0.00062 0.00115 0.00122
S20 -0.00135 0.00161 -0.00136
S21 0.00060 0.00050 -0.00039
S22 0.00025 0.00007 0.00048
S23 0.00012 0.00085 0.00002
S24 0.00015 -0.00008 0.00131
S25 0.00093 -0.00017 -0.00105
S26 -0.00037 0.00172 0.00122
S27 -0.00231 0.00014 0.00074
S28 -0.00095 -0.00055 -0.00016
S29 0.00051 -0.00084 0.00038
S30 -0.06180 0.01875 -0.07883
S31 -0.00028 -0.00055 -0.00022
S32 -0.00013 0.00063 -0.00058
S33 0.00843 -0.00355 0.02267
S34 0.00082 0.00062 -0.00130
S35 0.00050 -0.00001 -0.00075
S36 0.00003 -0.00394 0.01300
Mn1 -0.00022 -0.00106 -0.00028
Mn2 -0.00072 -0.00149 -0.00045
Mn3 0.00012 -0.00039 -0.00092
Mn4 0.00020 0.00590 0.01205
Mn5 -0.00075 0.00035 -0.00029
Mn6 -0.00096 0.00075 0.00083
Mn7 -0.00231 -0.00087 -0.00055
Mn8 -0.00080 -0.00054 -0.00025

S30 moved by -0.00461 -0.00298 -0.01396; energy -73788.797900
O1 -0.00023 -0.00110 0.00079
O2 -0.00159 -0.00249 0.00441
O3 -0.00026 -0.00144 -0.00144
O4 0.00265 0.00554 -0.00716
Si1 0.00115 -0.00028 0.00143
Si2 0.00046 -0.00052 0.00165
Si3 -0.00020 0.00249 -0.00018
Si4 0.00068 0.00032 0.00107
Si5 0.00160 0.00320 -0.00225
Si6 -0.01889 -0.00218 -0.00291
Si7 -0.00118 0.00092 -0.00132
Si8 0.00115 -0.00067 -0.00013
Si9 -0.00001 -0.00040 -0.00023
Si10 -0.00113 -0.00015 0.00136
Si11 0.00274 0.00979 -0.00839
Si12 -0.00369 -0.00314 0.00051
S1 0.00048 0.00019 0.00066
S2 -0.00130 0.00040 -0.00084
S3 0.00140 -0.00016 0.00101
S4 0.00028 0.00003 0.00016
S5 -0.00053 -0.00034 -0.00028
S6 0.00016 0.00016 0.00113
S7 0.00021 0.00018 -0.00175
S8 0.00039 0.00003 0.00018
S9 -0.00068 0.00040 -0.00071
S10 0.00001 -0.00044 -0.00081
S11 -0.00011 -0.00202 -0.00010
S12 0.00036 0.00011 0.00005
S13 -0.00407 0.00161 -0.00555
S14 -0.02976 0.00484 -0.01746
S15 0.00025 -0.00057 0.00194
S16 0.00045 -0.00096 -0.00022
S17 -0.00397 -0.00088 0.00141
S18 -0.00160 -0.00069 -0.00113
S19 0.00213 0.00026 0.00064
S20 0.00056 0.00165 -0.00095
S21 0.00059 0.00041 -0.00058
S22 -0.00137 0.00012 0.00043
S23 -0.00005 0.00089 -0.00011
S24 -0.00013 0.00014 0.00112
S25 0.00017 -0.00064 -0.00144
S26 -0.00039 0.00117 -0.00066
S27 -0.00132 -0.00039 -0.00167
S28 -0.00010 -0.00076 0.00113
S29 0.00065 -0.00026 0.00000
S30 0.06231 -0.01744 0.08127
S31 0.00031 -0.00032 0.00007
S32 0.00000 0.00105 -0.00054
S33 -0.00964 0.00399 -0.02085
S34 0.00043 -0.00077 0.00233
S35 0.00018 -0.00013 -0.00059
S36 0.00079 0.00442 -0.01453
Mn1 0.00044 -0.00016 0.00000
Mn2 0.00074 0.00019 0.00163
Mn3 0.00049 0.00074 -0.00048
Mn4 -0.00072 -0.00689 -0.01301
Mn5 -0.00085 0.00007 -0.00013
Mn6 -0.00083 0.00062 0.00020
Mn7 0.00051 0.00077 0.00139
Mn8 -0.00008 -0.00050 0.00036

S31 moved by 0.01500 0.00002 0.00001; energy -73788.796740
O1 -0.00057 -0.00165 0.00159
O2 -0.00148 -0.00174 0.00251
O3 0.00054 0.00217 -0.00305
O4 0.03302 0.01673 -0.01428
Si1 0.00118 -0.00272 0.00410
Si2 0.00510 -0.00946 0.00034
Si3 0.00004 0.00248 -0.00109
Si4 0.01079 0.00288 0.00600
Si5 -0.00048 0.00018 -0.00546
Si6 0.00064 0.00115 -0.00117
Si7 -0.00223 0.00173 0.00356
Si8 0.00121 -0.00021 -0.00141
Si9 -0.00353 -0.00118 0.00141
Si10 0.00055 -0.00102 -0.00026
Si11 -0.00646 -0.01589 0.01002
Si12 0.13781 -0.04821 0.00582
S1 0.00469 -0.00936 -0.00358
S2 -0.00167 0.00159 -0.00200
S3 0.00115 0.00008 0.00220
S4 0.00097 0.00023 0.00032
S5 -0.00028 0.00001 -0.00062
S6 0.00013 0.00100 0.00177
S7 -0.00300 0.00209 -0.00085
S8 -0.00321 0.00221 0.00034
S9 0.00816 0.01321 0.00299
S10 0.00006 -0.00008 -0.00096
S11 -0.00078 -0.00030 -0.00201
S12 0.00032 0.00520 0.00069
S13 -0.00083 0.00013 -0.00052
S14 0.00011 0.00026 -0.00079
S15 0.00353 -0.00162 0.00474
S16 0.00248 0.00046 -0.00055
S17 0.00206 -0.00174 -0.00141
S18 -0.00063 0.00037 0.00006
S19 0.00110 0.00064 0.00094
S20 0.00246 -0.00216 0.00315
S21 0.00077 0.00067 -0.00043
S22 0.00069 -0.00031 0.00040
S23 0.00002 0.00104 -0.00013
S24 0.00015 0.00005 0.00164
S25 0.00020 -0.00037 -0.00076
S26 -0.00066 0.00130 0.00069
S27 -0.00183 0.00003 -0.00017
S28 0.00106 -0.00151 -0.00015
S29 0.00063 -0.00047 0.00062
S30 0.00052 -0.00031 -0.00006
S31 -0.24407 0.02104 -0.01730
S32 0.01049 -0.00937 0.00722
S33 -0.00043 0.00152 0.00016
S34 0.00388 0.00126 -0.00089
S35 0.00411 0.00025 -0.00714
S36 0.00125 0.00209 -0.00066
Mn1 -0.00033 0.00034 -0.00192
Mn2 0.00066 -0.00128 0.00064
Mn3 0.00011 -0.00086 -0.00130
Mn4 -0.00095 -0.00015 0.00056
Mn5 0.01932 0.02042 -0.00981
Mn6 0.01577 0.00762 0.01602
Mn7 -0.00134 -0.00023 0.00009
Mn8 -0.00298 -0.00025 0.00011

S31 moved by -0.01500 -0.00002 -0.00001; energy -73788.796681
O1 -0.00020 -0.00102 0.00095
O2 -0.00062 -0.00035 0.00019
O3 -0.00048 -0.00449 -0.00028
O4 -0.03204 -0.01212 0.00723
Si1 -0.00074 0.00186 -0.00066
Si2 -0.00428 0.00804 0.00365
Si3 0.00003 0.00181 -0.00029
Si4 -0.00960 -0.00291 -0.00276
Si5 0.00221 0.00230 0.00329
Si6 -0.00188 -0.00015 -0.00059
Si7 0.00374 -0.00222 -0.00214
Si8 0.00081 -0.00018 -0.00046
Si9 0.00212 0.00032 -0.00129
Si10 -0.00047 -0.00135 0.00114
Si11 0.00614 0.01255 -0.00461
Si12 -0.15414 0.05054 -0.00469
S1 -0.00383 0.00932 0.00430
S2 -0.00032 -0.00134 0.00102
S3 0.00200 -0.00083 0.00049
S4 0.00020 0.00035 0.00063
S5 -0.00057 0.00036 -0.00046
S6 -0.00092 -0.00057 0.00010
S7 0.00341 -0.00160 -0.00297
S8 0.00422 -0.00181 -0.00038
S9 -0.00947 -0.01217 -0.00451
S10 0.00037 -0.00039 -0.00036
S11 0.00154 0.00021 0.00014
S12 0.00051 -0.00522 -0.00043
S13 0.00061 0.00046 -0.00086
S14 0.00074 0.00043 -0.00097
S15 -0.00300 0.00083 -0.00155
S16 -0.00051 -0.00171 -0.00036
S17 -0.00030 0.00021 -0.00027
S18 -0.00236 -0.00077 -0.00217
S19 0.00149 0.00070 0.00080
S20 -0.00330 0.00548 -0.00544
S21 0.00043 0.00022 -0.00054
S22 -0.00183 0.00049 0.00048
S23 0.00004 0.00070 0.00002
S24 -0.00013 0.00002 0.00080
S25 0.00086 -0.00044 -0.00172
S26 -0.00012 0.00161 -0.00015
S27 -0.00182 -0.00024 -0.00073
S28 -0.00211 0.00018 0.00111
S29 0.00053 -0.00066 -0.00025
S30 -0.00031 0.00030 0.00072
S31 0.25584 -0.02809 0.01740
S32 -0.01081 0.01128 -0.00861
S33 -0.00062 -0.00049 0.00151
S34 -0.00265 -0.00141 0.00191
S35 -0.00344 -0.00038 0.00578
S36 -0.00051 -0.00164 -0.00028
Mn1 0.00057 -0.00158 0.00162
Mn2 -0.00063 -0.00001 0.00052
Mn3 0.00047 0.00123 -0.00010
Mn4 0.00088 -0.00014 -0.00058
Mn5 -0.02040 -0.01896 0.00875
Mn6 -0.01692 -0.00589 -0.01388
Mn7 -0.00051 0.00012 0.00076
Mn8 0.00211 -0.00078 -0.00001

S31 moved by 0.00211 0.01485 -0.00001; energy -73788.797898
O1 -0.00090 -0.00229 0.00204
O2 -0.00073 -0.00046 0.00104
O3 0.00163 0.00114 -0.00250
O4 0.02193 0.00543 -0.00872
Si1 -0.00054 0.00056 0.00241
Si2 -0.00287 -0.00238 0.00117
Si3 0.00019 0.00291 -0.00143
Si4 0.00130 -0.00090 -0.00235
Si5 0.00057 0.00042 -0.00145
Si6 -0.00053 0.00021 -0.00035
Si7 0.00094 -0.00109 0.00136
Si8 0.00104 0.00034 -0.00216
Si9 -0.00103 -0.00273 -0.00026
Si10 0.00005 -0.00143 0.00059
Si11 -0.00313 -0.00833 0.00637
Si12 -0.04483 0.03684 -0.00133
S1 -0.00585 0.00073 0.00181
S2 -0.00077 0.00117 -0.00208
S3 0.00150 -0.00034 0.00159
S4 0.00051 0.00012 0.00070
S5 -0.00040 0.00017 -0.00030
S6 -0.00002 0.00023 0.00113
S7 0.00189 0.00555 0.00083
S8 0.00038 0.00084 0.00375
S9 0.00392 0.00183 0.00045
S10 0.00030 -0.00040 -0.00065
S11 0.00007 0.00061 -0.00042
S12 0.00126 0.00037 0.00099
S13 -0.00025 0.00050 -0.00097
S14 0.00016 0.00031 -0.00094
S15 0.00077 -0.00066 0.00203
S16 0.00138 -0.00067 -0.00047
S17 0.00069 -0.00017 -0.00105
S18 -0.00153 -0.00001 -0.00086
S19 0.00125 0.00072 0.00079
S20 -0.00197 0.00271 -0.00372
S21 0.00126 0.00009 -0.00061
S22 -0.00062 0.00073 0.00048
S23 -0.00006 0.00113 -0.00009
S24 -0.00006 0.00008 0.00200
S25 0.00067 -0.00040 -0.00121
S26 -0.00051 0.00165 0.00033
S27 -0.00179 0.00031 -0.00029
S28 -0.00078 0.00101 0.00094
S29 0.00066 -0.00070 0.00041
S30 0.00039 -0.00037 0.00015
S31 -0.01180 -0.09051 0.00937
S32 -0.00326 -0.00351 -0.00236
S33 -0.00052 0.00121 0.00045
S34 0.00157 0.00073 0.00010
S35 0.00102 -0.00075 -0.00096
S36 0.00078 0.00155 -0.00050
Mn1 0.00001 -0.00104 0.00058
Mn2 0.00036 -0.00170 0.00114
Mn3 0.00066 -0.00012 -0.00146
Mn4 0.00005 -0.00148 0.00039
Mn5 0.02604 0.04131 -0.02353
Mn6 0.01149 0.00963 0.01796
Mn7 -0.00121 -0.00061 -0.00023
Mn8 -0.00070 -0.00010 -0.00013

S31 moved by -0.00211 -0.01485 0.00001; energy -73788.797914
O1 0.00013 -0.00038 0.00050
O2 -0.00138 -0.00165 0.00168
O3 -0.00155 -0.00348 -0.00083
O4 -0.02005 -0.00047 0.00144
Si1 0.00098 -0.00143 0.00105
Si2 0.00359 0.00100 0.00282
Si3 -0.00012 0.00138 0.00006
Si4 0.00005 0.00089 0.00563
Si5 0.00115 0.00204 -0.00078
Si6 -0.00070 0.00080 -0.00142
Si7 0.00055 0.00061 0.00010
Si8 0.00098 -0.00074 0.00031
Si9 -0.00039 0.00188 0.00038
Si10 0.00004 -0.00094 0.00029
Si11 0.00278 0.00479 -0.00087
Si12 0.04058 -0.03989 0.00292
S1 0.00671 -0.00097 -0.00116
S2 -0.00121 -0.00088 0.00107
S3 0.00166 -0.00041 0.00111
S4 0.00066 0.00046 0.00026
S5 -0.00045 0.00020 -0.00078
S6 -0.00075 0.00020 0.00073
S7 -0.00145 -0.00486 -0.00459
S8 0.00056 -0.00037 -0.00367
S9 -0.00533 -0.00093 -0.00204
S10 0.00013 -0.00006 -0.00067
S11 0.00068 -0.00071 -0.00146
S12 -0.00043 -0.00029 -0.00069
S13 0.00003 0.00009 -0.00041
S14 0.00069 0.00037 -0.00082
S15 -0.00019 -0.00015 0.00120
S16 0.00060 -0.00057 -0.00043
S17 0.00107 -0.00136 -0.00064
S18 -0.00145 -0.00038 -0.00123
S19 0.00133 0.00061 0.00095
S20 0.00117 0.00059 0.00143
S21 -0.00008 0.00081 -0.00036
S22 -0.00051 -0.00055 0.00039
S23 0.00012 0.00061 -0.00001
S24 0.00009 -0.00001 0.00042
S25 0.00038 -0.00041 -0.00127
S26 -0.00027 0.00126 0.00021
S27 -0.00185 -0.00052 -0.00063
S28 -0.00026 -0.00236 0.00002
S29 0.00050 -0.00042 -0.00004
S30 -0.00017 0.00036 0.00051
S31 0.00977 0.08926 -0.00821
S32 0.00320 0.00515 0.00127
S33 -0.00054 -0.00017 0.00121
S34 -0.00030 -0.00086 0.00090
S35 -0.00036 0.00063 -0.00037
S36 -0.00005 -0.00109 -0.00044
Mn1 0.00023 -0.00019 -0.00089
Mn2 -0.00032 0.00041 0.00003
Mn3 -0.00007 0.00047 0.00004
Mn4 -0.00011 0.00119 -0.00042
Mn5 -0.02602 -0.03953 0.02174
Mn6 -0.01319 -0.00857 -0.01689
Mn7 -0.00064 0.00050 0.00108
Mn8 -0.00019 -0.00094 0.00023

S31 moved by 0.00461 0.00298 0.01396; energy -73788.797776
O1 -0.00071 -0.00175 0.00209
O2 -0.00192 -0.00219 0.00299
O3 0.00074 0.00082 -0.00299
O4 0.00774 0.00538 -0.01221
Si1 -0.00025 -0.00090 0.00032
Si2 0.00135 -0.00478 0.00152
Si3 0.00033 0.00160 -0.00242
Si4 0.00424 -0.00340 0.00384
Si5 0.00101 0.00026 -0.00559
Si6 0.00015 0.00136 -0.00218
Si7 -0.00075 0.00155 0.00321
Si8 0.00081 0.00005 -0.00216
Si9 -0.00168 -0.00076 0.00173
Si10 0.00031 -0.00120 -0.00063
Si11 -0.00216 -0.00560 0.00467
Si12 0.03397 -0.00821 0.02614
S1 -0.00354 0.00083 -0.00259
S2 -0.00143 -0.00088 0.00064
S3 0.00142 0.00002 0.00166
S4 0.00053 0.00045 0.00144
S5 -0.00023 0.00017 0.00005
S6 -0.00009 0.00047 0.00126
S7 0.00000 0.00224 -0.00233
S8 -0.00217 0.00707 0.00786
S9 0.00444 0.00613 -0.00068
S10 0.00033 0.00048 0.00003
S11 -0.00050 0.00099 -0.00126
S12 0.00086 0.00645 0.00055
S13 -0.00025 0.00000 -0.00009
S14 0.00051 0.00033 -0.00049
S15 0.00410 -0.00217 0.00510
S16 0.00136 -0.00018 0.00082
S17 0.00162 -0.00167 -0.00110
S18 -0.00129 0.00057 0.00084
S19 0.00126 0.00073 0.00116
S20 0.00273 -0.00176 0.00226
S21 0.00113 -0.00021 -0.00051
S22 -0.00043 0.00017 -0.00014
S23 -0.00016 0.00129 -0.00049
S24 0.00006 0.00026 0.00244
S25 0.00043 -0.00037 -0.00069
S26 -0.00034 0.00115 0.00050
S27 -0.00176 0.00003 0.00031
S28 -0.00012 -0.00121 -0.00012
S29 0.00049 -0.00007 0.00039
S30 0.00008 0.00005 0.00006
S31 -0.08916 -0.00156 -0.08670
S32 0.01351 -0.01197 0.00726
S33 -0.00037 0.00083 0.00068
S34 0.00186 0.00013 -0.00008
S35 -0.00181 0.00042 0.00139
S36 0.00071 0.00074 -0.00070
Mn1 -0.00019 0.00019 -0.00241
Mn2 -0.00016 0.00008 -0.00010
Mn3 0.00173 -0.00172 -0.00420
Mn4 -0.00030 -0.00068 0.00055
Mn5 -0.00130 -0.00579 0.00747
Mn6 0.02552 0.01744 0.04142
Mn7 -0.00128 -0.00016 0.00130
Mn8 -0.00098 -0.00153 -0.00112

S31 moved by -0.00461 -0.00298 -0.01396; energy -73788.797800
O1 -0.00007 -0.00092 0.00045
O2 -0.00019 0.00009 -0.00028
O3 -0.00067 -0.00316 -0.00033
O4 -0.00568 -0.00042 0.00492
Si1 0.00066 0.00005 0.00313
Si2 -0.00056 0.00334 0.00247
Si3 -0.00026 0.00270 0.00104
Si4 -0.00287 0.00336 -0.00049
Si5 0.00071 0.00222 0.00339
Si6 -0.00138 -0.00036 0.00043
Si7 0.00222 -0.00202 -0.00176
Si8 0.00121 -0.00045 0.00029
Si9 0.00025 -0.00007 -0.00159
Si10 -0.00022 -0.00118 0.00150
Si11 0.00179 0.00203 0.00083
Si12 -0.03854 0.00601 -0.02393
S1 0.00453 -0.00110 0.00317
S2 -0.00056 0.00115 -0.00165
S3 0.00173 -0.00077 0.00104
S4 0.00063 0.00013 -0.00048
S5 -0.00062 0.00020 -0.00113
S6 -0.00069 -0.00003 0.00060
S7 0.00040 -0.00170 -0.00149
S8 0.00310 -0.00649 -0.00767
S9 -0.00585 -0.00517 -0.00089
S10 0.00010 -0.00095 -0.00135
S11 0.00125 -0.00108 -0.00063
S12 -0.00006 -0.00645 -0.00026
S13 0.00003 0.00059 -0.00129
S14 0.00034 0.00036 -0.00127
S15 -0.00357 0.00140 -0.00190
S16 0.00061 -0.00108 -0.00172
S17 0.00016 0.00013 -0.00060
S18 -0.00170 -0.00096 -0.00294
S19 0.00133 0.00060 0.00059
S20 -0.00350 0.00503 -0.00451
S21 0.00006 0.00111 -0.00046
S22 -0.00070 0.00002 0.00102
S23 0.00022 0.00045 0.00038
S24 -0.00004 -0.00021 -0.00003
S25 0.00062 -0.00044 -0.00179
S26 -0.00045 0.00175 0.00004
S27 -0.00188 -0.00024 -0.00122
S28 -0.00092 -0.00012 0.00106
S29 0.00067 -0.00106 -0.00002
S30 0.00014 -0.00006 0.00060
S31 0.08706 -0.00021 0.08323
S32 -0.01384 0.01387 -0.00856
S33 -0.00068 0.00022 0.00097
S34 -0.00058 -0.00026 0.00109
S35 0.00249 -0.00056 -0.00271
S36 0.00003 -0.00027 -0.00024
Mn1 0.00043 -0.00141 0.00210
Mn2 0.00020 -0.00137 0.00126
Mn3 -0.00112 0.00205 0.00277
Mn4 0.00022 0.00039 -0.00057
Mn5 -0.00041 0.00593 -0.00755
Mn6 -0.02507 -0.01515 -0.03786
Mn7 -0.00058 0.00004 -0.00045
Mn8 0.00010 0.00050 0.00121

S32 moved by 0.01500 0.00002 0.00001; energy -73788.798255
O1 -0.00042 -0.00134 0.00148
O2 -0.00189 -0.00151 0.00268
O3 0.00027 -0.00096 -0.00212
O4 -0.00152 0.00867 -0.00817
Si1 -0.00026 0.00102 0.00279
Si2 0.00020 -0.00106 0.00195
Si3 -0.00001 0.00209 -0.00104
Si4 0.00193 -0.00072 0.00114
Si5 0.00072 -0.00082 -0.00431
Si6 0.00003 0.00105 -0.00128
Si7 0.00031 0.00021 0.00103
Si8 0.00090 -0.00048 -0.00158
Si9 -0.00077 -0.00006 0.00104
Si10 0.00021 -0.00107 0.00082
Si11 -0.00090 -0.00231 0.00272
Si12 0.01812 -0.00282 0.02698
S1 -0.00426 -0.00104 -0.00005
S2 0.00117 0.00195 -0.00213
S3 0.00155 -0.00034 0.00142
S4 0.00063 0.00032 0.00060
S5 -0.00042 0.00019 -0.00044
S6 -0.00032 0.00020 0.00093
S7 0.00013 0.00040 -0.00175
S8 0.00007 0.00063 0.00016
S9 -0.00035 0.00091 -0.00063
S10 0.00037 -0.00032 -0.00091
S11 0.00014 -0.00041 -0.00142
S12 0.01399 -0.01166 0.00761
S13 -0.00034 0.00026 -0.00070
S14 0.00041 0.00028 -0.00075
S15 0.00745 -0.01807 0.00432
S16 0.00139 -0.00054 -0.00120
S17 0.00106 -0.00095 -0.00091
S18 -0.00126 -0.00022 0.00152
S19 0.00120 0.00056 0.00079
S20 0.00012 0.00100 -0.00041
S21 0.00085 0.00031 -0.00066
S22 -0.00070 0.00003 0.00025
S23 -0.00026 0.00100 0.00012
S24 0.00003 -0.00016 0.00154
S25 0.00061 -0.00028 -0.00121
S26 -0.00051 0.00181 0.00009
S27 -0.00177 0.00014 -0.00033
S28 -0.00047 -0.00089 0.00018
S29 0.00045 -0.00021 0.00014
S30 0.00009 0.00004 0.00026
S31 0.01071 -0.00528 0.01218
S32 -0.04394 0.03479 -0.04117
S33 -0.00044 0.00058 0.00070
S34 0.00083 -0.00015 0.00051
S35 0.00084 -0.00068 -0.00080
S36 0.00043 0.00040 -0.00041
Mn1 0.00003 -0.00046 -0.00054
Mn2 0.00013 -0.00122 0.00098
Mn3 0.00023 -0.00004 -0.00091
Mn4 -0.00012 -0.00005 -0.00002
Mn5 -0.00312 -0.00073 0.00021
Mn6 -0.00196 -0.00092 -0.00112
Mn7 -0.00083 0.00002 0.00033
Mn8 -0.00072 -0.00111 -0.00052

S32 moved by -0.01500 -0.00002 -0.00001; energy -73788.798255
O1 -0.00035 -0.00133 0.00105
O2 -0.00021 -0.00058 0.00002
O3 -0.00020 -0.00138 -0.00120
O4 0.00346 -0.00373 0.00085
Si1 0.00070 -0.00184 0.00067
Si2 0.00056 -0.00036 0.00204
Si3 0.00009 0.00220 -0.00033
Si4 -0.00059 0.00067 0.00215
Si5 0.00102 0.00333 0.00207
Si6 -0.00127 -0.00007 -0.00046
Si7 0.00118 -0.00071 0.00042
Si8 0.00113 0.00009 -0.00027
Si9 -0.00065 -0.00078 -0.00093
Si10 -0.00011 -0.00130 0.00004
Si11 0.00056 -0.00119 0.00275
Si12 -0.02318 0.00038 -0.02603
S1 0.00516 0.00077 0.00060
S2 -0.00308 -0.00161 0.00108
S3 0.00160 -0.00040 0.00128
S4 0.00053 0.00025 0.00036
S5 -0.00043 0.00018 -0.00064
S6 -0.00046 0.00023 0.00093
S7 0.00028 0.00015 -0.00205
S8 0.00089 -0.00016 -0.00011
S9 -0.00109 -0.00001 -0.00094
S10 0.00004 -0.00014 -0.00042
S11 0.00060 0.00031 -0.00047
S12 -0.01320 0.01114 -0.00749
S13 0.00012 0.00034 -0.00068
S14 0.00043 0.00040 -0.00101
S15 -0.00678 0.01751 -0.00126
S16 0.00057 -0.00072 0.00029
S17 0.00071 -0.00058 -0.00079
S18 -0.00175 -0.00016 -0.00366
S19 0.00138 0.00078 0.00096
S20 -0.00093 0.00230 -0.00190
S21 0.00033 0.00059 -0.00031
S22 -0.00043 0.00016 0.00063
S23 0.00033 0.00073 -0.00022
S24 0.00000 0.00024 0.00090
S25 0.00044 -0.00053 -0.00126
S26 -0.00028 0.00109 0.00046
S27 -0.00187 -0.00035 -0.00058
S28 -0.00058 -0.00043 0.00077
S29 0.00071 -0.00091 0.00024
S30 0.00013 -0.00006 0.00040
S31 -0.01057 0.00427 -0.01219
S32 0.04406 -0.03253 0.04123
S33 -0.00061 0.00046 0.00095
S34 0.00043 0.00002 0.00050
S35 -0.00017 0.00055 -0.00053
S36 0.00030 0.00006 -0.00052
Mn1 0.00021 -0.00077 0.00025
Mn2 -0.00008 -0.00009 0.00018
Mn3 0.00037 0.00039 -0.00050
Mn4 0.00006 -0.00024 0.00000
Mn5 0.00152 0.00116 -0.00063
Mn6 0.00020 0.00230 0.00217
Mn7 -0.00103 -0.00014 0.00051
Mn8 -0.00017 0.00008 0.00061

S32 moved by 0.00211 0.01485 -0.00001; energy -73788.797062
O1 -0.00025 -0.00111 0.00111
O2 0.00036 -0.00014 -0.00037
O3 -0.00018 -0.00151 -0.00098
O4 0.00494 0.01246 -0.02235
Si1 0.00127 0.00115 0.00226
Si2 0.00015 0.00050 0.00183
Si3 0.00002 0.00183 -0.00057
Si4 -0.00218 0.00021 0.00114
Si5 -0.00186 0.00238 0.00705
Si6 -0.00112 0.00006 -0.00001
Si7 0.00030 -0.00105 0.00096
Si8 0.00081 -0.00045 -0.00077
Si9 -0.00037 -0.00110 -0.00096
Si10 0.00173 -0.00235 0.00123
Si11 -0.00257 -0.00779 0.00462
Si12 0.00058 0.02065 0.02468
S1 0.00199 0.00269 0.00660
S2 0.00027 0.00032 -0.00141
S3 0.00165 -0.00041 0.00121
S4 0.00053 0.00024 0.00044
S5 -0.00048 0.00024 -0.00049
S6 -0.00045 0.00006 0.00093
S7 0.00050 -0.00006 -0.00204
S8 0.00097 -0.00050 -0.00045
S9 -0.00128 -0.00074 -0.00069
S10 0.00006 -0.00029 -0.00067
S11 0.00093 0.00072 -0.00031
S12 0.00885 0.17300 -0.01515
S13 -0.00021 0.00021 -0.00095
S14 0.00020 0.00044 -0.00110
S15 -0.03496 0.00581 -0.00586
S16 0.00079 -0.00113 -0.00102
S17 0.00082 -0.00040 -0.00096
S18 -0.00067 -0.00125 -0.00156
S19 0.00116 0.00093 0.00075
S20 -0.00070 0.00221 -0.00185
S21 0.00094 0.00061 -0.00019
S22 -0.00044 0.00036 0.00076
S23 0.00016 0.00100 -0.00036
S24 -0.00044 0.00020 0.00107
S25 0.00054 -0.00024 -0.00164
S26 -0.00065 0.00383 -0.00093
S27 -0.00181 0.00001 -0.00064
S28 -0.00039 -0.00016 0.00084
S29 0.00033 0.00163 0.00093
S30 0.00052 -0.00016 0.00000
S31 -0.00871 -0.00395 -0.00818
S32 0.02888 -0.21199 0.01323
S33 -0.00048 0.00145 0.00022
S34 0.00105 0.00040 0.00037
S35 -0.00049 -0.00100 -0.00039
S36 0.00047 0.00124 -0.00035
Mn1 0.00021 -0.00069 0.00053
Mn2 -0.00006 -0.00066 0.00131
Mn3 0.00023 0.00073 -0.00040
Mn4 -0.00019 -0.00078 0.00002
Mn5 0.00023 0.00202 -0.00187
Mn6 0.00025 0.00174 0.00252
Mn7 -0.00088 -0.00103 -0.00041
Mn8 -0.00085 -0.00045 -0.00077

S32 moved by -0.00211 -0.01485 0.00001; energy -73788.797097
O1 -0.00053 -0.00157 0.00143
O2 -0.00246 -0.00196 0.00310
O3 0.00026 -0.00082 -0.00234
O4 -0.00311 -0.00768 0.01537
Si1 -0.00085 -0.00200 0.00119
Si2 0.00062 -0.00192 0.00216
Si3 0.00006 0.00247 -0.00080
Si4 0.00345 -0.00027 0.00214
Si5 0.00354 0.00008 -0.00926
Si6 -0.00012 0.00095 -0.00176
Si7 0.00119 0.00055 0.00048
Si8 0.00122 0.00007 -0.00108
Si9 -0.00106 0.00025 0.00108
Si10 -0.00165 -0.00002 -0.00036
Si11 0.00223 0.00432 0.00086
Si12 -0.00539 -0.02306 -0.02347
S1 -0.00108 -0.00283 -0.00585
S2 -0.00223 -0.00003 0.00038
S3 0.00151 -0.00034 0.00149
S4 0.00064 0.00034 0.00052
S5 -0.00037 0.00014 -0.00058
S6 -0.00033 0.00037 0.00093
S7 -0.00008 0.00061 -0.00176
S8 -0.00001 0.00098 0.00051
S9 -0.00016 0.00165 -0.00088
S10 0.00037 -0.00018 -0.00065
S11 -0.00017 -0.00079 -0.00155
S12 -0.01015 -0.16078 0.01305
S13 -0.00001 0.00037 -0.00043
S14 0.00064 0.00024 -0.00067
S15 0.03504 -0.00640 0.00896
S16 0.00120 -0.00013 0.00012
S17 0.00095 -0.00113 -0.00073
S18 -0.00231 0.00087 -0.00051
S19 0.00142 0.00040 0.00099
S20 -0.00012 0.00109 -0.00046
S21 0.00024 0.00029 -0.00079
S22 -0.00070 -0.00017 0.00012
S23 -0.00009 0.00072 0.00026
S24 0.00048 -0.00013 0.00136
S25 0.00051 -0.00058 -0.00084
S26 -0.00013 -0.00093 0.00148
S27 -0.00183 -0.00023 -0.00027
S28 -0.00066 -0.00115 0.00012
S29 0.00082 -0.00281 -0.00057
S30 -0.00030 0.00015 0.00067
S31 0.00872 0.00316 0.00790
S32 -0.02604 0.20136 -0.01172
S33 -0.00057 -0.00042 0.00144
S34 0.00020 -0.00053 0.00063
S35 0.00117 0.00087 -0.00094
S36 0.00026 -0.00078 -0.00059
Mn1 0.00003 -0.00054 -0.00083
Mn2 0.00011 -0.00064 -0.00014
Mn3 0.00037 -0.00038 -0.00102
Mn4 0.00013 0.00048 -0.00004
Mn5 -0.00181 -0.00159 0.00146
Mn6 -0.00202 -0.00035 -0.00148
Mn7 -0.00097 0.00091 0.00126
Mn8 -0.00003 -0.00057 0.00088

S32 moved by 0.00461 0.00298 0.01396; energy -73788.797042
O1 -0.00046 -0.00136 0.00161
O2 -0.00221 -0.00255 0.00465
O3 0.00067 -0.00078 -0.00244
O4 -0.00038 -0.00507 0.00058
Si1 0.00003 -0.00083 0.00136
Si2 -0.00081 -0.00067 0.00194
Si3 0.00012 0.00107 -0.00217
Si4 -0.00710 -0.00262 -0.00044
Si5 0.00027 -0.00502 -0.00797
Si6 0.00018 0.00252 -0.00328
Si7 0.00047 0.00017 0.00073
Si8 0.00102 -0.00007 -0.00088
Si9 -0.00042 -0.00017 0.00143
Si10 0.00014 -0.00037 -0.00010
Si11 0.00129 0.00024 0.00174
Si12 0.02565 0.01540 0.15189
S1 0.00612 0.00602 0.01472
S2 -0.00139 0.00044 -0.00086
S3 0.00180 -0.00032 0.00127
S4 0.00055 0.00048 0.00100
S5 -0.00042 0.00032 0.00014
S6 -0.00036 0.00013 0.00097
S7 0.00155 0.00051 -0.00196
S8 0.00143 0.00004 0.00106
S9 -0.00015 0.00056 -0.00108
S10 0.00008 0.00054 0.00040
S11 0.00123 0.00200 0.00115
S12 0.00109 0.01587 0.02174
S13 -0.00038 -0.00019 -0.00006
S14 0.00068 0.00027 -0.00033
S15 0.00921 -0.00494 0.00522
S16 0.00171 0.00034 0.00040
S17 0.00089 -0.00086 -0.00063
S18 0.00056 -0.00026 0.00540
S19 0.00125 0.00040 0.00103
S20 0.00005 0.00098 -0.00037
S21 0.00041 0.00023 -0.00076
S22 -0.00103 0.00022 -0.00007
S23 -0.00019 0.00085 -0.00004
S24 0.00030 0.00001 0.00127
S25 0.00044 -0.00057 -0.00118
S26 -0.00051 0.00043 0.00006
S27 -0.00187 -0.00034 -0.00035
S28 -0.00058 -0.00094 0.00017
S29 0.00048 -0.00021 0.00018
S30 -0.00016 0.00020 0.00029
S31 0.00874 -0.00531 0.00786
S32 -0.04595 -0.01317 -0.20444
S33 -0.00048 0.00033 0.00119
S34 0.00057 -0.00021 0.00060
S35 0.00103 0.00024 -0.00081
S36 0.00027 -0.00015 -0.00051
Mn1 0.00027 -0.00024 -0.00111
Mn2 0.00052 0.00011 0.00018
Mn3 0.00036 -0.00017 -0.00265
Mn4 0.00035 -0.00085 0.00024
Mn5 -0.00240 -0.00081 0.00239
Mn6 -0.00223 -0.00033 -0.00052
Mn7 -0.00110 0.00008 0.00140
Mn8 -0.00115 -0.00160 -0.00131

S32 moved by -0.00461 -0.00298 -0.01396; energy -73788.797103
O1 -0.00031 -0.00131 0.00093
O2 0.00007 0.00042 -0.00188
O3 -0.00058 -0.00155 -0.00090
O4 0.00227 0.00981 -0.00757
Si1 0.00038 -0.00006 0.00209
Si2 0.00155 -0.00075 0.00205
Si3 -0.00005 0.00323 0.00078
Si4 0.00831 0.00254 0.00369
Si5 0.00143 0.00747 0.00559
Si6 -0.00141 -0.00149 0.00149
Si7 0.00102 -0.00066 0.00071
Si8 0.00101 -0.00031 -0.00097
Si9 -0.00101 -0.00066 -0.00129
Si10 -0.00006 -0.00200 0.00096
Si11 -0.00160 -0.00368 0.00368
Si12 -0.02857 -0.01872 -0.14021
S1 -0.00517 -0.00604 -0.01369
S2 -0.00062 -0.00017 -0.00014
S3 0.00136 -0.00043 0.00143
S4 0.00062 0.00010 -0.00003
S5 -0.00043 0.00006 -0.00121
S6 -0.00042 0.00030 0.00089
S7 -0.00111 0.00005 -0.00184
S8 -0.00046 0.00044 -0.00098
S9 -0.00128 0.00035 -0.00049
S10 0.00037 -0.00101 -0.00174
S11 -0.00047 -0.00205 -0.00300
S12 -0.00071 -0.01650 -0.02156
S13 0.00016 0.00077 -0.00131
S14 0.00017 0.00041 -0.00143
S15 -0.00833 0.00418 -0.00191
S16 0.00029 -0.00158 -0.00128
S17 0.00088 -0.00068 -0.00105
S18 -0.00364 -0.00007 -0.00772
S19 0.00133 0.00093 0.00071
S20 -0.00086 0.00231 -0.00192
S21 0.00077 0.00067 -0.00022
S22 -0.00011 -0.00004 0.00094
S23 0.00025 0.00088 -0.00006
S24 -0.00027 0.00007 0.00117
S25 0.00061 -0.00024 -0.00130
S26 -0.00027 0.00246 0.00048
S27 -0.00178 0.00012 -0.00056
S28 -0.00046 -0.00038 0.00078
S29 0.00069 -0.00092 0.00019
S30 0.00038 -0.00021 0.00037
S31 -0.00846 0.00428 -0.00785
S32 0.04427 0.01667 0.19286
S33 -0.00057 0.00071 0.00048
S34 0.00068 0.00007 0.00041
S35 -0.00034 -0.00036 -0.00053
S36 0.00046 0.00059 -0.00043
Mn1 -0.00003 -0.00099 0.00079
Mn2 -0.00048 -0.00139 0.00098
Mn3 0.00024 0.00052 0.00118
Mn4 -0.00041 0.00056 -0.00026
Mn5 0.00078 0.00121 -0.00276
Mn6 0.00044 0.00169 0.00155
Mn7 -0.00074 -0.00018 -0.00054
Mn8 0.00026 0.00056 0.00143

S33 moved by 0.01500 0.00002 0.00001; energy -73788.798256
O1 -0.00051 -0.00131 0.00170
O2 -0.00207 -0.00179 0.00305
O3 0.00007 -0.00090 -0.00180
O4 -0.00175 0.00569 -0.00679
Si1 -0.00020 -0.00032 0.00163
Si2 0.00033 -0.00064 0.00256
Si3 -0.00064 0.00185 -0.00132
Si4 0.00102 0.00019 0.00121
Si5 0.00144 0.00195 -0.00153
Si6 -0.00085 -0.00235 -0.00682
Si7 -0.00250 -0.00105 0.00168
Si8 0.00134 -0.00001 -0.00142
Si9 -0.00060 -0.00131 -0.00027
Si10 -0.00013 -0.00172 0.00030
Si11 0.01960 -0.00109 0.01503
Si12 -0.00283 -0.00183 0.00058
S1 0.00039 -0.00018 0.00054
S2 -0.00088 0.00003 -0.00039
S3 0.00139 -0.00079 0.00144
S4 0.00092 0.00038 0.00061
S5 0.00030 0.00008 -0.00049
S6 -0.00041 0.00059 0.00084
S7 0.00008 0.00016 -0.00186
S8 0.00030 0.00024 0.00010
S9 -0.00072 0.00028 -0.00090
S10 0.00043 -0.00014 -0.00048
S11 0.00008 0.00047 -0.00074
S12 0.00039 0.00009 0.00009
S13 0.00140 0.00105 0.00007
S14 0.00817 -0.01748 0.00591
S15 0.00025 -0.00047 0.00179
S16 0.00100 -0.00069 -0.00044
S17 0.00265 0.00213 -0.00114
S18 -0.00159 -0.00034 -0.00103
S19 0.00116 0.00118 0.00163
S20 0.00061 0.00120 -0.00158
S21 0.00061 0.00051 -0.00051
S22 -0.00108 0.00038 0.00059
S23 0.00004 0.00088 0.00006
S24 0.00003 0.00004 0.00139
S25 0.00048 -0.00031 -0.00119
S26 -0.00054 0.00164 0.00008
S27 -0.00168 0.00007 -0.00070
S28 -0.00008 -0.00005 0.00066
S29 0.00047 -0.00021 0.00052
S30 0.01737 -0.00482 0.00542
S31 0.00011 -0.00044 0.00006
S32 0.00002 0.00087 -0.00055
S33 -0.04331 0.02373 -0.02008
S34 0.00429 0.00198 0.00980
S35 0.00044 -0.00018 -0.00065
S36 -0.00362 -0.00495 -0.00609
Mn1 -0.00083 -0.00085 0.00131
Mn2 -0.00034 -0.00070 0.00015
Mn3 0.00040 0.00028 -0.00045
Mn4 0.00074 -0.00068 -0.00227
Mn5 -0.00090 0.00037 -0.00026
Mn6 -0.00109 0.00102 0.00038
Mn7 0.00114 -0.00125 0.00061
Mn8 -0.00034 -0.00046 -0.00005

S33 moved by -0.01500 -0.00002 -0.00001; energy -73788.798272
O1 -0.00028 -0.00137 0.00084
O2 -0.00002 -0.00031 -0.00033
O3 0.00001 -0.00143 -0.00153
O4 0.00377 -0.00084 -0.00051
Si1 0.00063 -0.00055 0.00183
Si2 0.00042 -0.00078 0.00143
Si3 0.00073 0.00244 -0.00007
Si4 0.00028 -0.00024 0.00206
Si5 0.00028 0.00052 -0.00070
Si6 -0.00039 0.00333 0.00508
Si7 0.00398 0.00053 -0.00021
Si8 0.00069 -0.00038 -0.00044
Si9 -0.00082 0.00046 0.00039
Si10 0.00022 -0.00065 0.00057
Si11 -0.01979 -0.00194 -0.00843
Si12 -0.00178 -0.00037 0.00113
S1 0.00054 -0.00005 0.00009
S2 -0.00112 0.00025 -0.00062
S3 0.00176 0.00003 0.00126
S4 0.00026 0.00021 0.00036
S5 -0.00115 0.00033 -0.00058
S6 -0.00038 -0.00015 0.00102
S7 0.00034 0.00039 -0.00194
S8 0.00065 0.00023 -0.00004
S9 -0.00072 0.00063 -0.00067
S10 -0.00001 -0.00033 -0.00085
S11 0.00067 -0.00054 -0.00113
S12 0.00045 -0.00003 0.00022
S13 -0.00161 -0.00046 -0.00145
S14 -0.00735 0.01791 -0.00754
S15 0.00033 -0.00034 0.00142
S16 0.00098 -0.00056 -0.00045
S17 -0.00095 -0.00375 -0.00056
S18 -0.00140 -0.00005 -0.00107
S19 0.00142 0.00015 0.00010
S20 -0.00143 0.00209 -0.00073
S21 0.00058 0.00039 -0.00046
S22 -0.00006 -0.00018 0.00029
S23 0.00002 0.00086 -0.00016
S24 0.00000 0.00003 0.00105
S25 0.00057 -0.00050 -0.00128
S26 -0.00025 0.00127 0.00046
S27 -0.00196 -0.00028 -0.00021
S28 -0.00097 -0.00126 0.00030
S29 0.00069 -0.00093 -0.00014
S30 -0.01723 0.00530 -0.00474
S31 -0.00008 -0.00043 -0.00021
S32 -0.00015 0.00080 -0.00057
S33 0.04230 -0.02327 0.02055
S34 -0.00309 -0.00211 -0.00890
S35 0.00023 0.00005 -0.00068
S36 0.00433 0.00542 0.00515
Mn1 0.00108 -0.00039 -0.00161
Mn2 0.00039 -0.00060 0.00102
Mn3 0.00019 0.00006 -0.00096
Mn4 -0.00080 0.00041 0.00227
Mn5 -0.00070 0.00005 -0.00016
Mn6 -0.00070 0.00036 0.00065
Mn7 -0.00300 0.00113 0.00023
Mn8 -0.00055 -0.00057 0.00014

S33 moved by 0.00211 0.01485 -0.00001; energy -73788.797188
O1 -0.00029 -0.00083 0.00138
O2 0.00041 -0.00045 -0.00002
O3 0.00006 -0.00109 -0.00153
O4 0.00589 0.00943 -0.02373
Si1 0.00031 -0.00047 0.00197
Si2 0.00048 -0.00124 0.00142
Si3 -0.00013 0.00164 -0.00014
Si4 0.00077 -0.00129 0.00051
Si5 0.00071 0.00111 -0.00050
Si6 -0.00134 0.00100 0.00603
Si7 0.00153 0.00168 -0.00064
Si8 0.00123 -0.00075 -0.00108
Si9 -0.00082 -0.00031 -0.00013
Si10 0.00062 -0.00080 0.00054
Si11 0.00411 0.03327 0.05414
Si12 -0.00673 -0.00777 0.00259
S1 0.00062 0.00081 0.00105
S2 -0.00101 0.00022 -0.00069
S3 0.00168 -0.00013 0.00177
S4 0.00071 0.00061 0.00071
S5 -0.00055 0.00070 -0.00158
S6 -0.00052 0.00020 0.00097
S7 0.00018 0.00059 -0.00171
S8 0.00018 0.00113 0.00022
S9 -0.00065 0.00085 -0.00056
S10 0.00017 -0.00026 -0.00077
S11 -0.00015 0.00152 -0.00002
S12 0.00080 -0.00012 -0.00017
S13 -0.00106 0.00005 -0.00148
S14 -0.02843 0.00525 -0.00409
S15 0.00005 -0.00040 0.00136
S16 0.00100 -0.00058 -0.00067
S17 0.00241 -0.00023 0.00050
S18 -0.00150 -0.00018 -0.00126
S19 0.00122 0.00012 -0.00049
S20 -0.00129 0.00085 -0.00091
S21 0.00051 0.00053 -0.00042
S22 -0.00033 -0.00010 0.00067
S23 0.00008 0.00079 -0.00003
S24 0.00004 0.00020 0.00133
S25 0.00032 -0.00043 -0.00127
S26 -0.00041 0.00138 0.00045
S27 -0.00235 -0.00013 -0.00011
S28 -0.00084 -0.00102 0.00078
S29 0.00054 -0.00081 -0.00005
S30 0.00574 0.14022 -0.03298
S31 0.00103 0.00011 -0.00018
S32 0.00000 0.00177 -0.00098
S33 0.01567 -0.18929 -0.00471
S34 0.00070 -0.00412 0.00105
S35 0.00037 -0.00008 -0.00087
S36 0.00000 0.00413 0.00367
Mn1 0.00131 0.00046 -0.00026
Mn2 0.00060 -0.00040 0.00088
Mn3 0.00043 -0.00016 -0.00042
Mn4 0.00040 0.00249 -0.00028
Mn5 -0.00102 -0.00020 0.00001
Mn6 -0.00115 0.00035 0.00021
Mn7 -0.00189 0.00059 0.00026
Mn8 -0.00041 -0.00046 0.00023

S33 moved by -0.00211 -0.01485 0.00001; energy -73788.797128
O1 -0.00050 -0.00184 0.00118
O2 -0.00250 -0.00164 0.00272
O3 0.00002 -0.00123 -0.00180
O4 -0.00387 -0.00457 0.01626
Si1 0.00012 -0.00038 0.00149
Si2 0.00027 -0.00018 0.00257
Si3 0.00021 0.00262 -0.00123
Si4 0.00053 0.00122 0.00278
Si5 0.00101 0.00135 -0.00172
Si6 0.00014 -0.00003 -0.00778
Si7 -0.00008 -0.00218 0.00210
Si8 0.00081 0.00037 -0.00080
Si9 -0.00061 -0.00055 0.00025
Si10 -0.00053 -0.00158 0.00034
Si11 -0.00438 -0.03629 -0.04852
Si12 0.00214 0.00558 -0.00087
S1 0.00031 -0.00104 -0.00043
S2 -0.00098 0.00006 -0.00032
S3 0.00148 -0.00060 0.00095
S4 0.00046 -0.00002 0.00027
S5 -0.00030 -0.00031 0.00046
S6 -0.00027 0.00023 0.00088
S7 0.00024 -0.00004 -0.00208
S8 0.00078 -0.00064 -0.00016
S9 -0.00079 0.00006 -0.00101
S10 0.00025 -0.00020 -0.00056
S11 0.00091 -0.00162 -0.00188
S12 0.00004 0.00018 0.00048
S13 0.00087 0.00055 0.00013
S14 0.02948 -0.00472 0.00242
S15 0.00052 -0.00040 0.00186
S16 0.00098 -0.00068 -0.00023
S17 -0.00063 -0.00136 -0.00221
S18 -0.00149 -0.00021 -0.00084
S19 0.00136 0.00121 0.00221
S20 0.00048 0.00243 -0.00140
S21 0.00067 0.00037 -0.00055
S22 -0.00080 0.00029 0.00022
S23 -0.00002 0.00095 -0.00007
S24 -0.00001 -0.00012 0.00111
S25 0.00072 -0.00039 -0.00120
S26 -0.00039 0.00154 0.00009
S27 -0.00129 -0.00009 -0.00081
S28 -0.00020 -0.00028 0.00018
S29 0.00062 -0.00032 0.00043
S30 -0.00333 -0.15005 0.03740
S31 -0.00099 -0.00098 0.00003
S32 -0.00014 -0.00009 -0.00014
S33 -0.01941 0.20015 0.00260
S34 0.00054 0.00403 0.00003
S35 0.00031 -0.00006 -0.00046
S36 0.00083 -0.00378 -0.00470
Mn1 -0.00108 -0.00170 -0.00002
Mn2 -0.00055 -0.00090 0.00027
Mn3 0.00017 0.00050 -0.00100
Mn4 -0.00049 -0.00290 0.00025
Mn5 -0.00058 0.00062 -0.00042
Mn6 -0.00064 0.00103 0.00083
Mn7 0.00005 -0.00072 0.00057
Mn8 -0.00048 -0.00057 -0.00014

S33 moved by 0.00461 0.00298 0.01396; energy -73788.797142
O1 -0.00043 -0.00067 0.00176
O2 -0.00188 -0.00334 0.00499
O3 0.00054 -0.00064 -0.00190
O4 0.00016 -0.00379 0.00102
Si1 0.00070 0.00014 0.00085
Si2 0.00044 -0.00084 0.00288
Si3 -0.00022 0.00167 -0.00008
Si4 0.00099 0.00012 0.00207
Si5 0.00150 0.00373 -0.00333
Si6 -0.00276 -0.00406 -0.01041
Si7 -0.00295 -0.00261 0.00637
Si8 0.00152 -0.00151 -0.00239
Si9 -0.00178 -0.00074 -0.00068
Si10 -0.00082 -0.00176 -0.00140
Si11 0.01100 0.04314 0.13971
Si12 -0.00018 0.00128 -0.00028
S1 0.00029 -0.00054 0.00023
S2 -0.00093 -0.00025 0.00014
S3 0.00164 0.00000 0.00111
S4 0.00089 0.00088 0.00100
S5 -0.00026 -0.00086 -0.00061
S6 -0.00027 0.00020 0.00079
S7 0.00013 0.00038 -0.00215
S8 0.00023 0.00043 -0.00027
S9 -0.00077 0.00034 -0.00096
S10 0.00013 -0.00039 -0.00072
S11 0.00004 0.00087 -0.00131
S12 0.00017 0.00023 0.00021
S13 0.00306 0.00103 0.00179
S14 0.00989 -0.00416 0.00383
S15 0.00048 -0.00057 0.00218
S16 0.00061 -0.00100 0.00006
S17 0.00123 0.00002 -0.00333
S18 -0.00150 -0.00077 -0.00088
S19 0.00173 0.00164 0.00242
S20 0.00044 0.00181 -0.00317
S21 0.00057 0.00054 -0.00037
S22 0.00066 0.00065 0.00067
S23 0.00018 0.00074 0.00012
S24 0.00021 0.00040 0.00179
S25 0.00023 -0.00015 -0.00069
S26 -0.00077 0.00200 0.00198
S27 -0.00193 0.00041 0.00045
S28 0.00024 -0.00004 -0.00016
S29 0.00063 -0.00032 0.00175
S30 0.00204 -0.00915 0.02567
S31 -0.00038 -0.00059 0.00006
S32 -0.00015 0.00048 -0.00014
S33 -0.02768 -0.03212 -0.18960
S34 0.00670 0.00165 0.00922
S35 0.00038 -0.00046 -0.00015
S36 0.00071 0.00793 0.01060
Mn1 0.00082 -0.00085 0.00043
Mn2 0.00010 -0.00098 -0.00099
Mn3 0.00031 0.00050 -0.00005
Mn4 -0.00122 -0.00003 0.00257
Mn5 -0.00078 0.00047 -0.00081
Mn6 -0.00107 0.00063 0.00109
Mn7 -0.00234 -0.00109 -0.00262
Mn8 -0.00050 -0.00004 -0.00043

S33 moved by -0.00461 -0.00298 -0.01396; energy -73788.797065
O1 -0.00036 -0.00200 0.00080
O2 -0.00019 0.00127 -0.00232
O3 -0.00046 -0.00169 -0.00143
O4 0.00183 0.00881 -0.00871
Si1 -0.00028 -0.00100 0.00262
Si2 0.00031 -0.00059 0.00110
Si3 0.00026 0.00263 -0.00131
Si4 0.00030 -0.00019 0.00118
Si5 0.00021 -0.00128 0.00113
Si6 0.00152 0.00510 0.00880
Si7 0.00448 0.00217 -0.00501
Si8 0.00052 0.00113 0.00053
Si9 0.00036 -0.00012 0.00081
Si10 0.00093 -0.00060 0.00230
Si11 -0.01162 -0.04820 -0.14486
Si12 -0.00445 -0.00351 0.00205
S1 0.00066 0.00032 0.00039
S2 -0.00106 0.00053 -0.00115
S3 0.00153 -0.00075 0.00160
S4 0.00028 -0.00028 -0.00003
S5 -0.00058 0.00125 -0.00045
S6 -0.00052 0.00024 0.00107
S7 0.00029 0.00018 -0.00164
S8 0.00073 0.00005 0.00034
S9 -0.00067 0.00057 -0.00061
S10 0.00030 -0.00007 -0.00060
S11 0.00071 -0.00094 -0.00055
S12 0.00066 -0.00018 0.00010
S13 -0.00332 -0.00044 -0.00321
S14 -0.00933 0.00476 -0.00570
S15 0.00010 -0.00024 0.00103
S16 0.00138 -0.00024 -0.00097
S17 0.00058 -0.00155 0.00168
S18 -0.00149 0.00039 -0.00123
S19 0.00085 -0.00033 -0.00069
S20 -0.00126 0.00147 0.00090
S21 0.00062 0.00036 -0.00060
S22 -0.00180 -0.00047 0.00022
S23 -0.00011 0.00100 -0.00023
S24 -0.00018 -0.00033 0.00065
S25 0.00081 -0.00067 -0.00179
S26 -0.00002 0.00090 -0.00145
S27 -0.00173 -0.00064 -0.00135
S28 -0.00129 -0.00128 0.00113
S29 0.00054 -0.00081 -0.00139
S30 -0.00146 0.00938 -0.02500
S31 0.00042 -0.00027 -0.00022
S32 0.00001 0.00120 -0.00100
S33 0.02689 0.03461 0.20273
S34 -0.00572 -0.00181 -0.00852
S35 0.00030 0.00032 -0.00119
S36 0.00013 -0.00770 -0.01173
Mn1 -0.00057 -0.00036 -0.00073
Mn2 -0.00004 -0.00031 0.00218
Mn3 0.00029 -0.00015 -0.00138
Mn4 0.00115 -0.00027 -0.00266
Mn5 -0.00083 -0.00006 0.00041
Mn6 -0.00072 0.00075 -0.00007
Mn7 0.00049 0.00099 0.00349
Mn8 -0.00038 -0.00099 0.00054

S34 moved by 0.01500 0.00002 0.00001; energy -73788.796820
O1 -0.00071 -0.00159 0.00146
O2 -0.00096 -0.00148 0.00189
O3 -0.00029 0.00190 -0.00154
O4 0.02553 0.02217 -0.00806
Si1 0.00030 -0.00031 0.00174
Si2 -0.00171 -0.00184 0.00315
Si3 0.00075 0.00223 -0.00054
Si4 -0.00077 0.00053 0.00101
Si5 0.00122 0.00149 -0.00122
Si6 -0.00238 0.00075 -0.00262
Si7 0.04602 0.01870 -0.03050
Si8 0.00137 -0.00007 -0.00151
Si9 0.00615 -0.00877 -0.00462
Si10 -0.00170 -0.00133 0.00176
Si11 0.11219 -0.00741 0.04414
Si12 -0.00823 -0.00846 0.00479
S1 0.00139 0.00095 0.00071
S2 -0.00093 0.00012 -0.00049
S3 0.00176 -0.00077 0.00136
S4 0.00030 0.00045 0.00045
S5 -0.00037 0.00036 -0.00074
S6 -0.00058 0.00046 0.00067
S7 0.00097 0.00007 -0.00185
S8 0.00155 -0.00070 0.00007
S9 0.00005 -0.00032 -0.00067
S10 0.00009 -0.00030 -0.00071
S11 0.00067 -0.00105 -0.00039
S12 0.00080 -0.00004 0.00000
S13 0.00125 0.00059 -0.00095
S14 0.00134 0.00002 -0.00010
S15 0.00005 -0.00051 0.00162
S16 0.00079 -0.00067 -0.00039
S17 -0.00320 0.00174 -0.00319
S18 -0.00154 -0.00016 -0.00110
S19 0.00170 0.00063 0.00085
S20 0.00776 0.00203 -0.01702
S21 0.00078 0.00104 -0.00077
S22 -0.00478 0.00088 0.00048
S23 -0.00044 0.00099 0.00121
S24 -0.00013 0.00008 0.00145
S25 0.00133 -0.00040 -0.00263
S26 0.00025 0.00117 -0.00100
S27 -0.00183 -0.00008 -0.00078
S28 0.01624 0.01622 0.00174
S29 0.00083 -0.00086 -0.00318
S30 -0.00071 0.00133 0.00054
S31 0.00329 0.00005 0.00005
S32 0.00013 0.00125 -0.00077
S33 0.00318 0.00007 0.00643
S34 -0.23721 -0.03362 0.00322
S35 0.00029 -0.00003 -0.00059
S36 0.02058 -0.01359 0.00292
Mn1 0.00174 -0.00251 0.00355
Mn2 -0.00054 -0.00065 0.00103
Mn3 0.00008 0.00045 -0.00063
Mn4 0.00583 0.00270 -0.00260
Mn5 -0.00132 0.00027 -0.00054
Mn6 -0.00344 0.00492 -0.00085
Mn7 0.00522 0.00184 0.00400
Mn8 0.00000 -0.00095 0.00022

S34 moved by -0.01500 -0.00002 -0.00001; energy -73788.796840
O1 -0.00007 -0.00108 0.00107
O2 -0.00113 -0.00062 0.00082
O3 0.00038 -0.00423 -0.00178
O4 -0.02282 -0.01680 0.00076
Si1 0.00012 -0.00054 0.00172
Si2 0.00246 0.00041 0.00083
Si3 -0.00068 0.00206 -0.00083
Si4 0.00206 -0.00060 0.00225
Si5 0.00050 0.00097 -0.00099
Si6 0.00112 0.00026 0.00086
Si7 -0.04649 -0.02091 0.03464
Si8 0.00065 -0.00031 -0.00035
Si9 -0.00763 0.00791 0.00472
Si10 0.00178 -0.00106 -0.00090
Si11 -0.10382 0.00446 -0.03495
Si12 0.00361 0.00622 -0.00306
S1 -0.00045 -0.00115 -0.00009
S2 -0.00106 0.00016 -0.00052
S3 0.00140 0.00001 0.00134
S4 0.00087 0.00012 0.00051
S5 -0.00048 0.00002 -0.00034
S6 -0.00020 -0.00002 0.00119
S7 -0.00055 0.00048 -0.00194
S8 -0.00059 0.00119 0.00000
S9 -0.00149 0.00123 -0.00090
S10 0.00033 -0.00017 -0.00061
S11 0.00008 0.00097 -0.00148
S12 0.00005 0.00010 0.00031
S13 -0.00146 0.00000 -0.00044
S14 -0.00049 0.00066 -0.00169
S15 0.00052 -0.00030 0.00159
S16 0.00119 -0.00058 -0.00051
S17 0.00502 -0.00324 0.00139
S18 -0.00146 -0.00023 -0.00100
S19 0.00089 0.00070 0.00090
S20 -0.00862 0.00123 0.01498
S21 0.00040 -0.00013 -0.00020
S22 0.00365 -0.00060 0.00040
S23 0.00051 0.00075 -0.00131
S24 0.00016 -0.00001 0.00098
S25 -0.00029 -0.00040 0.00017
S26 -0.00104 0.00174 0.00154
S27 -0.00181 -0.00014 -0.00013
S28 -0.01768 -0.01783 -0.00078
S29 0.00032 -0.00027 0.00358
S30 0.00092 -0.00132 0.00015
S31 -0.00324 -0.00092 -0.00021
S32 -0.00026 0.00044 -0.00036
S33 -0.00421 0.00096 -0.00466
S34 0.23068 0.03482 -0.00888
S35 0.00039 -0.00011 -0.00075
S36 -0.01933 0.01367 -0.00380
Mn1 -0.00152 0.00131 -0.00385
Mn2 0.00059 -0.00065 0.00013
Mn3 0.00052 -0.00011 -0.00080
Mn4 -0.00582 -0.00298 0.00256
Mn5 -0.00029 0.00015 0.00014
Mn6 0.00165 -0.00357 0.00186
Mn7 -0.00691 -0.00204 -0.00324
Mn8 -0.00089 -0.00007 -0.00012

S34 moved by 0.00211 0.01485 -0.00001; energy -73788.797905
O1 -0.00055 -0.00163 0.00161
O2 -0.00080 -0.00105 0.00154
O3 0.00155 0.00140 -0.00240
O4 0.02644 0.01665 -0.00847
Si1 0.00018 -0.00070 0.00191
Si2 0.00001 -0.00326 0.00203
Si3 0.00020 0.00234 -0.00093
Si4 0.00023 -0.00076 0.00096
Si5 0.00104 0.00130 -0.00106
Si6 -0.00176 0.00059 -0.00225
Si7 0.03624 0.04295 -0.04366
Si8 0.00080 0.00014 -0.00147
Si9 -0.00292 -0.00188 -0.00192
Si10 -0.00069 -0.00033 0.00003
Si11 0.00037 0.01365 0.00158
Si12 -0.00580 -0.00765 0.00400
S1 0.00079 0.00099 0.00079
S2 -0.00103 0.00042 -0.00069
S3 0.00155 -0.00087 0.00147
S4 0.00059 0.00034 0.00054
S5 -0.00026 0.00033 -0.00074
S6 -0.00054 0.00073 0.00115
S7 -0.00003 0.00072 -0.00178
S8 0.00034 0.00063 0.00026
S9 -0.00122 0.00290 -0.00017
S10 0.00016 -0.00017 -0.00064
S11 0.00008 0.00073 -0.00102
S12 0.00075 -0.00028 -0.00003
S13 0.00110 0.00012 -0.00067
S14 0.00092 -0.00021 -0.00011
S15 -0.00002 -0.00048 0.00160
S16 0.00094 -0.00056 -0.00055
S17 0.00339 0.00228 -0.01081
S18 -0.00154 -0.00011 -0.00105
S19 0.00160 0.00041 0.00098
S20 -0.00336 -0.00158 0.00214
S21 0.00064 0.00095 -0.00043
S22 -0.00034 0.00722 0.00135
S23 0.00014 0.00065 0.00051
S24 0.00018 -0.00004 0.00130
S25 0.00088 -0.00060 -0.00127
S26 -0.00051 0.00143 0.00098
S27 -0.00176 -0.00036 -0.00054
S28 0.00752 0.00276 0.00085
S29 0.00075 -0.00222 0.00088
S30 0.00070 0.00142 0.00060
S31 0.00181 0.00024 -0.00042
S32 -0.00012 0.00138 -0.00082
S33 0.00200 -0.00393 0.00370
S34 -0.06507 -0.08216 0.04916
S35 0.00042 0.00002 -0.00090
S36 -0.00708 -0.00164 0.00047
Mn1 -0.00111 0.00183 0.00084
Mn2 0.00016 -0.00096 0.00069
Mn3 0.00036 -0.00007 -0.00065
Mn4 0.00314 -0.00074 0.00115
Mn5 -0.00057 -0.00024 0.00043
Mn6 0.00020 0.00046 -0.00026
Mn7 -0.00049 0.00691 -0.00005
Mn8 -0.00054 -0.00043 0.00023

S34 moved by -0.00211 -0.01485 0.00001; energy -73788.797899
O1 -0.00022 -0.00105 0.00093
O2 -0.00130 -0.00104 0.00117
O3 -0.00148 -0.00374 -0.00092
O4 -0.02405 -0.01160 0.00114
Si1 0.00025 -0.00016 0.00155
Si2 0.00075 0.00185 0.00194
Si3 -0.00013 0.00196 -0.00045
Si4 0.00107 0.00070 0.00231
Si5 0.00069 0.00116 -0.00114
Si6 0.00053 0.00041 0.00051
Si7 -0.03643 -0.04362 0.04672
Si8 0.00123 -0.00053 -0.00038
Si9 0.00146 0.00097 0.00206
Si10 0.00079 -0.00205 0.00084
Si11 -0.00131 -0.01713 0.00354
Si12 0.00121 0.00546 -0.00227
S1 0.00014 -0.00121 -0.00017
S2 -0.00096 -0.00014 -0.00033
S3 0.00161 0.00012 0.00123
S4 0.00058 0.00023 0.00043
S5 -0.00059 0.00004 -0.00033
S6 -0.00024 -0.00030 0.00071
S7 0.00044 -0.00017 -0.00201
S8 0.00062 -0.00014 -0.00019
S9 -0.00024 -0.00193 -0.00139
S10 0.00027 -0.00030 -0.00068
S11 0.00067 -0.00081 -0.00085
S12 0.00009 0.00033 0.00034
S13 -0.00133 0.00047 -0.00071
S14 -0.00007 0.00089 -0.00166
S15 0.00059 -0.00033 0.00162
S16 0.00104 -0.00070 -0.00035
S17 -0.00166 -0.00386 0.00931
S18 -0.00145 -0.00028 -0.00106
S19 0.00098 0.00092 0.00076
S20 0.00258 0.00489 -0.00446
S21 0.00054 -0.00005 -0.00055
S22 -0.00078 -0.00725 -0.00051
S23 -0.00007 0.00109 -0.00062
S24 -0.00015 0.00011 0.00113
S25 0.00016 -0.00021 -0.00120
S26 -0.00028 0.00148 -0.00042
S27 -0.00188 0.00015 -0.00037
S28 -0.00873 -0.00422 0.00007
S29 0.00041 0.00107 -0.00044
S30 -0.00048 -0.00142 0.00006
S31 -0.00176 -0.00111 0.00026
S32 -0.00001 0.00030 -0.00031
S33 -0.00309 0.00492 -0.00206
S34 0.06831 0.08271 -0.04922
S35 0.00025 -0.00016 -0.00044
S36 0.00775 0.00215 -0.00149
Mn1 0.00137 -0.00308 -0.00115
Mn2 -0.00011 -0.00034 0.00047
Mn3 0.00024 0.00042 -0.00078
Mn4 -0.00325 0.00043 -0.00117
Mn5 -0.00103 0.00066 -0.00084
Mn6 -0.00198 0.00092 0.00130
Mn7 -0.00118 -0.00730 0.00064
Mn8 -0.00035 -0.00059 -0.00013

S34 moved by 0.00461 0.00298 0.01396; energy -73788.797591
O1 -0.00067 -0.00142 0.00184
O2 -0.00165 -0.00192 0.00254
O3 0.00100 0.00137 -0.00220
O4 -0.00003 0.00126 -0.00791
Si1 0.00009 -0.00010 0.00096
Si2 -0.00061 -0.00195 0.00385
Si3 0.00016 0.00198 -0.00117
Si4 0.00082 0.00012 0.00311
Si5 0.00095 0.00199 -0.00210
Si6 -0.00024 0.00001 -0.00409
Si7 -0.01694 -0.02241 0.05697
Si8 0.00158 -0.00076 -0.00204
Si9 -0.00051 -0.00422 -0.00279
Si10 -0.00017 -0.00356 -0.00161
Si11 0.07882 -0.00337 0.06101
Si12 -0.00272 -0.00159 0.00058
S1 0.00041 -0.00036 0.00008
S2 -0.00092 0.00000 -0.00012
S3 0.00189 -0.00023 0.00161
S4 0.00086 0.00043 0.00091
S5 -0.00039 0.00009 -0.00074
S6 -0.00070 0.00022 0.00032
S7 0.00045 0.00036 -0.00235
S8 0.00040 0.00042 -0.00043
S9 -0.00055 0.00079 -0.00114
S10 0.00029 -0.00013 -0.00039
S11 0.00044 -0.00048 -0.00150
S12 0.00046 0.00001 0.00009
S13 0.00037 0.00044 0.00068
S14 0.00200 -0.00025 0.00147
S15 0.00030 -0.00047 0.00186
S16 0.00096 -0.00075 -0.00009
S17 -0.00251 -0.00608 0.00279
S18 -0.00144 -0.00041 -0.00074
S19 0.00152 0.00162 0.00194
S20 -0.00899 0.00195 0.00271
S21 0.00037 0.00080 -0.00047
S22 -0.00122 0.00530 -0.00082
S23 0.00010 0.00069 0.00058
S24 0.00030 0.00022 0.00166
S25 -0.00028 0.00006 0.00000
S26 -0.00095 0.00212 0.00168
S27 -0.00198 0.00039 0.00033
S28 0.01075 0.00902 -0.00097
S29 -0.00092 0.00014 0.00716
S30 -0.00118 0.00220 -0.00132
S31 -0.00001 -0.00036 -0.00022
S32 -0.00002 0.00094 -0.00055
S33 0.00984 -0.00126 0.00927
S34 -0.07414 0.01972 -0.12294
S35 0.00053 -0.00041 -0.00033
S36 0.00172 -0.00055 -0.00585
Mn1 0.00032 -0.00139 -0.00242
Mn2 0.00010 -0.00094 -0.00045
Mn3 0.00018 0.00014 -0.00102
Mn4 0.00056 0.00156 0.00371
Mn5 -0.00108 0.00063 -0.00035
Mn6 -0.00128 0.00010 0.00252
Mn7 0.00459 -0.00207 -0.00233
Mn8 -0.00103 0.00036 -0.00084

S34 moved by -0.00461 -0.00298 -0.01396; energy -73788.797578
O1 -0.00011 -0.00126 0.00070
O2 -0.00044 -0.00018 0.00017
O3 -0.00092 -0.00371 -0.00113
O4 0.00197 0.00359 0.00069
Si1 0.00034 -0.00077 0.00251
Si2 0.00136 0.00053 0.00014
Si3 -0.00008 0.00232 -0.00020
Si4 0.00047 -0.00018 0.00016
Si5 0.00077 0.00048 -0.00012
Si6 -0.00102 0.00100 0.00232
Si7 0.01778 0.02132 -0.05565
Si8 0.00045 0.00038 0.00018
Si9 -0.00091 0.00335 0.00291
Si10 0.00024 0.00119 0.00250
Si11 -0.07529 -0.00030 -0.05525
Si12 -0.00192 -0.00060 0.00114
S1 0.00052 0.00014 0.00054
S2 -0.00107 0.00028 -0.00089
S3 0.00127 -0.00052 0.00109
S4 0.00030 0.00015 0.00005
S5 -0.00046 0.00029 -0.00034
S6 -0.00008 0.00021 0.00154
S7 -0.00002 0.00019 -0.00144
S8 0.00056 0.00006 0.00050
S9 -0.00089 0.00011 -0.00043
S10 0.00013 -0.00034 -0.00094
S11 0.00031 0.00040 -0.00038
S12 0.00038 0.00004 0.00022
S13 -0.00057 0.00016 -0.00207
S14 -0.00113 0.00091 -0.00323
S15 0.00028 -0.00034 0.00135
S16 0.00103 -0.00050 -0.00081
S17 0.00423 0.00447 -0.00447
S18 -0.00155 0.00002 -0.00137
S19 0.00106 -0.00029 -0.00021
S20 0.00810 0.00138 -0.00510
S21 0.00081 0.00010 -0.00051
S22 0.00008 -0.00513 0.00173
S23 -0.00004 0.00106 -0.00067
S24 -0.00027 -0.00014 0.00078
S25 0.00135 -0.00088 -0.00250
S26 0.00016 0.00079 -0.00115
S27 -0.00167 -0.00061 -0.00124
S28 -0.01189 -0.01040 0.00198
S29 0.00213 -0.00126 -0.00691
S30 0.00138 -0.00212 0.00196
S31 0.00005 -0.00052 0.00007
S32 -0.00011 0.00074 -0.00058
S33 -0.01064 0.00226 -0.00729
S34 0.07202 -0.01882 0.12362
S35 0.00015 0.00028 -0.00101
S36 -0.00100 0.00097 0.00490
Mn1 -0.00006 0.00014 0.00215
Mn2 -0.00006 -0.00036 0.00162
Mn3 0.00042 0.00020 -0.00040
Mn4 -0.00060 -0.00186 -0.00374
Mn5 -0.00051 -0.00022 -0.00007
Mn6 -0.00053 0.00131 -0.00150
Mn7 -0.00638 0.00188 0.00313
Mn8 0.00015 -0.00139 0.00094

S35 moved by 0.01500 0.00002 0.00001; energy -73788.797704
O1 -0.00072 0.00023 0.00124
O2 -0.00059 0.00039 0.00055
O3 -0.00056 -0.00201 -0.00116
O4 0.00201 0.00290 -0.00348
Si1 0.04986 -0.04626 0.03692
Si2 0.00071 -0.00004 0.00196
Si3 0.00734 -0.00472 -0.00374
Si4 -0.00013 -0.00020 0.00274
Si5 0.00171 -0.00279 0.00001
Si6 -0.00267 0.00032 0.00005
Si7 0.00104 -0.00022 0.00031
Si8 -0.00018 -0.00033 -0.00055
Si9 -0.00018 0.00006 -0.00060
Si10 -0.00098 0.00142 0.00246
Si11 -0.00059 -0.00231 0.00282
Si12 -0.00511 -0.00031 -0.00102
S1 0.00084 -0.00026 0.00033
S2 0.00496 -0.02045 0.00577
S3 0.00164 -0.00009 0.00161
S4 -0.00282 0.00029 -0.00273
S5 -0.00126 0.00076 0.00030
S6 -0.00064 0.00034 0.00078
S7 0.00069 0.00000 -0.00272
S8 0.00087 -0.00002 -0.00089
S9 -0.00109 0.00057 -0.00117
S10 0.00464 -0.00148 0.01369
S11 0.00052 -0.00004 -0.00162
S12 -0.00184 0.00186 0.00008
S13 0.00100 -0.00005 -0.00031
S14 0.00053 0.00030 -0.00121
S15 0.00486 0.00279 0.00213
S16 -0.00279 0.00319 -0.00344
S17 0.00080 -0.00074 -0.00063
S18 0.00010 0.00173 -0.00452
S19 0.00171 0.00019 0.00059
S20 -0.00055 0.00186 -0.00120
S21 0.00156 0.00097 -0.00033
S22 -0.00067 0.00000 0.00067
S23 -0.00017 0.00028 0.00006
S24 0.00019 0.00083 0.00122
S25 0.00129 -0.00073 -0.00169
S26 0.00159 -0.00123 0.00008
S27 -0.00172 -0.00075 -0.00007
S28 -0.00057 -0.00068 0.00060
S29 0.00345 -0.00567 -0.00069
S30 0.00019 -0.00003 0.00048
S31 0.00379 -0.00029 -0.00365
S32 0.00045 -0.00008 0.00020
S33 -0.00042 0.00054 0.00083
S34 0.00058 0.00003 0.00071
S35 -0.11821 0.09485 -0.00091
S36 0.00050 0.00026 -0.00030
Mn1 0.00009 -0.00040 -0.00025
Mn2 -0.00123 0.00261 -0.00217
Mn3 0.00085 -0.00013 0.00158
Mn4 0.00002 -0.00010 -0.00011
Mn5 0.00640 -0.00910 -0.00752
Mn6 -0.00064 0.00056 0.00139
Mn7 -0.00113 0.00092 -0.00078
Mn8 0.04073 -0.01951 -0.03277

S35 moved by -0.01500 -0.00002 -0.00001; energy -73788.797704
O1 -0.00005 -0.00289 0.00130
O2 -0.00153 -0.00249 0.00216
O3 0.00063 -0.00033 -0.00216
O4 -0.00005 0.00198 -0.00381
Si1 -0.04921 0.04657 -0.03454
Si2 0.00005 -0.00136 0.00203
Si3 -0.00726 0.00900 0.00233
Si4 0.00143 0.00014 0.00054
Si5 0.00008 0.00522 -0.00222
Si6 0.00143 0.00069 -0.00181
Si7 0.00046 -0.00026 0.00113
Si8 0.00219 -0.00006 -0.00131
Si9 -0.00124 -0.00090 0.00072
Si10 0.00107 -0.00378 -0.00157
Si11 0.00024 -0.00119 0.00266
Si12 0.00049 -0.00189 0.00272
S1 0.00010 0.00003 0.00029
S2 -0.00690 0.02093 -0.00679
S3 0.00151 -0.00066 0.00108
S4 0.00397 0.00030 0.00371
S5 0.00041 -0.00039 -0.00138
S6 -0.00014 0.00009 0.00108
S7 -0.00027 0.00055 -0.00108
S8 0.00009 0.00051 0.00095
S9 -0.00036 0.00033 -0.00043
S10 -0.00425 0.00103 -0.01518
S11 0.00023 -0.00004 -0.00026
S12 0.00266 -0.00179 0.00023
S13 -0.00121 0.00063 -0.00107
S14 0.00032 0.00039 -0.00055
S15 -0.00424 -0.00352 0.00109
S16 0.00475 -0.00446 0.00258
S17 0.00097 -0.00080 -0.00106
S18 -0.00307 -0.00209 0.00236
S19 0.00087 0.00114 0.00114
S20 -0.00026 0.00143 -0.00111
S21 -0.00035 -0.00007 -0.00064
S22 -0.00047 0.00018 0.00021
S23 0.00023 0.00146 -0.00016
S24 -0.00018 -0.00077 0.00121
S25 -0.00024 -0.00008 -0.00080
S26 -0.00237 0.00413 0.00046
S27 -0.00192 0.00054 -0.00084
S28 -0.00048 -0.00064 0.00035
S29 -0.00225 0.00451 0.00105
S30 0.00003 0.00001 0.00018
S31 -0.00376 -0.00060 0.00353
S32 -0.00057 0.00174 -0.00132
S33 -0.00063 0.00050 0.00083
S34 0.00068 -0.00016 0.00030
S35 0.11687 -0.09537 0.00241
S36 0.00024 0.00020 -0.00063
Mn1 0.00015 -0.00083 -0.00005
Mn2 0.00128 -0.00388 0.00333
Mn3 -0.00023 0.00046 -0.00300
Mn4 -0.00009 -0.00019 0.00008
Mn5 -0.00799 0.00975 0.00740
Mn6 -0.00115 0.00081 -0.00035
Mn7 -0.00073 -0.00103 0.00161
Mn8 -0.03998 0.01724 0.03101

S35 moved by 0.00211 0.01485 -0.00001; energy -73788.797621
O1 0.00024 -0.00120 0.00160
O2 0.00032 -0.00034 0.00094
O3 0.00061 -0.00009 -0.00223
O4 0.00064 0.00193 -0.00337
Si1 -0.04158 0.09285 -0.06500
Si2 -0.00040 -0.00145 0.00154
Si3 -0.00415 0.00433 -0.00182
Si4 0.00084 0.00081 0.00097
Si5 -0.00475 0.00260 -0.00093
Si6 -0.00012 -0.00118 -0.00077
Si7 0.00056 -0.00052 0.00147
Si8 0.00107 -0.00217 -0.00289
Si9 -0.00052 -0.00105 0.00190
Si10 0.00063 -0.00392 -0.00095
Si11 0.00048 -0.00130 0.00307
Si12 -0.00240 -0.00059 -0.00037
S1 0.00058 -0.00033 0.00043
S2 -0.01646 0.02108 -0.00646
S3 0.00160 -0.00012 0.00154
S4 0.00092 0.00007 0.00633
S5 0.00011 -0.00033 -0.00053
S6 -0.00016 0.00016 0.00099
S7 0.00027 0.00025 -0.00138
S8 0.00032 0.00002 0.00058
S9 -0.00038 0.00050 0.00109
S10 0.00208 -0.00473 -0.00014
S11 0.00036 -0.00040 -0.00099
S12 0.00088 0.00247 -0.00082
S13 -0.00081 0.00087 -0.00134
S14 0.00027 0.00058 -0.00082
S15 0.00392 0.00078 0.00223
S16 0.00280 0.00315 -0.00829
S17 0.00087 -0.00053 -0.00127
S18 -0.00077 -0.00262 -0.00069
S19 0.00113 0.00148 0.00117
S20 -0.00036 0.00163 -0.00131
S21 -0.00048 0.00094 -0.00004
S22 -0.00082 0.00030 0.00012
S23 0.00068 0.00336 -0.00158
S24 0.00121 0.00124 0.00192
S25 0.00020 0.00018 -0.00076
S26 -0.00215 0.00437 0.00032
S27 -0.00179 0.00129 -0.00036
S28 -0.00064 -0.00072 0.00021
S29 -0.00224 0.00416 0.00087
S30 0.00003 -0.00020 0.00049
S31 0.00088 -0.00114 -0.00003
S32 -0.00061 -0.00014 0.00024
S33 -0.00063 0.00053 0.00045
S34 0.00066 0.00003 0.00014
S35 0.07975 -0.14143 0.05091
S36 0.00019 0.00031 -0.00067
Mn1 0.00013 -0.00119 0.00010
Mn2 0.00061 -0.00520 0.00348
Mn3 0.00029 0.00279 -0.00072
Mn4 0.00005 -0.00037 0.00038
Mn5 -0.01153 0.01584 0.01256
Mn6 -0.00078 0.00104 0.00023
Mn7 -0.00061 -0.00110 0.00119
Mn8 -0.01101 0.00245 0.00703

S35 moved by -0.00211 -0.01485 0.00001; energy -73788.797633
O1 -0.00101 -0.00145 0.00092
O2 -0.00243 -0.00177 0.00179
O3 -0.00055 -0.00227 -0.00107
O4 0.00132 0.00296 -0.00392
Si1 0.03950 -0.09143 0.06488
Si2 0.00115 0.00008 0.00244
Si3 0.00425 -0.00009 0.00045
Si4 0.00046 -0.00086 0.00232
Si5 0.00648 -0.00011 -0.00132
Si6 -0.00111 0.00220 -0.00099
Si7 0.00093 0.00003 -0.00002
Si8 0.00095 0.00178 0.00105
Si9 -0.00090 0.00021 -0.00182
Si10 -0.00053 0.00156 0.00185
Si11 -0.00083 -0.00220 0.00241
Si12 -0.00222 -0.00160 0.00209
S1 0.00035 0.00010 0.00019
S2 0.01408 -0.02042 0.00542
S3 0.00156 -0.00062 0.00116
S4 0.00025 0.00052 -0.00541
S5 -0.00096 0.00071 -0.00054
S6 -0.00062 0.00027 0.00086
S7 0.00016 0.00030 -0.00243
S8 0.00065 0.00046 -0.00052
S9 -0.00105 0.00038 -0.00269
S10 -0.00162 0.00424 -0.00110
S11 0.00039 0.00031 -0.00089
S12 -0.00002 -0.00239 0.00113
S13 0.00059 -0.00028 -0.00005
S14 0.00057 0.00010 -0.00095
S15 -0.00329 -0.00157 0.00101
S16 -0.00081 -0.00437 0.00726
S17 0.00090 -0.00100 -0.00042
S18 -0.00223 0.00223 -0.00139
S19 0.00146 -0.00015 0.00056
S20 -0.00046 0.00167 -0.00099
S21 0.00168 -0.00011 -0.00095
S22 -0.00032 -0.00011 0.00076
S23 -0.00062 -0.00170 0.00153
S24 -0.00123 -0.00119 0.00051
S25 0.00086 -0.00099 -0.00172
S26 0.00136 -0.00147 0.00022
S27 -0.00185 -0.00150 -0.00056
S28 -0.00041 -0.00060 0.00075
S29 0.00344 -0.00533 -0.00051
S30 0.00019 0.00019 0.00017
S31 -0.00082 0.00029 -0.00015
S32 0.00047 0.00181 -0.00137
S33 -0.00043 0.00051 0.00121
S34 0.00060 -0.00016 0.00088
S35 -0.07583 0.13853 -0.04914
S36 0.00055 0.00015 -0.00027
Mn1 0.00011 -0.00004 -0.00040
Mn2 -0.00057 0.00390 -0.00229
Mn3 0.00030 -0.00245 -0.00071
Mn4 -0.00012 0.00008 -0.00041
Mn5 0.00950 -0.01530 -0.01245
Mn6 -0.00101 0.00032 0.00081
Mn7 -0.00124 0.00099 -0.00036
Mn8 0.01007 -0.00328 -0.00683

S35 moved by 0.00461 0.00298 0.01396; energy -73788.797559
O1 0.00130 0.00206 0.00038
O2 -0.00291 -0.00253 0.00109
O3 0.00036 0.00002 -0.00162
O4 -0.00067 0.00137 -0.00288
Si1 0.04103 -0.06045 0.08897
Si2 0.00123 -0.00521 0.00029
Si3 -0.00088 -0.00436 -0.00606
Si4 0.00103 -0.00042 -0.00052
Si5 0.00581 0.00303 0.00400
Si6 -0.00013 0.00131 -0.00175
Si7 0.00055 0.00022 -0.00008
Si8 -0.00005 -0.00195 0.00142
Si9 -0.00119 -0.00075 0.00014
Si10 0.00039 -0.00107 0.00206
Si11 -0.00011 -0.00078 0.00127
Si12 0.00139 -0.00276 0.00172
S1 -0.00005 0.00071 0.00084
S2 -0.00487 0.00515 -0.00695
S3 0.00122 0.00079 0.00185
S4 -0.00150 0.00331 0.00877
S5 -0.00031 -0.00004 0.00114
S6 0.00014 0.00115 0.00210
S7 -0.00051 0.00122 -0.00046
S8 -0.00027 0.00078 0.00180
S9 -0.00101 0.00450 0.00505
S10 0.01079 -0.00424 0.01250
S11 0.00009 0.00007 0.00041
S12 -0.00028 0.00086 -0.00095
S13 -0.00052 0.00016 -0.00080
S14 0.00048 0.00029 -0.00073
S15 0.00204 0.00082 0.00067
S16 -0.00143 -0.00802 0.00281
S17 0.00107 -0.00110 -0.00039
S18 -0.00255 -0.00037 -0.00176
S19 0.00123 0.00044 0.00066
S20 -0.00018 0.00118 -0.00047
S21 0.00139 0.00178 0.00051
S22 -0.00034 0.00008 0.00052
S23 -0.00014 0.00013 -0.00065
S24 -0.00005 0.00039 0.00042
S25 0.00074 -0.00026 -0.00184
S26 -0.00049 0.00152 -0.00013
S27 -0.00169 0.00016 -0.00091
S28 -0.00040 -0.00060 0.00061
S29 0.00101 -0.00148 -0.00112
S30 0.00014 0.00016 0.00027
S31 -0.00480 0.00005 0.00285
S32 -0.00016 0.00067 -0.00035
S33 -0.00050 0.00033 0.00131
S34 0.00069 -0.00024 0.00085
S35 -0.01748 0.04331 -0.14963
S36 0.00041 0.00007 -0.00021
Mn1 0.00005 -0.00038 -0.00076
Mn2 -0.00031 -0.00153 0.00181
Mn3 0.00235 0.00068 -0.00336
Mn4 -0.00014 0.00003 -0.00061
Mn5 -0.00701 0.00992 0.01477
Mn6 -0.00058 0.00117 -0.00193
Mn7 -0.00107 -0.00005 0.00063
Mn8 -0.02235 0.00866 0.02238

S35 moved by -0.00461 -0.00298 -0.01396; energy -73788.797569
O1 -0.00207 -0.00474 0.00218
O2 0.00081 0.00042 0.00162
O3 -0.00028 -0.00234 -0.00172
O4 0.00260 0.00350 -0.00441
Si1 -0.04221 0.06338 -0.08761
Si2 -0.00046 0.00375 0.00371
Si3 0.00093 0.00868 0.00464
Si4 0.00027 0.00035 0.00379
Si5 -0.00409 -0.00052 -0.00622
Si6 -0.00111 -0.00031 -0.00002
Si7 0.00094 -0.00071 0.00153
Si8 0.00207 0.00155 -0.00329
Si9 -0.00024 -0.00010 0.00001
Si10 -0.00029 -0.00132 -0.00121
Si11 -0.00023 -0.00271 0.00420
Si12 -0.00596 0.00056 0.00002
S1 0.00098 -0.00093 -0.00022
S2 0.00295 -0.00497 0.00596
S3 0.00193 -0.00154 0.00086
S4 0.00274 -0.00281 -0.00795
S5 -0.00053 0.00042 -0.00221
S6 -0.00092 -0.00071 -0.00023
S7 0.00092 -0.00067 -0.00334
S8 0.00122 -0.00029 -0.00173
S9 -0.00043 -0.00354 -0.00652
S10 -0.01065 0.00390 -0.01405
S11 0.00066 -0.00016 -0.00228
S12 0.00111 -0.00081 0.00125
S13 0.00030 0.00043 -0.00057
S14 0.00037 0.00039 -0.00103
S15 -0.00146 -0.00162 0.00253
S16 0.00346 0.00686 -0.00373
S17 0.00070 -0.00044 -0.00130
S18 -0.00046 -0.00004 -0.00032
S19 0.00136 0.00090 0.00108
S20 -0.00063 0.00211 -0.00183
S21 -0.00022 -0.00090 -0.00145
S22 -0.00080 0.00011 0.00035
S23 0.00020 0.00162 0.00052
S24 0.00008 -0.00031 0.00202
S25 0.00031 -0.00055 -0.00063
S26 -0.00030 0.00139 0.00067
S27 -0.00196 -0.00037 0.00000
S28 -0.00064 -0.00072 0.00034
S29 0.00012 0.00039 0.00147
S30 0.00008 -0.00018 0.00039
S31 0.00478 -0.00092 -0.00299
S32 0.00003 0.00101 -0.00078
S33 -0.00055 0.00071 0.00035
S34 0.00057 0.00011 0.00016
S35 0.02017 -0.04803 0.14993
S36 0.00032 0.00039 -0.00073
Mn1 0.00019 -0.00086 0.00045
Mn2 0.00035 0.00024 -0.00067
Mn3 -0.00175 -0.00034 0.00191
Mn4 0.00007 -0.00033 0.00059
Mn5 0.00472 -0.00883 -0.01451
Mn6 -0.00121 0.00021 0.00295
Mn7 -0.00079 -0.00007 0.00023
Mn8 0.02195 -0.00974 -0.02219

S36 moved by 0.01500 0.00002 0.00001; energy -73788.797431
O1 -0.00032 -0.00115 0.00094
O2 -0.00123 -0.00171 0.00215
O3 0.00194 -0.00010 -0.00221
O4 -0.00412 0.01053 -0.00489
Si1 0.00011 -0.00013 0.00163
Si2 -0.00134 -0.00112 0.00265
Si3 0.00006 0.00194 -0.00054
Si4 0.00064 0.00048 0.00132
Si5 0.00108 0.00163 -0.00141
Si6 -0.00185 0.00076 -0.00208
Si7 -0.00464 -0.00537 0.00622
Si8 0.00137 0.00000 -0.00062
Si9 -0.00402 0.00085 -0.00053
Si10 0.00011 -0.00260 0.00036
Si11 0.07605 -0.08274 -0.02410
Si12 -0.00404 -0.00377 0.00176
S1 0.00071 0.00018 0.00050
S2 -0.00092 0.00006 -0.00054
S3 0.00161 -0.00046 0.00140
S4 0.00056 0.00023 0.00053
S5 -0.00038 0.00021 -0.00060
S6 -0.00036 0.00029 0.00074
S7 0.00100 -0.00014 -0.00184
S8 0.00073 0.00002 0.00014
S9 -0.00010 0.00010 -0.00079
S10 0.00024 -0.00026 -0.00065
S11 0.00032 -0.00107 0.00000
S12 0.00064 -0.00006 0.00010
S13 0.00043 0.00032 -0.00085
S14 -0.00001 0.00030 -0.00091
S15 0.00012 -0.00045 0.00172
S16 0.00094 -0.00070 -0.00036
S17 0.00111 -0.00009 -0.00238
S18 -0.00152 -0.00027 -0.00094
S19 0.00147 0.00116 0.00121
S20 0.00077 0.00153 -0.00326
S21 0.00028 0.00095 -0.00073
S22 0.00763 0.00424 0.00290
S23 0.00035 0.00036 0.00049
S24 0.00022 -0.00024 0.00121
S25 0.00045 -0.00029 -0.00139
S26 -0.00075 0.00165 -0.00073
S27 -0.00189 -0.00021 -0.00061
S28 0.00291 0.00019 0.00084
S29 0.00061 -0.00023 0.00090
S30 0.00070 -0.00034 -0.00024
S31 0.00090 -0.00014 -0.00007
S32 0.00000 0.00094 -0.00071
S33 -0.00450 0.00066 0.00241
S34 0.02035 -0.01024 -0.00245
S35 0.00047 -0.00027 -0.00062
S36 -0.15403 0.06245 0.01377
Mn1 0.00020 -0.00057 0.00094
Mn2 -0.00017 -0.00056 0.00071
Mn3 0.00023 0.00030 -0.00098
Mn4 0.02890 0.01716 -0.01918
Mn5 -0.00149 0.00037 -0.00004
Mn6 -0.00220 0.00171 0.00044
Mn7 0.03420 0.00399 0.02943
Mn8 -0.00051 -0.00027 -0.00018

S36 moved by -0.01500 -0.00002 -0.00001; energy -73788.797410
O1 -0.00045 -0.00152 0.00158
O2 -0.00088 -0.00040 0.00058
O3 -0.00184 -0.00222 -0.00112
O4 0.00603 -0.00581 -0.00239
Si1 0.00031 -0.00073 0.00184
Si2 0.00207 -0.00031 0.00133
Si3 0.00001 0.00236 -0.00083
Si4 0.00070 -0.00054 0.00194
Si5 0.00065 0.00084 -0.00080
Si6 0.00060 0.00025 0.00031
Si7 0.00614 0.00493 -0.00482
Si8 0.00066 -0.00038 -0.00122
Si9 0.00255 -0.00168 0.00066
Si10 -0.00002 0.00021 0.00050
Si11 -0.07653 0.08204 0.03052
Si12 -0.00049 0.00161 -0.00007
S1 0.00021 -0.00042 0.00012
S2 -0.00107 0.00023 -0.00048
S3 0.00154 -0.00028 0.00130
S4 0.00061 0.00034 0.00043
S5 -0.00047 0.00017 -0.00047
S6 -0.00042 0.00014 0.00112
S7 -0.00057 0.00068 -0.00194
S8 0.00022 0.00047 -0.00007
S9 -0.00134 0.00081 -0.00078
S10 0.00019 -0.00020 -0.00068
S11 0.00042 0.00101 -0.00189
S12 0.00019 0.00012 0.00021
S13 -0.00064 0.00027 -0.00053
S14 0.00085 0.00039 -0.00085
S15 0.00046 -0.00035 0.00149
S16 0.00105 -0.00055 -0.00054
S17 0.00067 -0.00146 0.00070
S18 -0.00147 -0.00012 -0.00116
S19 0.00112 0.00018 0.00054
S20 -0.00158 0.00175 0.00098
S21 0.00090 -0.00005 -0.00024
S22 -0.00877 -0.00416 -0.00205
S23 -0.00028 0.00138 -0.00059
S24 -0.00019 0.00031 0.00122
S25 0.00060 -0.00052 -0.00108
S26 -0.00006 0.00128 0.00130
S27 -0.00175 -0.00001 -0.00031
S28 -0.00386 -0.00152 0.00011
S29 0.00055 -0.00092 -0.00049
S30 -0.00044 0.00027 0.00081
S31 -0.00087 -0.00073 -0.00009
S32 -0.00013 0.00074 -0.00042
S33 0.00347 0.00035 -0.00081
S34 -0.01956 0.01043 0.00342
S35 0.00021 0.00013 -0.00072
S36 0.15669 -0.06359 -0.01479
Mn1 0.00004 -0.00066 -0.00125
Mn2 0.00022 -0.00074 0.00045
Mn3 0.00037 0.00004 -0.00045
Mn4 -0.02955 -0.01835 0.02007
Mn5 -0.00011 0.00004 -0.00036
Mn6 0.00041 -0.00034 0.00058
Mn7 -0.03693 -0.00443 -0.03012
Mn8 -0.00039 -0.00075 0.00028

S36 moved by 0.00211 0.01485 -0.00001; energy -73788.797227
O1 -0.00068 -0.00145 0.00181
O2 -0.00106 -0.00119 0.00173
O3 0.00382 0.00097 -0.00318
O4 0.00159 0.03895 -0.00780
Si1 0.00028 -0.00080 0.00172
Si2 0.00035 -0.00288 0.00329
Si3 0.00012 0.00203 -0.00095
Si4 -0.00062 -0.00269 -0.00035
Si5 0.00097 0.00155 -0.00101
Si6 -0.00115 -0.00005 -0.00245
Si7 0.00339 0.00544 -0.00292
Si8 0.00142 -0.00025 -0.00189
Si9 -0.00864 0.00398 0.00049
Si10 -0.00114 0.00074 -0.00096
Si11 -0.05780 0.12037 0.03410
Si12 -0.01238 -0.01230 0.00688
S1 0.00213 0.00293 0.00165
S2 -0.00103 0.00054 -0.00059
S3 0.00144 -0.00069 0.00164
S4 0.00082 0.00055 0.00052
S5 -0.00023 0.00028 -0.00082
S6 -0.00044 0.00052 0.00077
S7 0.00020 0.00143 -0.00182
S8 0.00002 0.00136 0.00044
S9 -0.00079 0.00145 -0.00071
S10 0.00019 -0.00016 -0.00064
S11 0.00036 0.00367 -0.00301
S12 0.00097 -0.00059 -0.00016
S13 0.00031 0.00043 -0.00010
S14 0.00232 -0.00003 -0.00047
S15 -0.00019 -0.00045 0.00161
S16 0.00100 -0.00059 -0.00061
S17 0.00152 -0.00269 -0.00109
S18 -0.00153 -0.00020 -0.00117
S19 0.00174 0.00067 0.00145
S20 -0.00077 0.00078 0.00011
S21 0.00046 0.00109 -0.00037
S22 0.01445 0.00198 0.00403
S23 0.00080 -0.00018 0.00036
S24 0.00045 0.00006 0.00166
S25 0.00044 -0.00064 -0.00072
S26 -0.00054 0.00189 0.00394
S27 -0.00199 -0.00020 -0.00002
S28 -0.00054 -0.00330 -0.00054
S29 0.00059 -0.00151 -0.00008
S30 -0.00212 0.00085 -0.00369
S31 0.00199 0.00067 -0.00037
S32 0.00011 0.00185 -0.00125
S33 -0.00626 0.00525 0.01014
S34 -0.01005 -0.00154 0.00374
S35 0.00039 -0.00002 -0.00086
S36 0.04427 -0.19050 -0.03836
Mn1 0.00013 0.00007 -0.00056
Mn2 0.00079 -0.00132 -0.00004
Mn3 0.00057 -0.00054 0.00036
Mn4 0.01599 0.01769 -0.01012
Mn5 -0.00109 -0.00084 0.00018
Mn6 -0.00093 -0.00015 -0.00024
Mn7 0.00626 0.00795 0.00726
Mn8 -0.00067 -0.00021 -0.00001

S36 moved by -0.00211 -0.01485 0.00001; energy -73788.797247
O1 -0.00010 -0.00123 0.00074
O2 -0.00104 -0.00090 0.00098
O3 -0.00375 -0.00331 -0.00014
O4 0.00021 -0.03314 0.00044
Si1 0.00014 -0.00005 0.00174
Si2 0.00040 0.00147 0.00069
Si3 -0.00005 0.00227 -0.00043
Si4 0.00190 0.00264 0.00363
Si5 0.00075 0.00091 -0.00120
Si6 -0.00008 0.00104 0.00069
Si7 -0.00194 -0.00595 0.00439
Si8 0.00061 -0.00013 0.00003
Si9 0.00720 -0.00486 -0.00037
Si10 0.00124 -0.00313 0.00182
Si11 0.05270 -0.11750 -0.02602
Si12 0.00768 0.01005 -0.00511
S1 -0.00118 -0.00313 -0.00103
S2 -0.00096 -0.00026 -0.00042
S3 0.00172 -0.00006 0.00106
S4 0.00035 0.00002 0.00044
S5 -0.00062 0.00009 -0.00025
S6 -0.00034 -0.00009 0.00109
S7 0.00023 -0.00090 -0.00198
S8 0.00094 -0.00088 -0.00037
S9 -0.00065 -0.00054 -0.00086
S10 0.00024 -0.00031 -0.00069
S11 0.00039 -0.00380 0.00117
S12 -0.00014 0.00064 0.00046
S13 -0.00053 0.00017 -0.00128
S14 -0.00147 0.00072 -0.00129
S15 0.00076 -0.00036 0.00161
S16 0.00098 -0.00066 -0.00029
S17 0.00026 0.00116 -0.00062
S18 -0.00146 -0.00019 -0.00093
S19 0.00084 0.00067 0.00029
S20 -0.00003 0.00251 -0.00242
S21 0.00073 -0.00020 -0.00061
S22 -0.01570 -0.00179 -0.00319
S23 -0.00073 0.00192 -0.00047
S24 -0.00043 0.00002 0.00078
S25 0.00061 -0.00017 -0.00175
S26 -0.00026 0.00103 -0.00341
S27 -0.00165 -0.00001 -0.00089
S28 -0.00053 0.00198 0.00149
S29 0.00059 0.00037 0.00049
S30 0.00232 -0.00088 0.00424
S31 -0.00194 -0.00153 0.00021
S32 -0.00024 -0.00016 0.00011
S33 0.00514 -0.00417 -0.00832
S34 0.01132 0.00132 -0.00274
S35 0.00029 -0.00012 -0.00048
S36 -0.03736 0.18434 0.03388
Mn1 0.00011 -0.00130 0.00025
Mn2 -0.00073 0.00002 0.00121
Mn3 0.00003 0.00089 -0.00180
Mn4 -0.01702 -0.01856 0.01100
Mn5 -0.00052 0.00126 -0.00059
Mn6 -0.00087 0.00153 0.00127
Mn7 -0.00810 -0.00798 -0.00641
Mn8 -0.00022 -0.00080 0.00010

S36 moved by 0.00461 0.00298 0.01396; energy -73788.797755
O1 -0.00092 -0.00146 0.00215
O2 -0.00144 -0.00246 0.00332
O3 0.00282 0.00060 -0.00276
O4 0.00021 0.00496 -0.00933
Si1 0.00032 -0.00032 0.00090
Si2 -0.00024 -0.00185 0.00368
Si3 0.00021 0.00176 -0.00123
Si4 0.00008 0.00010 0.00289
Si5 0.00109 0.00234 -0.00217
Si6 -0.00275 0.00014 -0.00556
Si7 0.00055 -0.00244 0.00471
Si8 0.00200 -0.00075 -0.00235
Si9 -0.00546 0.00171 -0.00037
Si10 -0.00110 -0.00207 -0.00352
Si11 -0.01252 0.03351 0.03766
Si12 -0.00408 -0.00330 0.00219
S1 0.00068 -0.00002 0.00021
S2 -0.00104 0.00027 -0.00022
S3 0.00165 -0.00045 0.00153
S4 0.00103 0.00041 0.00103
S5 -0.00017 0.00017 -0.00066
S6 -0.00061 0.00042 0.00055
S7 0.00048 0.00071 -0.00232
S8 0.00069 0.00020 -0.00024
S9 -0.00063 0.00064 -0.00102
S10 0.00020 -0.00012 -0.00046
S11 0.00041 -0.00083 -0.00111
S12 0.00041 -0.00021 0.00004
S13 0.00113 0.00050 0.00081
S14 0.00100 0.00030 0.00095
S15 0.00025 -0.00047 0.00194
S16 0.00088 -0.00070 -0.00013
S17 -0.00017 -0.00059 -0.00190
S18 -0.00145 -0.00055 -0.00069
S19 0.00241 0.00216 0.00280
S20 0.00004 0.00182 -0.00277
S21 0.00017 0.00064 -0.00030
S22 0.00838 0.00264 0.00083
S23 0.00055 0.00057 0.00005
S24 0.00035 0.00031 0.00184
S25 -0.00001 -0.00031 -0.00034
S26 -0.00102 0.00333 0.00540
S27 -0.00237 0.00023 0.00041
S28 0.00032 -0.00141 -0.00043
S29 0.00197 -0.00162 0.00445
S30 -0.00096 0.00886 0.01172
S31 0.00048 -0.00014 -0.00030
S32 0.00004 0.00117 -0.00082
S33 -0.00809 0.00627 0.01516
S34 0.00725 -0.00279 -0.00618
S35 0.00054 -0.00032 -0.00044
S36 -0.02010 -0.05536 -0.09957
Mn1 0.00080 -0.00104 -0.00065
Mn2 0.00117 -0.00145 -0.00075
Mn3 0.00012 0.00027 -0.00116
Mn4 -0.00413 -0.00213 0.00890
Mn5 -0.00097 0.00005 -0.00004
Mn6 -0.00139 0.00077 0.00085
Mn7 0.03222 0.00631 0.03382
Mn8 -0.00126 0.00102 -0.00101

S36 moved by -0.00461 -0.00298 -0.01396; energy -73788.797747
O1 0.00015 -0.00120 0.00038
O2 -0.00067 0.00034 -0.00059
O3 -0.00275 -0.00294 -0.00056
O4 0.00171 -0.00022 0.00208
Si1 0.00010 -0.00054 0.00256
Si2 0.00098 0.00043 0.00030
Si3 -0.00014 0.00253 -0.00014
Si4 0.00125 -0.00016 0.00037
Si5 0.00064 0.00013 -0.00006
Si6 0.00148 0.00087 0.00382
Si7 0.00089 0.00192 -0.00321
Si8 0.00003 0.00037 0.00050
Si9 0.00403 -0.00258 0.00048
Si10 0.00119 -0.00029 0.00442
Si11 0.01196 -0.03697 -0.03278
Si12 -0.00047 0.00114 -0.00051
S1 0.00024 -0.00022 0.00040
S2 -0.00095 0.00001 -0.00079
S3 0.00151 -0.00030 0.00117
S4 0.00013 0.00017 -0.00007
S5 -0.00068 0.00021 -0.00041
S6 -0.00016 0.00001 0.00131
S7 -0.00006 -0.00017 -0.00146
S8 0.00027 0.00029 0.00031
S9 -0.00081 0.00026 -0.00055
S10 0.00023 -0.00035 -0.00086
S11 0.00034 0.00077 -0.00078
S12 0.00043 0.00027 0.00027
S13 -0.00134 0.00009 -0.00220
S14 -0.00015 0.00039 -0.00265
S15 0.00033 -0.00034 0.00128
S16 0.00110 -0.00055 -0.00077
S17 0.00196 -0.00094 0.00019
S18 -0.00154 0.00016 -0.00141
S19 0.00017 -0.00083 -0.00107
S20 -0.00084 0.00147 0.00045
S21 0.00102 0.00027 -0.00068
S22 -0.00954 -0.00246 0.00008
S23 -0.00048 0.00116 -0.00015
S24 -0.00032 -0.00024 0.00059
S25 0.00107 -0.00050 -0.00214
S26 0.00023 -0.00045 -0.00489
S27 -0.00127 -0.00044 -0.00132
S28 -0.00137 0.00011 0.00139
S29 -0.00084 0.00050 -0.00412
S30 0.00114 -0.00879 -0.01070
S31 -0.00045 -0.00074 0.00015
S32 -0.00017 0.00050 -0.00030
S33 0.00691 -0.00508 -0.01323
S34 -0.00588 0.00261 0.00718
S35 0.00014 0.00019 -0.00090
S36 0.02371 0.05627 0.10109
Mn1 -0.00055 -0.00019 0.00037
Mn2 -0.00113 0.00016 0.00192
Mn3 0.00048 0.00007 -0.00025
Mn4 0.00410 0.00185 -0.00916
Mn5 -0.00064 0.00037 -0.00037
Mn6 -0.00041 0.00061 0.00019
Mn7 -0.03663 -0.00694 -0.03531
Mn8 0.00038 -0.00207 0.00111

Mn1 moved by 0.01500 0.00002 0.00001; energy -73788.798124
O1 -0.00002 -0.00624 0.00170
O2 -0.00425 -0.00266 0.00221
O3 0.00050 -0.00031 -0.00215
O4 0.00067 0.00176 -0.00290
Si1 -0.00057 -0.00064 0.00173
Si2 0.00034 -0.00170 0.00204
Si3 0.00132 0.00490 -0.00091
Si4 0.00098 -0.00062 0.00178
Si5 0.00313 0.00247 -0.00209
Si6 0.01307 0.00228 -0.00108
Si7 -0.00725 0.01081 -0.00090
Si8 -0.01215 0.01554 0.00237
Si9 -0.00157 -0.00128 0.00047
Si10 0.00233 -0.00163 -0.00409
Si11 -0.00080 -0.00153 0.00044
Si12 -0.00185 -0.00079 0.00034
S1 0.00037 -0.00007 0.00033
S2 -0.00046 0.00045 -0.00029
S3 0.00115 -0.00078 0.00147
S4 0.00009 0.00015 0.00036
S5 -0.00035 0.00017 -0.00057
S6 -0.00007 0.00058 0.00103
S7 0.00013 0.00045 -0.00193
S8 0.00004 0.00079 -0.00004
S9 -0.00074 0.00108 -0.00106
S10 0.00026 -0.00081 -0.00094
S11 0.00000 0.00057 -0.00111
S12 0.00040 -0.00001 0.00005
S13 0.01656 0.02124 -0.01029
S14 -0.00196 0.00108 -0.00078
S15 0.00007 -0.00050 0.00190
S16 0.00049 -0.00034 -0.00064
S17 0.00620 -0.01083 -0.00510
S18 -0.00206 -0.00027 -0.00097
S19 -0.00032 0.00168 0.00179
S20 0.00869 -0.01206 0.01552
S21 0.00201 0.00069 -0.00052
S22 -0.00119 0.00023 0.00125
S23 -0.00001 0.00080 -0.00028
S24 0.00071 -0.00274 -0.00097
S25 0.00703 -0.00116 0.00164
S26 0.00043 0.00134 0.00190
S27 0.03145 -0.00071 0.02332
S28 0.00106 -0.00206 0.00090
S29 -0.00019 -0.00031 0.00130
S30 0.00352 -0.00255 -0.00061
S31 -0.00044 -0.00048 -0.00025
S32 -0.00016 0.00094 -0.00039
S33 -0.00149 0.00187 0.00162
S34 0.00227 -0.00154 0.00049
S35 0.00031 -0.00006 -0.00074
S36 0.00045 0.00024 0.00024
Mn1 -0.06159 -0.01072 -0.02517
Mn2 -0.00940 -0.00490 -0.00085
Mn3 0.00079 -0.00007 -0.00065
Mn4 0.00255 -0.00072 -0.00059
Mn5 -0.00065 0.00028 -0.00002
Mn6 0.00053 -0.00096 0.00105
Mn7 -0.00053 0.00047 -0.00050
Mn8 0.00020 -0.00079 0.00009

Mn1 moved by -0.01500 -0.00002 -0.00001; energy -73788.798123
O1 -0.00075 0.00356 0.00083
O2 0.00209 0.00056 0.00050
O3 -0.00042 -0.00202 -0.00118
O4 0.00127 0.00311 -0.00436
Si1 0.00099 -0.00022 0.00174
Si2 0.00042 0.00028 0.00194
Si3 -0.00125 -0.00059 -0.00046
Si4 0.00032 0.00056 0.00149
Si5 -0.00140 0.00000 -0.00013
Si6 -0.01430 -0.00141 -0.00056
Si7 0.00872 -0.01130 0.00245
Si8 0.01414 -0.01597 -0.00426
Si9 0.00015 0.00044 -0.00035
Si10 -0.00220 -0.00069 0.00498
Si11 0.00044 -0.00197 0.00496
Si12 -0.00273 -0.00140 0.00137
S1 0.00056 -0.00016 0.00029
S2 -0.00154 -0.00017 -0.00072
S3 0.00201 0.00003 0.00123
S4 0.00107 0.00043 0.00060
S5 -0.00050 0.00021 -0.00051
S6 -0.00071 -0.00015 0.00083
S7 0.00029 0.00010 -0.00186
S8 0.00092 -0.00030 0.00011
S9 -0.00071 -0.00016 -0.00051
S10 0.00016 0.00034 -0.00039
S11 0.00075 -0.00065 -0.00077
S12 0.00043 0.00007 0.00026
S13 -0.01719 -0.02150 0.00941
S14 0.00283 -0.00040 -0.00098
S15 0.00050 -0.00031 0.00132
S16 0.00149 -0.00091 -0.00026
S17 -0.00445 0.00918 0.00329
S18 -0.00094 -0.00012 -0.00113
S19 0.00289 -0.00034 -0.00007
S20 -0.00928 0.01549 -0.01799
S21 -0.00081 0.00021 -0.00045
S22 0.00006 -0.00005 -0.00038
S23 0.00007 0.00094 0.00017
S24 -0.00069 0.00281 0.00341
S25 -0.00605 0.00036 -0.00406
S26 -0.00121 0.00156 -0.00137
S27 -0.03414 0.00065 -0.02274
S28 -0.00210 0.00073 0.00005
S29 0.00134 -0.00082 -0.00092
S30 -0.00330 0.00254 0.00126
S31 0.00046 -0.00039 0.00009
S32 0.00003 0.00074 -0.00073
S33 0.00042 -0.00082 0.00008
S34 -0.00100 0.00142 0.00052
S35 0.00037 -0.00008 -0.00060
S36 0.00029 0.00024 -0.00116
Mn1 0.06130 0.01028 0.02304
Mn2 0.00944 0.00363 0.00195
Mn3 -0.00019 0.00041 -0.00077
Mn4 -0.00265 0.00041 0.00056
Mn5 -0.00095 0.00013 -0.00039
Mn6 -0.00232 0.00230 -0.00001
Mn7 -0.00133 -0.00059 0.00134
Mn8 -0.00108 -0.00024 0.00002

Mn1 moved by 0.00211 0.01485 -0.00001; energy -73788.798002
O1 -0.00342 -0.00499 0.00107
O2 -0.00729 -0.00371 0.00339
O3 -0.00004 -0.00066 -0.00222
O4 0.00130 0.00267 -0.00381
Si1 0.00041 0.00059 0.00103
Si2 0.00027 -0.00020 0.00312
Si3 0.00158 0.00656 -0.00149
Si4 0.00005 0.00139 0.00168
Si5 0.00176 0.00414 -0.00311
Si6 0.01667 -0.00661 0.00040
Si7 0.01161 -0.01891 0.00267
Si8 0.01237 0.00334 0.00997
Si9 0.00120 -0.00110 0.00202
Si10 -0.00892 -0.00983 0.00591
Si11 -0.00030 -0.00242 0.00322
Si12 -0.00346 -0.00093 0.00082
S1 0.00073 -0.00037 0.00033
S2 -0.00046 -0.00044 0.00038
S3 0.00087 0.00061 0.00111
S4 0.00020 -0.00024 0.00053
S5 -0.00033 -0.00072 -0.00021
S6 -0.00001 0.00010 0.00069
S7 0.00025 -0.00004 -0.00196
S8 0.00118 -0.00090 0.00012
S9 -0.00076 -0.00034 -0.00075
S10 0.00014 -0.00134 -0.00118
S11 0.00089 -0.00134 -0.00101
S12 0.00031 0.00017 0.00000
S13 0.01948 0.03972 -0.01996
S14 -0.00052 0.00161 -0.00028
S15 0.00047 -0.00070 0.00207
S16 0.00091 -0.00102 0.00006
S17 -0.00626 0.01821 0.00919
S18 -0.00142 -0.00133 -0.00100
S19 0.00107 0.00491 0.00206
S20 -0.01358 0.02123 -0.02107
S21 0.00028 0.00021 -0.00110
S22 -0.00132 -0.00019 -0.00177
S23 -0.00028 0.00138 -0.00065
S24 -0.00111 0.00041 0.00136
S25 0.00247 0.00740 -0.00515
S26 -0.00028 0.00418 0.00001
S27 0.00382 0.00792 0.00291
S28 -0.00294 0.00150 -0.00018
S29 0.00261 -0.00011 -0.00259
S30 0.00015 -0.00183 0.00018
S31 0.00090 -0.00100 0.00055
S32 0.00007 0.00076 -0.00017
S33 -0.00089 0.00182 0.00052
S34 -0.00103 0.00244 -0.00027
S35 0.00054 -0.00067 -0.00037
S36 0.00042 0.00091 -0.00098
Mn1 -0.01792 -0.07501 0.01909
Mn2 -0.00523 -0.00451 -0.00591
Mn3 0.00013 0.00122 -0.00066
Mn4 -0.00366 0.00170 0.00171
Mn5 -0.00066 0.00070 -0.00072
Mn6 -0.00148 0.00415 -0.00104
Mn7 -0.00058 -0.00117 0.00153
Mn8 -0.00094 0.00068 -0.00014

Mn1 moved by -0.00211 -0.01485 0.00001; energy -73788.798010
O1 0.00264 0.00232 0.00144
O2 0.00516 0.00161 -0.00067
O3 0.00012 -0.00168 -0.00110
O4 0.00065 0.00221 -0.00348
Si1 0.00002 -0.00145 0.00245
Si2 0.00049 -0.00122 0.00085
Si3 -0.00149 -0.00223 0.00011
Si4 0.00126 -0.00145 0.00160
Si5 -0.00002 -0.00166 0.00090
Si6 -0.01792 0.00758 -0.00217
Si7 -0.01013 0.01844 -0.00111
Si8 -0.01026 -0.00379 -0.01165
Si9 -0.00261 0.00026 -0.00189
Si10 0.00898 0.00741 -0.00502
Si11 -0.00004 -0.00108 0.00225
Si12 -0.00113 -0.00126 0.00089
S1 0.00020 0.00015 0.00029
S2 -0.00154 0.00071 -0.00140
S3 0.00228 -0.00134 0.00158
S4 0.00095 0.00081 0.00043
S5 -0.00052 0.00109 -0.00086
S6 -0.00077 0.00033 0.00118
S7 0.00017 0.00059 -0.00183
S8 -0.00023 0.00139 -0.00005
S9 -0.00068 0.00126 -0.00082
S10 0.00029 0.00087 -0.00015
S11 -0.00014 0.00125 -0.00086
S12 0.00052 -0.00012 0.00031
S13 -0.02127 -0.04073 0.01987
S14 0.00138 -0.00092 -0.00149
S15 0.00011 -0.00011 0.00115
S16 0.00107 -0.00023 -0.00096
S17 0.00842 -0.02011 -0.01156
S18 -0.00157 0.00093 -0.00110
S19 0.00153 -0.00357 -0.00032
S20 0.01245 -0.01783 0.01814
S21 0.00091 0.00068 0.00013
S22 0.00019 0.00037 0.00263
S23 0.00034 0.00036 0.00055
S24 0.00113 -0.00032 0.00108
S25 -0.00154 -0.00788 0.00285
S26 -0.00051 -0.00128 0.00051
S27 -0.00765 -0.00821 -0.00398
S28 0.00188 -0.00281 0.00114
S29 -0.00144 -0.00101 0.00294
S30 0.00005 0.00181 0.00049
S31 -0.00088 0.00013 -0.00071
S32 -0.00021 0.00092 -0.00096
S33 -0.00017 -0.00078 0.00114
S34 0.00230 -0.00258 0.00128
S35 0.00013 0.00053 -0.00098
S36 0.00031 -0.00044 0.00005
Mn1 0.01996 0.07543 -0.01961
Mn2 0.00529 0.00327 0.00704
Mn3 0.00047 -0.00087 -0.00077
Mn4 0.00356 -0.00200 -0.00173
Mn5 -0.00094 -0.00029 0.00031
Mn6 -0.00032 -0.00281 0.00207
Mn7 -0.00128 0.00104 -0.00067
Mn8 0.00005 -0.00170 0.00024

Mn1 moved by 0.00461 0.00298 0.01396; energy -73788.797620
O1 -0.00412 -0.01083 0.00483
O2 -0.00003 -0.00038 0.00141
O3 0.00011 -0.00093 -0.00311
O4 0.00206 0.00374 -0.00446
Si1 0.00058 -0.00126 0.00159
Si2 0.00096 -0.00153 0.00200
Si3 0.00225 0.00689 -0.00546
Si4 0.00090 -0.00003 0.00330
Si5 0.00126 0.00053 0.00026
Si6 -0.00313 0.00106 -0.00565
Si7 0.00012 0.00285 0.02431
Si8 0.00406 0.02218 0.01138
Si9 -0.00108 0.00143 0.00644
Si10 -0.00735 -0.00412 0.00757
Si11 -0.00391 -0.00262 0.00194
Si12 -0.00133 -0.00203 0.00279
S1 0.00018 -0.00020 -0.00012
S2 -0.00130 0.00259 -0.00196
S3 0.00179 0.00115 0.00165
S4 0.00015 -0.00026 0.00151
S5 -0.00047 -0.00070 0.00056
S6 -0.00022 -0.00010 0.00078
S7 0.00014 0.00036 -0.00230
S8 -0.00076 0.00142 0.00050
S9 -0.00081 0.00178 -0.00173
S10 0.00009 -0.00059 -0.00038
S11 0.00076 -0.00097 -0.00066
S12 0.00040 -0.00067 0.00011
S13 0.00281 -0.00322 0.00477
S14 0.00222 0.00118 0.00119
S15 -0.00006 -0.00032 0.00127
S16 0.00052 0.00000 -0.00060
S17 -0.00291 0.01343 0.01423
S18 -0.00163 -0.00023 -0.00093
S19 0.00316 0.00224 0.00167
S20 0.01535 -0.01921 0.03120
S21 0.00157 -0.00070 -0.00182
S22 -0.00108 -0.00054 -0.00339
S23 -0.00001 0.00128 -0.00217
S24 -0.00140 -0.00205 -0.00105
S25 0.00508 0.00001 -0.00460
S26 0.00196 0.00141 -0.00270
S27 0.03561 0.00066 0.03325
S28 -0.00095 -0.00351 -0.00381
S29 0.00220 -0.00109 -0.00301
S30 -0.00049 -0.00056 0.00030
S31 -0.00158 0.00036 -0.00191
S32 -0.00043 0.00154 -0.00141
S33 0.00049 0.00085 0.00118
S34 0.00420 0.00047 -0.00317
S35 0.00028 0.00007 -0.00125
S36 0.00142 -0.00016 -0.00111
Mn1 -0.04454 0.00200 -0.12386
Mn2 -0.00584 -0.01000 0.00984
Mn3 0.00085 0.00028 -0.00361
Mn4 -0.00560 0.00175 0.00280
Mn5 -0.00071 -0.00025 0.00277
Mn6 0.00135 -0.00575 0.00363
Mn7 -0.00206 0.00081 0.00522
Mn8 -0.00107 0.00047 -0.00008

Mn1 moved by -0.00461 -0.00298 -0.01396; energy -73788.797631
O1 0.00333 0.00811 -0.00228
O2 -0.00212 -0.00173 0.00131
O3 -0.00004 -0.00141 -0.00021
O4 -0.00012 0.00113 -0.00282
Si1 -0.00016 0.00040 0.00186
Si2 -0.00020 0.00011 0.00199
Si3 -0.00217 -0.00258 0.00409
Si4 0.00040 -0.00003 -0.00003
Si5 0.00047 0.00195 -0.00249
Si6 0.00199 -0.00006 0.00393
Si7 0.00143 -0.00333 -0.02321
Si8 -0.00195 -0.02235 -0.01306
Si9 -0.00033 -0.00229 -0.00633
Si10 0.00741 0.00174 -0.00669
Si11 0.00358 -0.00087 0.00354
Si12 -0.00327 -0.00016 -0.00108
S1 0.00075 -0.00002 0.00074
S2 -0.00070 -0.00229 0.00095
S3 0.00137 -0.00190 0.00105
S4 0.00101 0.00083 -0.00056
S5 -0.00038 0.00107 -0.00164
S6 -0.00056 0.00054 0.00108
S7 0.00029 0.00019 -0.00150
S8 0.00172 -0.00095 -0.00043
S9 -0.00063 -0.00087 0.00016
S10 0.00033 0.00012 -0.00095
S11 -0.00001 0.00089 -0.00122
S12 0.00043 0.00073 0.00020
S13 -0.00278 0.00415 -0.00639
S14 -0.00137 -0.00050 -0.00296
S15 0.00064 -0.00048 0.00195
S16 0.00146 -0.00125 -0.00030
S17 0.00526 -0.01576 -0.01670
S18 -0.00136 -0.00016 -0.00117
S19 -0.00058 -0.00089 0.00007
S20 -0.01688 0.02400 -0.03514
S21 -0.00037 0.00160 0.00086
S22 -0.00006 0.00073 0.00425
S23 0.00006 0.00046 0.00206
S24 0.00143 0.00211 0.00349
S25 -0.00404 -0.00072 0.00219
S26 -0.00273 0.00149 0.00323
S27 -0.03691 -0.00070 -0.03185
S28 -0.00010 0.00220 0.00479
S29 -0.00104 -0.00003 0.00339
S30 0.00068 0.00056 0.00036
S31 0.00161 -0.00123 0.00175
S32 0.00030 0.00014 0.00029
S33 -0.00154 0.00019 0.00047
S34 -0.00294 -0.00059 0.00419
S35 0.00040 -0.00020 -0.00009
S36 -0.00069 0.00062 0.00017
Mn1 0.04224 -0.00458 0.12382
Mn2 0.00585 0.00858 -0.00854
Mn3 -0.00025 0.00006 0.00219
Mn4 0.00552 -0.00205 -0.00283
Mn5 -0.00090 0.00066 -0.00318
Mn6 -0.00314 0.00708 -0.00262
Mn7 0.00020 -0.00093 -0.00438
Mn8 0.00019 -0.00150 0.00018

Mn2 moved by 0.01500 0.00002 0.00001; energy -73788.797903
O1 -0.00085 -0.00815 0.00290
O2 -0.00546 -0.00418 0.00252
O3 -0.00050 -0.00109 -0.00262
O4 0.00141 0.00308 -0.00369
Si1 0.00234 -0.00613 0.00029
Si2 0.00041 -0.00068 0.00281
Si3 0.00210 0.00362 -0.00226
Si4 0.00019 -0.00023 0.00189
Si5 0.00651 0.00375 -0.00080
Si6 0.01156 0.00075 0.00224
Si7 0.00181 0.00007 0.00084
Si8 -0.00890 0.01426 0.00265
Si9 0.00129 -0.00119 0.00353
Si10 0.00562 -0.01436 0.00896
Si11 0.00011 -0.00295 0.00283
Si12 -0.00357 -0.00151 0.00063
S1 0.00071 -0.00006 0.00037
S2 -0.00158 -0.01012 0.00691
S3 0.00130 -0.00009 0.00134
S4 -0.00021 0.00065 0.00047
S5 -0.00050 0.00004 -0.00003
S6 -0.00025 0.00034 0.00076
S7 0.00041 0.00018 -0.00237
S8 0.00048 0.00026 0.00005
S9 -0.00078 0.00029 -0.00128
S10 -0.00010 0.00053 0.00001
S11 0.00048 -0.00036 -0.00068
S12 0.00099 0.00116 -0.00075
S13 0.01464 0.00992 0.01857
S14 -0.00058 0.00025 -0.00049
S15 -0.00049 -0.00092 0.00170
S16 -0.00193 0.00087 -0.00044
S17 0.00102 -0.00048 -0.00070
S18 -0.00285 0.00012 -0.00136
S19 -0.00099 0.00254 -0.00083
S20 -0.00031 0.00196 -0.00118
S21 0.00129 0.00147 -0.00159
S22 -0.00301 -0.00004 0.00039
S23 -0.00059 0.00007 -0.00081
S24 0.00047 -0.00207 0.00006
S25 0.00633 0.00070 -0.00343
S26 0.03341 -0.01837 -0.02963
S27 0.03697 0.01838 -0.02136
S28 -0.00098 -0.00101 -0.00022
S29 -0.00181 0.00424 -0.00154
S30 0.00057 -0.00062 -0.00049
S31 0.00066 -0.00019 -0.00054
S32 0.00004 0.00074 -0.00004
S33 -0.00090 0.00115 0.00089
S34 0.00006 0.00015 0.00073
S35 -0.00090 0.00069 -0.00079
S36 0.00017 0.00103 0.00066
Mn1 -0.00930 -0.00461 -0.00244
Mn2 -0.09083 0.01135 0.01957
Mn3 0.00116 -0.00045 -0.00162
Mn4 0.00020 0.00066 -0.00033
Mn5 0.00066 -0.00077 0.00232
Mn6 -0.00074 0.00043 0.00084
Mn7 0.00261 -0.00286 -0.00435
Mn8 0.00096 -0.00222 0.00092

Mn2 moved by -0.01500 -0.00002 -0.00001; energy -73788.797897
O1 0.00006 0.00548 -0.00036
O2 0.00334 0.00207 0.00022
O3 0.00058 -0.00123 -0.00072
O4 0.00054 0.00180 -0.00361
Si1 -0.00199 0.00527 0.00325
Si2 0.00034 -0.00075 0.00119
Si3 -0.00203 0.00068 0.00088
Si4 0.00113 0.00017 0.00138
Si5 -0.00476 -0.00129 -0.00142
Si6 -0.01277 0.00023 -0.00414
Si7 -0.00031 -0.00056 0.00062
Si8 0.01092 -0.01467 -0.00452
Si9 -0.00271 0.00033 -0.00337
Si10 -0.00559 0.01205 -0.00805
Si11 -0.00044 -0.00054 0.00265
Si12 -0.00102 -0.00068 0.00110
S1 0.00021 -0.00017 0.00025
S2 -0.00067 0.01061 -0.00805
S3 0.00185 -0.00066 0.00136
S4 0.00138 -0.00007 0.00049
S5 -0.00035 0.00034 -0.00104
S6 -0.00053 0.00009 0.00110
S7 0.00001 0.00038 -0.00142
S8 0.00047 0.00022 0.00002
S9 -0.00066 0.00062 -0.00029
S10 0.00054 -0.00099 -0.00134
S11 0.00027 0.00027 -0.00119
S12 -0.00015 -0.00110 0.00107
S13 -0.01527 -0.00958 -0.02085
S14 0.00140 0.00044 -0.00126
S15 0.00106 0.00012 0.00152
S16 0.00390 -0.00208 -0.00047
S17 0.00075 -0.00105 -0.00099
S18 -0.00015 -0.00049 -0.00074
S19 0.00358 -0.00120 0.00258
S20 -0.00050 0.00133 -0.00113
S21 -0.00011 -0.00055 0.00060
S22 0.00186 0.00023 0.00048
S23 0.00064 0.00165 0.00069
S24 -0.00044 0.00214 0.00238
S25 -0.00526 -0.00152 0.00095
S26 -0.03548 0.02258 0.03172
S27 -0.03954 -0.01729 0.01930
S28 -0.00007 -0.00031 0.00117
S29 0.00297 -0.00533 0.00190
S30 -0.00036 0.00060 0.00113
S31 -0.00063 -0.00069 0.00038
S32 -0.00017 0.00094 -0.00110
S33 -0.00016 -0.00011 0.00076
S34 0.00119 -0.00028 0.00027
S35 0.00161 -0.00085 -0.00057
S36 0.00056 -0.00056 -0.00160
Mn1 0.00954 0.00335 0.00221
Mn2 0.09189 -0.01521 -0.01774
Mn3 -0.00055 0.00078 0.00018
Mn4 -0.00027 -0.00095 0.00031
Mn5 -0.00227 0.00119 -0.00276
Mn6 -0.00105 0.00094 0.00019
Mn7 -0.00445 0.00272 0.00516
Mn8 -0.00185 0.00119 -0.00081

Mn2 moved by 0.00211 0.01485 -0.00001; energy -73788.797794
O1 -0.00341 -0.00912 0.00402
O2 -0.00046 0.00108 0.00051
O3 0.00163 0.00159 -0.00290
O4 -0.00018 0.00048 -0.00255
Si1 -0.00619 0.01257 0.00966
Si2 -0.00085 -0.00267 0.00218
Si3 0.00034 0.00926 -0.00071
Si4 0.00114 0.00057 0.00063
Si5 -0.00222 0.00022 -0.00121
Si6 0.00535 -0.00381 -0.00336
Si7 0.00135 -0.00005 0.00106
Si8 0.00420 0.01845 -0.00325
Si9 -0.00189 -0.00266 0.00288
Si10 -0.00880 0.00534 -0.00084
Si11 -0.00001 0.00031 0.00230
Si12 -0.00135 -0.00021 -0.00077
S1 0.00046 -0.00008 0.00068
S2 -0.01157 0.04373 -0.03163
S3 0.00139 -0.00055 0.00165
S4 0.00070 -0.00090 0.00027
S5 -0.00031 -0.00050 -0.00121
S6 -0.00011 0.00038 0.00096
S7 -0.00006 0.00054 -0.00076
S8 0.00058 -0.00003 0.00032
S9 -0.00044 0.00061 0.00045
S10 0.00095 -0.00388 -0.00305
S11 0.00003 0.00041 -0.00119
S12 0.00218 0.00001 -0.00095
S13 0.00836 0.00964 0.01567
S14 -0.00082 0.00127 0.00012
S15 -0.00055 -0.00076 0.00198
S16 0.00451 -0.00106 -0.00218
S17 0.00074 -0.00026 -0.00042
S18 -0.00070 -0.00120 -0.00108
S19 0.00223 0.00246 0.00283
S20 -0.00001 0.00114 -0.00024
S21 0.00213 0.00069 -0.00112
S22 -0.00031 0.00053 -0.00111
S23 -0.00048 0.00080 -0.00106
S24 -0.00139 -0.00194 0.00040
S25 0.00289 -0.00218 -0.00062
S26 -0.01698 0.00861 0.01442
S27 0.02663 0.01988 -0.01592
S28 -0.00059 -0.00090 -0.00012
S29 0.00166 -0.00273 -0.00004
S30 -0.00021 -0.00079 -0.00040
S31 -0.00052 -0.00137 0.00104
S32 -0.00061 0.00089 0.00047
S33 -0.00063 0.00087 0.00044
S34 0.00055 -0.00035 0.00029
S35 0.00340 -0.00499 -0.00163
S36 0.00043 -0.00034 -0.00104
Mn1 -0.00542 -0.00449 -0.00827
Mn2 -0.00054 -0.10553 0.02632
Mn3 -0.00014 0.00127 0.00030
Mn4 0.00061 -0.00078 0.00097
Mn5 -0.00160 0.00401 -0.00632
Mn6 -0.00102 0.00187 -0.00062
Mn7 -0.00173 0.00238 0.00353
Mn8 -0.00231 0.00225 0.00020

Mn2 moved by -0.00211 -0.01485 0.00001; energy -73788.797806
O1 0.00262 0.00651 -0.00148
O2 -0.00167 -0.00320 0.00223
O3 -0.00155 -0.00393 -0.00043
O4 0.00213 0.00440 -0.00475
Si1 0.00668 -0.01356 -0.00615
Si2 0.00161 0.00125 0.00181
Si3 -0.00025 -0.00499 -0.00068
Si4 0.00017 -0.00063 0.00265
Si5 0.00396 0.00227 -0.00102
Si6 -0.00652 0.00479 0.00158
Si7 0.00015 -0.00044 0.00039
Si8 -0.00201 -0.01873 0.00126
Si9 0.00048 0.00181 -0.00274
Si10 0.00879 -0.00776 0.00180
Si11 -0.00033 -0.00381 0.00318
Si12 -0.00325 -0.00198 0.00250
S1 0.00047 -0.00015 -0.00007
S2 0.01049 -0.04578 0.03263
S3 0.00177 -0.00020 0.00105
S4 0.00046 0.00148 0.00069
S5 -0.00054 0.00088 0.00014
S6 -0.00067 0.00005 0.00090
S7 0.00048 0.00002 -0.00304
S8 0.00037 0.00051 -0.00025
S9 -0.00100 0.00030 -0.00202
S10 -0.00053 0.00343 0.00174
S11 0.00072 -0.00050 -0.00068
S12 -0.00135 0.00005 0.00127
S13 -0.00866 -0.00884 -0.01717
S14 0.00166 -0.00059 -0.00187
S15 0.00112 -0.00004 0.00124
S16 -0.00255 -0.00019 0.00129
S17 0.00103 -0.00127 -0.00128
S18 -0.00229 0.00081 -0.00102
S19 0.00035 -0.00111 -0.00110
S20 -0.00080 0.00216 -0.00206
S21 -0.00093 0.00021 0.00014
S22 -0.00084 -0.00034 0.00199
S23 0.00053 0.00094 0.00095
S24 0.00139 0.00200 0.00205
S25 -0.00183 0.00137 -0.00187
S26 0.01590 -0.00588 -0.01369
S27 -0.02905 -0.01942 0.01408
S28 -0.00046 -0.00042 0.00107
S29 -0.00050 0.00163 0.00040
S30 0.00043 0.00078 0.00106
S31 0.00055 0.00050 -0.00120
S32 0.00048 0.00078 -0.00160
S33 -0.00043 0.00017 0.00121
S34 0.00070 0.00022 0.00071
S35 -0.00269 0.00481 0.00028
S36 0.00030 0.00081 0.00011
Mn1 0.00567 0.00321 0.00797
Mn2 -0.00135 0.10598 -0.02621
Mn3 0.00075 -0.00093 -0.00173
Mn4 -0.00067 0.00049 -0.00100
Mn5 -0.00001 -0.00361 0.00587
Mn6 -0.00077 -0.00050 0.00165
Mn7 -0.00011 -0.00252 -0.00272
Mn8 0.00142 -0.00329 -0.00009

Mn2 moved by 0.00461 0.00298 0.01396; energy -73788.797944
O1 -0.00038 0.00012 0.00125
O2 -0.00782 -0.00489 0.00484
O3 -0.00007 -0.00085 -0.00317
O4 0.00165 0.00332 -0.00468
Si1 0.00432 -0.00356 -0.00915
Si2 0.00118 -0.00093 0.00409
Si3 0.00014 0.00126 -0.00049
Si4 -0.00024 -0.00007 0.00325
Si5 0.00316 0.00439 -0.00491
Si6 0.02097 -0.00627 -0.00356
Si7 0.00167 -0.00063 0.00348
Si8 0.00293 -0.00282 -0.00598
Si9 -0.00049 0.00025 0.00313
Si10 -0.00185 0.00251 -0.01289
Si11 -0.00076 -0.00141 0.00505
Si12 -0.00292 -0.00161 0.00182
S1 0.00059 -0.00019 0.00003
S2 0.00276 -0.02370 0.02128
S3 0.00132 -0.00001 0.00116
S4 0.00077 0.00035 0.00080
S5 -0.00042 0.00025 -0.00014
S6 -0.00050 0.00037 0.00047
S7 0.00033 0.00044 -0.00274
S8 0.00046 0.00042 -0.00056
S9 -0.00097 0.00047 -0.00167
S10 -0.00002 0.00127 0.00077
S11 0.00059 -0.00054 -0.00148
S12 -0.00066 -0.00074 0.00027
S13 0.01936 0.01965 0.04206
S14 -0.00231 0.00143 0.00005
S15 0.00074 -0.00044 0.00250
S16 -0.00021 -0.00082 0.00201
S17 0.00124 -0.00076 -0.00338
S18 -0.00172 -0.00103 -0.00043
S19 0.00041 0.00379 0.00495
S20 -0.00071 0.00299 -0.00324
S21 0.00021 0.00125 -0.00042
S22 -0.00102 -0.00002 -0.00107
S23 -0.00090 -0.00021 -0.00124
S24 0.00036 0.00020 0.00296
S25 0.00031 0.00039 0.00194
S26 -0.02103 0.01149 0.02346
S27 -0.00714 -0.00165 0.00853
S28 -0.00082 -0.00155 -0.00077
S29 0.00154 -0.00314 0.00181
S30 0.00019 -0.00105 -0.00094
S31 0.00014 -0.00004 -0.00079
S32 0.00022 0.00145 -0.00086
S33 -0.00106 0.00111 -0.00076
S34 0.00087 -0.00002 -0.00066
S35 -0.00196 0.00223 0.00054
S36 0.00045 -0.00027 -0.00152
Mn1 -0.00489 -0.00835 0.00839
Mn2 -0.00657 0.00474 -0.09036
Mn3 0.00049 0.00029 -0.00074
Mn4 -0.00034 0.00102 0.00172
Mn5 -0.00007 -0.00082 0.00283
Mn6 -0.00056 -0.00033 0.00143
Mn7 -0.00121 0.00145 0.00354
Mn8 0.00023 -0.00017 -0.00185

Mn2 moved by -0.00461 -0.00298 -0.01396; energy -73788.797912
O1 -0.00040 -0.00275 0.00129
O2 0.00576 0.00282 -0.00213
O3 0.00015 -0.00147 -0.00018
O4 0.00029 0.00155 -0.00260
Si1 -0.00388 0.00274 0.01265
Si2 -0.00042 -0.00051 -0.00009
Si3 -0.00007 0.00302 -0.00088
Si4 0.00153 0.00001 0.00003
Si5 -0.00146 -0.00194 0.00271
Si6 -0.02231 0.00724 0.00169
Si7 -0.00018 0.00015 -0.00203
Si8 -0.00090 0.00231 0.00406
Si9 -0.00091 -0.00111 -0.00296
Si10 0.00200 -0.00489 0.01381
Si11 0.00043 -0.00208 0.00043
Si12 -0.00167 -0.00058 -0.00011
S1 0.00034 -0.00003 0.00058
S2 -0.00478 0.02346 -0.02234
S3 0.00184 -0.00074 0.00154
S4 0.00039 0.00022 0.00015
S5 -0.00043 0.00013 -0.00094
S6 -0.00029 0.00006 0.00139
S7 0.00009 0.00012 -0.00106
S8 0.00050 0.00006 0.00063
S9 -0.00047 0.00045 0.00011
S10 0.00044 -0.00173 -0.00209
S11 0.00016 0.00046 -0.00040
S12 0.00151 0.00080 0.00003
S13 -0.02184 -0.01998 -0.04640
S14 0.00315 -0.00075 -0.00180
S15 -0.00018 -0.00037 0.00071
S16 0.00220 -0.00044 -0.00292
S17 0.00052 -0.00077 0.00169
S18 -0.00127 0.00064 -0.00167
S19 0.00219 -0.00247 -0.00321
S20 -0.00010 0.00029 0.00095
S21 0.00098 -0.00032 -0.00056
S22 -0.00014 0.00021 0.00194
S23 0.00092 0.00191 0.00111
S24 -0.00033 -0.00013 -0.00050
S25 0.00073 -0.00120 -0.00442
S26 0.01973 -0.00843 -0.02297
S27 0.00323 0.00127 -0.00920
S28 -0.00024 0.00022 0.00172
S29 -0.00039 0.00203 -0.00144
S30 0.00002 0.00105 0.00159
S31 -0.00011 -0.00083 0.00064
S32 -0.00036 0.00023 -0.00026
S33 0.00000 -0.00007 0.00241
S34 0.00038 -0.00011 0.00167
S35 0.00265 -0.00239 -0.00189
S36 0.00028 0.00073 0.00058
Mn1 0.00519 0.00721 -0.00882
Mn2 0.00966 -0.00456 0.09453
Mn3 0.00011 0.00005 -0.00068
Mn4 0.00028 -0.00132 -0.00174
Mn5 -0.00154 0.00123 -0.00328
Mn6 -0.00124 0.00170 -0.00040
Mn7 -0.00064 -0.00158 -0.00273
Mn8 -0.00111 -0.00085 0.00196

Mn3 moved by 0.01500 0.00002 0.00001; energy -73788.798165
O1 -0.00367 -0.00339 0.00212
O2 -0.00020 -0.00502 0.00186
O3 -0.00026 -0.00171 -0.00113
O4 0.00158 0.00344 -0.00421
Si1 0.00375 0.00040 -0.00348
Si2 0.00061 -0.00032 0.00184
Si3 0.01361 0.00509 -0.00035
Si4 -0.00720 0.01098 -0.00233
Si5 -0.01495 0.01412 0.00012
Si6 0.00072 0.00302 -0.00102
Si7 0.00120 -0.00087 0.00041
Si8 0.00329 0.00119 -0.00227
Si9 -0.00070 0.00001 -0.00045
Si10 -0.00072 -0.00142 0.00025
Si11 -0.00028 -0.00256 0.00341
Si12 -0.00328 -0.00199 0.00097
S1 0.00209 -0.00110 0.00113
S2 -0.00220 0.00038 0.00118
S3 0.00282 -0.00190 0.00264
S4 0.02064 0.02743 -0.00913
S5 -0.00230 0.00082 -0.00208
S6 -0.00129 0.00073 0.00014
S7 0.00075 -0.00177 -0.00163
S8 0.00745 -0.01053 -0.00396
S9 -0.00107 0.00019 -0.00040
S10 -0.00197 0.00051 0.00037
S11 0.00275 -0.01061 0.00857
S12 0.00196 0.00037 0.00020
S13 -0.00048 0.00006 -0.00090
S14 0.00058 0.00006 -0.00071
S15 0.00143 -0.00307 -0.00069
S16 0.00637 -0.00095 0.00398
S17 0.00058 -0.00042 -0.00099
S18 0.03132 0.00127 0.02671
S19 0.00135 0.00013 0.00059
S20 -0.00095 0.00252 -0.00128
S21 0.00051 0.00051 -0.00065
S22 -0.00055 -0.00013 0.00052
S23 -0.00005 0.00090 0.00034
S24 -0.00004 -0.00014 0.00160
S25 -0.00001 -0.00023 -0.00136
S26 -0.00046 0.00151 0.00034
S27 -0.00236 -0.00006 -0.00040
S28 -0.00057 -0.00058 0.00058
S29 0.00110 -0.00026 0.00048
S30 -0.00032 0.00009 0.00025
S31 -0.00017 -0.00004 0.00142
S32 -0.00013 0.00078 -0.00046
S33 -0.00042 0.00064 0.00078
S34 0.00041 0.00003 0.00042
S35 0.00088 -0.00015 0.00137
S36 0.00030 0.00052 -0.00070
Mn1 0.00061 -0.00085 0.00033
Mn2 0.00088 -0.00122 0.00062
Mn3 -0.05629 -0.02109 -0.02013
Mn4 0.00121 -0.00036 0.00034
Mn5 -0.00027 0.00062 -0.00176
Mn6 0.00269 -0.00089 -0.00086
Mn7 -0.00072 0.00007 0.00029
Mn8 -0.00951 -0.00477 -0.00286

Mn3 moved by -0.01500 -0.00002 -0.00001; energy -73788.798158
O1 0.00283 0.00070 0.00042
O2 -0.00190 0.00292 0.00086
O3 0.00033 -0.00063 -0.00218
O4 0.00037 0.00144 -0.00308
Si1 -0.00333 -0.00123 0.00697
Si2 0.00013 -0.00112 0.00210
Si3 -0.01351 -0.00092 -0.00095
Si4 0.00847 -0.01100 0.00570
Si5 0.01669 -0.01171 -0.00240
Si6 -0.00196 -0.00200 -0.00074
Si7 0.00028 0.00038 0.00105
Si8 -0.00126 -0.00157 0.00041
Si9 -0.00071 -0.00085 0.00057
Si10 0.00081 -0.00096 0.00063
Si11 -0.00005 -0.00093 0.00206
Si12 -0.00132 -0.00021 0.00074
S1 -0.00115 0.00087 -0.00051
S2 0.00021 -0.00011 -0.00219
S3 0.00034 0.00116 0.00005
S4 -0.01990 -0.02790 0.01059
S5 0.00145 -0.00044 0.00100
S6 0.00050 -0.00028 0.00174
S7 -0.00031 0.00233 -0.00217
S8 -0.00641 0.01074 0.00374
S9 -0.00036 0.00072 -0.00117
S10 0.00239 -0.00097 -0.00170
S11 -0.00178 0.01032 -0.01017
S12 -0.00112 -0.00031 0.00012
S13 0.00026 0.00053 -0.00049
S14 0.00027 0.00062 -0.00105
S15 -0.00086 0.00226 0.00391
S16 -0.00449 -0.00026 -0.00482
S17 0.00119 -0.00112 -0.00070
S18 -0.03366 -0.00145 -0.02741
S19 0.00123 0.00120 0.00115
S20 0.00014 0.00077 -0.00103
S21 0.00068 0.00039 -0.00033
S22 -0.00059 0.00032 0.00036
S23 0.00011 0.00084 -0.00044
S24 0.00007 0.00021 0.00084
S25 0.00106 -0.00058 -0.00112
S26 -0.00033 0.00139 0.00019
S27 -0.00128 -0.00015 -0.00051
S28 -0.00048 -0.00074 0.00037
S29 0.00007 -0.00087 -0.00011
S30 0.00053 -0.00011 0.00041
S31 0.00020 -0.00083 -0.00158
S32 0.00000 0.00090 -0.00067
S33 -0.00064 0.00041 0.00088
S34 0.00084 -0.00016 0.00058
S35 -0.00020 0.00001 -0.00272
S36 0.00043 -0.00005 -0.00024
Mn1 -0.00037 -0.00038 -0.00064
Mn2 -0.00083 -0.00008 0.00054
Mn3 0.05652 0.02282 0.01674
Mn4 -0.00126 0.00005 -0.00036
Mn5 -0.00134 -0.00020 0.00135
Mn6 -0.00450 0.00227 0.00190
Mn7 -0.00114 -0.00019 0.00056
Mn8 0.00863 0.00376 0.00290

Mn3 moved by 0.00211 0.01485 -0.00001; energy -73788.797895
O1 -0.00690 -0.00549 0.00327
O2 -0.00370 -0.00422 0.00082
O3 0.00024 -0.00091 -0.00178
O4 0.00093 0.00284 -0.00395
Si1 -0.00686 -0.00957 0.00511
Si2 0.00086 -0.00208 0.00292
Si3 0.01891 -0.00164 0.00174
Si4 0.01070 -0.02013 0.00301
Si5 0.00859 0.00613 0.00985
Si6 0.00147 0.00477 -0.00065
Si7 0.00005 0.00099 0.00089
Si8 0.00195 0.00298 -0.00317
Si9 -0.00194 -0.00039 -0.00009
Si10 0.00031 -0.00030 -0.00051
Si11 -0.00064 -0.00144 0.00314
Si12 -0.00036 -0.00187 0.00244
S1 -0.00159 0.00221 0.00003
S2 0.00076 0.00103 -0.00280
S3 0.00113 -0.00232 0.00210
S4 0.02669 0.04950 -0.02077
S5 -0.00231 0.00154 -0.00214
S6 -0.00003 0.00111 0.00040
S7 -0.00191 0.00322 -0.00231
S8 -0.00825 0.01368 0.00600
S9 -0.00055 0.00133 -0.00192
S10 -0.00117 0.00383 0.00102
S11 -0.00945 0.02903 -0.03141
S12 0.00013 -0.00010 -0.00024
S13 -0.00059 -0.00029 -0.00078
S14 0.00068 -0.00049 -0.00094
S15 -0.00041 -0.00037 0.00153
S16 0.00367 0.00580 -0.00412
S17 0.00167 -0.00173 -0.00084
S18 0.00613 0.00789 0.00573
S19 0.00113 -0.00055 0.00030
S20 0.00007 0.00034 -0.00122
S21 0.00045 0.00062 -0.00075
S22 0.00049 -0.00027 0.00112
S23 0.00017 0.00082 0.00053
S24 0.00023 -0.00034 0.00168
S25 0.00043 -0.00096 -0.00069
S26 -0.00021 0.00087 0.00062
S27 -0.00172 -0.00135 -0.00043
S28 -0.00022 -0.00085 0.00050
S29 0.00111 -0.00102 0.00106
S30 -0.00061 0.00085 -0.00025
S31 -0.00104 -0.00053 -0.00150
S32 -0.00029 0.00142 -0.00097
S33 -0.00040 0.00019 0.00121
S34 0.00087 -0.00034 0.00043
S35 0.00012 0.00258 -0.00032
S36 0.00048 -0.00046 -0.00028
Mn1 -0.00005 0.00043 -0.00012
Mn2 -0.00046 0.00046 0.00066
Mn3 -0.02812 -0.08873 0.03273
Mn4 -0.00118 0.00356 -0.00110
Mn5 -0.00012 -0.00084 0.00062
Mn6 -0.00287 0.00367 0.00247
Mn7 -0.00084 0.00043 -0.00023
Mn8 -0.00562 -0.00455 -0.00772

Mn3 moved by -0.00211 -0.01485 0.00001; energy -73788.797877
O1 0.00607 0.00281 -0.00072
O2 0.00158 0.00214 0.00187
O3 -0.00017 -0.00142 -0.00155
O4 0.00101 0.00204 -0.00334
Si1 0.00727 0.00867 -0.00164
Si2 -0.00010 0.00066 0.00107
Si3 -0.01886 0.00587 -0.00311
Si4 -0.00940 0.02007 0.00036
Si5 -0.00682 -0.00373 -0.01190
Si6 -0.00268 -0.00374 -0.00111
Si7 0.00143 -0.00148 0.00056
Si8 0.00008 -0.00336 0.00131
Si9 0.00053 -0.00046 0.00021
Si10 -0.00021 -0.00207 0.00140
Si11 0.00031 -0.00206 0.00231
Si12 -0.00422 -0.00033 -0.00074
S1 0.00252 -0.00243 0.00060
S2 -0.00274 -0.00075 0.00178
S3 0.00204 0.00158 0.00060
S4 -0.02754 -0.05108 0.02315
S5 0.00147 -0.00117 0.00107
S6 -0.00075 -0.00069 0.00146
S7 0.00234 -0.00267 -0.00148
S8 0.00955 -0.01339 -0.00637
S9 -0.00089 -0.00042 0.00034
S10 0.00162 -0.00430 -0.00234
S11 0.00983 -0.02865 0.02830
S12 0.00070 0.00015 0.00056
S13 0.00037 0.00087 -0.00060
S14 0.00016 0.00117 -0.00082
S15 0.00099 -0.00042 0.00170
S16 -0.00177 -0.00686 0.00333
S17 0.00010 0.00020 -0.00085
S18 -0.00928 -0.00841 -0.00798
S19 0.00145 0.00188 0.00143
S20 -0.00088 0.00295 -0.00108
S21 0.00073 0.00028 -0.00023
S22 -0.00164 0.00046 -0.00025
S23 -0.00011 0.00092 -0.00063
S24 -0.00021 0.00041 0.00076
S25 0.00061 0.00015 -0.00178
S26 -0.00057 0.00203 -0.00009
S27 -0.00192 0.00114 -0.00048
S28 -0.00082 -0.00047 0.00046
S29 0.00005 -0.00011 -0.00070
S30 0.00082 -0.00086 0.00091
S31 0.00107 -0.00035 0.00133
S32 0.00015 0.00026 -0.00016
S33 -0.00065 0.00085 0.00046
S34 0.00038 0.00021 0.00058
S35 0.00056 -0.00272 -0.00104
S36 0.00024 0.00093 -0.00065
Mn1 0.00030 -0.00166 -0.00019
Mn2 0.00051 -0.00175 0.00050
Mn3 0.03102 0.09102 -0.03411
Mn4 0.00113 -0.00388 0.00106
Mn5 -0.00149 0.00125 -0.00102
Mn6 0.00105 -0.00229 -0.00143
Mn7 -0.00102 -0.00056 0.00107
Mn8 0.00475 0.00358 0.00780

Mn3 moved by 0.00461 0.00298 0.01396; energy -73788.797597
O1 0.00053 -0.00097 0.00137
O2 -0.00454 -0.01037 0.00462
O3 0.00132 0.00018 -0.00298
O4 0.00079 0.00233 -0.00488
Si1 -0.00629 -0.00403 0.00764
Si2 -0.00329 -0.00183 0.00248
Si3 -0.00152 0.00222 -0.00482
Si4 0.00000 0.00186 0.02491
Si5 -0.00080 0.02423 0.01201
Si6 0.00237 0.00524 -0.00598
Si7 0.00055 0.00001 0.00236
Si8 0.00129 -0.00036 -0.00011
Si9 -0.00025 -0.00097 0.00215
Si10 0.00048 -0.00220 -0.00024
Si11 0.00041 -0.00221 0.00228
Si12 -0.00200 0.00121 0.00719
S1 -0.00065 -0.00305 -0.00396
S2 0.00056 -0.00006 -0.00350
S3 0.00310 0.00090 0.00145
S4 0.00498 -0.00082 0.00406
S5 -0.00042 -0.00054 0.00162
S6 -0.00014 -0.00005 0.00089
S7 0.00277 0.00034 -0.00549
S8 -0.00523 0.00948 0.01019
S9 0.00050 0.00021 -0.00234
S10 0.00168 0.00157 0.00028
S11 0.00793 -0.02670 0.03396
S12 0.00153 -0.00110 -0.00114
S13 -0.00049 -0.00038 0.00038
S14 0.00088 0.00032 0.00070
S15 -0.00062 -0.00272 -0.00120
S16 0.00658 -0.00041 -0.00361
S17 0.00034 -0.00028 -0.00055
S18 0.04007 0.00376 0.04188
S19 0.00111 0.00027 0.00123
S20 0.00021 0.00028 -0.00108
S21 0.00057 -0.00023 -0.00064
S22 -0.00186 0.00047 -0.00116
S23 -0.00033 0.00152 -0.00072
S24 -0.00012 0.00007 0.00105
S25 0.00023 0.00002 -0.00120
S26 -0.00047 0.00169 -0.00010
S27 -0.00189 -0.00041 -0.00031
S28 -0.00065 -0.00089 -0.00002
S29 0.00014 0.00199 -0.00117
S30 -0.00024 0.00050 -0.00006
S31 -0.00081 -0.00097 -0.00311
S32 -0.00032 0.00126 -0.00254
S33 -0.00024 0.00073 0.00142
S34 0.00069 -0.00005 0.00012
S35 0.00258 0.00013 -0.00330
S36 0.00012 0.00122 -0.00110
Mn1 0.00028 -0.00043 -0.00294
Mn2 -0.00067 0.00049 0.00063
Mn3 -0.04018 0.00878 -0.12995
Mn4 0.00304 -0.00555 0.00264
Mn5 -0.00141 0.00121 0.00442
Mn6 -0.00442 0.00451 0.00452
Mn7 -0.00096 -0.00051 0.00315
Mn8 -0.00682 -0.01090 0.00852

Mn3 moved by -0.00461 -0.00298 -0.01396; energy -73788.797624
O1 -0.00135 -0.00172 0.00118
O2 0.00243 0.00823 -0.00190
O3 -0.00124 -0.00252 -0.00035
O4 0.00116 0.00255 -0.00241
Si1 0.00670 0.00316 -0.00417
Si2 0.00405 0.00041 0.00151
Si3 0.00168 0.00207 0.00349
Si4 0.00140 -0.00191 -0.02199
Si5 0.00256 -0.02155 -0.01405
Si6 -0.00359 -0.00422 0.00421
Si7 0.00094 -0.00050 -0.00091
Si8 0.00074 -0.00002 -0.00175
Si9 -0.00116 0.00012 -0.00203
Si10 -0.00039 -0.00018 0.00110
Si11 -0.00075 -0.00129 0.00319
Si12 -0.00259 -0.00342 -0.00549
S1 0.00158 0.00285 0.00460
S2 -0.00256 0.00034 0.00249
S3 0.00006 -0.00164 0.00124
S4 -0.00348 0.00186 -0.00331
S5 -0.00043 0.00091 -0.00271
S6 -0.00064 0.00047 0.00097
S7 -0.00234 0.00022 0.00169
S8 0.00671 -0.00952 -0.01063
S9 -0.00194 0.00070 0.00077
S10 -0.00127 -0.00202 -0.00160
S11 -0.00744 0.02819 -0.03723
S12 -0.00069 0.00116 0.00147
S13 0.00027 0.00097 -0.00176
S14 -0.00004 0.00036 -0.00247
S15 0.00121 0.00190 0.00442
S16 -0.00460 -0.00079 0.00276
S17 0.00143 -0.00125 -0.00114
S18 -0.04052 -0.00373 -0.04102
S19 0.00148 0.00106 0.00051
S20 -0.00103 0.00303 -0.00122
S21 0.00062 0.00113 -0.00034
S22 0.00072 -0.00028 0.00204
S23 0.00039 0.00022 0.00061
S24 0.00014 0.00001 0.00139
S25 0.00081 -0.00083 -0.00127
S26 -0.00032 0.00122 0.00064
S27 -0.00176 0.00019 -0.00060
S28 -0.00040 -0.00042 0.00097
S29 0.00102 -0.00310 0.00154
S30 0.00046 -0.00052 0.00072
S31 0.00083 0.00010 0.00295
S32 0.00018 0.00042 0.00141
S33 -0.00082 0.00031 0.00023
S34 0.00056 -0.00008 0.00088
S35 -0.00189 -0.00027 0.00196
S36 0.00061 -0.00075 0.00016
Mn1 -0.00004 -0.00080 0.00264
Mn2 0.00072 -0.00178 0.00054
Mn3 0.03752 -0.01046 0.12763
Mn4 -0.00310 0.00523 -0.00267
Mn5 -0.00019 -0.00079 -0.00483
Mn6 0.00260 -0.00314 -0.00350
Mn7 -0.00090 0.00039 -0.00231
Mn8 0.00589 0.00974 -0.00829

Mn4 moved by 0.01500 0.00002 0.00001; energy -73788.797889
O1 0.00021 -0.00072 0.00107
O2 -0.00160 -0.00063 0.00011
O3 -0.00359 -0.00409 -0.00067
O4 0.00127 -0.00314 -0.00241
Si1 -0.00022 -0.00081 0.00202
Si2 0.00505 0.00135 0.00195
Si3 -0.00164 0.00183 -0.00107
Si4 0.00391 -0.00613 -0.00194
Si5 0.00058 0.00122 0.00017
Si6 0.00322 -0.00052 0.00335
Si7 0.00928 -0.01388 0.01065
Si8 0.00122 -0.00127 -0.00025
Si9 0.00987 0.00073 0.00334
Si10 0.00178 -0.00080 0.00054
Si11 -0.01295 0.00961 0.00487
Si12 0.00044 0.00026 -0.00073
S1 0.00000 0.00102 0.00120
S2 -0.00089 -0.00007 -0.00031
S3 0.00206 0.00097 0.00058
S4 0.00135 0.00071 -0.00009
S5 -0.00071 -0.00016 0.00004
S6 -0.00064 -0.00044 0.00092
S7 -0.00228 0.00134 -0.00133
S8 -0.00160 0.00218 0.00041
S9 -0.00174 0.00068 -0.00108
S10 0.00052 -0.00015 -0.00059
S11 0.00635 -0.01933 0.01170
S12 -0.00003 0.00036 0.00016
S13 -0.00315 0.00032 -0.00027
S14 0.00343 0.00088 -0.00050
S15 0.00058 -0.00038 0.00121
S16 0.00142 -0.00073 -0.00110
S17 0.04278 -0.01020 -0.02860
S18 -0.00148 -0.00040 -0.00187
S19 0.00044 0.00013 -0.00006
S20 -0.00313 0.00724 -0.00297
S21 0.00076 -0.00082 -0.00034
S22 0.00823 0.00881 0.01366
S23 -0.00100 0.00194 -0.00147
S24 -0.00047 0.00055 0.00094
S25 -0.00013 -0.00018 -0.00096
S26 -0.00029 0.00165 0.00015
S27 -0.00185 0.00055 0.00062
S28 -0.00317 0.00049 -0.00150
S29 0.00071 -0.00052 0.00039
S30 -0.00120 0.00013 0.00124
S31 -0.00090 -0.00022 -0.00010
S32 -0.00016 0.00069 -0.00009
S33 0.00025 0.00086 -0.00077
S34 0.00646 0.00233 -0.00132
S35 0.00039 0.00001 -0.00081
S36 0.02992 0.01320 -0.01766
Mn1 0.00272 -0.00464 -0.00613
Mn2 0.00026 -0.00004 0.00004
Mn3 0.00154 -0.00116 0.00244
Mn4 -0.09243 0.01636 0.01278
Mn5 -0.00018 -0.00033 -0.00081
Mn6 0.00029 -0.00160 0.00130
Mn7 -0.00941 -0.00441 -0.00064
Mn8 -0.00043 -0.00065 0.00058

Mn4 moved by -0.01500 -0.00002 -0.00001; energy -73788.797879
O1 -0.00098 -0.00195 0.00146
O2 -0.00050 -0.00146 0.00260
O3 0.00365 0.00175 -0.00263
O4 0.00066 0.00801 -0.00488
Si1 0.00065 -0.00004 0.00144
Si2 -0.00429 -0.00278 0.00203
Si3 0.00172 0.00246 -0.00030
Si4 -0.00264 0.00607 0.00528
Si5 0.00114 0.00123 -0.00238
Si6 -0.00444 0.00152 -0.00509
Si7 -0.00791 0.01349 -0.00919
Si8 0.00080 0.00089 -0.00160
Si9 -0.01124 -0.00162 -0.00331
Si10 -0.00169 -0.00157 0.00034
Si11 0.01261 -0.01314 0.00065
Si12 -0.00504 -0.00245 0.00244
S1 0.00093 -0.00125 -0.00059
S2 -0.00111 0.00035 -0.00070
S3 0.00110 -0.00173 0.00213
S4 -0.00019 -0.00013 0.00105
S5 -0.00014 0.00054 -0.00112
S6 -0.00015 0.00087 0.00094
S7 0.00270 -0.00076 -0.00247
S8 0.00259 -0.00173 -0.00036
S9 0.00030 0.00024 -0.00049
S10 -0.00009 -0.00032 -0.00074
S11 -0.00587 0.01902 -0.01345
S12 0.00086 -0.00031 0.00015
S13 0.00293 0.00027 -0.00111
S14 -0.00252 -0.00017 -0.00123
S15 0.00000 -0.00043 0.00201
S16 0.00056 -0.00053 0.00021
S17 -0.04323 0.00973 0.02875
S18 -0.00151 0.00001 -0.00023
S19 0.00214 0.00120 0.00179
S20 0.00233 -0.00394 0.00067
S21 0.00043 0.00171 -0.00063
S22 -0.00961 -0.00882 -0.01334
S23 0.00105 -0.00018 0.00136
S24 0.00049 -0.00048 0.00149
S25 0.00117 -0.00063 -0.00152
S26 -0.00050 0.00126 0.00039
S27 -0.00179 -0.00076 -0.00154
S28 0.00212 -0.00181 0.00248
S29 0.00045 -0.00061 -0.00002
S30 0.00136 -0.00011 -0.00057
S31 0.00093 -0.00065 -0.00005
S32 0.00002 0.00099 -0.00103
S33 -0.00130 0.00018 0.00243
S34 -0.00520 -0.00247 0.00232
S35 0.00029 -0.00015 -0.00052
S36 -0.02854 -0.01185 0.01586
Mn1 -0.00250 0.00339 0.00582
Mn2 -0.00021 -0.00126 0.00112
Mn3 -0.00093 0.00151 -0.00389
Mn4 0.09454 -0.01820 -0.01343
Mn5 -0.00142 0.00074 0.00039
Mn6 -0.00209 0.00297 -0.00025
Mn7 0.00756 0.00426 0.00154
Mn8 -0.00045 -0.00038 -0.00048

Mn4 moved by 0.00211 0.01485 -0.00001; energy -73788.797890
O1 -0.00146 -0.00323 0.00232
O2 0.00062 0.00214 -0.00103
O3 -0.00021 -0.00026 -0.00200
O4 -0.00236 -0.00567 -0.00060
Si1 0.00051 0.00016 0.00103
Si2 -0.00204 -0.00034 0.00187
Si3 0.00085 0.00317 -0.00203
Si4 -0.00408 0.01227 0.00946
Si5 -0.00028 -0.00159 -0.00032
Si6 -0.00047 -0.00138 0.00456
Si7 -0.00765 0.00139 0.00214
Si8 0.00149 0.00140 -0.00083
Si9 0.00772 -0.00401 -0.00144
Si10 0.00140 -0.00074 0.00104
Si11 0.00101 0.01848 -0.00239
Si12 -0.00085 0.00622 0.00095
S1 0.00065 -0.00344 -0.00203
S2 -0.00134 0.00052 -0.00088
S3 0.00370 0.00039 0.00030
S4 -0.00002 -0.00069 0.00149
S5 -0.00083 -0.00005 0.00058
S6 -0.00110 -0.00038 0.00104
S7 0.00295 -0.00059 -0.00387
S8 0.00311 -0.00447 -0.00092
S9 -0.00015 -0.00064 -0.00090
S10 0.00019 -0.00023 -0.00035
S11 -0.01824 0.03605 -0.02751
S12 0.00016 -0.00009 0.00051
S13 -0.00145 0.00064 -0.00252
S14 0.00043 -0.00001 -0.00279
S15 0.00056 -0.00014 0.00144
S16 0.00066 -0.00048 0.00041
S17 -0.00713 0.00038 0.00373
S18 -0.00139 0.00003 0.00027
S19 0.00087 -0.00004 -0.00010
S20 0.00028 0.00108 -0.00184
S21 0.00095 -0.00056 -0.00042
S22 0.00410 0.01004 0.01452
S23 -0.00188 0.00217 -0.00149
S24 -0.00065 0.00031 0.00074
S25 0.00006 -0.00070 -0.00138
S26 -0.00050 0.00182 0.00024
S27 -0.00182 -0.00055 -0.00110
S28 -0.00045 0.00162 0.00202
S29 0.00096 -0.00125 0.00114
S30 0.00379 0.00284 0.00557
S31 -0.00012 -0.00174 -0.00036
S32 0.00001 0.00017 -0.00114
S33 -0.00097 0.00338 0.00033
S34 0.00427 -0.00071 0.00133
S35 0.00039 -0.00029 -0.00046
S36 0.02252 0.01792 -0.01453
Mn1 -0.00007 0.00074 0.00079
Mn2 0.00085 -0.00131 0.00164
Mn3 0.00027 0.00372 -0.00675
Mn4 0.00271 -0.09372 0.02539
Mn5 -0.00102 0.00134 0.00064
Mn6 -0.00238 0.00331 0.00129
Mn7 -0.00648 -0.00507 -0.00580
Mn8 -0.00068 0.00065 -0.00102

Mn4 moved by -0.00211 -0.01485 0.00001; energy -73788.797891
O1 0.00068 0.00057 0.00020
O2 -0.00272 -0.00424 0.00374
O3 0.00025 -0.00210 -0.00131
O4 0.00429 0.01059 -0.00668
Si1 -0.00009 -0.00102 0.00243
Si2 0.00281 -0.00106 0.00210
Si3 -0.00077 0.00113 0.00067
Si4 0.00545 -0.01244 -0.00612
Si5 0.00200 0.00405 -0.00189
Si6 -0.00076 0.00239 -0.00630
Si7 0.00907 -0.00196 -0.00061
Si8 0.00053 -0.00179 -0.00101
Si9 -0.00907 0.00313 0.00156
Si10 -0.00131 -0.00164 -0.00016
Si11 -0.00120 -0.02175 0.00771
Si12 -0.00374 -0.00844 0.00074
S1 0.00027 0.00323 0.00266
S2 -0.00065 -0.00024 -0.00013
S3 -0.00055 -0.00114 0.00242
S4 0.00118 0.00126 -0.00054
S5 -0.00002 0.00042 -0.00167
S6 0.00033 0.00082 0.00082
S7 -0.00255 0.00115 0.00008
S8 -0.00212 0.00491 0.00097
S9 -0.00129 0.00155 -0.00067
S10 0.00023 -0.00024 -0.00098
S11 0.02018 -0.03791 0.02720
S12 0.00067 0.00015 -0.00019
S13 0.00122 -0.00006 0.00114
S14 0.00041 0.00069 0.00103
S15 0.00002 -0.00067 0.00178
S16 0.00132 -0.00077 -0.00131
S17 0.00916 -0.00213 -0.00560
S18 -0.00160 -0.00042 -0.00237
S19 0.00171 0.00137 0.00184
S20 -0.00109 0.00224 -0.00048
S21 0.00024 0.00145 -0.00056
S22 -0.00541 -0.00974 -0.01391
S23 0.00194 -0.00042 0.00139
S24 0.00067 -0.00023 0.00170
S25 0.00099 -0.00011 -0.00110
S26 -0.00028 0.00109 0.00030
S27 -0.00182 0.00034 0.00019
S28 -0.00060 -0.00293 -0.00107
S29 0.00020 0.00013 -0.00077
S30 -0.00339 -0.00270 -0.00459
S31 0.00014 0.00087 0.00021
S32 -0.00014 0.00150 0.00002
S33 -0.00010 -0.00226 0.00135
S34 -0.00300 0.00059 -0.00034
S35 0.00029 0.00015 -0.00088
S36 -0.02086 -0.01685 0.01274
Mn1 0.00032 -0.00199 -0.00111
Mn2 -0.00081 0.00002 -0.00048
Mn3 0.00033 -0.00339 0.00529
Mn4 -0.00540 0.09449 -0.02597
Mn5 -0.00059 -0.00092 -0.00105
Mn6 0.00059 -0.00194 -0.00025
Mn7 0.00463 0.00490 0.00666
Mn8 -0.00021 -0.00168 0.00112

Mn4 moved by 0.00461 0.00298 0.01396; energy -73788.797999
O1 0.00015 -0.00087 0.00033
O2 -0.00049 0.00052 -0.00120
O3 -0.00743 -0.00604 0.00146
O4 0.00064 0.00393 -0.00199
Si1 -0.00037 -0.00085 0.00317
Si2 0.00299 0.00239 -0.00231
Si3 -0.00078 0.00178 -0.00021
Si4 0.00261 -0.00372 -0.00825
Si5 0.00099 0.00018 0.00178
Si6 0.00056 0.00011 0.00633
Si7 0.00079 0.00067 -0.01083
Si8 0.00076 0.00068 0.00171
Si9 0.02224 -0.00465 0.00079
Si10 0.00205 -0.00077 0.00361
Si11 0.00151 -0.00774 -0.00826
Si12 -0.00186 -0.00157 0.00101
S1 0.00047 0.00138 0.00157
S2 -0.00092 0.00006 -0.00114
S3 0.00109 -0.00080 0.00074
S4 0.00074 0.00061 -0.00020
S5 -0.00047 0.00038 -0.00016
S6 0.00010 0.00003 0.00198
S7 -0.00101 0.00027 0.00041
S8 -0.00145 0.00278 0.00116
S9 -0.00096 -0.00012 -0.00020
S10 0.00035 -0.00023 -0.00087
S11 0.01045 -0.02541 0.02048
S12 -0.00004 0.00041 0.00015
S13 -0.00264 0.00033 -0.00292
S14 0.00134 -0.00118 -0.00428
S15 0.00044 -0.00032 0.00073
S16 0.00116 -0.00042 -0.00137
S17 -0.01582 0.00236 0.01446
S18 -0.00160 -0.00015 -0.00206
S19 0.00046 -0.00080 -0.00116
S20 -0.00009 0.00031 0.00054
S21 0.00110 -0.00147 -0.00059
S22 0.00921 0.01922 0.03271
S23 -0.00263 0.00325 -0.00232
S24 -0.00130 0.00025 -0.00015
S25 0.00040 -0.00053 -0.00236
S26 0.00037 0.00113 -0.00276
S27 -0.00183 -0.00076 -0.00155
S28 -0.00269 0.00239 0.00397
S29 0.00045 0.00037 -0.00199
S30 0.00580 0.00823 0.01124
S31 0.00026 -0.00033 0.00017
S32 -0.00008 0.00070 -0.00030
S33 -0.00252 0.00124 0.00360
S34 0.00058 0.00191 0.00437
S35 0.00027 0.00029 -0.00132
S36 -0.00545 -0.00014 0.00885
Mn1 0.00027 0.00022 0.00098
Mn2 -0.00004 0.00036 0.00227
Mn3 0.00097 -0.00055 0.00172
Mn4 -0.01247 0.00873 -0.08125
Mn5 -0.00068 0.00010 -0.00003
Mn6 -0.00014 0.00057 -0.00123
Mn7 -0.00575 -0.00745 0.00986
Mn8 -0.00004 -0.00126 0.00108

Mn4 moved by -0.00461 -0.00298 -0.01396; energy -73788.797987
O1 -0.00093 -0.00181 0.00221
O2 -0.00161 -0.00260 0.00389
O3 0.00754 0.00373 -0.00478
O4 0.00130 0.00098 -0.00528
Si1 0.00079 -0.00001 0.00030
Si2 -0.00226 -0.00382 0.00632
Si3 0.00086 0.00252 -0.00118
Si4 -0.00129 0.00371 0.01159
Si5 0.00073 0.00227 -0.00399
Si6 -0.00177 0.00089 -0.00804
Si7 0.00076 -0.00118 0.01236
Si8 0.00127 -0.00106 -0.00357
Si9 -0.02375 0.00375 -0.00078
Si10 -0.00195 -0.00159 -0.00273
Si11 -0.00184 0.00411 0.01367
Si12 -0.00273 -0.00063 0.00070
S1 0.00045 -0.00160 -0.00095
S2 -0.00107 0.00023 0.00013
S3 0.00209 0.00006 0.00195
S4 0.00042 -0.00003 0.00117
S5 -0.00039 -0.00001 -0.00091
S6 -0.00089 0.00039 -0.00013
S7 0.00144 0.00028 -0.00422
S8 0.00243 -0.00233 -0.00111
S9 -0.00048 0.00103 -0.00137
S10 0.00008 -0.00023 -0.00046
S11 -0.00964 0.02474 -0.02241
S12 0.00088 -0.00035 0.00016
S13 0.00240 0.00026 0.00153
S14 -0.00047 0.00185 0.00250
S15 0.00014 -0.00049 0.00248
S16 0.00082 -0.00083 0.00047
S17 0.01754 -0.00394 -0.01640
S18 -0.00139 -0.00024 -0.00003
S19 0.00211 0.00213 0.00289
S20 -0.00073 0.00301 -0.00285
S21 0.00008 0.00237 -0.00039
S22 -0.01210 -0.02007 -0.03434
S23 0.00269 -0.00148 0.00221
S24 0.00132 -0.00017 0.00258
S25 0.00064 -0.00029 -0.00011
S26 -0.00117 0.00178 0.00331
S27 -0.00181 0.00054 0.00064
S28 0.00166 -0.00373 -0.00302
S29 0.00071 -0.00151 0.00237
S30 -0.00517 -0.00761 -0.00985
S31 -0.00023 -0.00054 -0.00033
S32 -0.00005 0.00098 -0.00083
S33 0.00144 -0.00018 -0.00191
S34 0.00067 -0.00204 -0.00338
S35 0.00040 -0.00043 -0.00002
S36 0.00603 0.00052 -0.00958
Mn1 -0.00003 -0.00147 -0.00132
Mn2 0.00009 -0.00166 -0.00110
Mn3 -0.00036 0.00090 -0.00319
Mn4 0.01384 -0.00785 0.08328
Mn5 -0.00093 0.00031 -0.00038
Mn6 -0.00165 0.00080 0.00228
Mn7 0.00395 0.00742 -0.00914
Mn8 -0.00085 0.00024 -0.00099

Mn5 moved by 0.01500 0.00002 0.00001; energy -73788.798092
O1 0.00016 -0.00026 0.00067
O2 -0.00144 -0.00150 0.00197
O3 0.00026 -0.00612 -0.00118
O4 -0.00237 0.00051 -0.00270
Si1 -0.00773 0.01087 -0.00110
Si2 -0.01243 0.01571 0.00539
Si3 -0.00070 0.00121 -0.00037
Si4 0.00236 -0.00066 -0.00297
Si5 0.00088 0.00146 -0.00157
Si6 -0.00041 0.00066 -0.00128
Si7 -0.00010 -0.00032 0.00084
Si8 0.00084 -0.00124 -0.00054
Si9 0.00079 0.00222 0.00005
Si10 0.00034 -0.00182 0.00042
Si11 0.00240 -0.00016 0.00173
Si12 0.01228 0.00043 -0.00063
S1 -0.00112 0.00121 0.00155
S2 0.00409 -0.01186 0.01165
S3 0.00302 -0.00030 0.00126
S4 -0.00001 0.00042 0.00158
S5 -0.00048 0.00026 -0.00059
S6 0.00002 -0.00259 -0.00128
S7 0.00656 0.00021 0.00116
S8 0.00148 0.00015 0.00159
S9 0.03526 0.00088 0.02463
S10 0.00182 -0.00162 0.00000
S11 -0.00029 0.00030 0.00023
S12 0.00268 -0.00279 0.00148
S13 -0.00035 0.00021 -0.00080
S14 0.00046 0.00042 -0.00074
S15 -0.00154 0.00073 0.00069
S16 0.00206 -0.00247 -0.00057
S17 0.00089 -0.00084 -0.00095
S18 -0.00181 -0.00052 -0.00072
S19 0.00122 0.00074 0.00089
S20 0.00033 0.00177 -0.00082
S21 -0.00007 -0.00006 -0.00024
S22 -0.00111 -0.00003 0.00029
S23 0.00014 0.00092 -0.00026
S24 0.00037 0.00037 0.00116
S25 0.00042 -0.00024 -0.00124
S26 -0.00073 0.00196 0.00017
S27 -0.00182 0.00041 -0.00078
S28 -0.00051 -0.00123 0.00016
S29 0.00019 0.00013 0.00000
S30 0.00002 0.00006 0.00040
S31 0.01963 0.02258 -0.01183
S32 -0.00237 0.00220 -0.00180
S33 -0.00062 0.00031 0.00093
S34 0.00011 0.00024 0.00030
S35 0.00755 -0.01181 -0.00699
S36 -0.00033 0.00004 -0.00038
Mn1 0.00027 -0.00050 -0.00012
Mn2 0.00150 -0.00167 0.00111
Mn3 0.00083 0.00079 -0.00167
Mn4 0.00059 -0.00045 -0.00002
Mn5 -0.06503 -0.01400 -0.01712
Mn6 -0.01087 -0.00360 -0.00069
Mn7 -0.00046 -0.00034 0.00062
Mn8 0.00292 -0.00135 -0.00103

Mn5 moved by -0.01500 -0.00002 -0.00001; energy -73788.798119
O1 -0.00094 -0.00242 0.00187
O2 -0.00067 -0.00061 0.00077
O3 -0.00018 0.00377 -0.00215
O4 0.00426 0.00437 -0.00460
Si1 0.00812 -0.01171 0.00465
Si2 0.01315 -0.01716 -0.00144
Si3 0.00077 0.00309 -0.00101
Si4 -0.00103 0.00065 0.00625
Si5 0.00083 0.00099 -0.00071
Si6 -0.00082 0.00035 -0.00049
Si7 0.00159 -0.00017 0.00061
Si8 0.00119 0.00085 -0.00132
Si9 -0.00221 -0.00306 0.00007
Si10 -0.00025 -0.00055 0.00045
Si11 -0.00272 -0.00332 0.00375
Si12 -0.01689 -0.00276 0.00248
S1 0.00204 -0.00144 -0.00095
S2 -0.00584 0.01212 -0.01261
S3 0.00014 -0.00044 0.00145
S4 0.00117 0.00015 -0.00064
S5 -0.00037 0.00012 -0.00050
S6 -0.00080 0.00302 0.00314
S7 -0.00620 0.00035 -0.00491
S8 -0.00052 0.00033 -0.00153
S9 -0.03559 0.00024 -0.02459
S10 -0.00138 0.00115 -0.00133
S11 0.00104 -0.00039 -0.00210
S12 -0.00186 0.00287 -0.00117
S13 0.00012 0.00038 -0.00058
S14 0.00039 0.00026 -0.00102
S15 0.00211 -0.00152 0.00256
S16 -0.00005 0.00123 -0.00032
S17 0.00088 -0.00069 -0.00075
S18 -0.00118 0.00014 -0.00137
S19 0.00136 0.00059 0.00085
S20 -0.00114 0.00153 -0.00149
S21 0.00126 0.00096 -0.00074
S22 -0.00003 0.00021 0.00059
S23 -0.00008 0.00082 0.00016
S24 -0.00035 -0.00030 0.00128
S25 0.00063 -0.00057 -0.00123
S26 -0.00006 0.00095 0.00037
S27 -0.00182 -0.00062 -0.00013
S28 -0.00054 -0.00009 0.00079
S29 0.00098 -0.00126 0.00037
S30 0.00020 -0.00007 0.00026
S31 -0.02008 -0.02441 0.01231
S32 0.00227 -0.00052 0.00066
S33 -0.00043 0.00073 0.00072
S34 0.00114 -0.00037 0.00070
S35 -0.00684 0.01144 0.00537
S36 0.00105 0.00042 -0.00056
Mn1 -0.00003 -0.00074 -0.00018
Mn2 -0.00144 0.00035 0.00006
Mn3 -0.00024 -0.00044 0.00024
Mn4 -0.00065 0.00016 0.00000
Mn5 0.06271 0.01549 0.01458
Mn6 0.00908 0.00499 0.00166
Mn7 -0.00139 0.00022 0.00022
Mn8 -0.00384 0.00032 0.00113

Mn5 moved by 0.00211 0.01485 -0.00001; energy -73788.797995
O1 -0.00040 -0.00082 0.00054
O2 -0.00097 -0.00090 0.00141
O3 -0.00327 -0.00502 -0.00186
O4 -0.00504 -0.00016 -0.00201
Si1 0.01085 -0.01926 0.00211
Si2 0.01200 0.00396 0.01290
Si3 0.00198 0.00141 0.00117
Si4 -0.00775 -0.00846 0.00774
Si5 0.00127 0.00006 -0.00069
Si6 -0.00167 0.00076 -0.00071
Si7 0.00092 0.00082 0.00010
Si8 0.00083 0.00035 0.00054
Si9 0.00107 0.00392 -0.00079
Si10 -0.00035 0.00026 0.00059
Si11 0.00070 0.00122 0.00089
Si12 0.01501 -0.00841 0.00310
S1 0.00012 0.00410 0.00157
S2 -0.01301 0.02371 -0.02396
S3 0.00112 -0.00057 0.00080
S4 -0.00012 0.00016 -0.00125
S5 -0.00077 0.00076 -0.00095
S6 -0.00125 0.00066 0.00116
S7 0.00222 0.00694 -0.00650
S8 0.00057 0.00287 -0.00040
S9 0.00631 0.00863 0.00394
S10 -0.00204 0.00210 -0.00115
S11 0.00218 0.00035 -0.00364
S12 0.00007 -0.00211 0.00081
S13 0.00081 -0.00025 0.00003
S14 0.00073 0.00030 -0.00097
S15 0.00003 0.00081 0.00088
S16 -0.00096 0.00197 -0.00086
S17 0.00109 -0.00138 -0.00052
S18 -0.00137 0.00074 -0.00191
S19 0.00149 0.00033 0.00085
S20 0.00027 0.00102 -0.00023
S21 -0.00006 0.00145 -0.00055
S22 -0.00093 -0.00043 0.00052
S23 0.00004 -0.00009 0.00019
S24 0.00035 -0.00009 0.00081
S25 0.00057 -0.00072 -0.00138
S26 0.00034 0.00032 0.00025
S27 -0.00186 -0.00102 -0.00045
S28 -0.00060 -0.00174 0.00001
S29 0.00107 -0.00185 0.00007
S30 -0.00012 0.00027 0.00050
S31 0.02147 0.03978 -0.02180
S32 -0.00132 0.00296 -0.00191
S33 -0.00039 0.00006 0.00117
S34 0.00061 -0.00048 0.00100
S35 -0.00783 0.01510 0.00766
S36 0.00043 -0.00087 -0.00045
Mn1 0.00021 -0.00011 -0.00076
Mn2 -0.00075 0.00314 -0.00096
Mn3 0.00078 -0.00085 0.00032
Mn4 -0.00048 0.00102 -0.00021
Mn5 -0.02335 -0.07595 0.02674
Mn6 -0.00648 -0.00337 -0.00589
Mn7 -0.00110 0.00095 0.00051
Mn8 -0.00323 0.00167 0.00188

Mn5 moved by -0.00211 -0.01485 0.00001; energy -73788.797985
O1 -0.00038 -0.00186 0.00201
O2 -0.00113 -0.00120 0.00131
O3 0.00333 0.00269 -0.00150
O4 0.00696 0.00503 -0.00527
Si1 -0.01043 0.01840 0.00146
Si2 -0.01113 -0.00542 -0.00871
Si3 -0.00190 0.00289 -0.00254
Si4 0.00902 0.00835 -0.00443
Si5 0.00045 0.00240 -0.00154
Si6 0.00044 0.00025 -0.00105
Si7 0.00057 -0.00131 0.00137
Si8 0.00120 -0.00074 -0.00242
Si9 -0.00246 -0.00473 0.00090
Si10 0.00044 -0.00263 0.00029
Si11 -0.00102 -0.00470 0.00459
Si12 -0.01962 0.00618 -0.00139
S1 0.00083 -0.00433 -0.00094
S2 0.01063 -0.02307 0.02199
S3 0.00203 -0.00018 0.00190
S4 0.00128 0.00042 0.00219
S5 -0.00008 -0.00038 -0.00012
S6 0.00047 -0.00021 0.00071
S7 -0.00190 -0.00608 0.00285
S8 0.00039 -0.00238 0.00045
S9 -0.00792 -0.00782 -0.00564
S10 0.00246 -0.00255 -0.00016
S11 -0.00142 -0.00044 0.00174
S12 0.00078 0.00217 -0.00050
S13 -0.00104 0.00084 -0.00142
S14 0.00011 0.00038 -0.00079
S15 0.00054 -0.00162 0.00234
S16 0.00295 -0.00322 -0.00004
S17 0.00068 -0.00016 -0.00118
S18 -0.00162 -0.00112 -0.00019
S19 0.00109 0.00100 0.00089
S20 -0.00108 0.00227 -0.00208
S21 0.00125 -0.00054 -0.00043
S22 -0.00022 0.00062 0.00036
S23 0.00002 0.00182 -0.00029
S24 -0.00032 0.00017 0.00164
S25 0.00048 -0.00010 -0.00110
S26 -0.00112 0.00259 0.00029
S27 -0.00178 0.00082 -0.00046
S28 -0.00045 0.00042 0.00094
S29 0.00010 0.00072 0.00030
S30 0.00033 -0.00028 0.00016
S31 -0.02305 -0.04214 0.02303
S32 0.00120 -0.00129 0.00079
S33 -0.00067 0.00098 0.00049
S34 0.00064 0.00035 0.00000
S35 0.00885 -0.01542 -0.00949
S36 0.00029 0.00133 -0.00049
Mn1 0.00003 -0.00112 0.00046
Mn2 0.00080 -0.00447 0.00212
Mn3 -0.00018 0.00119 -0.00173
Mn4 0.00041 -0.00131 0.00018
Mn5 0.02363 0.07755 -0.02736
Mn6 0.00470 0.00480 0.00689
Mn7 -0.00075 -0.00106 0.00032
Mn8 0.00231 -0.00270 -0.00176

Mn5 moved by 0.00461 0.00298 0.01396; energy -73788.797661
O1 -0.00036 -0.00100 -0.00024
O2 0.00006 0.00028 0.00058
O3 -0.00372 -0.01037 0.00217
O4 0.00244 0.00318 -0.00371
Si1 -0.00057 0.00029 0.02470
Si2 0.00371 0.02237 0.01267
Si3 0.00037 0.00459 0.00576
Si4 -0.00605 -0.00225 0.00914
Si5 -0.00272 -0.00030 -0.00191
Si6 0.00007 -0.00020 0.00111
Si7 0.00125 -0.00126 0.00061
Si8 0.00152 -0.00097 -0.00098
Si9 0.00194 0.00407 -0.00426
Si10 0.00012 -0.00104 0.00233
Si11 0.00009 -0.00285 0.00421
Si12 -0.00544 0.00009 -0.00451
S1 0.00252 0.00116 0.00087
S2 0.00966 -0.02155 0.02843
S3 0.00234 -0.00175 0.00016
S4 0.00017 -0.00032 -0.00287
S5 -0.00083 0.00042 -0.00278
S6 -0.00173 -0.00171 -0.00118
S7 0.00446 -0.00031 -0.00567
S8 0.00275 -0.00025 -0.00326
S9 0.03840 0.00228 0.03289
S10 -0.00049 -0.00294 -0.00495
S11 0.00190 -0.00077 -0.00410
S12 0.00216 0.00062 0.00005
S13 -0.00151 0.00092 -0.00246
S14 -0.00007 0.00046 -0.00146
S15 0.00031 -0.00030 0.00214
S16 0.00420 0.00009 -0.00394
S17 0.00059 -0.00055 -0.00143
S18 -0.00025 -0.00021 -0.00229
S19 0.00105 0.00049 0.00034
S20 -0.00079 0.00409 -0.00256
S21 0.00080 0.00194 -0.00027
S22 -0.00099 -0.00042 0.00151
S23 -0.00005 -0.00018 0.00112
S24 0.00010 -0.00024 0.00106
S25 0.00049 -0.00036 -0.00170
S26 -0.00154 0.00233 0.00054
S27 -0.00188 0.00118 -0.00145
S28 -0.00074 -0.00095 0.00073
S29 0.00115 -0.00185 0.00037
S30 0.00017 -0.00031 0.00034
S31 0.00153 -0.00553 0.00656
S32 -0.00057 0.00003 0.00160
S33 -0.00057 0.00058 0.00029
S34 0.00016 0.00058 0.00038
S35 -0.00597 0.01217 0.01319
S36 0.00033 0.00030 -0.00040
Mn1 0.00035 -0.00099 0.00276
Mn2 0.00264 -0.00625 0.00398
Mn3 -0.00090 0.00112 0.00412
Mn4 -0.00051 0.00088 0.00012
Mn5 -0.03964 0.00739 -0.12062
Mn6 -0.00638 -0.00839 0.01085
Mn7 -0.00051 0.00010 -0.00260
Mn8 -0.00503 0.00241 0.00387

Mn5 moved by -0.00461 -0.00298 -0.01396; energy -73788.797679
O1 -0.00042 -0.00168 0.00278
O2 -0.00217 -0.00238 0.00213
O3 0.00378 0.00800 -0.00549
O4 -0.00053 0.00168 -0.00357
Si1 0.00108 -0.00111 -0.02158
Si2 -0.00285 -0.02357 -0.00853
Si3 -0.00028 -0.00031 -0.00715
Si4 0.00733 0.00219 -0.00585
Si5 0.00445 0.00277 -0.00031
Si6 -0.00130 0.00120 -0.00287
Si7 0.00024 0.00076 0.00083
Si8 0.00050 0.00058 -0.00088
Si9 -0.00336 -0.00490 0.00439
Si10 -0.00004 -0.00133 -0.00146
Si11 -0.00042 -0.00063 0.00125
Si12 0.00095 -0.00229 0.00628
S1 -0.00160 -0.00137 -0.00025
S2 -0.01208 0.02325 -0.03074
S3 0.00083 0.00100 0.00256
S4 0.00100 0.00089 0.00382
S5 -0.00003 -0.00004 0.00169
S6 0.00096 0.00213 0.00304
S7 -0.00405 0.00094 0.00193
S8 -0.00178 0.00073 0.00332
S9 -0.03742 -0.00109 -0.03225
S10 0.00091 0.00249 0.00365
S11 -0.00115 0.00069 0.00223
S12 -0.00133 -0.00055 0.00026
S13 0.00128 -0.00032 0.00107
S14 0.00092 0.00022 -0.00030
S15 0.00027 -0.00052 0.00109
S16 -0.00221 -0.00134 0.00305
S17 0.00118 -0.00098 -0.00026
S18 -0.00274 -0.00018 0.00019
S19 0.00153 0.00085 0.00140
S20 -0.00002 -0.00077 0.00025
S21 0.00039 -0.00103 -0.00071
S22 -0.00015 0.00061 -0.00063
S23 0.00011 0.00192 -0.00122
S24 -0.00007 0.00032 0.00138
S25 0.00056 -0.00045 -0.00078
S26 0.00075 0.00057 0.00000
S27 -0.00176 -0.00139 0.00054
S28 -0.00031 -0.00037 0.00023
S29 0.00001 0.00073 0.00001
S30 0.00005 0.00030 0.00032
S31 -0.00124 0.00499 -0.00699
S32 0.00045 0.00165 -0.00274
S33 -0.00048 0.00046 0.00137
S34 0.00109 -0.00071 0.00063
S35 0.00728 -0.01296 -0.01523
S36 0.00040 0.00016 -0.00054
Mn1 -0.00011 -0.00025 -0.00306
Mn2 -0.00260 0.00491 -0.00283
Mn3 0.00150 -0.00078 -0.00555
Mn4 0.00044 -0.00117 -0.00014
Mn5 0.03496 -0.00849 0.12020
Mn6 0.00456 0.00963 -0.00965
Mn7 -0.00134 -0.00022 0.00344
Mn8 0.00412 -0.00344 -0.00379

Mn6 moved by 0.01500 0.00002 0.00001; energy -73788.797944
O1 -0.00079 -0.00095 0.00022
O2 -0.00057 -0.00026 0.00098
O3 -0.00050 -0.00784 0.00006
O4 -0.00367 -0.00080 -0.00226
Si1 0.00134 0.00017 0.00180
Si2 -0.00947 0.01359 0.00507
Si3 0.00230 0.00116 0.00361
Si4 0.00703 -0.01264 0.00929
Si5 0.00115 -0.00017 -0.00064
Si6 -0.00164 0.00024 -0.00043
Si7 0.00280 -0.00539 -0.00023
Si8 0.00083 -0.00036 -0.00001
Si9 0.00155 0.00110 -0.00117
Si10 -0.00021 -0.00136 0.00066
Si11 0.00505 0.00083 0.00251
Si12 0.01094 -0.00159 0.00347
S1 -0.00205 0.00164 -0.00093
S2 -0.00083 0.00025 -0.00057
S3 0.00193 0.00061 0.00003
S4 -0.00212 0.00015 0.00007
S5 -0.00093 -0.00047 -0.00168
S6 0.00035 -0.00162 -0.00013
S7 0.00569 0.00140 -0.00407
S8 0.02801 -0.02047 -0.02957
S9 0.03673 0.01752 -0.02235
S10 -0.00040 -0.00074 -0.00151
S11 -0.00198 0.00422 -0.00241
S12 0.00066 -0.00134 0.00037
S13 0.00028 0.00053 -0.00120
S14 0.00057 0.00045 -0.00090
S15 -0.00048 0.00034 0.00137
S16 0.00037 -0.00049 -0.00027
S17 0.00009 -0.00052 -0.00105
S18 -0.00189 0.00047 -0.00007
S19 0.00145 0.00062 0.00086
S20 -0.00198 -0.00672 0.00426
S21 0.00020 0.00077 -0.00044
S22 -0.00133 0.00046 0.00043
S23 -0.00006 0.00059 0.00035
S24 0.00020 0.00017 0.00094
S25 0.00070 -0.00046 -0.00164
S26 -0.00041 0.00153 0.00023
S27 -0.00183 -0.00027 -0.00094
S28 -0.00087 -0.00005 0.00100
S29 0.00065 -0.00082 0.00042
S30 -0.00012 0.00018 0.00030
S31 0.01608 0.00959 0.01906
S32 -0.00116 0.00216 -0.00192
S33 -0.00072 0.00030 0.00075
S34 -0.00192 0.00141 0.00062
S35 0.00059 0.00001 -0.00043
S36 -0.00094 0.00039 -0.00059
Mn1 0.00154 -0.00140 0.00194
Mn2 0.00018 -0.00079 0.00093
Mn3 0.00390 -0.00233 -0.00515
Mn4 0.00115 -0.00182 0.00077
Mn5 -0.01077 -0.00404 -0.00185
Mn6 -0.08442 0.01335 0.02282
Mn7 -0.00017 -0.00068 -0.00043
Mn8 -0.00007 0.00020 -0.00036

Mn6 moved by -0.01500 -0.00002 -0.00001; energy -73788.797967
O1 0.00002 -0.00171 0.00231
O2 -0.00153 -0.00184 0.00172
O3 0.00056 0.00552 -0.00338
O4 0.00559 0.00566 -0.00500
Si1 -0.00090 -0.00102 0.00166
Si2 0.01023 -0.01503 -0.00109
Si3 -0.00222 0.00312 -0.00492
Si4 -0.00577 0.01265 -0.00596
Si5 0.00058 0.00264 -0.00156
Si6 0.00041 0.00076 -0.00132
Si7 -0.00138 0.00490 0.00176
Si8 0.00118 -0.00004 -0.00184
Si9 -0.00298 -0.00195 0.00129
Si10 0.00031 -0.00101 0.00022
Si11 -0.00537 -0.00433 0.00296
Si12 -0.01552 -0.00064 -0.00188
S1 0.00297 -0.00187 0.00155
S2 -0.00117 0.00002 -0.00045
S3 0.00121 -0.00134 0.00265
S4 0.00326 0.00043 0.00088
S5 0.00006 0.00083 0.00057
S6 -0.00112 0.00205 0.00200
S7 -0.00525 -0.00085 0.00027
S8 -0.02783 0.02210 0.03096
S9 -0.03718 -0.01540 0.01963
S10 0.00082 0.00027 0.00018
S11 0.00272 -0.00427 0.00051
S12 0.00017 0.00139 -0.00007
S13 -0.00050 0.00006 -0.00017
S14 0.00027 0.00024 -0.00087
S15 0.00105 -0.00114 0.00184
S16 0.00160 -0.00076 -0.00063
S17 0.00171 -0.00103 -0.00066
S18 -0.00110 -0.00087 -0.00203
S19 0.00113 0.00071 0.00088
S20 0.00094 0.01034 -0.00676
S21 0.00098 0.00013 -0.00054
S22 0.00020 -0.00027 0.00044
S23 0.00012 0.00114 -0.00045
S24 -0.00018 -0.00009 0.00150
S25 0.00035 -0.00034 -0.00083
S26 -0.00038 0.00137 0.00031
S27 -0.00181 0.00006 0.00004
S28 -0.00017 -0.00128 -0.00005
S29 0.00051 -0.00031 -0.00004
S30 0.00035 -0.00020 0.00036
S31 -0.01661 -0.01076 -0.02020
S32 0.00101 -0.00045 0.00079
S33 -0.00033 0.00076 0.00090
S34 0.00316 -0.00151 0.00037
S35 0.00009 -0.00015 -0.00090
S36 0.00167 0.00008 -0.00034
Mn1 -0.00131 0.00017 -0.00227
Mn2 -0.00013 -0.00050 0.00024
Mn3 -0.00329 0.00265 0.00369
Mn4 -0.00123 0.00152 -0.00078
Mn5 0.00918 0.00443 0.00152
Mn6 0.08337 -0.01437 -0.02075
Mn7 -0.00167 0.00055 0.00126
Mn8 -0.00081 -0.00123 0.00047

Mn6 moved by 0.00211 0.01485 -0.00001; energy -73788.797745
O1 0.00131 0.00159 -0.00041
O2 -0.00237 -0.00289 0.00266
O3 -0.00297 -0.00866 0.00089
O4 0.00136 0.00455 -0.00419
Si1 0.00086 -0.00006 0.00197
Si2 0.00355 0.01723 -0.00099
Si3 -0.00109 0.00025 0.00261
Si4 -0.00883 0.00731 -0.00052
Si5 0.00116 0.00303 -0.00141
Si6 0.00067 0.00133 -0.00230
Si7 -0.00590 0.01346 0.00953
Si8 -0.00042 -0.00231 -0.00043
Si9 -0.00040 0.00636 0.00046
Si10 0.00065 -0.00054 -0.00050
Si11 -0.00318 -0.00296 0.00236
Si12 0.00425 -0.00580 -0.00156
S1 0.00163 0.00185 0.00254
S2 -0.00061 -0.00052 0.00043
S3 0.00286 0.00009 0.00069
S4 0.00089 0.00058 -0.00115
S5 -0.00112 0.00011 -0.00191
S6 -0.00153 -0.00144 0.00027
S7 0.00237 -0.00155 -0.00104
S8 -0.01826 0.01114 0.01930
S9 0.02612 0.01974 -0.01669
S10 0.00015 -0.00061 -0.00131
S11 0.00167 -0.00267 -0.00101
S12 0.00072 -0.00086 0.00020
S13 -0.00072 -0.00069 0.00054
S14 0.00042 0.00049 -0.00049
S15 -0.00032 -0.00008 0.00126
S16 0.00084 -0.00096 -0.00068
S17 0.00424 -0.00612 -0.00171
S18 -0.00148 -0.00080 -0.00189
S19 0.00121 0.00065 0.00118
S20 -0.00833 0.05122 -0.03351
S21 0.00040 0.00018 -0.00019
S22 -0.00048 -0.00112 0.00014
S23 0.00022 0.00035 -0.00067
S24 0.00030 0.00027 0.00118
S25 0.00023 -0.00009 -0.00004
S26 -0.00034 0.00119 0.00051
S27 -0.00160 0.00006 0.00073
S28 0.00028 -0.00439 -0.00201
S29 0.00018 -0.00010 -0.00014
S30 0.00008 -0.00004 0.00041
S31 0.00893 0.00925 0.01597
S32 -0.00181 0.00230 -0.00157
S33 -0.00023 0.00011 0.00073
S34 0.00446 -0.00068 -0.00134
S35 0.00025 0.00032 -0.00016
S36 0.00119 -0.00073 -0.00053
Mn1 -0.00130 0.00297 -0.00696
Mn2 -0.00021 0.00055 -0.00063
Mn3 -0.00075 0.00302 0.00255
Mn4 -0.00213 0.00256 0.00010
Mn5 -0.00645 -0.00390 -0.00789
Mn6 0.00038 -0.11336 0.02398
Mn7 -0.00138 0.00110 0.00149
Mn8 0.00041 -0.00129 0.00111

Mn6 moved by -0.00211 -0.01485 0.00001; energy -73788.797719
O1 -0.00209 -0.00426 0.00295
O2 0.00027 0.00080 0.00004
O3 0.00303 0.00639 -0.00422
O4 0.00056 0.00030 -0.00309
Si1 -0.00043 -0.00080 0.00149
Si2 -0.00263 -0.01856 0.00486
Si3 0.00118 0.00404 -0.00397
Si4 0.01004 -0.00741 0.00388
Si5 0.00056 -0.00057 -0.00079
Si6 -0.00191 -0.00033 0.00055
Si7 0.00744 -0.01409 -0.00802
Si8 0.00244 0.00192 -0.00142
Si9 -0.00101 -0.00723 -0.00035
Si10 -0.00056 -0.00184 0.00137
Si11 0.00287 -0.00051 0.00311
Si12 -0.00878 0.00357 0.00327
S1 -0.00070 -0.00207 -0.00193
S2 -0.00138 0.00080 -0.00144
S3 0.00031 -0.00084 0.00201
S4 0.00026 -0.00001 0.00211
S5 0.00026 0.00027 0.00082
S6 0.00074 0.00186 0.00160
S7 -0.00194 0.00210 -0.00277
S8 0.01873 -0.01075 -0.01885
S9 -0.02644 -0.01821 0.01420
S10 0.00028 0.00014 -0.00002
S11 -0.00092 0.00262 -0.00089
S12 0.00012 0.00091 0.00010
S13 0.00050 0.00128 -0.00192
S14 0.00043 0.00019 -0.00128
S15 0.00089 -0.00072 0.00196
S16 0.00114 -0.00029 -0.00022
S17 -0.00243 0.00455 0.00001
S18 -0.00151 0.00041 -0.00021
S19 0.00137 0.00069 0.00056
S20 0.00837 -0.05070 0.03336
S21 0.00078 0.00072 -0.00078
S22 -0.00067 0.00131 0.00074
S23 -0.00016 0.00139 0.00057
S24 -0.00027 -0.00019 0.00126
S25 0.00082 -0.00072 -0.00245
S26 -0.00045 0.00171 0.00003
S27 -0.00204 -0.00027 -0.00164
S28 -0.00134 0.00310 0.00297
S29 0.00099 -0.00103 0.00051
S30 0.00014 0.00003 0.00026
S31 -0.00899 -0.00992 -0.01625
S32 0.00168 -0.00060 0.00044
S33 -0.00083 0.00094 0.00093
S34 -0.00323 0.00056 0.00235
S35 0.00043 -0.00046 -0.00117
S36 -0.00047 0.00120 -0.00041
Mn1 0.00153 -0.00422 0.00662
Mn2 0.00026 -0.00185 0.00179
Mn3 0.00137 -0.00269 -0.00401
Mn4 0.00206 -0.00286 -0.00011
Mn5 0.00485 0.00426 0.00748
Mn6 -0.00372 0.11686 -0.02435
Mn7 -0.00047 -0.00122 -0.00065
Mn8 -0.00130 0.00027 -0.00101

Mn6 moved by 0.00461 0.00298 0.01396; energy -73788.797945
O1 -0.00013 -0.00056 -0.00029
O2 -0.00044 -0.00036 0.00039
O3 0.00000 0.00060 -0.00175
O4 -0.00586 -0.00136 -0.00031
Si1 0.00117 -0.00036 0.00430
Si2 0.00260 -0.00429 -0.00290
Si3 -0.00014 0.00242 0.00325
Si4 -0.00301 0.00364 -0.01297
Si5 0.00043 0.00177 0.00127
Si6 -0.00116 -0.00008 -0.00012
Si7 0.00499 -0.00303 -0.00918
Si8 0.00171 -0.00068 0.00120
Si9 -0.00061 -0.00141 0.00018
Si10 -0.00068 -0.00138 0.00204
Si11 0.00208 0.00181 -0.00064
Si12 0.01915 -0.00908 -0.00115
S1 -0.00017 0.00343 0.00475
S2 -0.00111 0.00137 -0.00265
S3 0.00072 0.00081 0.00100
S4 0.00001 0.00016 -0.00134
S5 -0.00131 -0.00114 -0.00226
S6 0.00025 0.00063 0.00283
S7 0.00000 0.00108 0.00162
S8 -0.02188 0.01527 0.02902
S9 -0.00700 -0.00120 0.00867
S10 -0.00008 -0.00124 -0.00199
S11 0.00191 -0.00321 0.00090
S12 0.00077 -0.00180 -0.00001
S13 -0.00008 0.00065 -0.00132
S14 0.00055 0.00030 -0.00118
S15 -0.00112 -0.00007 0.00034
S16 0.00114 -0.00067 -0.00161
S17 -0.00115 0.00111 0.00005
S18 -0.00147 -0.00078 -0.00223
S19 0.00135 0.00067 0.00057
S20 0.00154 -0.02135 0.01863
S21 0.00029 0.00082 -0.00062
S22 -0.00039 0.00012 0.00075
S23 0.00003 0.00081 0.00022
S24 -0.00006 0.00019 0.00066
S25 0.00062 -0.00014 -0.00203
S26 -0.00043 0.00180 -0.00039
S27 -0.00203 -0.00001 -0.00132
S28 -0.00086 0.00071 0.00186
S29 0.00073 -0.00083 -0.00042
S30 -0.00006 0.00026 0.00064
S31 0.01915 0.01833 0.03929
S32 -0.00225 0.00361 -0.00212
S33 -0.00065 0.00010 0.00147
S34 -0.00057 -0.00033 0.00271
S35 0.00120 -0.00036 -0.00312
S36 0.00011 -0.00062 -0.00002
Mn1 0.00072 -0.00165 0.00234
Mn2 0.00032 -0.00155 0.00148
Mn3 -0.00019 0.00206 0.00269
Mn4 0.00060 0.00055 -0.00189
Mn5 -0.00578 -0.00758 0.00957
Mn6 -0.00201 0.00171 -0.09105
Mn7 -0.00074 -0.00002 0.00060
Mn8 -0.00068 0.00033 0.00155

Mn6 moved by -0.00461 -0.00298 -0.01396; energy -73788.797916
O1 -0.00064 -0.00210 0.00281
O2 -0.00167 -0.00174 0.00232
O3 0.00007 -0.00289 -0.00158
O4 0.00785 0.00626 -0.00698
Si1 -0.00074 -0.00049 -0.00084
Si2 -0.00184 0.00275 0.00683
Si3 0.00023 0.00187 -0.00455
Si4 0.00438 -0.00371 0.01629
Si5 0.00130 0.00070 -0.00348
Si6 -0.00007 0.00108 -0.00164
Si7 -0.00350 0.00258 0.01069
Si8 0.00032 0.00027 -0.00305
Si9 -0.00082 0.00055 -0.00006
Si10 0.00076 -0.00099 -0.00116
Si11 -0.00244 -0.00531 0.00613
Si12 -0.02383 0.00685 0.00276
S1 0.00111 -0.00368 -0.00413
S2 -0.00088 -0.00111 0.00165
S3 0.00243 -0.00152 0.00168
S4 0.00113 0.00042 0.00229
S5 0.00040 0.00147 0.00114
S6 -0.00102 -0.00020 -0.00094
S7 0.00041 -0.00053 -0.00542
S8 0.02207 -0.01440 -0.02879
S9 0.00533 0.00198 -0.01000
S10 0.00050 0.00077 0.00066
S11 -0.00118 0.00314 -0.00279
S12 0.00006 0.00185 0.00032
S13 -0.00014 -0.00006 -0.00006
S14 0.00029 0.00038 -0.00059
S15 0.00169 -0.00073 0.00287
S16 0.00084 -0.00058 0.00071
S17 0.00295 -0.00268 -0.00175
S18 -0.00152 0.00038 0.00013
S19 0.00124 0.00066 0.00117
S20 -0.00242 0.02430 -0.02110
S21 0.00090 0.00008 -0.00036
S22 -0.00075 0.00007 0.00013
S23 0.00003 0.00093 -0.00033
S24 0.00008 -0.00011 0.00178
S25 0.00043 -0.00067 -0.00045
S26 -0.00035 0.00111 0.00092
S27 -0.00162 -0.00019 0.00041
S28 -0.00020 -0.00202 -0.00090
S29 0.00043 -0.00030 0.00079
S30 0.00028 -0.00028 0.00003
S31 -0.02137 -0.02007 -0.04207
S32 0.00213 -0.00190 0.00099
S33 -0.00041 0.00094 0.00019
S34 0.00183 0.00020 -0.00172
S35 -0.00053 0.00022 0.00179
S36 0.00063 0.00109 -0.00092
Mn1 -0.00050 0.00041 -0.00269
Mn2 -0.00028 0.00026 -0.00032
Mn3 0.00081 -0.00173 -0.00415
Mn4 -0.00067 -0.00084 0.00188
Mn5 0.00423 0.00811 -0.01013
Mn6 0.00355 0.00062 0.09477
Mn7 -0.00112 -0.00010 0.00024
Mn8 -0.00020 -0.00135 -0.00145

Mn7 moved by 0.01500 0.00002 0.00001; energy -73788.798148
O1 -0.00069 -0.00177 0.00161
O2 -0.00044 0.00007 0.00062
O3 -0.00236 -0.00302 -0.00084
O4 0.00209 -0.00158 -0.00343
Si1 0.00055 -0.00099 0.00154
Si2 0.00265 0.00055 0.00079
Si3 -0.00017 0.00236 -0.00115
Si4 -0.00004 -0.00033 0.00160
Si5 0.00066 0.00040 -0.00028
Si6 -0.00101 -0.00026 -0.00088
Si7 0.00406 0.00033 -0.00400
Si8 0.00148 0.00031 -0.00039
Si9 0.01208 0.00380 -0.00145
Si10 -0.00613 0.00904 -0.00370
Si11 -0.01703 0.01199 0.00466
Si12 -0.00091 0.00127 0.00089
S1 0.00050 -0.00062 -0.00001
S2 -0.00141 0.00086 -0.00066
S3 0.00154 -0.00029 0.00107
S4 0.00071 0.00012 0.00059
S5 -0.00043 0.00016 -0.00011
S6 -0.00044 0.00004 0.00127
S7 -0.00029 0.00050 -0.00205
S8 0.00040 0.00038 0.00004
S9 -0.00125 0.00048 -0.00075
S10 0.00021 -0.00012 -0.00057
S11 0.00081 0.00022 -0.00068
S12 -0.00036 -0.00029 0.00041
S13 -0.00049 0.00061 0.00086
S14 0.00089 0.00035 -0.00053
S15 0.00072 -0.00023 0.00142
S16 0.00088 -0.00052 -0.00053
S17 0.00118 -0.00070 0.00139
S18 -0.00154 0.00004 -0.00128
S19 0.00259 -0.00041 0.00194
S20 -0.00140 0.00199 0.00033
S21 0.00276 -0.00244 0.00098
S22 0.01676 0.02452 -0.01144
S23 -0.00259 0.00189 -0.00113
S24 -0.00146 0.00075 0.00001
S25 0.00076 -0.00227 -0.00117
S26 0.00610 -0.00924 -0.00465
S27 -0.00222 -0.00043 -0.00030
S28 -0.00234 0.00011 0.00157
S29 0.00168 -0.00775 0.00504
S30 -0.00016 -0.00119 -0.00085
S31 -0.00040 -0.00067 -0.00027
S32 0.00003 0.00087 -0.00079
S33 0.00154 -0.00076 -0.00111
S34 0.00665 -0.00054 0.00453
S35 0.00014 0.00028 -0.00083
S36 0.03642 0.00262 0.02506
Mn1 0.00052 -0.00032 -0.00156
Mn2 0.00353 -0.00196 -0.00060
Mn3 0.00051 0.00023 -0.00082
Mn4 -0.00852 -0.00455 -0.00151
Mn5 -0.00033 -0.00003 0.00014
Mn6 -0.00014 0.00013 0.00059
Mn7 -0.05740 -0.02341 -0.00907
Mn8 0.00056 -0.00054 0.00042

Mn7 moved by -0.01500 -0.00002 -0.00001; energy -73788.798180
O1 -0.00010 -0.00091 0.00094
O2 -0.00166 -0.00217 0.00210
O3 0.00239 0.00068 -0.00250
O4 -0.00014 0.00645 -0.00386
Si1 -0.00013 0.00014 0.00192
Si2 -0.00189 -0.00196 0.00320
Si3 0.00026 0.00195 -0.00024
Si4 0.00134 0.00027 0.00168
Si5 0.00108 0.00206 -0.00194
Si6 -0.00023 0.00126 -0.00088
Si7 -0.00256 -0.00078 0.00548
Si8 0.00052 -0.00072 -0.00153
Si9 -0.01350 -0.00478 0.00172
Si10 0.00618 -0.01139 0.00467
Si11 0.01670 -0.01553 0.00075
Si12 -0.00369 -0.00346 0.00082
S1 0.00043 0.00039 0.00063
S2 -0.00057 -0.00058 -0.00035
S3 0.00162 -0.00046 0.00162
S4 0.00044 0.00046 0.00037
S5 -0.00042 0.00021 -0.00096
S6 -0.00034 0.00039 0.00059
S7 0.00071 0.00006 -0.00175
S8 0.00055 0.00011 0.00003
S9 -0.00019 0.00043 -0.00082
S10 0.00021 -0.00034 -0.00075
S11 -0.00006 -0.00030 -0.00120
S12 0.00119 0.00035 -0.00010
S13 0.00027 -0.00003 -0.00225
S14 -0.00005 0.00033 -0.00124
S15 -0.00015 -0.00058 0.00180
S16 0.00110 -0.00073 -0.00037
S17 0.00058 -0.00083 -0.00309
S18 -0.00146 -0.00042 -0.00083
S19 -0.00001 0.00173 -0.00020
S20 0.00058 0.00130 -0.00263
S21 -0.00159 0.00337 -0.00196
S22 -0.01808 -0.02511 0.01280
S23 0.00269 -0.00015 0.00102
S24 0.00149 -0.00067 0.00245
S25 0.00032 0.00147 -0.00131
S26 -0.00682 0.01190 0.00491
S27 -0.00142 0.00022 -0.00060
S28 0.00128 -0.00143 -0.00064
S29 -0.00039 0.00638 -0.00437
S30 0.00038 0.00118 0.00150
S31 0.00043 -0.00021 0.00011
S32 -0.00017 0.00081 -0.00033
S33 -0.00260 0.00180 0.00276
S34 -0.00549 0.00046 -0.00345
S35 0.00054 -0.00042 -0.00051
S36 -0.03473 -0.00184 -0.02447
Mn1 -0.00028 -0.00091 0.00126
Mn2 -0.00352 0.00067 0.00177
Mn3 0.00009 0.00011 -0.00060
Mn4 0.00845 0.00427 0.00144
Mn5 -0.00127 0.00045 -0.00055
Mn6 -0.00164 0.00125 0.00044
Mn7 0.05476 0.02430 0.00777
Mn8 -0.00143 -0.00050 -0.00032

Mn7 moved by 0.00211 0.01485 -0.00001; energy -73788.797884
O1 -0.00026 -0.00116 0.00123
O2 -0.00101 -0.00060 0.00056
O3 -0.00575 -0.00461 -0.00041
O4 -0.00192 -0.00122 -0.00370
Si1 -0.00045 0.00094 0.00179
Si2 0.00139 0.00224 -0.00026
Si3 -0.00133 0.00216 -0.00083
Si4 0.00074 0.00067 0.00062
Si5 0.00048 0.00191 0.00042
Si6 0.00157 -0.00045 0.00088
Si7 -0.00665 -0.00938 0.00451
Si8 0.00169 -0.00134 0.00003
Si9 0.01781 -0.00418 0.00344
Si10 0.00952 -0.02184 0.00047
Si11 0.00791 0.00481 0.01347
Si12 -0.00050 0.00286 0.00036
S1 0.00032 -0.00106 -0.00014
S2 -0.00050 -0.00117 -0.00056
S3 0.00155 -0.00017 0.00090
S4 0.00168 -0.00017 0.00125
S5 -0.00020 0.00010 0.00012
S6 -0.00020 -0.00015 0.00135
S7 0.00019 -0.00015 -0.00139
S8 0.00068 -0.00027 0.00040
S9 -0.00064 -0.00076 -0.00073
S10 0.00052 -0.00047 -0.00064
S11 0.00086 -0.00044 -0.00004
S12 -0.00026 0.00104 0.00012
S13 -0.00100 0.00016 -0.00220
S14 0.00034 0.00068 -0.00065
S15 0.00070 -0.00058 0.00117
S16 0.00113 -0.00097 -0.00061
S17 0.00069 0.00194 -0.00051
S18 -0.00141 -0.00129 -0.00106
S19 -0.00069 0.00351 0.00049
S20 0.00137 0.00231 -0.00348
S21 0.00051 -0.00197 0.00005
S22 0.02278 0.04855 -0.02674
S23 -0.00184 0.00261 -0.00153
S24 -0.00014 0.00101 0.00060
S25 -0.00176 0.00257 -0.00136
S26 -0.00840 0.01557 0.00730
S27 -0.00172 0.00076 -0.00153
S28 -0.00184 0.00349 0.00194
S29 -0.00610 0.02871 -0.02694
S30 0.00009 -0.00071 -0.00060
S31 -0.00022 -0.00100 -0.00004
S32 0.00003 -0.00014 -0.00027
S33 -0.00142 0.00117 -0.00033
S34 0.00335 0.00680 -0.00306
S35 0.00128 -0.00121 -0.00074
S36 0.00945 0.00786 0.00706
Mn1 0.00070 -0.00176 0.00066
Mn2 -0.00226 0.00201 0.00233
Mn3 0.00046 0.00066 -0.00135
Mn4 -0.00550 -0.00512 -0.00580
Mn5 -0.00102 0.00122 -0.00012
Mn6 -0.00140 0.00185 0.00051
Mn7 -0.03139 -0.08938 0.03490
Mn8 -0.00197 0.00356 -0.00134

Mn7 moved by -0.00211 -0.01485 0.00001; energy -73788.797881
O1 -0.00051 -0.00151 0.00131
O2 -0.00109 -0.00150 0.00216
O3 0.00580 0.00228 -0.00292
O4 0.00386 0.00612 -0.00362
Si1 0.00087 -0.00180 0.00167
Si2 -0.00062 -0.00366 0.00424
Si3 0.00141 0.00214 -0.00055
Si4 0.00057 -0.00073 0.00266
Si5 0.00125 0.00055 -0.00265
Si6 -0.00280 0.00145 -0.00264
Si7 0.00811 0.00885 -0.00304
Si8 0.00034 0.00095 -0.00189
Si9 -0.01927 0.00329 -0.00330
Si10 -0.00944 0.01946 0.00050
Si11 -0.00816 -0.00835 -0.00784
Si12 -0.00408 -0.00504 0.00136
S1 0.00061 0.00084 0.00075
S2 -0.00149 0.00145 -0.00045
S3 0.00160 -0.00058 0.00180
S4 -0.00052 0.00075 -0.00029
S5 -0.00065 0.00028 -0.00119
S6 -0.00058 0.00058 0.00051
S7 0.00022 0.00070 -0.00241
S8 0.00028 0.00075 -0.00033
S9 -0.00080 0.00167 -0.00084
S10 -0.00009 0.00001 -0.00068
S11 -0.00011 0.00035 -0.00184
S12 0.00109 -0.00098 0.00018
S13 0.00078 0.00043 0.00080
S14 0.00050 0.00000 -0.00111
S15 -0.00012 -0.00023 0.00205
S16 0.00085 -0.00028 -0.00028
S17 0.00109 -0.00347 -0.00121
S18 -0.00158 0.00091 -0.00104
S19 0.00327 -0.00216 0.00125
S20 -0.00217 0.00099 0.00117
S21 0.00069 0.00288 -0.00102
S22 -0.02567 -0.05044 0.02938
S23 0.00191 -0.00088 0.00143
S24 0.00017 -0.00094 0.00184
S25 0.00281 -0.00338 -0.00111
S26 0.00794 -0.01285 -0.00720
S27 -0.00192 -0.00097 0.00062
S28 0.00081 -0.00482 -0.00099
S29 0.00696 -0.02920 0.02600
S30 0.00012 0.00071 0.00126
S31 0.00024 0.00012 -0.00012
S32 -0.00016 0.00181 -0.00085
S33 0.00035 -0.00012 0.00200
S34 -0.00219 -0.00672 0.00420
S35 -0.00060 0.00107 -0.00059
S36 -0.00882 -0.00752 -0.00804
Mn1 -0.00046 0.00052 -0.00095
Mn2 0.00227 -0.00330 -0.00116
Mn3 0.00014 -0.00031 -0.00007
Mn4 0.00545 0.00488 0.00573
Mn5 -0.00058 -0.00080 -0.00029
Mn6 -0.00039 -0.00048 0.00052
Mn7 0.03142 0.09087 -0.03435
Mn8 0.00111 -0.00462 0.00144

Mn7 moved by 0.00461 0.00298 0.01396; energy -73788.797716
O1 0.00079 0.00006 0.00008
O2 -0.00117 -0.00098 -0.00006
O3 0.00213 -0.00043 -0.00123
O4 -0.00225 -0.00679 -0.00066
Si1 0.00008 -0.00044 0.00347
Si2 0.00053 -0.00115 0.00311
Si3 0.00076 0.00159 0.00147
Si4 0.00123 -0.00100 0.00153
Si5 0.00150 0.00046 -0.00157
Si6 0.00022 0.00351 0.00537
Si7 -0.00604 -0.00404 0.00765
Si8 -0.00257 -0.00114 -0.00063
Si9 -0.00395 0.00056 -0.00716
Si10 -0.00123 -0.00068 0.02285
Si11 -0.00195 0.02083 0.01534
Si12 0.00049 0.00356 -0.00385
S1 0.00022 -0.00046 0.00056
S2 -0.00048 -0.00122 -0.00031
S3 0.00163 -0.00104 0.00126
S4 -0.00059 0.00075 -0.00106
S5 -0.00085 0.00059 -0.00134
S6 -0.00059 0.00026 0.00072
S7 -0.00003 0.00075 -0.00202
S8 0.00041 0.00045 -0.00060
S9 -0.00078 0.00021 -0.00064
S10 0.00001 -0.00043 -0.00116
S11 -0.00008 0.00216 -0.00240
S12 0.00080 0.00135 0.00032
S13 -0.00095 -0.00035 -0.00391
S14 -0.00055 -0.00014 -0.00252
S15 0.00033 -0.00060 0.00164
S16 0.00105 -0.00057 -0.00082
S17 0.00232 -0.00032 -0.00344
S18 -0.00167 0.00121 -0.00186
S19 0.00029 -0.00209 -0.00310
S20 0.00118 0.00133 -0.00435
S21 0.00262 0.00062 -0.00012
S22 -0.00037 -0.00811 0.00855
S23 -0.00104 0.00019 0.00226
S24 -0.00016 0.00001 0.00114
S25 0.00317 -0.00022 -0.00468
S26 -0.00598 0.01168 0.01189
S27 -0.00058 -0.00038 -0.00201
S28 0.00130 0.00104 0.00147
S29 0.00421 -0.02306 0.02690
S30 0.00058 -0.00247 -0.00092
S31 -0.00046 -0.00118 0.00098
S32 -0.00010 -0.00012 0.00059
S33 0.00005 0.00012 -0.00301
S34 0.00624 0.00037 -0.00275
S35 -0.00064 0.00069 -0.00035
S36 0.04108 0.00517 0.03403
Mn1 -0.00051 0.00040 0.00445
Mn2 -0.00389 0.00308 0.00443
Mn3 0.00027 -0.00031 0.00203
Mn4 -0.00452 -0.00813 0.00954
Mn5 -0.00053 0.00040 -0.00319
Mn6 -0.00157 0.00188 0.00074
Mn7 -0.03240 0.00790 -0.11597
Mn8 0.00304 -0.00535 0.00332

Mn7 moved by -0.00461 -0.00298 -0.01396; energy -73788.797722
O1 -0.00157 -0.00274 0.00246
O2 -0.00094 -0.00111 0.00278
O3 -0.00209 -0.00191 -0.00210
O4 0.00420 0.01163 -0.00663
Si1 0.00034 -0.00042 -0.00001
Si2 0.00023 -0.00026 0.00087
Si3 -0.00068 0.00271 -0.00285
Si4 0.00007 0.00094 0.00174
Si5 0.00023 0.00200 -0.00065
Si6 -0.00144 -0.00253 -0.00713
Si7 0.00752 0.00354 -0.00619
Si8 0.00459 0.00075 -0.00124
Si9 0.00263 -0.00140 0.00736
Si10 0.00142 -0.00165 -0.02229
Si11 0.00167 -0.02411 -0.00970
Si12 -0.00508 -0.00574 0.00556
S1 0.00071 0.00022 0.00006
S2 -0.00152 0.00150 -0.00069
S3 0.00152 0.00029 0.00143
S4 0.00175 -0.00017 0.00202
S5 0.00000 -0.00021 0.00027
S6 -0.00019 0.00017 0.00114
S7 0.00045 -0.00020 -0.00178
S8 0.00055 0.00003 0.00067
S9 -0.00067 0.00069 -0.00093
S10 0.00042 -0.00004 -0.00016
S11 0.00082 -0.00223 0.00052
S12 0.00004 -0.00130 -0.00001
S13 0.00073 0.00093 0.00252
S14 0.00140 0.00082 0.00075
S15 0.00025 -0.00021 0.00158
S16 0.00094 -0.00068 -0.00008
S17 -0.00055 -0.00121 0.00175
S18 -0.00132 -0.00159 -0.00024
S19 0.00229 0.00344 0.00486
S20 -0.00199 0.00197 0.00206
S21 -0.00144 0.00030 -0.00086
S22 -0.00054 0.00866 -0.00799
S23 0.00113 0.00154 -0.00239
S24 0.00019 0.00006 0.00130
S25 -0.00210 -0.00059 0.00220
S26 0.00576 -0.00935 -0.01193
S27 -0.00306 0.00016 0.00110
S28 -0.00236 -0.00235 -0.00051
S29 -0.00315 0.02319 -0.02755
S30 -0.00036 0.00245 0.00157
S31 0.00049 0.00031 -0.00113
S32 -0.00003 0.00180 -0.00172
S33 -0.00111 0.00092 0.00469
S34 -0.00500 -0.00043 0.00382
S35 0.00132 -0.00083 -0.00098
S36 -0.03788 -0.00417 -0.03259
Mn1 0.00075 -0.00163 -0.00476
Mn2 0.00391 -0.00438 -0.00328
Mn3 0.00034 0.00065 -0.00345
Mn4 0.00443 0.00775 -0.00943
Mn5 -0.00108 0.00001 0.00278
Mn6 -0.00022 -0.00051 0.00030
Mn7 0.02720 -0.00979 0.11631
Mn8 -0.00391 0.00429 -0.00323

Mn8 moved by 0.01500 0.00002 0.00001; energy -73788.797813
O1 -0.00417 -0.00450 0.00210
O2 -0.00090 -0.00713 0.00261
O3 0.00063 -0.00049 -0.00176
O4 0.00042 0.00240 -0.00439
Si1 0.00813 -0.01439 0.01033
Si2 0.00063 -0.00219 0.00248
Si3 0.01057 0.00395 0.00340
Si4 0.00182 0.00014 0.00143
Si5 -0.01159 0.01338 0.00302
Si6 0.00212 0.00166 -0.00266
Si7 0.00026 -0.00065 0.00093
Si8 0.00616 0.00221 -0.00057
Si9 -0.00228 -0.00090 -0.00053
Si10 0.00328 -0.00800 -0.00380
Si11 -0.00033 -0.00135 0.00356
Si12 -0.00007 -0.00219 0.00416
S1 -0.00010 -0.00041 -0.00037
S2 -0.00371 0.00531 -0.00218
S3 0.00162 -0.00131 0.00170
S4 0.01456 0.00884 0.01984
S5 -0.00141 0.00058 -0.00180
S6 -0.00058 0.00070 0.00087
S7 -0.00036 0.00054 -0.00157
S8 0.00075 0.00042 0.00020
S9 -0.00083 0.00127 0.00040
S10 -0.00240 0.00117 -0.00248
S11 0.00058 0.00021 -0.00066
S12 0.00092 0.00101 -0.00101
S13 -0.00093 0.00051 -0.00064
S14 0.00066 0.00039 -0.00013
S15 0.00127 -0.00220 0.00023
S16 0.00662 0.00133 -0.00236
S17 0.00095 -0.00072 -0.00088
S18 0.03436 0.01897 -0.01752
S19 0.00087 0.00187 0.00184
S20 -0.00027 0.00138 -0.00090
S21 0.00096 0.00187 -0.00165
S22 0.00025 0.00046 -0.00002
S23 -0.00009 0.00067 0.00085
S24 -0.00047 -0.00062 0.00129
S25 -0.00232 0.00066 -0.00072
S26 -0.00276 0.00378 0.00079
S27 -0.00295 0.00012 -0.00081
S28 -0.00022 -0.00053 0.00062
S29 0.00962 -0.02122 0.01605
S30 -0.00047 0.00017 0.00010
S31 -0.00254 -0.00033 0.00016
S32 -0.00035 0.00046 -0.00116
S33 -0.00042 0.00055 0.00072
S34 0.00107 -0.00023 -0.00024
S35 0.03983 -0.01586 -0.03336
S36 0.00031 0.00001 -0.00128
Mn1 0.00076 -0.00121 -0.00092
Mn2 0.00143 -0.00273 0.00129
Mn3 -0.00877 -0.00380 -0.00367
Mn4 -0.00002 -0.00038 0.00047
Mn5 0.00258 -0.00309 -0.00555
Mn6 -0.00052 0.00150 -0.00004
Mn7 0.00008 -0.00174 0.00417
Mn8 -0.10222 0.01973 0.00999

Mn8 moved by -0.01500 -0.00002 -0.00001; energy -73788.797820
O1 0.00338 0.00181 0.00046
O2 -0.00122 0.00503 0.00012
O3 -0.00055 -0.00184 -0.00157
O4 0.00154 0.00249 -0.00291
Si1 -0.00780 0.01362 -0.00683
Si2 0.00012 0.00077 0.00152
Si3 -0.01043 0.00033 -0.00489
Si4 -0.00051 -0.00019 0.00185
Si5 0.01332 -0.01095 -0.00524
Si6 -0.00336 -0.00065 0.00090
Si7 0.00123 0.00016 0.00053
Si8 -0.00412 -0.00260 -0.00130
Si9 0.00086 0.00005 0.00067
Si10 -0.00322 0.00562 0.00474
Si11 -0.00001 -0.00215 0.00192
Si12 -0.00452 -0.00002 -0.00241
S1 0.00103 0.00018 0.00098
S2 0.00172 -0.00500 0.00116
S3 0.00154 0.00055 0.00100
S4 -0.01362 -0.00844 -0.01959
S5 0.00052 -0.00019 0.00070
S6 -0.00020 -0.00026 0.00098
S7 0.00078 0.00001 -0.00223
S8 0.00021 0.00006 -0.00013
S9 -0.00061 -0.00037 -0.00198
S10 0.00282 -0.00163 0.00117
S11 0.00017 -0.00029 -0.00122
S12 -0.00009 -0.00094 0.00131
S13 0.00071 0.00008 -0.00075
S14 0.00018 0.00029 -0.00164
S15 -0.00069 0.00139 0.00299
S16 -0.00462 -0.00258 0.00146
S17 0.00081 -0.00081 -0.00081
S18 -0.03644 -0.01808 0.01454
S19 0.00172 -0.00053 -0.00010
S20 -0.00055 0.00191 -0.00140
S21 0.00023 -0.00096 0.00069
S22 -0.00140 -0.00027 0.00090
S23 0.00016 0.00107 -0.00097
S24 0.00049 0.00070 0.00114
S25 0.00336 -0.00145 -0.00176
S26 0.00200 -0.00091 -0.00027
S27 -0.00070 -0.00032 -0.00010
S28 -0.00083 -0.00079 0.00033
S29 -0.00868 0.01971 -0.01541
S30 0.00069 -0.00018 0.00056
S31 0.00255 -0.00054 -0.00031
S32 0.00021 0.00121 0.00002
S33 -0.00064 0.00050 0.00093
S34 0.00018 0.00010 0.00125
S35 -0.04088 0.01695 0.03391
S36 0.00042 0.00045 0.00035
Mn1 -0.00052 -0.00003 0.00061
Mn2 -0.00139 0.00143 -0.00011
Mn3 0.00936 0.00411 0.00232
Mn4 -0.00004 0.00009 -0.00049
Mn5 -0.00419 0.00347 0.00510
Mn6 -0.00127 -0.00012 0.00107
Mn7 -0.00192 0.00164 -0.00336
Mn8 0.10272 -0.02266 -0.01041

Mn8 moved by 0.00211 0.01485 -0.00001; energy -73788.797892
O1 -0.00002 0.00016 0.00035
O2 -0.00426 -0.00952 0.00421
O3 -0.00093 -0.00304 -0.00071
O4 0.00240 0.00498 -0.00492
Si1 -0.00855 0.00335 0.00191
Si2 0.00084 0.00058 0.00177
Si3 0.00647 -0.00073 -0.00218
Si4 0.00128 0.00009 0.00166
Si5 0.00108 0.02148 -0.00172
Si6 0.00053 0.00799 -0.00124
Si7 0.00105 0.00030 -0.00011
Si8 -0.00133 0.00001 -0.00046
Si9 -0.00008 0.00087 -0.00143
Si10 -0.00526 0.01118 0.00724
Si11 -0.00095 -0.00407 0.00262
Si12 -0.00307 -0.00297 0.00399
S1 0.00028 -0.00039 -0.00032
S2 -0.00029 -0.00093 -0.00098
S3 0.00193 -0.00107 0.00159
S4 0.00803 0.00924 0.01717
S5 -0.00236 0.00066 -0.00160
S6 -0.00071 0.00042 0.00070
S7 -0.00008 0.00006 -0.00198
S8 0.00034 0.00069 0.00063
S9 -0.00078 0.00008 -0.00146
S10 0.00062 0.00177 0.00126
S11 0.00086 -0.00068 0.00027
S12 0.00208 0.00029 -0.00059
S13 -0.00014 -0.00098 -0.00090
S14 0.00038 -0.00056 -0.00132
S15 -0.00069 -0.00263 0.00027
S16 0.00413 -0.00200 -0.00009
S17 0.00092 -0.00101 -0.00059
S18 0.02765 0.02277 -0.01437
S19 0.00171 -0.00290 -0.00127
S20 -0.00075 0.00200 -0.00140
S21 0.00246 0.00077 -0.00199
S22 -0.00096 -0.00079 0.00133
S23 -0.00062 0.00094 0.00140
S24 -0.00080 -0.00052 0.00149
S25 0.00328 -0.00123 -0.00309
S26 0.00174 -0.00291 -0.00041
S27 -0.00127 -0.00128 -0.00061
S28 -0.00050 -0.00067 0.00084
S29 -0.01918 0.03283 -0.02686
S30 0.00023 0.00028 0.00016
S31 -0.00009 -0.00004 -0.00129
S32 -0.00070 0.00094 -0.00163
S33 -0.00046 0.00057 0.00129
S34 0.00026 0.00005 0.00145
S35 -0.01214 0.00294 0.00918
S36 0.00059 0.00046 0.00093
Mn1 -0.00006 0.00053 0.00062
Mn2 -0.00148 0.00207 0.00097
Mn3 -0.00518 -0.00388 -0.00999
Mn4 -0.00017 0.00101 -0.00095
Mn5 -0.00115 0.00204 0.00192
Mn6 -0.00013 -0.00008 0.00128
Mn7 -0.00080 0.00380 -0.00507
Mn8 0.00481 -0.09332 0.02303

Mn8 moved by -0.00211 -0.01485 0.00001; energy -73788.797909
O1 -0.00078 -0.00286 0.00221
O2 0.00214 0.00748 -0.00149
O3 0.00101 0.00072 -0.00263
O4 -0.00046 -0.00010 -0.00237
Si1 0.00890 -0.00429 0.00164
Si2 -0.00008 -0.00201 0.00223
Si3 -0.00632 0.00502 0.00079
Si4 0.00003 -0.00015 0.00162
Si5 0.00081 -0.01886 -0.00060
Si6 -0.00176 -0.00702 -0.00054
Si7 0.00044 -0.00079 0.00157
Si8 0.00335 -0.00038 -0.00142
Si9 -0.00134 -0.00172 0.00158
Si10 0.00543 -0.01364 -0.00629
Si11 0.00061 0.00057 0.00285
Si12 -0.00152 0.00078 -0.00225
S1 0.00064 0.00016 0.00093
S2 -0.00170 0.00125 -0.00005
S3 0.00123 0.00031 0.00111
S4 -0.00692 -0.00844 -0.01628
S5 0.00150 -0.00027 0.00051
S6 -0.00007 0.00001 0.00115
S7 0.00049 0.00049 -0.00181
S8 0.00062 -0.00021 -0.00056
S9 -0.00066 0.00084 -0.00011
S10 -0.00020 -0.00222 -0.00260
S11 -0.00011 0.00060 -0.00215
S12 -0.00123 -0.00024 0.00090
S13 -0.00009 0.00158 -0.00048
S14 0.00047 0.00124 -0.00044
S15 0.00125 0.00180 0.00295
S16 -0.00213 0.00075 -0.00082
S17 0.00085 -0.00052 -0.00111
S18 -0.02920 -0.02210 0.01131
S19 0.00086 0.00425 0.00302
S20 -0.00006 0.00129 -0.00090
S21 -0.00127 0.00015 0.00103
S22 -0.00018 0.00098 -0.00045
S23 0.00068 0.00080 -0.00152
S24 0.00084 0.00060 0.00095
S25 -0.00224 0.00042 0.00062
S26 -0.00249 0.00576 0.00093
S27 -0.00237 0.00107 -0.00030
S28 -0.00055 -0.00065 0.00011
S29 0.02153 -0.03542 0.02873
S30 -0.00001 -0.00029 0.00050
S31 0.00010 -0.00083 0.00114
S32 0.00056 0.00075 0.00050
S33 -0.00060 0.00047 0.00037
S34 0.00100 -0.00018 -0.00044
S35 0.01284 -0.00334 -0.01058
S36 0.00014 0.00000 -0.00186
Mn1 0.00030 -0.00177 -0.00092
Mn2 0.00151 -0.00337 0.00021
Mn3 0.00579 0.00417 0.00855
Mn4 0.00010 -0.00130 0.00093
Mn5 -0.00044 -0.00165 -0.00237
Mn6 -0.00165 0.00145 -0.00025
Mn7 -0.00104 -0.00391 0.00587
Mn8 -0.00851 0.09279 -0.02324

Mn8 moved by 0.00461 0.00298 0.01396; energy -73788.797878
O1 -0.00758 -0.00641 0.00476
O2 -0.00111 -0.00025 0.00138
O3 0.00067 -0.00051 -0.00257
O4 0.00096 0.00281 -0.00504
Si1 -0.00130 0.00247 -0.01144
Si2 -0.00003 -0.00025 0.00408
Si3 0.02357 -0.00081 -0.00164
Si4 0.00174 -0.00028 0.00410
Si5 0.00213 0.00010 -0.00586
Si6 -0.00049 0.00012 -0.00053
Si7 0.00002 -0.00059 0.00210
Si8 0.00392 0.00299 -0.00482
Si9 -0.00139 -0.00095 0.00080
Si10 0.00203 -0.00591 -0.01108
Si11 0.00027 -0.00199 0.00469
Si12 -0.00201 -0.00059 0.00451
S1 0.00007 -0.00104 -0.00096
S2 -0.00023 -0.00202 0.00110
S3 0.00195 -0.00226 0.00185
S4 0.01856 0.01911 0.04922
S5 -0.00363 0.00181 -0.00308
S6 -0.00134 0.00052 -0.00026
S7 0.00036 0.00028 -0.00298
S8 0.00130 -0.00001 -0.00247
S9 -0.00076 0.00000 -0.00186
S10 -0.00163 0.00281 0.00368
S11 0.00028 0.00138 -0.00301
S12 0.00004 0.00097 0.00022
S13 0.00023 0.00031 -0.00035
S14 0.00057 0.00050 -0.00045
S15 0.00070 -0.00045 0.00310
S16 0.00097 0.00019 0.00279
S17 0.00083 -0.00049 -0.00140
S18 -0.00304 0.00065 0.00538
S19 0.00151 0.00228 0.00221
S20 -0.00026 0.00134 -0.00159
S21 -0.00047 -0.00058 -0.00077
S22 -0.00038 0.00053 -0.00029
S23 0.00020 0.00151 0.00001
S24 0.00054 0.00004 0.00227
S25 -0.00104 -0.00033 0.00129
S26 -0.00265 0.00470 0.00155
S27 -0.00215 -0.00071 0.00013
S28 -0.00037 -0.00066 0.00026
S29 0.01393 -0.02680 0.02573
S30 -0.00014 0.00001 -0.00002
S31 -0.00067 -0.00051 -0.00140
S32 -0.00081 0.00003 -0.00200
S33 -0.00057 0.00073 0.00040
S34 0.00084 0.00006 -0.00049
S35 -0.02079 0.00676 0.02167
S36 0.00018 0.00020 -0.00140
Mn1 0.00030 -0.00073 -0.00031
Mn2 0.00092 -0.00067 -0.00132
Mn3 -0.00597 -0.00859 0.00730
Mn4 0.00044 -0.00106 0.00103
Mn5 -0.00094 0.00151 0.00249
Mn6 -0.00102 0.00181 0.00192
Mn7 -0.00028 -0.00111 0.00381
Mn8 -0.01692 0.00806 -0.09647

Mn8 moved by -0.00461 -0.00298 -0.01396; energy -73788.797861
O1 0.00685 0.00377 -0.00223
O2 -0.00100 -0.00181 0.00134
O3 -0.00060 -0.00183 -0.00076
O4 0.00099 0.00209 -0.00226
Si1 0.00179 -0.00335 0.01495
Si2 0.00080 -0.00116 -0.00009
Si3 -0.02358 0.00506 0.00015
Si4 -0.00043 0.00022 -0.00083
Si5 -0.00038 0.00225 0.00358
Si6 -0.00075 0.00087 -0.00122
Si7 0.00146 0.00009 -0.00064
Si8 -0.00191 -0.00340 0.00298
Si9 -0.00003 0.00010 -0.00068
Si10 -0.00192 0.00358 0.01200
Si11 -0.00060 -0.00152 0.00079
Si12 -0.00257 -0.00162 -0.00274
S1 0.00086 0.00081 0.00156
S2 -0.00178 0.00232 -0.00211
S3 0.00121 0.00150 0.00086
S4 -0.01960 -0.01949 -0.05168
S5 0.00276 -0.00141 0.00198
S6 0.00056 -0.00009 0.00211
S7 0.00006 0.00027 -0.00081
S8 -0.00035 0.00049 0.00254
S9 -0.00068 0.00091 0.00029
S10 0.00207 -0.00329 -0.00501
S11 0.00047 -0.00148 0.00115
S12 0.00078 -0.00087 0.00008
S13 -0.00045 0.00028 -0.00104
S14 0.00028 0.00018 -0.00132
S15 -0.00012 -0.00036 0.00014
S16 0.00100 -0.00144 -0.00369
S17 0.00094 -0.00104 -0.00030
S18 -0.00026 -0.00127 -0.00731
S19 0.00107 -0.00093 -0.00047
S20 -0.00055 0.00196 -0.00072
S21 0.00168 0.00149 -0.00022
S22 -0.00076 -0.00034 0.00117
S23 -0.00015 0.00023 -0.00010
S24 -0.00053 0.00004 0.00016
S25 0.00209 -0.00048 -0.00377
S26 0.00188 -0.00183 -0.00103
S27 -0.00149 0.00050 -0.00104
S28 -0.00067 -0.00066 0.00070
S29 -0.01257 0.02487 -0.02525
S30 0.00036 -0.00002 0.00068
S31 0.00068 -0.00036 0.00124
S32 0.00064 0.00161 0.00084
S33 -0.00048 0.00032 0.00126
S34 0.00042 -0.00019 0.00149
S35 0.02105 -0.00684 -0.02311
S36 0.00055 0.00027 0.00047
Mn1 -0.00006 -0.00050 0.00002
Mn2 -0.00088 -0.00063 0.00249
Mn3 0.00664 0.00904 -0.00883
Mn4 -0.00051 0.00077 -0.00106
Mn5 -0.00066 -0.00111 -0.00293
Mn6 -0.00076 -0.00044 -0.00089
Mn7 -0.00157 0.00100 -0.00301
Mn8 0.01874 -0.00711 0.10011
```

The force constants are Φ(iα, jβ) = −ΔF(jβ)/Δu(iα), with the forces at rest taken off. In the first cell the force on O1 changes by -0.23449 eV/Å along its shift, so its spring that way is 0.23449/0.015 = 15.633 eV/Å² from this one sense. The two senses are averaged, and symmetry supplies the other atoms.

An exact Φ is symmetric, and each row sums to zero over the atoms, since moving the whole crystal costs nothing. The raw one is asymmetric by 0.00073 eV/Å² in root mean square and 0.019 at most, and its sums miss zero by up to 0.00017. Both faults were taken out. That repair, weighted by the masses and applied to a mode's eigenvector, measures the mode's noise, which is taken as no less than the root-mean-square asymmetry divided by the mode's mean mass, weighted by the squared displacements. For the lowest mode its size is 0.000105 eV/Å²/amu, which is worth 521.47 × √0.000105 = 5.3 cm⁻¹. A mode whose frequency is under its own noise can't be told from zero.

Each site's own block of Φ gives the springs that hold it when all other atoms stand still, and the frequencies at which it would rattle alone:

| Site | Atoms | Principal springs (eV/Å²) | Lone frequencies (cm⁻¹) |
| --- | --- | --- | --- |
| O1 | 1 | 3.96 4.82 58.76 | 259 286 999 |
| O2 | 1 | 3.81 4.29 58.99 | 254 270 1001 |
| O3 | 1 | 4.15 6.41 55.32 | 266 330 970 |
| O4 | 1 | 3.61 4.88 57.82 | 248 288 991 |
| Si1 | 1 | 16.34 19.98 22.66 | 398 440 468 |
| Si2 | 1 | 17.98 22.07 36.55 | 417 462 595 |
| Si3 | 1 | 18.89 22.46 35.29 | 428 466 585 |
| Si4 | 1 | 16.78 19.94 23.15 | 403 439 473 |
| Si5 | 1 | 17.60 21.78 37.42 | 413 459 602 |
| Si6 | 1 | 18.37 22.91 35.76 | 422 471 588 |
| Si7 | 1 | 16.01 20.15 22.61 | 394 442 468 |
| Si8 | 1 | 17.87 22.16 37.53 | 416 463 603 |
| Si9 | 1 | 18.54 22.56 34.43 | 424 467 577 |
| Si10 | 1 | 16.53 19.91 23.07 | 400 439 473 |
| Si11 | 1 | 17.72 21.17 38.67 | 414 453 612 |
| Si12 | 1 | 18.25 23.22 33.95 | 420 474 573 |
| S1 | 1 | 2.51 14.11 18.28 | 146 346 394 |
| S2 | 1 | 1.43 11.30 17.64 | 110 310 387 |
| S3 | 1 | 3.27 13.22 13.87 | 166 335 343 |
| S4 | 1 | 5.57 6.68 18.05 | 217 238 391 |
| S5 | 1 | 2.14 12.93 15.88 | 135 331 367 |
| S6 | 1 | 3.26 13.05 15.37 | 166 333 361 |
| S7 | 1 | 3.06 12.29 16.72 | 161 323 377 |
| S8 | 1 | 1.66 10.55 17.25 | 118 299 383 |
| S9 | 1 | 5.98 8.34 16.08 | 225 266 369 |
| S10 | 1 | 2.44 14.11 17.41 | 144 346 384 |
| S11 | 1 | 1.21 11.36 18.50 | 101 310 396 |
| S12 | 1 | 3.41 13.06 13.90 | 170 333 343 |
| S13 | 1 | 5.56 6.21 17.93 | 217 229 390 |
| S14 | 1 | 2.91 14.54 15.30 | 157 351 360 |
| S15 | 1 | 3.20 12.40 15.76 | 165 324 366 |
| S16 | 1 | 3.22 11.74 16.27 | 165 315 372 |
| S17 | 1 | 3.15 9.69 17.30 | 163 287 383 |
| S18 | 1 | 5.89 8.53 16.08 | 223 269 369 |
| S19 | 1 | 2.39 14.02 17.60 | 142 345 386 |
| S20 | 1 | 1.51 11.11 17.98 | 113 307 390 |
| S21 | 1 | 3.47 12.94 13.78 | 172 331 342 |
| S22 | 1 | 4.94 7.23 17.39 | 205 248 384 |
| S23 | 1 | 2.07 12.97 15.97 | 132 332 368 |
| S24 | 1 | 3.03 12.33 15.85 | 160 323 367 |
| S25 | 1 | 3.23 12.08 16.85 | 166 320 378 |
| S26 | 1 | 1.83 10.31 17.18 | 125 296 382 |
| S27 | 1 | 5.96 8.31 16.33 | 225 266 372 |
| S28 | 1 | 2.60 14.12 17.34 | 149 346 383 |
| S29 | 1 | 1.34 11.18 17.71 | 107 308 388 |
| S30 | 1 | 4.79 13.27 15.25 | 202 335 360 |
| S31 | 1 | 5.30 6.46 17.06 | 212 234 380 |
| S32 | 1 | 1.97 12.69 16.10 | 129 328 370 |
| S33 | 1 | 2.46 13.50 13.83 | 144 338 342 |
| S34 | 1 | 3.23 10.98 16.27 | 166 305 371 |
| S35 | 1 | 2.13 10.53 16.93 | 134 299 379 |
| S36 | 1 | 5.91 7.67 16.95 | 224 255 379 |
| Mn1 | 1 | 2.90 5.30 9.53 | 120 162 217 |
| Mn2 | 1 | 4.38 7.40 8.93 | 147 191 210 |
| Mn3 | 1 | 2.26 6.07 10.60 | 106 173 229 |
| Mn4 | 1 | 3.99 7.13 8.14 | 141 188 201 |
| Mn5 | 1 | 2.87 5.49 9.62 | 119 165 218 |
| Mn6 | 1 | 4.17 7.64 9.11 | 144 194 212 |
| Mn7 | 1 | 2.40 5.78 10.05 | 109 169 223 |
| Mn8 | 1 | 4.45 7.80 8.64 | 148 196 207 |

### The modes

Dividing Φ by the square roots of the two masses gives the dynamical matrix, whose eigenvalues are the squared frequencies. Three are the crystal's rigid translations, which leaves 177 optical modes. The matrix was first split by the point group's representations, so that each mode has a label however close two frequencies lie. By symmetry the optical modes are 177A, allowed in both Raman and infrared spectra.

For the highest mode the eigenvalue is 4.5627 eV/Å²/amu, and 521.47 × √4.5627 = 1113.9 cm⁻¹. These are transverse frequencies, without the field of a long polar wave. The number of atoms that take part is the inverse of the sum of the squares of their shares of the kinetic energy.

| Mode | cm⁻¹ | THz | Symmetry | Allowed in | Atoms taking part | Kinetic energy and motion |
| --- | --- | --- | --- | --- | --- | --- |
| 1 | 19.7 | 0.59 | A | Raman and infrared | 39.0 | S 68% |
| 2 | 24.2 | 0.73 | A | Raman and infrared | 38.8 | S 67% |
| 3 | 33.0 | 0.99 | A | Raman and infrared | 24.2 | S 58%, Mn 23% |
| 4 | 34.2 | 1.03 | A | Raman and infrared | 38.8 | S 66% |
| 5 | 39.6 | 1.19 | A | Raman and infrared | 33.7 | S 61%, Mn 23% |
| 6 | 43.1 | 1.29 | A | Raman and infrared | 36.2 | S 64%, Mn 16% |
| 7 | 43.7 | 1.31 | A | Raman and infrared | 27.0 | S 71%, Mn 18% |
| 8 | 48.4 | 1.45 | A | Raman and infrared | 30.0 | S 68%, Mn 21% |
| 9 | 49.0 | 1.47 | A | Raman and infrared | 23.8 | S 60%, Mn 31% |
| 10 | 53.7 | 1.61 | A | Raman and infrared | 26.3 | S 62%, Mn 29% |
| 11 | 55.3 | 1.66 | A | Raman and infrared | 29.3 | S 56%, Mn 33% |
| 12 | 58.9 | 1.77 | A | Raman and infrared | 26.2 | S 65%, Mn 25% |
| 13 | 60.7 | 1.82 | A | Raman and infrared | 21.1 | S 46%, Mn 46% |
| 14 | 63.3 | 1.90 | A | Raman and infrared | 15.6 | S 63%, Mn 31% |
| 15 | 65.1 | 1.95 | A | Raman and infrared | 14.8 | S 53%, Mn 40% |
| 16 | 67.3 | 2.02 | A | Raman and infrared | 26.2 | S 72%, Mn 18% |
| 17 | 68.1 | 2.04 | A | Raman and infrared | 18.0 | S 62%, Mn 28% |
| 18 | 71.2 | 2.13 | A | Raman and infrared | 10.4 | S 72%, Mn 24% |
| 19 | 73.7 | 2.21 | A | Raman and infrared | 15.7 | S 67%, Mn 28% |
| 20 | 74.0 | 2.22 | A | Raman and infrared | 17.3 | S 67%, Mn 26% |
| 21 | 75.8 | 2.27 | A | Raman and infrared | 22.5 | S 55%, Mn 39% |
| 22 | 78.7 | 2.36 | A | Raman and infrared | 24.6 | S 54%, Mn 36% |
| 23 | 80.9 | 2.43 | A | Raman and infrared | 17.4 | S 51%, Mn 42% |
| 24 | 83.1 | 2.49 | A | Raman and infrared | 22.0 | S 69%, Mn 22% |
| 25 | 85.6 | 2.57 | A | Raman and infrared | 27.2 | S 64%, Mn 27% |
| 26 | 89.4 | 2.68 | A | Raman and infrared | 20.0 | S 65%, Mn 28% |
| 27 | 90.7 | 2.72 | A | Raman and infrared | 15.9 | S 56%, Mn 34% |
| 28 | 92.3 | 2.77 | A | Raman and infrared | 21.0 | S 77%, Mn 15% |
| 29 | 93.3 | 2.80 | A | Raman and infrared | 25.5 | S 63%, Mn 31% |
| 30 | 96.3 | 2.89 | A | Raman and infrared | 20.0 | S 56%, Mn 36% |
| 31 | 97.6 | 2.92 | A | Raman and infrared | 35.8 | S 60%, Mn 26% |
| 32 | 97.9 | 2.93 | A | Raman and infrared | 24.7 | S 56%, Mn 33% |
| 33 | 100.5 | 3.01 | A | Raman and infrared | 29.5 | S 63%, Mn 26% |
| 34 | 102.1 | 3.06 | A | Raman and infrared | 26.8 | S 73%, Mn 16% |
| 35 | 105.9 | 3.17 | A | Raman and infrared | 22.9 | S 77%, Mn 17% |
| 36 | 110.5 | 3.31 | A | Raman and infrared | 30.2 | S 64%, Mn 24% |
| 37 | 113.7 | 3.41 | A | Raman and infrared | 25.4 | S 62%, Mn 21% |
| 38 | 116.6 | 3.50 | A | Raman and infrared | 23.0 | S 73% |
| 39 | 117.5 | 3.52 | A | Raman and infrared | 36.2 | S 58%, Mn 26% |
| 40 | 119.5 | 3.58 | A | Raman and infrared | 32.0 | S 64%, Mn 25% |
| 41 | 120.8 | 3.62 | A | Raman and infrared | 35.1 | S 60%, Mn 23% |
| 42 | 123.2 | 3.69 | A | Raman and infrared | 35.6 | S 67%, Mn 17% |
| 43 | 124.7 | 3.74 | A | Raman and infrared | 25.9 | S 63%, Mn 21% |
| 44 | 127.4 | 3.82 | A | Raman and infrared | 28.2 | S 55%, Mn 26% |
| 45 | 128.8 | 3.86 | A | Raman and infrared | 34.2 | S 62%, Mn 21% |
| 46 | 131.3 | 3.94 | A | Raman and infrared | 29.5 | S 60%, Mn 23% |
| 47 | 132.0 | 3.96 | A | Raman and infrared | 29.2 | S 72% |
| 48 | 133.3 | 4.00 | A | Raman and infrared | 28.0 | S 67%, Mn 25% |
| 49 | 136.5 | 4.09 | A | Raman and infrared | 35.7 | S 64%, Mn 21% |
| 50 | 140.1 | 4.20 | A | Raman and infrared | 30.6 | S 56%, Mn 30% |
| 51 | 141.3 | 4.24 | A | Raman and infrared | 40.8 | S 60%, Si 17% |
| 52 | 144.9 | 4.34 | A | Raman and infrared | 30.8 | S 70%, Si 15% |
| 53 | 146.7 | 4.40 | A | Raman and infrared | 31.9 | S 62%, Si 18%, Mn 18% |
| 54 | 149.3 | 4.48 | A | Raman and infrared | 33.8 | S 65%, Mn 17%, Si 16% |
| 55 | 150.9 | 4.52 | A | Raman and infrared | 28.0 | S 69% |
| 56 | 151.4 | 4.54 | A | Raman and infrared | 31.6 | S 71% |
| 57 | 154.1 | 4.62 | A | Raman and infrared | 34.7 | S 70% |
| 58 | 158.6 | 4.76 | A | Raman and infrared | 36.1 | S 60%, Mn 26% |
| 59 | 159.9 | 4.79 | A | Raman and infrared | 23.6 | S 56%, Mn 31% |
| 60 | 162.6 | 4.87 | A | Raman and infrared | 25.8 | S 55%, Mn 21%, Si 18% |
| 61 | 165.8 | 4.97 | A | Raman and infrared | 23.3 | S 50%, Si 23%, Mn 22% |
| 62 | 170.0 | 5.10 | A | Raman and infrared | 36.8 | S 62%, Mn 23% |
| 63 | 174.5 | 5.23 | A | Raman and infrared | 31.4 | S 68%, Mn 15% |
| 64 | 179.2 | 5.37 | A | Raman and infrared | 31.6 | S 54%, Mn 31% |
| 65 | 181.4 | 5.44 | A | Raman and infrared | 42.1 | S 63%, Si 19%, Mn 16% |
| 66 | 185.0 | 5.55 | A | Raman and infrared | 32.1 | S 58%, Mn 23%, Si 15% |
| 67 | 186.2 | 5.58 | A | Raman and infrared | 26.1 | S 74% |
| 68 | 187.8 | 5.63 | A | Raman and infrared | 28.3 | S 65%, Mn 17%, Si 15% |
| 69 | 192.7 | 5.78 | A | Raman and infrared | 33.0 | S 75% |
| 70 | 192.9 | 5.78 | A | Raman and infrared | 28.8 | S 60%, Mn 20%, Si 17% |
| 71 | 198.3 | 5.94 | A | Raman and infrared | 36.7 | S 71% |
| 72 | 199.4 | 5.98 | A | Raman and infrared | 37.9 | S 65%, Si 18% |
| 73 | 204.9 | 6.14 | A | Raman and infrared | 34.3 | S 60%, Si 19%, Mn 17% |
| 74 | 206.4 | 6.19 | A | Raman and infrared | 30.3 | S 69% |
| 75 | 208.1 | 6.24 | A | Raman and infrared | 36.2 | S 64%, Si 17% |
| 76 | 210.7 | 6.32 | A | Raman and infrared | 34.9 | S 62% |
| 77 | 212.9 | 6.38 | A | Raman and infrared | 29.2 | S 65%, Mn 16% |
| 78 | 216.4 | 6.49 | A | Raman and infrared | 35.8 | S 64%, Mn 20% |
| 79 | 217.5 | 6.52 | A | Raman and infrared | 34.1 | S 67%, Mn 18% |
| 80 | 220.8 | 6.62 | A | Raman and infrared | 34.1 | S 70% |
| 81 | 222.2 | 6.66 | A | Raman and infrared | 26.9 | S 65%, Mn 17% |
| 82 | 225.1 | 6.75 | A | Raman and infrared | 19.4 | S 73%, Si 15% |
| 83 | 227.7 | 6.83 | A | Raman and infrared | 39.7 | S 63%, Si 16% |
| 84 | 231.8 | 6.95 | A | Raman and infrared | 27.7 | S 67% |
| 85 | 234.5 | 7.03 | A | Raman and infrared | 28.3 | S 66% |
| 86 | 237.3 | 7.11 | A | Raman and infrared | 38.5 | S 58%, Mn 17%, Si 15% |
| 87 | 240.4 | 7.21 | A | Raman and infrared | 34.8 | S 56%, Mn 16% |
| 88 | 241.3 | 7.24 | A | Raman and infrared | 28.0 | S 69%, Si 15% |
| 89 | 243.1 | 7.29 | A | Raman and infrared | 24.3 | S 68%, Si 16% |
| 90 | 246.1 | 7.38 | A | Raman and infrared | 18.0 | S 65% |
| 91 | 248.3 | 7.44 | A | Raman and infrared | 21.4 | S 60% |
| 92 | 249.4 | 7.48 | A | Raman and infrared | 25.7 | S 46%, O 20%, Mn 18% |
| 93 | 251.7 | 7.54 | A | Raman and infrared | 28.3 | S 47%, Mn 18%, Si 18% |
| 94 | 255.6 | 7.66 | A | Raman and infrared | 17.0 | S 66%, Mn 16% |
| 95 | 260.7 | 7.82 | A | Raman and infrared | 21.2 | S 59% |
| 96 | 262.3 | 7.86 | A | Raman and infrared | 17.0 | S 67% |
| 97 | 265.6 | 7.96 | A | Raman and infrared | 13.8 | S 68%, Mn 17% |
| 98 | 266.5 | 7.99 | A | Raman and infrared | 22.0 | S 69%, Si 16% |
| 99 | 270.7 | 8.12 | A | Raman and infrared | 20.6 | S 61%, Si 22% |
| 100 | 272.3 | 8.16 | A | Raman and infrared | 18.9 | S 65%, Mn 25% |
| 101 | 279.2 | 8.37 | A | Raman and infrared | 28.4 | S 54%, Si 17% |
| 102 | 286.1 | 8.58 | A | Raman and infrared | 6.7 | S 73% |
| 103 | 287.1 | 8.61 | A | Raman and infrared | 8.0 | S 58%, O 29% |
| 104 | 293.0 | 8.78 | A | Raman and infrared | 7.3 | S 73%, Mn 15% |
| 105 | 294.5 | 8.83 | A | Raman and infrared | 20.0 | S 76% |
| 106 | 300.5 | 9.01 | A | Raman and infrared | 20.0 | S 63%, O 16% |
| 107 | 302.5 | 9.07 | A | Raman and infrared | 18.4 | S 67%, O 16% |
| 108 | 306.9 | 9.20 | A | Raman and infrared | 8.1 | S 49%, O 35% |
| 109 | 307.8 | 9.23 | A | Raman and infrared | 7.6 | S 73%, Mn 16% |
| 110 | 309.5 | 9.28 | A | Raman and infrared | 17.2 | S 63%, O 18% |
| 111 | 312.7 | 9.38 | A | Raman and infrared | 11.9 | S 68%, O 16% |
| 112 | 316.3 | 9.48 | A | Raman and infrared | 15.0 | S 64%, O 17% |
| 113 | 317.2 | 9.51 | A | Raman and infrared | 16.7 | S 68%, O 23% |
| 114 | 323.1 | 9.69 | A | Raman and infrared | 17.2 | S 70%, Mn 18% |
| 115 | 325.9 | 9.77 | A | Raman and infrared | 23.8 | S 63%, O 17%, Mn 16% |
| 116 | 327.5 | 9.82 | A | Raman and infrared | 18.8 | S 52%, O 31% |
| 117 | 330.9 | 9.92 | A | Raman and infrared | 16.5 | S 55%, O 24%, Mn 16% |
| 118 | 350.8 | 10.52 | A | Raman and infrared | 18.2 | S 83% |
| 119 | 356.2 | 10.68 | A | Raman and infrared | 14.1 | S 82% |
| 120 | 359.7 | 10.78 | A | Raman and infrared | 15.6 | S 79% |
| 121 | 366.1 | 10.98 | A | Raman and infrared | 23.3 | S 72% |
| 122 | 371.5 | 11.14 | A | Raman and infrared | 10.2 | S 87% |
| 123 | 376.3 | 11.28 | A | Raman and infrared | 8.6 | S 86% |
| 124 | 378.9 | 11.36 | A | Raman and infrared | 11.4 | S 87% |
| 125 | 383.2 | 11.49 | A | Raman and infrared | 9.8 | S 83% |
| 126 | 390.2 | 11.70 | A | Raman and infrared | 14.0 | S 85% |
| 127 | 394.3 | 11.82 | A | Raman and infrared | 11.7 | S 87% |
| 128 | 403.2 | 12.09 | A | Raman and infrared | 15.1 | S 79%, Si 16% |
| 129 | 406.4 | 12.18 | A | Raman and infrared | 17.4 | S 90% |
| 130 | 409.5 | 12.28 | A | Raman and infrared | 14.4 | S 91% |
| 131 | 412.2 | 12.36 | A | Raman and infrared | 18.8 | S 79%, Si 18%; stretches Si–S |
| 132 | 419.6 | 12.58 | A | Raman and infrared | 22.0 | S 85%; stretches Si–S |
| 133 | 425.5 | 12.76 | A | Raman and infrared | 24.4 | S 85% |
| 134 | 429.7 | 12.88 | A | Raman and infrared | 6.8 | S 94%; stretches S–S |
| 135 | 432.0 | 12.95 | A | Raman and infrared | 12.3 | S 89%; stretches S–S |
| 136 | 437.2 | 13.11 | A | Raman and infrared | 3.7 | S 95%; stretches S–S |
| 137 | 443.4 | 13.29 | A | Raman and infrared | 3.8 | S 91%; stretches S–S |
| 138 | 469.4 | 14.07 | A | Raman and infrared | 4.1 | S 92%; stretches S–S |
| 139 | 471.9 | 14.15 | A | Raman and infrared | 5.3 | S 91%; stretches S–S |
| 140 | 473.3 | 14.19 | A | Raman and infrared | 3.1 | S 98%; stretches S–S |
| 141 | 474.3 | 14.22 | A | Raman and infrared | 15.0 | S 63%, Si 36%; stretches Si–S |
| 142 | 476.3 | 14.28 | A | Raman and infrared | 11.0 | S 52%, Si 47%; stretches Si–S |
| 143 | 478.8 | 14.35 | A | Raman and infrared | 3.2 | S 95%; stretches S–S |
| 144 | 481.9 | 14.45 | A | Raman and infrared | 6.8 | S 51%, Si 48%; stretches Si–S |
| 145 | 485.9 | 14.57 | A | Raman and infrared | 7.6 | S 52%, Si 47%; stretches Si–S |
| 146 | 505.9 | 15.17 | A | Raman and infrared | 4.5 | Si 59%, S 40%; stretches Si–S |
| 147 | 509.1 | 15.26 | A | Raman and infrared | 7.9 | Si 59%, S 40%; stretches Si–S |
| 148 | 512.8 | 15.37 | A | Raman and infrared | 10.6 | Si 55%, S 44%; stretches Si–S |
| 149 | 513.2 | 15.39 | A | Raman and infrared | 19.3 | Si 55%, S 44%; stretches Si–S |
| 150 | 517.9 | 15.53 | A | Raman and infrared | 14.6 | Si 61%, S 38%; stretches Si–S |
| 151 | 523.5 | 15.69 | A | Raman and infrared | 8.6 | Si 60%, S 40%; stretches Si–S |
| 152 | 523.8 | 15.70 | A | Raman and infrared | 7.1 | Si 61%, S 38%; stretches Si–S |
| 153 | 525.7 | 15.76 | A | Raman and infrared | 11.2 | Si 60%, S 39%; stretches Si–S |
| 154 | 537.7 | 16.12 | A | Raman and infrared | 13.5 | Si 64%, S 35%; stretches Si–S |
| 155 | 538.0 | 16.13 | A | Raman and infrared | 6.8 | Si 63%, S 36%; stretches Si–S |
| 156 | 541.7 | 16.24 | A | Raman and infrared | 6.9 | Si 63%, S 37%; stretches Si–S |
| 157 | 544.3 | 16.32 | A | Raman and infrared | 14.9 | Si 65%, S 35%; stretches Si–S |
| 158 | 547.2 | 16.40 | A | Raman and infrared | 15.9 | Si 64%, S 35%; stretches Si–S |
| 159 | 547.6 | 16.42 | A | Raman and infrared | 13.9 | Si 64%, S 35%; stretches Si–S |
| 160 | 552.1 | 16.55 | A | Raman and infrared | 11.2 | Si 63%, S 36%; stretches Si–S |
| 161 | 555.6 | 16.66 | A | Raman and infrared | 10.3 | Si 63%, S 37%; stretches Si–S |
| 162 | 558.6 | 16.75 | A | Raman and infrared | 8.8 | Si 64%, S 35%; stretches Si–S |
| 163 | 561.6 | 16.84 | A | Raman and infrared | 7.9 | Si 64%, S 35%; stretches Si–S |
| 164 | 565.9 | 16.97 | A | Raman and infrared | 8.9 | Si 65%, S 35%; stretches Si–S |
| 165 | 572.3 | 17.16 | A | Raman and infrared | 16.8 | Si 66%, S 33%; stretches Si–S |
| 166 | 589.6 | 17.68 | A | Raman and infrared | 8.5 | Si 68%, S 31%; stretches Si–S |
| 167 | 590.0 | 17.69 | A | Raman and infrared | 12.8 | Si 69%, S 30%; stretches Si–S |
| 168 | 594.0 | 17.81 | A | Raman and infrared | 8.7 | Si 69%, S 30%; stretches Si–S |
| 169 | 599.9 | 17.98 | A | Raman and infrared | 14.5 | Si 68%, S 32%; stretches Si–S |
| 170 | 659.3 | 19.77 | A | Raman and infrared | 2.7 | Si 91%; stretches Si–O symmetrically |
| 171 | 662.8 | 19.87 | A | Raman and infrared | 2.4 | Si 91%; stretches Si–O symmetrically |
| 172 | 663.3 | 19.89 | A | Raman and infrared | 2.7 | Si 92%; stretches Si–O symmetrically |
| 173 | 668.1 | 20.03 | A | Raman and infrared | 2.6 | Si 88%; stretches Si–O symmetrically |
| 174 | 1072.9 | 32.17 | A | Raman and infrared | 1.7 | O 80%, Si 19%; stretches Si–O out of phase |
| 175 | 1094.9 | 32.82 | A | Raman and infrared | 2.5 | O 81%, Si 19%; stretches Si–O out of phase |
| 176 | 1101.8 | 33.03 | A | Raman and infrared | 3.1 | O 81%, Si 19%; stretches Si–O out of phase |
| 177 | 1113.9 | 33.39 | A | Raman and infrared | 4.1 | O 80%, Si 19%; stretches Si–O out of phase |

The eigenvectors of the lowest and highest modes follow, weighted by mass and of unit length, with one partner of any degenerate set:

| Atom | 20 cm⁻¹ (A) | 24 cm⁻¹ (A) | 33 cm⁻¹ (A) | 1102 cm⁻¹ (A) | 1114 cm⁻¹ (A) |
| --- | --- | --- | --- | --- | --- |
| O1 | 0.081 -0.104 -0.053 | 0.065 0.065 0.124 | -0.109 0.057 0.003 | 0.326 0.538 -0.333 | -0.240 -0.397 0.242 |
| O2 | -0.099 0.062 0.016 | 0.038 0.099 0.142 | 0.068 -0.135 -0.013 | 0.236 0.346 -0.221 | 0.310 0.457 -0.288 |
| O3 | 0.125 -0.074 -0.013 | -0.022 -0.079 -0.128 | -0.008 0.049 -0.091 | -0.040 -0.063 0.042 | 0.074 0.118 -0.069 |
| O4 | -0.072 0.111 0.107 | -0.064 -0.043 -0.054 | 0.049 0.015 0.092 | -0.122 -0.204 0.109 | -0.161 -0.271 0.142 |
| Si1 | -0.079 -0.084 -0.038 | 0.017 0.078 -0.030 | -0.042 0.008 -0.088 | 0.017 0.010 0.007 | 0.000 -0.001 -0.017 |
| Si2 | 0.106 -0.070 -0.030 | 0.003 -0.077 -0.113 | 0.024 0.050 -0.116 | 0.012 0.018 -0.027 | -0.024 -0.037 0.036 |
| Si3 | 0.050 -0.102 -0.057 | 0.009 0.061 0.017 | -0.113 0.019 -0.083 | -0.094 -0.195 0.085 | 0.069 0.149 -0.059 |
| Si4 | 0.103 0.075 -0.019 | 0.047 -0.044 0.032 | 0.087 0.040 -0.003 | -0.007 -0.003 -0.005 | -0.004 -0.004 -0.008 |
| Si5 | -0.099 0.041 -0.008 | 0.033 0.075 0.089 | 0.006 -0.117 0.008 | -0.068 -0.123 0.092 | -0.091 -0.168 0.115 |
| Si6 | -0.066 0.050 0.052 | 0.008 0.072 0.029 | 0.032 -0.096 0.045 | -0.089 -0.106 0.068 | -0.117 -0.145 0.085 |
| Si7 | -0.044 -0.042 0.004 | -0.063 -0.091 0.006 | 0.031 0.034 0.034 | -0.007 -0.002 0.000 | -0.002 0.001 0.007 |
| Si8 | 0.065 -0.074 -0.028 | 0.037 0.045 0.072 | -0.080 0.045 0.020 | -0.117 -0.168 0.151 | 0.087 0.126 -0.106 |
| Si9 | 0.074 -0.046 -0.024 | 0.010 -0.089 -0.047 | 0.020 0.074 -0.031 | 0.012 0.022 -0.014 | -0.023 -0.049 0.015 |
| Si10 | 0.067 0.044 0.033 | 0.000 0.093 -0.037 | -0.048 -0.073 0.075 | 0.018 0.008 -0.001 | 0.005 0.003 0.019 |
| Si11 | -0.066 0.099 0.084 | -0.056 -0.053 -0.035 | 0.045 0.013 0.093 | 0.032 0.080 -0.051 | 0.043 0.109 -0.064 |
| Si12 | -0.063 0.081 0.052 | -0.012 -0.060 0.042 | 0.043 0.012 0.071 | 0.046 0.058 -0.033 | 0.060 0.082 -0.040 |
| S1 | 0.060 0.160 0.007 | 0.001 -0.130 0.166 | 0.058 0.024 0.067 | 0.005 0.007 0.004 | 0.005 0.006 0.003 |
| S2 | -0.176 -0.137 -0.047 | 0.078 0.076 0.010 | -0.009 -0.007 -0.054 | -0.001 -0.003 -0.002 | -0.002 0.006 0.001 |
| S3 | 0.109 -0.123 -0.055 | 0.016 -0.148 -0.111 | 0.015 -0.076 -0.135 | -0.001 0.003 0.002 | 0.001 -0.003 -0.001 |
| S4 | 0.068 -0.005 -0.036 | 0.026 0.117 -0.080 | -0.124 -0.046 -0.174 | -0.018 -0.011 0.000 | 0.010 0.005 -0.001 |
| S5 | 0.063 -0.124 -0.062 | -0.154 -0.099 0.063 | -0.185 -0.053 -0.068 | -0.002 -0.010 0.004 | 0.001 0.007 -0.004 |
| S6 | 0.124 -0.076 -0.032 | 0.077 0.007 -0.148 | 0.075 0.086 -0.135 | 0.002 0.001 0.003 | -0.001 -0.001 -0.001 |
| S7 | 0.123 0.012 -0.045 | -0.024 -0.096 -0.050 | 0.014 0.018 -0.074 | 0.004 0.002 0.001 | -0.002 -0.001 0.002 |
| S8 | 0.061 0.049 -0.022 | 0.146 0.056 0.067 | 0.140 0.069 -0.007 | 0.001 0.000 0.002 | 0.001 -0.001 0.000 |
| S9 | 0.015 -0.113 -0.034 | -0.021 -0.097 -0.078 | 0.045 0.060 -0.131 | 0.002 0.003 0.002 | -0.002 -0.002 0.001 |
| S10 | -0.033 -0.149 -0.066 | 0.041 0.149 -0.101 | -0.041 0.096 -0.154 | -0.010 -0.011 -0.006 | 0.004 0.003 0.002 |
| S11 | 0.238 0.135 -0.019 | 0.063 0.005 -0.026 | 0.157 0.061 0.006 | 0.000 0.002 0.001 | -0.001 0.006 -0.001 |
| S12 | -0.153 0.037 0.039 | -0.019 0.075 0.140 | -0.030 -0.048 0.028 | -0.003 0.001 -0.001 | -0.003 0.000 -0.001 |
| S13 | -0.092 -0.020 0.038 | 0.009 0.076 -0.017 | 0.061 -0.003 0.053 | -0.010 -0.006 0.000 | -0.008 -0.004 0.001 |
| S14 | -0.051 0.118 0.056 | -0.054 -0.095 0.036 | 0.043 -0.009 0.050 | -0.001 -0.004 0.003 | 0.000 -0.005 0.006 |
| S15 | -0.150 0.009 0.000 | -0.036 -0.035 0.117 | -0.033 -0.061 -0.005 | 0.000 -0.004 0.001 | 0.000 -0.004 0.003 |
| S16 | -0.101 -0.029 -0.022 | 0.069 0.088 0.018 | 0.023 -0.016 -0.043 | -0.012 -0.008 0.003 | -0.010 -0.007 0.006 |
| S17 | -0.031 -0.036 0.006 | -0.006 -0.032 0.032 | 0.014 0.029 0.039 | 0.002 -0.001 0.000 | 0.000 0.001 0.000 |
| S18 | -0.031 0.088 -0.013 | 0.043 0.092 0.058 | -0.084 -0.185 0.059 | -0.005 -0.010 -0.001 | -0.005 -0.008 0.002 |
| S19 | 0.014 0.061 0.106 | 0.051 0.173 -0.153 | -0.052 -0.173 0.137 | -0.010 -0.013 -0.005 | -0.007 -0.010 -0.005 |
| S20 | -0.108 -0.075 -0.006 | -0.148 -0.117 -0.021 | 0.022 0.044 0.020 | 0.001 0.000 0.000 | 0.002 -0.005 0.001 |
| S21 | 0.091 -0.074 -0.045 | 0.025 0.054 0.071 | -0.039 0.119 0.000 | -0.005 0.003 0.000 | 0.003 0.000 0.000 |
| S22 | 0.101 0.072 -0.021 | -0.004 -0.096 0.023 | 0.004 0.029 0.023 | 0.004 0.002 0.002 | -0.002 0.001 -0.001 |
| S23 | 0.028 -0.080 -0.020 | 0.173 0.052 -0.062 | 0.046 0.126 -0.026 | 0.001 -0.001 0.002 | 0.000 -0.002 -0.001 |
| S24 | 0.104 -0.014 -0.047 | -0.002 -0.073 0.106 | -0.055 0.046 0.020 | 0.001 -0.005 0.001 | -0.001 0.003 -0.002 |
| S25 | 0.063 -0.015 -0.011 | 0.068 0.102 0.020 | -0.104 -0.037 0.053 | -0.016 -0.009 0.007 | 0.008 0.004 -0.006 |
| S26 | 0.081 0.077 0.057 | -0.093 0.025 -0.064 | 0.057 0.003 0.100 | -0.003 0.000 0.000 | -0.001 0.002 -0.004 |
| S27 | -0.017 -0.119 0.000 | 0.015 0.051 0.020 | -0.004 0.084 0.010 | -0.008 -0.014 0.002 | 0.005 0.008 -0.003 |
| S28 | 0.006 -0.084 -0.037 | -0.045 -0.169 0.023 | 0.037 0.059 0.014 | 0.003 0.003 0.003 | -0.001 0.000 -0.001 |
| S29 | 0.134 0.100 0.005 | 0.015 0.074 -0.001 | -0.141 -0.071 0.027 | -0.002 -0.001 0.000 | 0.002 -0.007 -0.002 |
| S30 | -0.063 0.054 0.060 | -0.037 -0.030 -0.003 | 0.037 -0.031 0.070 | -0.003 0.001 0.001 | -0.004 0.001 0.000 |
| S31 | -0.088 0.011 -0.018 | -0.030 -0.107 0.073 | 0.049 0.019 0.043 | 0.006 0.003 0.001 | 0.007 0.001 0.001 |
| S32 | -0.145 0.042 0.065 | 0.118 0.079 0.027 | 0.000 -0.033 0.080 | 0.002 0.001 0.000 | 0.002 0.003 -0.001 |
| S33 | -0.129 0.057 0.103 | -0.004 -0.032 -0.044 | 0.029 -0.022 0.106 | 0.001 0.002 0.001 | 0.001 0.003 0.001 |
| S34 | -0.050 0.026 0.040 | -0.084 -0.072 0.003 | 0.058 0.044 0.067 | 0.006 0.004 -0.001 | 0.007 0.004 -0.003 |
| S35 | -0.044 -0.059 -0.032 | -0.062 -0.004 -0.069 | -0.116 -0.052 -0.114 | -0.002 0.000 -0.002 | 0.000 -0.002 0.004 |
| S36 | 0.008 0.157 0.072 | -0.066 -0.051 -0.048 | 0.033 0.011 0.080 | 0.003 0.003 0.001 | 0.004 0.003 -0.001 |
| Mn1 | -0.071 -0.067 0.012 | 0.060 0.079 -0.001 | -0.021 0.042 0.036 | 0.003 0.004 0.004 | 0.000 0.001 -0.005 |
| Mn2 | -0.056 -0.081 0.024 | -0.023 0.067 0.000 | 0.064 0.079 0.057 | 0.005 0.004 0.001 | 0.000 -0.006 0.006 |
| Mn3 | -0.009 0.056 -0.043 | 0.114 0.156 0.035 | -0.031 -0.044 -0.025 | 0.004 0.005 0.002 | 0.000 -0.001 0.006 |
| Mn4 | 0.026 0.088 0.029 | -0.040 -0.043 -0.002 | -0.003 0.004 0.051 | -0.002 -0.002 -0.001 | -0.001 -0.006 0.002 |
| Mn5 | -0.020 -0.047 -0.030 | -0.139 -0.136 -0.035 | -0.005 -0.031 -0.096 | -0.002 -0.002 -0.001 | 0.000 -0.001 0.001 |
| Mn6 | -0.045 -0.088 -0.040 | 0.035 -0.067 0.036 | 0.173 0.076 -0.017 | -0.002 -0.001 -0.002 | -0.001 0.004 -0.003 |
| Mn7 | 0.077 0.168 0.044 | -0.144 -0.053 -0.045 | 0.061 0.044 0.100 | -0.001 -0.002 -0.003 | -0.001 0.000 -0.002 |
| Mn8 | 0.023 0.042 -0.017 | -0.004 0.067 -0.048 | -0.244 -0.247 -0.146 | 0.004 0.003 0.003 | 0.000 0.006 -0.005 |

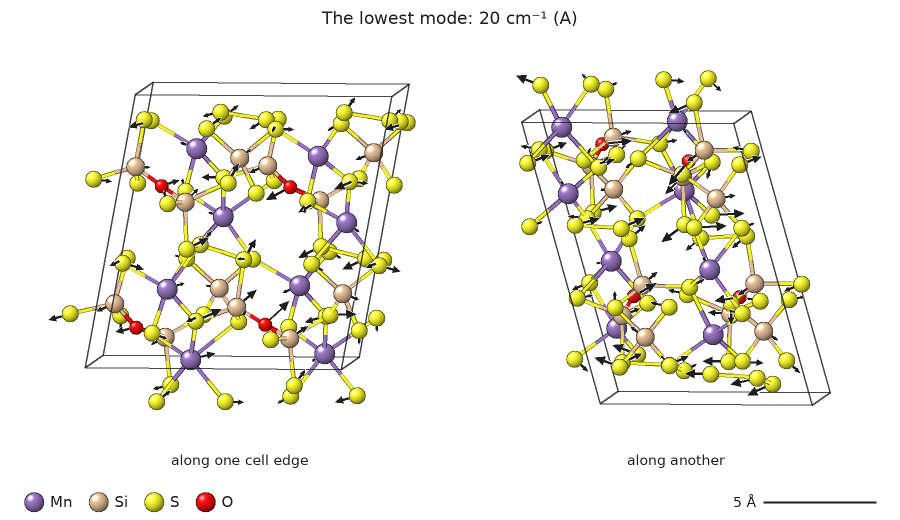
The lowest mode of polymorph F3 of Mn2Si3S9O, at 20 cm⁻¹ (A). Its kinetic energy and motion: S 68%. The arrows give the atoms' displacements, much enlarged and seen along two edges of the cell. Those under 15% of the largest are left out.

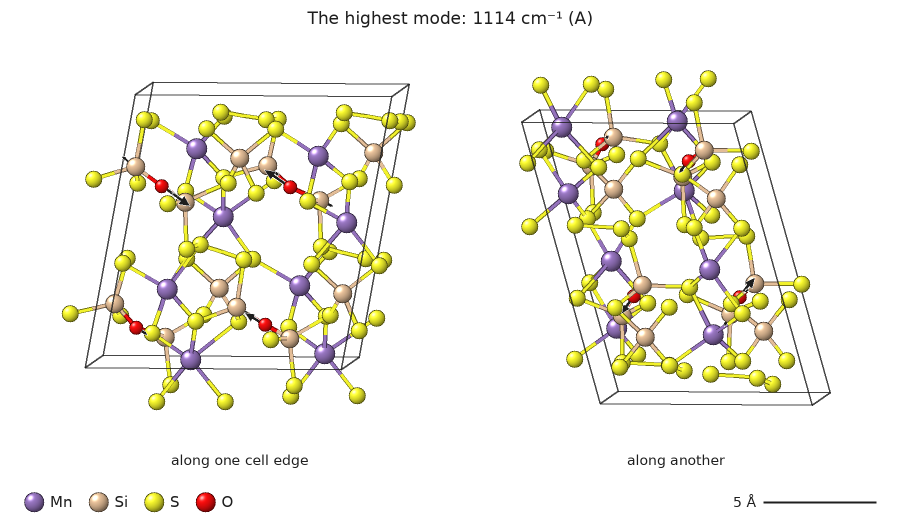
The highest mode of polymorph F3 of Mn2Si3S9O, at 1114 cm⁻¹ (A). Its kinetic energy and motion: O 80%, Si 19%; stretches Si–O out of phase. The arrows give the atoms' displacements, much enlarged and seen along two edges of the cell. Those under 15% of the largest are left out.

### Convergence and error bars

To test the settings, a mode was frozen in, by 0.03 Å for the atom that moves most, in both senses. The table has its normal coordinate Q in Å √amu, and the returned forces projected on it, in eV/(Å √amu). The frequency is 521.47 times the root of (F₋ − F₊)/2Q.

| Mode | k-mesh | Cutoff (eV) | Q | F₊ | F₋ | cm⁻¹ |
| --- | --- | --- | --- | --- | --- | --- |
| 68 cm⁻¹ (A) | 3×2×2 | 500 | 0.51274 | -0.008786 | 0.008748 | 68.19 |
| 68 cm⁻¹ (A) | 4×3×3 | 500 | 0.51274 | -0.008788 | 0.008745 | 68.19 |
| 68 cm⁻¹ (A) | 3×2×2 | 650 | 0.51274 | -0.008735 | 0.008791 | 68.17 |
| 1114 cm⁻¹ (A) | 3×2×2 | 500 | 0.19272 | -0.883915 | 0.884498 | 1116.97 |
| 1114 cm⁻¹ (A) | 4×3×3 | 500 | 0.19272 | -0.883909 | 0.884505 | 1116.97 |
| 1114 cm⁻¹ (A) | 3×2×2 | 650 | 0.19272 | -0.884061 | 0.884671 | 1117.07 |

So the mode at 68 cm⁻¹ (A) moves by 0.00 for the finer mesh, 0.01 for the higher cutoff, 0.09 for freezing the mode in place of single atoms and 0.14 for the noise in the force constants, which add in quadrature to ±0.2 cm⁻¹.

So the mode at 1114 cm⁻¹ (A) moves by 0.00 for the finer mesh, 0.10 for the higher cutoff, 3.08 for freezing the mode in place of single atoms and 0.12 for the noise in the force constants, which add in quadrature to ±3.1 cm⁻¹.

A frozen mode moves its atoms further than the force constants' step does, so in a stiff bond the change from freezing it is largely that longer step's anharmonicity, and overstates the error.

The error bars are numerical, and rounded up. They leave out the functional's own error, which is usually the larger, and all effects of temperature.

### Against the learned potential

The search for structures calculated the same modes in its learned interatomic potential, which is neither PET-MAD nor PET-OMat, and returned the frequencies in the last column.

| Place | DFT (cm⁻¹) | Potential (cm⁻¹) |
| --- | --- | --- |
| 1 | 20 | 20 |
| 2 | 24 | 26 |
| 3 | 33 | 32 |
| 4 | 34 | 33 |
| 5 | 40 | 39 |
| 6 | 43 | 42 |
| 7 | 44 | 44 |
| 8 | 48 | 49 |
| 9 | 49 | 50 |
| 10 | 54 | 54 |
| 11 | 55 | 56 |
| 12 | 59 | 59 |
| 13 | 61 | 62 |
| 14 | 63 | 64 |
| 15 | 65 | 67 |
| 16 | 67 | 68 |
| 17 | 68 | 70 |
| 18 | 71 | 73 |
| 19 | 74 | 75 |
| 20 | 74 | 75 |
| 21 | 76 | 77 |
| 22 | 79 | 80 |
| 23 | 81 | 81 |
| 24 | 83 | 84 |
| 25 | 86 | 87 |
| 26 | 89 | 89 |
| 27 | 91 | 91 |
| 28 | 92 | 93 |
| 29 | 93 | 94 |
| 30 | 96 | 97 |
| 31 | 98 | 98 |
| 32 | 98 | 99 |
| 33 | 100 | 101 |
| 34 | 102 | 102 |
| 35 | 106 | 108 |
| 36 | 111 | 111 |
| 37 | 114 | 116 |
| 38 | 117 | 118 |
| 39 | 118 | 119 |
| 40 | 120 | 121 |
| 41 | 121 | 122 |
| 42 | 123 | 124 |
| 43 | 125 | 125 |
| 44 | 127 | 128 |
| 45 | 129 | 130 |
| 46 | 131 | 133 |
| 47 | 132 | 134 |
| 48 | 133 | 135 |
| 49 | 137 | 137 |
| 50 | 140 | 141 |
| 51 | 141 | 143 |
| 52 | 145 | 146 |
| 53 | 147 | 147 |
| 54 | 149 | 151 |
| 55 | 151 | 152 |
| 56 | 151 | 153 |
| 57 | 154 | 156 |
| 58 | 159 | 160 |
| 59 | 160 | 162 |
| 60 | 163 | 165 |
| 61 | 166 | 167 |
| 62 | 170 | 171 |
| 63 | 174 | 177 |
| 64 | 179 | 180 |
| 65 | 181 | 183 |
| 66 | 185 | 187 |
| 67 | 186 | 188 |
| 68 | 188 | 189 |
| 69 | 193 | 194 |
| 70 | 193 | 195 |
| 71 | 198 | 200 |
| 72 | 199 | 202 |
| 73 | 205 | 207 |
| 74 | 206 | 209 |
| 75 | 208 | 210 |
| 76 | 211 | 213 |
| 77 | 213 | 214 |
| 78 | 216 | 218 |
| 79 | 217 | 219 |
| 80 | 221 | 222 |
| 81 | 222 | 223 |
| 82 | 225 | 227 |
| 83 | 228 | 230 |
| 84 | 232 | 234 |
| 85 | 235 | 237 |
| 86 | 237 | 240 |
| 87 | 240 | 244 |
| 88 | 241 | 244 |
| 89 | 243 | 247 |
| 90 | 246 | 249 |
| 91 | 248 | 251 |
| 92 | 249 | 252 |
| 93 | 252 | 255 |
| 94 | 256 | 259 |
| 95 | 261 | 263 |
| 96 | 262 | 266 |
| 97 | 266 | 269 |
| 98 | 266 | 270 |
| 99 | 271 | 273 |
| 100 | 272 | 276 |
| 101 | 279 | 283 |
| 102 | 286 | 290 |
| 103 | 287 | 292 |
| 104 | 293 | 296 |
| 105 | 294 | 298 |
| 106 | 301 | 304 |
| 107 | 302 | 307 |
| 108 | 307 | 311 |
| 109 | 308 | 312 |
| 110 | 310 | 314 |
| 111 | 313 | 316 |
| 112 | 316 | 320 |
| 113 | 317 | 321 |
| 114 | 323 | 328 |
| 115 | 326 | 330 |
| 116 | 327 | 332 |
| 117 | 331 | 335 |
| 118 | 351 | 355 |
| 119 | 356 | 360 |
| 120 | 360 | 363 |
| 121 | 366 | 370 |
| 122 | 371 | 379 |
| 123 | 376 | 383 |
| 124 | 379 | 385 |
| 125 | 383 | 389 |
| 126 | 390 | 397 |
| 127 | 394 | 400 |
| 128 | 403 | 412 |
| 129 | 406 | 414 |
| 130 | 409 | 416 |
| 131 | 412 | 422 |
| 132 | 420 | 430 |
| 133 | 425 | 437 |
| 134 | 430 | 462 |
| 135 | 432 | 463 |
| 136 | 437 | 468 |
| 137 | 443 | 478 |
| 138 | 469 | 486 |
| 139 | 472 | 487 |
| 140 | 473 | 489 |
| 141 | 474 | 490 |
| 142 | 476 | 492 |
| 143 | 479 | 493 |
| 144 | 482 | 499 |
| 145 | 486 | 501 |
| 146 | 506 | 521 |
| 147 | 509 | 524 |
| 148 | 513 | 526 |
| 149 | 513 | 527 |
| 150 | 518 | 532 |
| 151 | 523 | 537 |
| 152 | 524 | 538 |
| 153 | 526 | 540 |
| 154 | 538 | 549 |
| 155 | 538 | 549 |
| 156 | 542 | 552 |
| 157 | 544 | 556 |
| 158 | 547 | 559 |
| 159 | 548 | 560 |
| 160 | 552 | 564 |
| 161 | 556 | 567 |
| 162 | 559 | 571 |
| 163 | 562 | 575 |
| 164 | 566 | 579 |
| 165 | 572 | 585 |
| 166 | 590 | 601 |
| 167 | 590 | 602 |
| 168 | 594 | 605 |
| 169 | 600 | 610 |
| 170 | 659 | 666 |
| 171 | 663 | 671 |
| 172 | 663 | 672 |
| 173 | 668 | 674 |
| 174 | 1073 | 1093 |
| 175 | 1095 | 1111 |
| 176 | 1102 | 1117 |
| 177 | 1114 | 1129 |

Paired in order of frequency, the learned potential's 177 optical modes differ from DFT's by 8 cm⁻¹ in root mean square, and by 34 at most. Above 100 cm⁻¹ the potential is 1.3% higher at the median. Its lowest is 20 cm⁻¹ and its highest 1129. Each method is on its own relaxed cell.

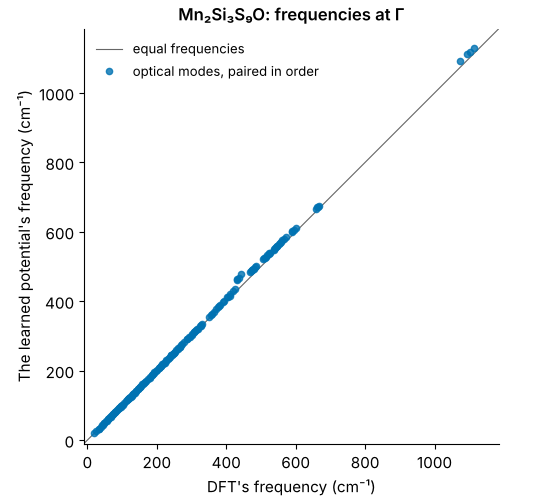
The optical frequencies at Γ of polymorph F3 of Mn2Si3S9O, in the learned potential against DFT, paired in order of frequency and not by symmetry. An imaginary frequency is drawn as negative.


```
Our DFT code, r²SCAN+rVV10+U with spin, the search for a lower electronic state: 60 atoms (P1 at rest), 2×2×2 k-points, 500 eV, 13 s on one NVIDIA GB200 GPU
Our DFT code, r²SCAN+rVV10+U with spin, a relaxation of the cell and the atoms: 60 atoms (P1 at rest), 3×2×2 k-points, 500 eV, 101 s on one NVIDIA GB200 GPU
Our DFT code, r²SCAN+rVV10+U with spin, the forces and stress at rest: 60 atoms (P1 at rest), 3×2×2 k-points, 500 eV, 12 s on one NVIDIA GB200 GPU
Our DFT code, r²SCAN+rVV10+U with spin, the forces of a displaced cell: 60 atoms (P1 at rest), 3×2×2 k-points, 500 eV, 11 s (median of 360 runs) on one NVIDIA GB200 GPU
Our DFT code, r²SCAN+rVV10+U with spin, the forces of a frozen mode: 60 atoms (P1 at rest), 3×2×2 k-points, 500 eV, 11 s (median of 4 runs) on one NVIDIA GB200 GPU
Our DFT code, r²SCAN+rVV10+U with spin, the forces of a frozen mode: 60 atoms (P1 at rest), 4×3×3 k-points, 500 eV, 23 s (median of 4 runs) on one NVIDIA GB200 GPU
Our DFT code, r²SCAN+rVV10+U with spin, the forces of a frozen mode: 60 atoms (P1 at rest), 3×2×2 k-points, 650 eV, 15 s (median of 4 runs) on one NVIDIA GB200 GPU
```

### Limits

Only Γ was calculated, so these modes say nothing of distortions that enlarge the cell. They are harmonic, at 0 K.

## Permittivity and Born charges: polymorph F3 of Mn2Si3S9O

The state of this polymorph that was run is F3-1.

### The electrons' response

A steady field polarises the electrons while the nuclei stay where they are. Density-functional perturbation theory gives that response, local fields included, here in HSE06 in our DFT code, starting from a mesh of 3×2×2 k-points. The cell is the one that was relaxed for the vibrations, in r²SCAN+rVV10 with a Hubbard U of 3.41 eV on Mn, and the axes are its Cartesian ones. The gap in this run is 3.43 eV.

It printed the following, with the sites numbered from 0 in the order O1, O2, O3, O4, Si1, Si2, Si3, Si4, Si5, Si6, Si7, Si8, Si9, Si10, Si11, Si12, S1, S2, S3, S4, S5, S6, S7, S8, S9, S10, S11, S12, S13, S14, S15, S16, S17, S18, S19, S20, S21, S22, S23, S24, S25, S26, S27, S28, S29, S30, S31, S32, S33, S34, S35, S36, Mn1, Mn2, Mn3, Mn4, Mn5, Mn6, Mn7, Mn8.

```
  ε∞ (high-frequency dielectric tensor):
        4.097294    -0.240744     0.253735
       -0.240744     3.882389     0.011609
        0.253734     0.011609     4.203423
  Born effective charges Z* (e; rows j = field, columns β = displacement):
    site 0:
        -1.99505   -1.48304    0.45182
        -1.56783   -3.64030    1.54890
         0.71382    1.17062   -2.01189
    site 1:
        -2.04686   -1.44323    0.43330
        -1.61673   -3.37037    1.36432
         0.82997    1.10339   -1.95472
    site 2:
        -2.03331   -1.51530    0.51445
        -1.55550   -3.47932    1.35098
         0.74047    1.01966   -1.93781
    site 3:
        -2.12165   -1.57507    0.50872
        -1.76674   -3.81293    1.53691
         0.73510    1.13415   -1.82326
    site 4:
         2.58221   -0.00107   -0.56140
        -0.03120    2.33208    0.40102
         0.33445    0.25383    2.63565
    site 5:
         3.03061    0.99658    0.80638
         0.60361    3.07903   -0.55595
        -0.05963    0.25144    2.72011
    site 6:
         3.16577    0.46667    0.56923
         0.19115    3.21377   -0.52193
        -0.00057    0.03876    3.26131
    site 7:
         2.72951   -0.05382   -0.49990
        -0.07330    2.21319    0.56904
         0.35930    0.31266    2.61743
    site 8:
         2.79674    0.88448    1.05077
         0.49930    3.17573   -0.21162
        -0.08487    0.09245    2.94827
    site 9:
         3.31767    0.33686    0.84977
         0.47868    3.08433   -0.25270
        -0.21107    0.17734    3.19667
    site 10:
         2.51564   -0.09620   -0.36298
        -0.13953    2.27923    0.60956
         0.30201    0.18575    2.74622
    site 11:
         2.97058    0.90892    1.12308
         0.68374    3.22192   -0.47373
        -0.07115    0.23032    2.82040
    site 12:
         3.03740    0.39358    0.64647
         0.26739    3.16655   -0.42938
        -0.24965   -0.06861    3.20114
    site 13:
         2.71752   -0.00530   -0.58982
         0.01927    2.30701    0.49100
         0.28059    0.24300    2.62633
    site 14:
         2.77657    0.88417    0.59629
         0.44638    3.26933   -0.71258
        -0.17839    0.04522    2.78720
    site 15:
         3.32779    0.28817    0.54682
         0.47543    3.26094   -0.61642
        -0.25842    0.03188    3.13978
    site 16:
        -1.17926   -0.30940   -0.42546
        -0.09959   -1.29044   -0.65455
        -0.36070   -0.83679   -1.28804
    site 17:
        -1.24094    0.74667    0.22684
         0.61302   -2.04416    0.13151
         0.06384    0.14874   -1.92175
    site 18:
         0.51474   -0.49628   -0.05688
        -0.26934    0.67904   -0.29681
         0.16744   -0.61576   -0.13980
    site 19:
        -2.26527   -0.14112   -0.32616
        -0.09046   -0.94848    0.10308
        -0.35057    0.00341   -1.42306
    site 20:
        -0.52276    0.31168   -0.57139
        -0.00922   -0.77615    0.34129
        -0.24152    0.23115   -1.26904
    site 21:
        -0.96172   -0.06483   -0.45743
         0.24729   -0.42434    0.07847
        -0.50654   -0.07856   -0.86980
    site 22:
        -2.15201   -0.13170    0.23973
         0.00220   -0.85021   -0.11362
         0.25703   -0.12474   -1.41218
    site 23:
        -1.44834    0.75000    0.39199
         0.75753   -1.48915   -0.20770
         0.22981   -0.18978   -1.85685
    site 24:
        -1.16049   -0.26504   -0.25271
        -0.06182   -1.54378   -0.16807
        -0.12663   -0.34113   -1.37098
    site 25:
        -1.07927   -0.22371   -0.35879
        -0.01744   -1.31372   -0.66295
        -0.31378   -0.85320   -1.35494
    site 26:
        -1.15382    0.69511    0.14508
         0.64263   -2.13981    0.03864
         0.02136   -0.01240   -1.91091
    site 27:
         0.86277   -0.57471   -0.10832
        -0.41108    0.56674   -0.23857
         0.18212   -0.55827   -0.22190
    site 28:
        -2.51077   -0.02289   -0.43230
        -0.06789   -0.91184    0.08046
        -0.38892    0.02619   -1.45951
    site 29:
        -1.06344   -0.00837   -0.50728
         0.30562   -0.41092   -0.05084
        -0.58318   -0.09960   -0.97223
    site 30:
        -1.13012    0.01034   -0.45352
         0.36393   -0.40722   -0.04943
        -0.47038   -0.14375   -0.97038
    site 31:
        -2.19035   -0.21093    0.15895
        -0.08571   -0.93463   -0.06064
         0.26201   -0.04185   -1.38576
    site 32:
        -1.59650    0.62530    0.19076
         0.60355   -1.40614   -0.12519
         0.01649   -0.03581   -1.85969
    site 33:
        -1.05464   -0.20526   -0.24902
         0.01702   -1.56795   -0.22735
        -0.04006   -0.37945   -1.43830
    site 34:
        -1.15383   -0.30978   -0.48299
        -0.09090   -1.37721   -0.65862
        -0.28578   -0.82472   -1.25316
    site 35:
        -1.06168    0.71392    0.16798
         0.66778   -2.11448    0.09007
        -0.02316    0.12363   -1.90103
    site 36:
         0.73763   -0.55055   -0.05829
        -0.31376    0.62076   -0.24268
         0.23323   -0.57302   -0.25381
    site 37:
        -2.23544   -0.11305   -0.39543
        -0.08749   -0.95556    0.04943
        -0.39491    0.01789   -1.56803
    site 38:
        -0.47495    0.33211   -0.53700
        -0.04342   -0.64789    0.43505
        -0.15334    0.35771   -1.17474
    site 39:
        -1.09405   -0.06062   -0.51047
         0.26205   -0.43075    0.03638
        -0.51216   -0.13886   -0.89995
    site 40:
        -2.21982   -0.13456    0.18697
        -0.02900   -0.88163   -0.08627
         0.27597   -0.12327   -1.41661
    site 41:
        -1.45257    0.65583    0.39441
         0.71145   -1.59449   -0.12236
         0.27711   -0.08958   -1.83253
    site 42:
        -1.15629   -0.26097   -0.26783
        -0.04634   -1.54466   -0.19387
        -0.08465   -0.37378   -1.40450
    site 43:
        -1.08810   -0.20874   -0.40285
        -0.00128   -1.28208   -0.66996
        -0.24216   -0.84323   -1.41731
    site 44:
        -1.21745    0.70357    0.19072
         0.62079   -2.12763    0.09835
         0.03390    0.07880   -1.87603
    site 45:
         0.77535   -0.66069   -0.07225
        -0.38398    0.28920   -0.27300
         0.38260   -0.63243   -0.29030
    site 46:
        -2.42199    0.03939   -0.33322
         0.03434   -0.96980    0.13348
        -0.37550    0.03224   -1.39594
    site 47:
        -0.54700    0.44461   -0.52483
         0.08173   -0.80003    0.41199
        -0.17867    0.34586   -1.14244
    site 48:
        -0.51550    0.30244   -0.56846
        -0.01027   -0.52259    0.27224
        -0.16939    0.18353   -1.22262
    site 49:
        -2.11575   -0.15276    0.21350
         0.01056   -0.91395   -0.05450
         0.30917   -0.05625   -1.38510
    site 50:
        -1.43082    0.60268    0.38200
         0.71552   -1.54413   -0.09492
         0.22416   -0.05510   -1.82267
    site 51:
        -1.09225   -0.12492   -0.19540
         0.02874   -1.39725   -0.17686
        -0.06210   -0.38244   -1.47450
    site 52:
         1.63360    0.04021   -0.42943
        -0.06276    1.49550    0.12298
        -0.05926    0.30798    3.15777
    site 53:
         2.05500   -0.26235    0.20918
        -0.33204    2.27679   -0.45231
         0.06525   -0.16940    1.73792
    site 54:
         1.51599    0.00066   -0.46415
        -0.00346    1.50742    0.12491
        -0.34943    0.21387    3.17048
    site 55:
         2.08808    0.03311    0.53966
        -0.29018    2.20096   -0.22556
         0.27419    0.08250    1.98975
    site 56:
         1.61781    0.04140   -0.33817
        -0.05659    1.48007    0.18398
        -0.12679    0.25893    3.17785
    site 57:
         1.92163   -0.35913    0.22431
        -0.32283    2.35888   -0.37138
         0.13079   -0.10601    1.72708
    site 58:
         1.53798    0.02416   -0.38829
        -0.01555    1.53190    0.15121
        -0.29286    0.20635    3.20927
    site 59:
         1.95546   -0.20722    0.22326
        -0.39748    2.25560   -0.50297
         0.10398   -0.16146    1.71344
  Z* charge neutrality: 5.867e-4 e pre-enforcement
```

The principal values of the electronic permittivity ε∞ are 3.678, 4.055 and 4.450, with a mean of 4.061. Their square roots, 1.918, 2.014 and 2.110, are the refractive indices well below the gap and above the vibrations.

The log of the vibrations tells of the spins and the U.

With spin, this code has no perturbation theory for an electric field in r²SCAN, so that is in the hybrid HSE06, without a U, on the same structure and in the same spin order.

### Born charges

A Born charge Z*(αβ) is the dipole along α that appears for each Å that the atom moves along β, which is also the force along β in a field along α. The charges have to sum to zero over the cell. Our DFT code's raw ones missed that by 0.00059 e, which it took off itself. The printed tensors come to the following in e, for one atom of each site:

| Site | Atoms | Mean | Principal values of the symmetric part |
| --- | --- | --- | --- |
| O1 | 1 | -2.549 | -5.22 -1.43 -0.99 |
| O2 | 1 | -2.457 | -5.00 -1.38 -0.99 |
| O3 | 1 | -2.483 | -5.03 -1.39 -1.03 |
| O4 | 1 | -2.586 | -5.43 -1.33 -0.99 |
| Si1 | 1 | 2.517 | 2.12 2.55 2.88 |
| Si2 | 1 | 2.943 | 2.04 2.91 3.88 |
| Si3 | 1 | 3.214 | 2.64 3.48 3.52 |
| Si4 | 1 | 2.520 | 1.93 2.69 2.94 |
| Si5 | 1 | 2.974 | 2.06 3.07 3.79 |
| Si6 | 1 | 3.200 | 2.67 3.19 3.74 |
| Si7 | 1 | 2.514 | 2.04 2.52 2.99 |
| Si8 | 1 | 3.004 | 2.00 3.05 3.96 |
| Si9 | 1 | 3.135 | 2.60 3.33 3.47 |
| Si10 | 1 | 2.550 | 2.05 2.66 2.94 |
| Si11 | 1 | 2.944 | 2.11 2.96 3.76 |
| Si12 | 1 | 3.243 | 2.69 3.34 3.70 |
| S1 | 1 | -1.253 | -2.21 -1.04 -0.51 |
| S2 | 1 | -1.736 | -2.44 -1.95 -0.82 |
| S3 | 1 | 0.351 | -0.36 0.30 1.12 |
| S4 | 1 | -1.546 | -2.39 -1.32 -0.92 |
| S5 | 1 | -0.856 | -1.58 -0.65 -0.34 |
| S6 | 1 | -0.752 | -1.40 -0.49 -0.36 |
| S7 | 1 | -1.471 | -2.23 -1.37 -0.82 |
| S8 | 1 | -1.598 | -2.44 -1.64 -0.71 |
| S9 | 1 | -1.358 | -1.82 -1.21 -1.05 |
| S10 | 1 | -1.249 | -2.19 -1.03 -0.53 |
| S11 | 1 | -1.735 | -2.48 -1.92 -0.81 |
| S12 | 1 | 0.403 | -0.41 0.34 1.28 |
| S13 | 1 | -1.627 | -2.65 -1.33 -0.90 |
| S14 | 1 | -0.816 | -1.57 -0.60 -0.28 |
| S15 | 1 | -0.836 | -1.53 -0.71 -0.28 |
| S16 | 1 | -1.504 | -2.26 -1.35 -0.90 |
| S17 | 1 | -1.621 | -2.18 -1.81 -0.88 |
| S18 | 1 | -1.354 | -1.85 -1.21 -1.01 |
| S19 | 1 | -1.261 | -2.22 -1.04 -0.53 |
| S20 | 1 | -1.692 | -2.46 -1.90 -0.71 |
| S21 | 1 | 0.368 | -0.42 0.33 1.20 |
| S22 | 1 | -1.586 | -2.42 -1.40 -0.94 |
| S23 | 1 | -0.766 | -1.52 -0.45 -0.33 |
| S24 | 1 | -0.808 | -1.52 -0.56 -0.35 |
| S25 | 1 | -1.506 | -2.28 -1.38 -0.85 |
| S26 | 1 | -1.627 | -2.38 -1.69 -0.80 |
| S27 | 1 | -1.368 | -1.84 -1.20 -1.06 |
| S28 | 1 | -1.262 | -2.20 -1.04 -0.55 |
| S29 | 1 | -1.740 | -2.48 -1.89 -0.85 |
| S30 | 1 | 0.258 | -0.55 0.12 1.21 |
| S31 | 1 | -1.596 | -2.53 -1.30 -0.95 |
| S32 | 1 | -0.830 | -1.57 -0.56 -0.36 |
| S33 | 1 | -0.754 | -1.46 -0.46 -0.34 |
| S34 | 1 | -1.472 | -2.20 -1.31 -0.90 |
| S35 | 1 | -1.599 | -2.30 -1.70 -0.80 |
| S36 | 1 | -1.321 | -1.74 -1.17 -1.05 |
| Mn1 | 1 | 2.096 | 1.47 1.60 3.22 |
| Mn2 | 1 | 2.023 | 1.60 1.86 2.61 |
| Mn3 | 1 | 2.065 | 1.41 1.51 3.28 |
| Mn4 | 1 | 2.093 | 1.63 2.14 2.51 |
| Mn5 | 1 | 2.092 | 1.45 1.59 3.24 |
| Mn6 | 1 | 2.003 | 1.62 1.75 2.64 |
| Mn7 | 1 | 2.093 | 1.45 1.54 3.29 |
| Mn8 | 1 | 1.975 | 1.55 1.77 2.60 |

The mean Born charges are -2.52 on O (nominally -2), +2.90 on Si (nominally +4), -1.14 on S (nominally -2) and +2.05 on Mn (nominally +4). A Born charge differs from the ion's own charge because electrons shift along the bonds as their lengths change. The nominal charges are only those assumed for the formula, and needn't be the ions' own.

### The lattice's part

In a slow field the ions move too, along the modes that were calculated for the vibrations at Γ. A mode with the mass-weighted eigenvector e has the dipole p(α) = Σ Z*(αβ) e(β)/√m, summed over the atoms, and adds 4π(e²/4πε₀) p(α) p(β)/(V ω²) to the permittivity, where e²/4πε₀ = 14.400 eV Å.

For the mode that adds most, at 68 cm⁻¹ (A), |p|² is 0.04118 e²/amu, ω² is 0.01705 eV/Å²/amu and V is 1396.96 Å³. So it adds 4π × 14.400 × 0.04118/(1396.96 × 0.01705) = 0.313 to the trace, or 0.104 to the mean. All the real modes that carry a dipole follow.

| cm⁻¹ | Symmetry | Dipole p (e/√amu) | Δε xx | yy | zz | yz | xz | xy | Mean |
| --- | --- | --- | --- | --- | --- | --- | --- | --- | --- |
| 19.7 | A | -0.0312 -0.0080 0.0115 | 0.089 | 0.006 | 0.012 | -0.008 | -0.033 | 0.023 | 0.035 |
| 24.2 | A | -0.0314 -0.0084 0.0122 | 0.059 | 0.004 | 0.009 | -0.006 | -0.023 | 0.016 | 0.024 |
| 33.0 | A | -0.0166 -0.0132 0.0027 | 0.009 | 0.006 | 0.000 | -0.001 | -0.001 | 0.007 | 0.005 |
| 34.2 | A | -0.0430 0.0067 0.0015 | 0.056 | 0.001 | 0.000 | 0.000 | -0.002 | -0.009 | 0.019 |
| 39.6 | A | -0.0318 0.0032 0.0121 | 0.023 | 0.000 | 0.003 | 0.001 | -0.009 | -0.002 | 0.009 |
| 43.1 | A | -0.0482 -0.0154 0.0173 | 0.044 | 0.004 | 0.006 | -0.005 | -0.016 | 0.014 | 0.018 |
| 43.7 | A | 0.0589 0.0172 -0.0227 | 0.064 | 0.005 | 0.009 | -0.007 | -0.025 | 0.019 | 0.026 |
| 48.4 | A | -0.0438 -0.0529 -0.0404 | 0.029 | 0.042 | 0.025 | 0.032 | 0.027 | 0.035 | 0.032 |
| 49.0 | A | 0.0589 -0.0046 -0.0126 | 0.051 | 0.000 | 0.002 | 0.001 | -0.011 | -0.004 | 0.018 |
| 53.7 | A | 0.0139 -0.0127 -0.0330 | 0.002 | 0.002 | 0.013 | 0.005 | -0.006 | -0.002 | 0.006 |
| 55.3 | A | -0.0514 0.0003 -0.0192 | 0.030 | 0.000 | 0.004 | 0.000 | 0.011 | 0.000 | 0.012 |
| 58.9 | A | -0.0301 -0.0050 0.0045 | 0.009 | 0.000 | 0.000 | 0.000 | -0.001 | 0.002 | 0.003 |
| 60.7 | A | -0.0721 -0.0212 -0.0229 | 0.050 | 0.004 | 0.005 | 0.005 | 0.016 | 0.015 | 0.020 |
| 63.3 | A | -0.0757 0.0655 0.0922 | 0.050 | 0.038 | 0.075 | 0.053 | -0.061 | -0.044 | 0.054 |
| 65.1 | A | 0.0867 -0.0677 -0.1459 | 0.062 | 0.038 | 0.177 | 0.082 | -0.105 | -0.049 | 0.093 |
| 67.3 | A | 0.0208 -0.0343 -0.0419 | 0.003 | 0.009 | 0.014 | 0.011 | -0.007 | -0.006 | 0.009 |
| 68.1 | A | -0.1551 0.0741 0.1078 | 0.183 | 0.042 | 0.088 | 0.061 | -0.127 | -0.087 | 0.104 |
| 71.2 | A | 0.0970 -0.0583 -0.1139 | 0.065 | 0.024 | 0.090 | 0.046 | -0.077 | -0.039 | 0.060 |
| 73.7 | A | -0.0897 0.0372 0.0402 | 0.052 | 0.009 | 0.010 | 0.010 | -0.023 | -0.022 | 0.024 |
| 74.0 | A | -0.2051 0.0221 0.0716 | 0.271 | 0.003 | 0.033 | 0.010 | -0.094 | -0.029 | 0.102 |
| 75.8 | A | -0.1042 0.0816 0.1105 | 0.067 | 0.041 | 0.075 | 0.055 | -0.071 | -0.052 | 0.061 |
| 78.7 | A | 0.0260 -0.0222 -0.0223 | 0.004 | 0.003 | 0.003 | 0.003 | -0.003 | -0.003 | 0.003 |
| 80.9 | A | -0.1406 0.0416 0.0528 | 0.106 | 0.009 | 0.015 | 0.012 | -0.040 | -0.031 | 0.044 |
| 83.1 | A | 0.0244 -0.0339 -0.0366 | 0.003 | 0.006 | 0.007 | 0.006 | -0.005 | -0.004 | 0.005 |
| 85.6 | A | -0.0266 0.0215 -0.0126 | 0.003 | 0.002 | 0.001 | -0.001 | 0.002 | -0.003 | 0.002 |
| 89.4 | A | 0.0464 0.0074 -0.0038 | 0.009 | 0.000 | 0.000 | 0.000 | -0.001 | 0.002 | 0.003 |
| 90.7 | A | -0.0148 -0.0558 -0.0478 | 0.001 | 0.013 | 0.010 | 0.011 | 0.003 | 0.004 | 0.008 |
| 92.3 | A | -0.0542 0.0271 -0.0018 | 0.012 | 0.003 | 0.000 | 0.000 | 0.000 | -0.006 | 0.005 |
| 93.3 | A | 0.0490 0.0066 -0.0045 | 0.010 | 0.000 | 0.000 | 0.000 | -0.001 | 0.001 | 0.003 |
| 96.3 | A | -0.0051 0.0797 -0.0186 | 0.000 | 0.024 | 0.001 | -0.006 | 0.000 | -0.002 | 0.009 |
| 97.6 | A | -0.0154 -0.0407 -0.0187 | 0.001 | 0.006 | 0.001 | 0.003 | 0.001 | 0.002 | 0.003 |
| 97.9 | A | 0.1407 0.1689 0.0969 | 0.073 | 0.105 | 0.035 | 0.060 | 0.050 | 0.087 | 0.071 |
| 100.5 | A | 0.0543 0.0828 0.0695 | 0.010 | 0.024 | 0.017 | 0.020 | 0.013 | 0.016 | 0.017 |
| 102.1 | A | -0.0404 -0.0449 -0.0425 | 0.006 | 0.007 | 0.006 | 0.006 | 0.006 | 0.006 | 0.006 |
| 105.9 | A | -0.0573 -0.0586 -0.0471 | 0.010 | 0.011 | 0.007 | 0.009 | 0.008 | 0.011 | 0.009 |
| 110.5 | A | 0.0254 0.0076 0.0136 | 0.002 | 0.000 | 0.001 | 0.000 | 0.001 | 0.001 | 0.001 |
| 113.7 | A | -0.0041 0.0195 0.1351 | 0.000 | 0.001 | 0.050 | 0.007 | -0.002 | 0.000 | 0.017 |
| 116.6 | A | -0.0239 -0.0166 0.1146 | 0.001 | 0.001 | 0.034 | -0.005 | -0.007 | 0.001 | 0.012 |
| 117.5 | A | 0.0128 0.0474 0.1831 | 0.000 | 0.006 | 0.085 | 0.022 | 0.006 | 0.002 | 0.031 |
| 119.5 | A | 0.0156 -0.0138 -0.1915 | 0.001 | 0.000 | 0.090 | 0.006 | -0.007 | -0.001 | 0.030 |
| 120.8 | A | 0.0149 0.0166 -0.0305 | 0.001 | 0.001 | 0.002 | -0.001 | -0.001 | 0.001 | 0.001 |
| 123.2 | A | 0.0354 0.0096 -0.0124 | 0.003 | 0.000 | 0.000 | 0.000 | -0.001 | 0.001 | 0.001 |
| 124.7 | A | 0.0161 -0.0316 0.0721 | 0.001 | 0.002 | 0.012 | -0.005 | 0.003 | -0.001 | 0.005 |
| 127.4 | A | -0.0208 0.0151 -0.0155 | 0.001 | 0.000 | 0.001 | -0.001 | 0.001 | -0.001 | 0.001 |
| 128.8 | A | -0.0002 -0.0446 0.0240 | 0.000 | 0.004 | 0.001 | -0.002 | 0.000 | 0.000 | 0.002 |
| 131.3 | A | -0.0119 0.0898 -0.0498 | 0.000 | 0.016 | 0.005 | -0.009 | 0.001 | -0.002 | 0.007 |
| 132.0 | A | -0.0277 0.0241 0.1025 | 0.002 | 0.001 | 0.021 | 0.005 | -0.006 | -0.001 | 0.008 |
| 133.3 | A | 0.0175 -0.0442 0.0490 | 0.001 | 0.004 | 0.005 | -0.004 | 0.002 | -0.002 | 0.003 |
| 136.5 | A | -0.0251 -0.1086 0.1204 | 0.001 | 0.022 | 0.027 | -0.025 | -0.006 | 0.005 | 0.017 |
| 140.1 | A | 0.0040 0.0236 -0.0046 | 0.000 | 0.001 | 0.000 | 0.000 | 0.000 | 0.000 | 0.000 |
| 141.3 | A | 0.0384 0.0482 0.0065 | 0.003 | 0.004 | 0.000 | 0.001 | 0.000 | 0.003 | 0.002 |
| 144.9 | A | 0.0716 0.0167 -0.0407 | 0.009 | 0.000 | 0.003 | -0.001 | -0.005 | 0.002 | 0.004 |
| 146.7 | A | 0.0169 0.1255 0.0864 | 0.000 | 0.026 | 0.012 | 0.018 | 0.002 | 0.003 | 0.013 |
| 149.3 | A | -0.0543 -0.2022 -0.0352 | 0.005 | 0.065 | 0.002 | 0.011 | 0.003 | 0.017 | 0.024 |
| 150.9 | A | -0.0258 0.1311 0.0614 | 0.001 | 0.027 | 0.006 | 0.012 | -0.002 | -0.005 | 0.011 |
| 151.4 | A | 0.0340 -0.0204 -0.0579 | 0.002 | 0.001 | 0.005 | 0.002 | -0.003 | -0.001 | 0.003 |
| 154.1 | A | -0.0261 -0.0273 0.0535 | 0.001 | 0.001 | 0.004 | -0.002 | -0.002 | 0.001 | 0.002 |
| 158.6 | A | -0.0133 -0.0388 0.0248 | 0.000 | 0.002 | 0.001 | -0.001 | 0.000 | 0.001 | 0.001 |
| 159.9 | A | 0.0064 0.0121 0.1034 | 0.000 | 0.000 | 0.015 | 0.002 | 0.001 | 0.000 | 0.005 |
| 162.6 | A | -0.0255 -0.0313 -0.0167 | 0.001 | 0.001 | 0.000 | 0.001 | 0.001 | 0.001 | 0.001 |
| 165.8 | A | -0.0146 0.0042 -0.0346 | 0.000 | 0.000 | 0.002 | 0.000 | 0.001 | 0.000 | 0.001 |
| 170.0 | A | 0.0126 -0.0086 -0.0219 | 0.000 | 0.000 | 0.001 | 0.000 | 0.000 | 0.000 | 0.000 |
| 174.5 | A | -0.0275 -0.0094 -0.0046 | 0.001 | 0.000 | 0.000 | 0.000 | 0.000 | 0.000 | 0.000 |
| 179.2 | A | -0.0562 0.0080 0.4032 | 0.003 | 0.000 | 0.178 | 0.004 | -0.025 | 0.000 | 0.061 |
| 181.4 | A | -0.0187 -0.0093 -0.0057 | 0.000 | 0.000 | 0.000 | 0.000 | 0.000 | 0.000 | 0.000 |
| 185.0 | A | 0.0779 0.0543 0.0144 | 0.006 | 0.003 | 0.000 | 0.001 | 0.001 | 0.004 | 0.003 |
| 186.2 | A | 0.0587 0.0930 0.3539 | 0.003 | 0.009 | 0.127 | 0.033 | 0.021 | 0.006 | 0.046 |
| 187.8 | A | 0.0483 0.0682 0.1220 | 0.002 | 0.005 | 0.015 | 0.008 | 0.006 | 0.003 | 0.007 |
| 192.7 | A | 0.0020 -0.0139 -0.1197 | 0.000 | 0.000 | 0.014 | 0.002 | 0.000 | 0.000 | 0.005 |
| 192.9 | A | -0.0993 -0.0715 -0.1036 | 0.009 | 0.005 | 0.010 | 0.007 | 0.010 | 0.007 | 0.008 |
| 198.3 | A | -0.0267 -0.0281 -0.0063 | 0.001 | 0.001 | 0.000 | 0.000 | 0.000 | 0.001 | 0.000 |
| 199.4 | A | -0.0160 -0.0835 -0.0245 | 0.000 | 0.006 | 0.001 | 0.002 | 0.000 | 0.001 | 0.002 |
| 204.9 | A | -0.0694 -0.0317 -0.0146 | 0.004 | 0.001 | 0.000 | 0.000 | 0.001 | 0.002 | 0.002 |
| 206.4 | A | 0.0001 0.1403 0.0521 | 0.000 | 0.016 | 0.002 | 0.006 | 0.000 | 0.000 | 0.006 |
| 208.1 | A | 0.0259 0.0957 0.0416 | 0.001 | 0.007 | 0.001 | 0.003 | 0.001 | 0.002 | 0.003 |
| 210.7 | A | 0.0727 0.1509 0.1628 | 0.004 | 0.018 | 0.021 | 0.019 | 0.009 | 0.009 | 0.014 |
| 212.9 | A | 0.0522 0.0098 0.0639 | 0.002 | 0.000 | 0.003 | 0.000 | 0.003 | 0.000 | 0.002 |
| 216.4 | A | 0.0595 -0.0452 0.0147 | 0.003 | 0.002 | 0.000 | -0.001 | 0.001 | -0.002 | 0.001 |
| 217.5 | A | -0.1045 0.0387 -0.0502 | 0.008 | 0.001 | 0.002 | -0.001 | 0.004 | -0.003 | 0.004 |
| 220.8 | A | 0.0435 -0.0946 0.0358 | 0.001 | 0.006 | 0.001 | -0.002 | 0.001 | -0.003 | 0.003 |
| 222.2 | A | 0.0549 -0.0099 0.0301 | 0.002 | 0.000 | 0.001 | 0.000 | 0.001 | 0.000 | 0.001 |
| 225.1 | A | 0.0433 0.0963 0.0563 | 0.001 | 0.006 | 0.002 | 0.004 | 0.002 | 0.003 | 0.003 |
| 227.7 | A | -0.0824 0.0151 0.0540 | 0.005 | 0.000 | 0.002 | 0.001 | -0.003 | -0.001 | 0.002 |
| 231.8 | A | 0.0638 0.0895 0.0290 | 0.003 | 0.005 | 0.001 | 0.002 | 0.001 | 0.004 | 0.003 |
| 234.5 | A | 0.1942 -0.0191 0.1080 | 0.024 | 0.000 | 0.007 | -0.001 | 0.013 | -0.002 | 0.011 |
| 237.3 | A | -0.0612 0.1627 0.1070 | 0.002 | 0.017 | 0.007 | 0.011 | -0.004 | -0.006 | 0.009 |
| 240.4 | A | -0.1079 -0.0165 -0.0948 | 0.007 | 0.000 | 0.005 | 0.001 | 0.006 | 0.001 | 0.004 |
| 241.3 | A | 0.1672 -0.0529 0.0336 | 0.017 | 0.002 | 0.001 | -0.001 | 0.003 | -0.005 | 0.006 |
| 243.1 | A | 0.1437 -0.0547 0.0687 | 0.012 | 0.002 | 0.003 | -0.002 | 0.006 | -0.005 | 0.006 |
| 246.1 | A | 0.0399 -0.1858 -0.0037 | 0.001 | 0.020 | 0.000 | 0.000 | 0.000 | -0.004 | 0.007 |
| 248.3 | A | 0.2713 0.0953 -0.0073 | 0.042 | 0.005 | 0.000 | 0.000 | -0.001 | 0.015 | 0.016 |
| 249.4 | A | -0.5062 0.0319 -0.0319 | 0.145 | 0.001 | 0.001 | -0.001 | 0.009 | -0.009 | 0.049 |
| 251.7 | A | -0.1181 -0.0409 -0.0430 | 0.008 | 0.001 | 0.001 | 0.001 | 0.003 | 0.003 | 0.003 |
| 255.6 | A | -0.0971 0.0624 0.2877 | 0.005 | 0.002 | 0.045 | 0.010 | -0.015 | -0.003 | 0.017 |
| 260.7 | A | -0.2035 0.0920 0.1475 | 0.021 | 0.004 | 0.011 | 0.007 | -0.016 | -0.010 | 0.012 |
| 262.3 | A | 0.1206 0.0784 0.0270 | 0.007 | 0.003 | 0.000 | 0.001 | 0.002 | 0.005 | 0.004 |
| 265.6 | A | -0.1567 -0.0723 -0.2426 | 0.012 | 0.003 | 0.029 | 0.009 | 0.019 | 0.006 | 0.015 |
| 266.5 | A | 0.1134 0.0877 -0.2580 | 0.006 | 0.004 | 0.033 | -0.011 | -0.015 | 0.005 | 0.014 |
| 270.7 | A | 0.0748 0.0999 -0.3742 | 0.003 | 0.005 | 0.067 | -0.018 | -0.013 | 0.004 | 0.025 |
| 272.3 | A | -0.0109 0.0009 0.0542 | 0.000 | 0.000 | 0.001 | 0.000 | 0.000 | 0.000 | 0.000 |
| 279.2 | A | -0.0603 -0.0620 0.0618 | 0.002 | 0.002 | 0.002 | -0.002 | -0.002 | 0.002 | 0.002 |
| 286.1 | A | -0.2454 -0.2933 -0.0020 | 0.026 | 0.037 | 0.000 | 0.000 | 0.000 | 0.031 | 0.021 |
| 287.1 | A | 0.2785 0.2661 0.6449 | 0.033 | 0.030 | 0.178 | 0.073 | 0.077 | 0.032 | 0.080 |
| 293.0 | A | 0.3247 0.4871 0.3975 | 0.043 | 0.097 | 0.065 | 0.079 | 0.053 | 0.065 | 0.068 |
| 294.5 | A | 0.2368 0.1744 0.0380 | 0.023 | 0.012 | 0.001 | 0.003 | 0.004 | 0.017 | 0.012 |
| 300.5 | A | -0.0957 -0.0586 -0.3019 | 0.004 | 0.001 | 0.036 | 0.007 | 0.011 | 0.002 | 0.013 |
| 302.5 | A | -0.2257 0.0132 0.1422 | 0.020 | 0.000 | 0.008 | 0.001 | -0.012 | -0.001 | 0.009 |
| 306.9 | A | -0.1728 0.0093 -0.3196 | 0.011 | 0.000 | 0.038 | -0.001 | 0.021 | -0.001 | 0.016 |
| 307.8 | A | 0.3429 -0.3892 0.0224 | 0.044 | 0.056 | 0.000 | -0.003 | 0.003 | -0.050 | 0.033 |
| 309.5 | A | 0.1358 -0.1636 -0.3569 | 0.007 | 0.010 | 0.047 | 0.021 | -0.018 | -0.008 | 0.021 |
| 312.7 | A | 0.2683 -0.3758 0.2221 | 0.026 | 0.051 | 0.018 | -0.030 | 0.021 | -0.036 | 0.032 |
| 316.3 | A | 0.0106 0.0394 0.0112 | 0.000 | 0.001 | 0.000 | 0.000 | 0.000 | 0.000 | 0.000 |
| 317.2 | A | -0.1146 0.1101 -0.0494 | 0.005 | 0.004 | 0.001 | -0.002 | 0.002 | -0.004 | 0.003 |
| 323.1 | A | 0.0606 -0.0793 0.1597 | 0.001 | 0.002 | 0.009 | -0.004 | 0.003 | -0.002 | 0.004 |
| 325.9 | A | -0.1887 0.2021 -0.1081 | 0.012 | 0.014 | 0.004 | -0.007 | 0.007 | -0.013 | 0.010 |
| 327.5 | A | -0.0061 0.0101 -0.0089 | 0.000 | 0.000 | 0.000 | 0.000 | 0.000 | 0.000 | 0.000 |
| 330.9 | A | -0.2317 0.2796 -0.1874 | 0.017 | 0.025 | 0.011 | -0.017 | 0.014 | -0.021 | 0.018 |
| 350.8 | A | -0.0858 -0.0354 0.0694 | 0.002 | 0.000 | 0.001 | -0.001 | -0.002 | 0.001 | 0.001 |
| 356.2 | A | 0.1515 0.1090 -0.2547 | 0.006 | 0.003 | 0.018 | -0.008 | -0.011 | 0.005 | 0.009 |
| 359.7 | A | 0.3281 0.1847 -0.4572 | 0.029 | 0.009 | 0.057 | -0.023 | -0.041 | 0.016 | 0.032 |
| 366.1 | A | -0.0108 -0.0157 0.0928 | 0.000 | 0.000 | 0.002 | 0.000 | 0.000 | 0.000 | 0.001 |
| 371.5 | A | -0.0172 -0.0540 0.1123 | 0.000 | 0.001 | 0.003 | -0.002 | 0.000 | 0.000 | 0.001 |
| 376.3 | A | -0.0034 0.0700 -0.1552 | 0.000 | 0.001 | 0.006 | -0.003 | 0.000 | 0.000 | 0.002 |
| 378.9 | A | -0.0432 -0.0298 0.3036 | 0.000 | 0.000 | 0.023 | -0.002 | -0.003 | 0.000 | 0.008 |
| 383.2 | A | 0.0406 -0.0092 0.2089 | 0.000 | 0.000 | 0.010 | 0.000 | 0.002 | 0.000 | 0.004 |
| 390.2 | A | -0.0193 0.0194 0.0984 | 0.000 | 0.000 | 0.002 | 0.000 | 0.000 | 0.000 | 0.001 |
| 394.3 | A | 0.0063 -0.0167 0.0508 | 0.000 | 0.000 | 0.001 | 0.000 | 0.000 | 0.000 | 0.000 |
| 403.2 | A | 0.1597 0.3067 -0.0059 | 0.006 | 0.020 | 0.000 | 0.000 | 0.000 | 0.011 | 0.009 |
| 406.4 | A | -0.1043 -0.1327 0.4442 | 0.002 | 0.004 | 0.042 | -0.013 | -0.010 | 0.003 | 0.016 |
| 409.5 | A | 0.1078 0.1422 -0.1633 | 0.002 | 0.004 | 0.006 | -0.005 | -0.004 | 0.003 | 0.004 |
| 412.2 | A | 0.2683 0.4931 -0.1814 | 0.015 | 0.050 | 0.007 | -0.019 | -0.010 | 0.027 | 0.024 |
| 419.6 | A | -0.0250 0.0118 -0.0743 | 0.000 | 0.000 | 0.001 | 0.000 | 0.000 | 0.000 | 0.000 |
| 425.5 | A | -0.1901 -0.0748 -0.1303 | 0.007 | 0.001 | 0.003 | 0.002 | 0.005 | 0.003 | 0.004 |
| 429.7 | A | -0.8630 0.1021 -0.5285 | 0.142 | 0.002 | 0.053 | -0.010 | 0.087 | -0.017 | 0.066 |
| 432.0 | A | 0.0361 -0.0044 0.0021 | 0.000 | 0.000 | 0.000 | 0.000 | 0.000 | 0.000 | 0.000 |
| 437.2 | A | -0.2350 0.1051 -0.2177 | 0.010 | 0.002 | 0.009 | -0.004 | 0.009 | -0.005 | 0.007 |
| 443.4 | A | -0.4780 0.0536 -0.4044 | 0.041 | 0.001 | 0.029 | -0.004 | 0.035 | -0.005 | 0.024 |
| 469.4 | A | 0.5530 0.1895 0.2387 | 0.049 | 0.006 | 0.009 | 0.007 | 0.021 | 0.017 | 0.021 |
| 471.9 | A | 0.5520 0.2695 -0.0336 | 0.048 | 0.011 | 0.000 | -0.001 | -0.003 | 0.024 | 0.020 |
| 473.3 | A | -0.1445 -0.1287 0.0739 | 0.003 | 0.003 | 0.001 | -0.001 | -0.002 | 0.003 | 0.002 |
| 474.3 | A | 0.7744 0.3040 0.0455 | 0.094 | 0.014 | 0.000 | 0.002 | 0.006 | 0.037 | 0.036 |
| 476.3 | A | -0.2943 -0.0877 -0.0614 | 0.013 | 0.001 | 0.001 | 0.001 | 0.003 | 0.004 | 0.005 |
| 478.8 | A | 0.2772 0.0005 0.1290 | 0.012 | 0.000 | 0.003 | 0.000 | 0.005 | 0.000 | 0.005 |
| 481.9 | A | -0.2090 -0.0434 0.0430 | 0.007 | 0.000 | 0.000 | 0.000 | -0.001 | 0.001 | 0.002 |
| 485.9 | A | 0.4091 0.0924 0.0505 | 0.025 | 0.001 | 0.000 | 0.001 | 0.003 | 0.006 | 0.009 |
| 505.9 | A | -0.2922 -0.0752 -0.4973 | 0.012 | 0.001 | 0.034 | 0.005 | 0.020 | 0.003 | 0.016 |
| 509.1 | A | 0.1569 0.3486 1.0908 | 0.003 | 0.017 | 0.162 | 0.052 | 0.023 | 0.007 | 0.061 |
| 512.8 | A | 0.1522 0.1570 0.4874 | 0.003 | 0.003 | 0.032 | 0.010 | 0.010 | 0.003 | 0.013 |
| 513.2 | A | -0.0631 -0.1309 -0.2370 | 0.001 | 0.002 | 0.008 | 0.004 | 0.002 | 0.001 | 0.003 |
| 517.9 | A | 0.2272 -0.4627 -0.0574 | 0.007 | 0.028 | 0.000 | 0.003 | -0.002 | -0.014 | 0.012 |
| 523.5 | A | 0.2762 -0.5788 -0.3184 | 0.010 | 0.043 | 0.013 | 0.024 | -0.011 | -0.021 | 0.022 |
| 523.8 | A | 0.1475 -0.2884 -0.1824 | 0.003 | 0.011 | 0.004 | 0.007 | -0.003 | -0.005 | 0.006 |
| 525.7 | A | 0.0081 -0.2297 -0.3220 | 0.000 | 0.007 | 0.013 | 0.009 | 0.000 | 0.000 | 0.007 |
| 537.7 | A | -0.1564 0.0997 0.0648 | 0.003 | 0.001 | 0.001 | 0.001 | -0.001 | -0.002 | 0.002 |
| 538.0 | A | -0.7160 0.7641 0.2140 | 0.062 | 0.071 | 0.006 | 0.020 | -0.019 | -0.067 | 0.046 |
| 541.7 | A | -0.4645 0.3643 0.2179 | 0.026 | 0.016 | 0.006 | 0.010 | -0.012 | -0.020 | 0.016 |
| 544.3 | A | -0.1132 -0.4750 0.1510 | 0.002 | 0.027 | 0.003 | -0.009 | -0.002 | 0.006 | 0.010 |
| 547.2 | A | -0.2253 -0.2556 0.2069 | 0.006 | 0.008 | 0.005 | -0.006 | -0.005 | 0.007 | 0.006 |
| 547.6 | A | -0.1897 -0.2870 0.1634 | 0.004 | 0.010 | 0.003 | -0.006 | -0.004 | 0.006 | 0.006 |
| 552.1 | A | -0.1792 -0.0456 0.1308 | 0.004 | 0.000 | 0.002 | -0.001 | -0.003 | 0.001 | 0.002 |
| 555.6 | A | -0.1253 0.0458 0.2748 | 0.002 | 0.000 | 0.009 | 0.001 | -0.004 | -0.001 | 0.004 |
| 558.6 | A | -0.1534 0.3482 0.6910 | 0.003 | 0.014 | 0.054 | 0.027 | -0.012 | -0.006 | 0.023 |
| 561.6 | A | -0.0371 0.3051 0.4689 | 0.000 | 0.010 | 0.025 | 0.016 | -0.002 | -0.001 | 0.012 |
| 565.9 | A | -0.0576 -0.2000 -0.3186 | 0.000 | 0.004 | 0.011 | 0.007 | 0.002 | 0.001 | 0.005 |
| 572.3 | A | 0.0115 -0.0960 -0.0651 | 0.000 | 0.001 | 0.000 | 0.001 | 0.000 | 0.000 | 0.000 |
| 589.6 | A | 0.7327 -0.3616 0.4230 | 0.054 | 0.013 | 0.018 | -0.015 | 0.031 | -0.027 | 0.029 |
| 590.0 | A | 0.1239 -0.0749 0.0834 | 0.002 | 0.001 | 0.001 | -0.001 | 0.001 | -0.001 | 0.001 |
| 594.0 | A | -0.7798 0.4712 -0.3199 | 0.061 | 0.022 | 0.010 | -0.015 | 0.025 | -0.037 | 0.031 |
| 599.9 | A | -0.0588 0.0294 -0.0104 | 0.000 | 0.000 | 0.000 | 0.000 | 0.000 | 0.000 | 0.000 |
| 659.3 | A | 0.2100 -0.0497 0.0407 | 0.004 | 0.000 | 0.000 | 0.000 | 0.001 | -0.001 | 0.001 |
| 662.8 | A | -0.1203 -0.0499 -0.1961 | 0.001 | 0.000 | 0.003 | 0.001 | 0.002 | 0.000 | 0.001 |
| 663.3 | A | -0.3010 0.0883 -0.1143 | 0.007 | 0.001 | 0.001 | -0.001 | 0.003 | -0.002 | 0.003 |
| 668.1 | A | -0.1273 -0.0697 -0.2417 | 0.001 | 0.000 | 0.005 | 0.001 | 0.002 | 0.001 | 0.002 |
| 1072.9 | A | 0.9034 1.6311 -0.8064 | 0.025 | 0.081 | 0.020 | -0.040 | -0.022 | 0.045 | 0.042 |
| 1094.9 | A | 0.7912 1.4632 -0.6977 | 0.018 | 0.063 | 0.014 | -0.030 | -0.016 | 0.034 | 0.032 |
| 1101.8 | A | -0.5804 -1.0943 0.6083 | 0.010 | 0.035 | 0.011 | -0.019 | -0.010 | 0.018 | 0.018 |
| 1113.9 | A | 0.0682 0.2317 -0.0496 | 0.000 | 0.002 | 0.000 | 0.000 | 0.000 | 0.000 | 0.001 |

With ε∞, the static permittivity is:

```
 7.146  -0.249  -0.074
-0.249   5.695   0.693
-0.074   0.693   7.113
```

Its principal values are 5.39, 7.09 and 7.48, with a mean of 6.65, of which the lattice gives 39%. It is the value at fixed cell shape, harmonic and at 0 K.

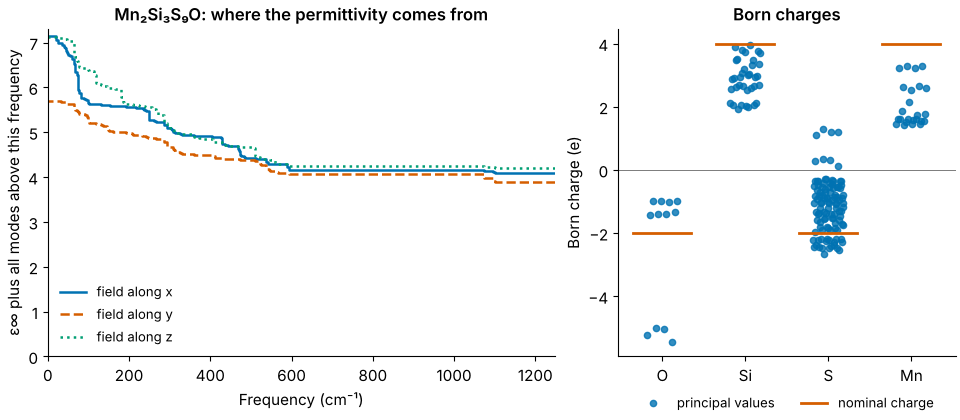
Left: the diagonal entries of the permittivity of polymorph F3 of Mn2Si3S9O, as ε∞ plus what each real polar mode adds, summed from the highest mode down, so that they reach the static values at zero frequency. Right: the three principal values of the Born charge of each site, by element.

### Longitudinal modes

A long longitudinal wave of polarisation carries its own field, which stiffens it. For a wave along the unit vector q, the dynamical matrix gains 4π(e²/4πε₀) (q·p)(q·p)′/(V q·ε∞·q) between any two polar modes. The table has the polar modes' frequencies in cm⁻¹, in order, without that field and for waves along each axis. A row needn't be one mode throughout, since the field mixes them.

| No field | q along x | q along y | q along z |
| --- | --- | --- | --- |
| 19.7 | 19.8 | 19.7 | 19.7 |
| 24.2 | 24.3 | 24.2 | 24.2 |
| 33.0 | 33.0 | 33.0 | 33.0 |
| 34.2 | 34.3 | 34.2 | 34.2 |
| 39.6 | 39.7 | 39.6 | 39.6 |
| 43.1 | 43.2 | 43.1 | 43.1 |
| 43.7 | 43.9 | 43.7 | 43.7 |
| 48.4 | 48.4 | 48.5 | 48.4 |
| 49.0 | 49.2 | 49.0 | 49.0 |
| 53.7 | 53.7 | 53.7 | 53.8 |
| 55.3 | 55.4 | 55.3 | 55.3 |
| 58.9 | 58.9 | 58.9 | 58.9 |
| 60.7 | 60.9 | 60.7 | 60.7 |
| 63.3 | 63.5 | 63.5 | 63.5 |
| 65.1 | 65.3 | 65.3 | 65.7 |
| 67.3 | 67.3 | 67.4 | 67.4 |
| 68.1 | 68.8 | 68.4 | 68.6 |
| 71.2 | 71.4 | 71.3 | 71.7 |
| 73.7 | 73.8 | 73.8 | 73.8 |
| 74.0 | 75.2 | 74.0 | 74.2 |
| 75.8 | 77.1 | 76.1 | 76.4 |
| 78.7 | 78.7 | 78.7 | 78.7 |
| 80.9 | 82.1 | 81.0 | 81.0 |
| 83.1 | 83.2 | 83.1 | 83.1 |
| 85.6 | 85.6 | 85.6 | 85.6 |
| 89.4 | 89.5 | 89.4 | 89.4 |
| 90.7 | 90.7 | 90.8 | 90.7 |
| 92.3 | 92.4 | 92.3 | 92.3 |
| 93.3 | 93.4 | 93.3 | 93.3 |
| 96.3 | 96.3 | 96.4 | 96.3 |
| 97.6 | 97.6 | 97.6 | 97.6 |
| 97.9 | 98.6 | 98.8 | 98.1 |
| 100.5 | 100.6 | 100.8 | 100.6 |
| 102.1 | 102.2 | 102.2 | 102.2 |
| 105.9 | 106.0 | 106.0 | 105.9 |
| 110.5 | 110.5 | 110.5 | 110.5 |
| 113.7 | 113.7 | 113.7 | 114.0 |
| 116.6 | 116.6 | 116.6 | 116.7 |
| 117.5 | 117.6 | 117.6 | 118.1 |
| 119.5 | 119.5 | 119.5 | 120.6 |
| 120.8 | 120.8 | 120.8 | 121.0 |
| 123.2 | 123.2 | 123.2 | 123.2 |
| 124.7 | 124.7 | 124.7 | 124.8 |
| 127.4 | 127.4 | 127.4 | 127.4 |
| 128.8 | 128.8 | 128.8 | 128.8 |
| 131.3 | 131.3 | 131.5 | 131.3 |
| 132.0 | 132.0 | 132.0 | 132.3 |
| 133.3 | 133.3 | 133.4 | 133.4 |
| 136.5 | 136.6 | 136.8 | 136.9 |
| 140.1 | 140.1 | 140.1 | 140.1 |
| 141.3 | 141.4 | 141.4 | 141.3 |
| 144.9 | 145.0 | 144.9 | 144.9 |
| 146.7 | 146.7 | 147.0 | 146.9 |
| 149.3 | 149.4 | 150.0 | 149.3 |
| 150.9 | 150.9 | 151.4 | 151.0 |
| 151.4 | 151.4 | 151.7 | 151.5 |
| 154.1 | 154.1 | 154.1 | 154.2 |
| 158.6 | 158.6 | 158.7 | 158.6 |
| 159.9 | 159.9 | 159.9 | 160.1 |
| 162.6 | 162.6 | 162.6 | 162.6 |
| 165.8 | 165.8 | 165.8 | 165.8 |
| 170.0 | 170.0 | 170.0 | 170.0 |
| 174.5 | 174.5 | 174.5 | 174.5 |
| 179.2 | 179.3 | 179.2 | 181.1 |
| 181.4 | 181.4 | 181.4 | 181.4 |
| 185.0 | 185.1 | 185.1 | 185.0 |
| 186.2 | 186.3 | 186.4 | 187.5 |
| 187.8 | 187.8 | 187.9 | 189.2 |
| 192.7 | 192.7 | 192.7 | 192.8 |
| 192.9 | 193.1 | 193.0 | 193.5 |
| 198.3 | 198.3 | 198.3 | 198.3 |
| 199.4 | 199.4 | 199.5 | 199.4 |
| 204.9 | 205.0 | 204.9 | 204.9 |
| 206.4 | 206.4 | 206.6 | 206.4 |
| 208.1 | 208.1 | 208.2 | 208.1 |
| 210.7 | 210.8 | 211.1 | 211.1 |
| 212.9 | 212.9 | 212.9 | 212.9 |
| 216.4 | 216.4 | 216.4 | 216.4 |
| 217.5 | 217.6 | 217.5 | 217.5 |
| 220.8 | 220.8 | 220.9 | 220.8 |
| 222.2 | 222.2 | 222.2 | 222.2 |
| 225.1 | 225.1 | 225.2 | 225.1 |
| 227.7 | 227.7 | 227.7 | 227.7 |
| 231.8 | 231.8 | 231.9 | 231.8 |
| 234.5 | 234.9 | 234.5 | 234.7 |
| 237.3 | 237.3 | 237.7 | 237.4 |
| 240.4 | 240.5 | 240.4 | 240.5 |
| 241.3 | 241.6 | 241.4 | 241.4 |
| 243.1 | 243.3 | 243.1 | 243.2 |
| 246.1 | 246.1 | 246.5 | 246.1 |
| 248.3 | 248.5 | 248.5 | 248.3 |
| 249.4 | 251.4 | 249.4 | 249.4 |
| 251.7 | 253.2 | 251.7 | 251.7 |
| 255.6 | 255.8 | 255.6 | 256.3 |
| 260.7 | 261.2 | 260.8 | 260.9 |
| 262.3 | 262.6 | 262.3 | 262.3 |
| 265.6 | 265.9 | 265.7 | 265.9 |
| 266.5 | 266.8 | 266.6 | 267.2 |
| 270.7 | 270.8 | 270.8 | 272.1 |
| 272.3 | 272.3 | 272.3 | 272.5 |
| 279.2 | 279.2 | 279.2 | 279.2 |
| 286.1 | 286.4 | 286.4 | 286.1 |
| 287.1 | 288.0 | 287.9 | 290.0 |
| 293.0 | 293.7 | 294.2 | 294.5 |
| 294.5 | 295.6 | 296.4 | 295.5 |
| 300.5 | 300.6 | 300.6 | 301.5 |
| 302.5 | 303.0 | 302.5 | 302.9 |
| 306.9 | 307.1 | 306.9 | 307.7 |
| 307.8 | 309.0 | 308.9 | 307.9 |
| 309.5 | 310.1 | 310.1 | 311.4 |
| 312.7 | 314.1 | 315.3 | 314.7 |
| 316.3 | 316.3 | 316.4 | 316.3 |
| 317.2 | 317.5 | 317.7 | 317.3 |
| 323.1 | 323.2 | 323.2 | 323.5 |
| 325.9 | 326.4 | 326.5 | 326.1 |
| 327.5 | 327.5 | 327.5 | 327.5 |
| 330.9 | 331.7 | 332.3 | 331.5 |
| 350.8 | 350.9 | 350.8 | 350.8 |
| 356.2 | 356.4 | 356.3 | 356.6 |
| 359.7 | 360.8 | 360.1 | 362.0 |
| 366.1 | 366.1 | 366.1 | 366.3 |
| 371.5 | 371.5 | 371.5 | 371.6 |
| 376.3 | 376.3 | 376.4 | 376.5 |
| 378.9 | 378.9 | 378.9 | 379.8 |
| 383.2 | 383.3 | 383.2 | 383.8 |
| 390.2 | 390.2 | 390.2 | 390.3 |
| 394.3 | 394.3 | 394.3 | 394.3 |
| 403.2 | 403.4 | 403.9 | 403.2 |
| 406.4 | 406.5 | 406.6 | 407.9 |
| 409.5 | 409.6 | 409.6 | 409.9 |
| 412.2 | 412.6 | 414.8 | 412.6 |
| 419.6 | 419.6 | 419.6 | 419.7 |
| 425.5 | 425.6 | 425.5 | 425.6 |
| 429.7 | 432.0 | 429.8 | 432.0 |
| 432.0 | 434.0 | 432.0 | 432.0 |
| 437.2 | 437.8 | 437.3 | 437.7 |
| 443.4 | 445.5 | 443.4 | 445.1 |
| 469.4 | 470.1 | 469.6 | 469.8 |
| 471.9 | 472.6 | 472.3 | 471.9 |
| 473.3 | 473.3 | 473.4 | 473.3 |
| 474.3 | 476.0 | 475.1 | 474.3 |
| 476.3 | 478.3 | 476.4 | 476.3 |
| 478.8 | 481.1 | 478.8 | 478.9 |
| 481.9 | 483.3 | 482.0 | 482.0 |
| 485.9 | 490.4 | 485.9 | 485.9 |
| 505.9 | 506.7 | 505.9 | 506.3 |
| 509.1 | 509.4 | 509.7 | 511.9 |
| 512.8 | 513.0 | 512.9 | 513.1 |
| 513.2 | 513.3 | 513.3 | 517.9 |
| 517.9 | 518.4 | 518.8 | 519.4 |
| 523.5 | 523.7 | 523.7 | 523.7 |
| 523.8 | 524.3 | 525.2 | 524.6 |
| 525.7 | 525.7 | 526.9 | 528.8 |
| 537.7 | 537.7 | 537.7 | 537.7 |
| 538.0 | 540.1 | 540.3 | 538.5 |
| 541.7 | 544.0 | 542.7 | 542.1 |
| 544.3 | 545.2 | 546.2 | 544.5 |
| 547.2 | 547.4 | 547.4 | 547.4 |
| 547.6 | 549.4 | 551.4 | 548.0 |
| 552.1 | 552.8 | 552.3 | 552.2 |
| 555.6 | 555.9 | 555.6 | 555.9 |
| 558.6 | 558.9 | 559.8 | 560.4 |
| 561.6 | 561.6 | 563.4 | 564.6 |
| 565.9 | 565.9 | 566.9 | 570.5 |
| 572.3 | 572.3 | 572.5 | 572.6 |
| 589.6 | 590.0 | 590.0 | 590.0 |
| 590.0 | 591.4 | 590.6 | 591.4 |
| 594.0 | 599.8 | 597.1 | 596.3 |
| 599.9 | 604.4 | 599.9 | 599.9 |
| 659.3 | 659.6 | 659.3 | 659.3 |
| 662.8 | 662.8 | 662.8 | 663.0 |
| 663.3 | 664.3 | 663.4 | 663.5 |
| 668.1 | 668.3 | 668.1 | 668.6 |
| 1072.9 | 1075.8 | 1079.3 | 1075.2 |
| 1094.9 | 1097.1 | 1098.9 | 1096.6 |
| 1101.8 | 1104.1 | 1113.0 | 1103.9 |
| 1113.9 | 1113.9 | 1118.4 | 1113.9 |

The Lyddane–Sachs–Teller relation checks the bookkeeping: the product of the squared frequencies with the field, over that without it, has to equal ε(0)/ε∞ along q. Along x the product is 1.744, and 7.146/4.097 = 1.744. Along y the product is 1.467, and 5.695/3.882 = 1.467. Along z the product is 1.692, and 7.113/4.203 = 1.692.

Over all directions the highest polar vibration reaches 1131 cm⁻¹, against 1114 without the field.

### Error bars

The response was calculated again on the same structure on a mesh of 2×2×2, to see how much rests on the k-points. That run printed:

```
  ε∞ (high-frequency dielectric tensor):
        4.076862    -0.241106     0.251383
       -0.241106     3.880231     0.010893
        0.251382     0.010893     4.200849
  Born effective charges Z* (e; rows j = field, columns β = displacement):
    site 0:
        -1.99595   -1.48201    0.45198
        -1.56823   -3.63983    1.54873
         0.71387    1.17087   -2.01192
    site 1:
        -2.04779   -1.44282    0.43391
        -1.61714   -3.37022    1.36420
         0.82989    1.10345   -1.95465
    site 2:
        -2.03403   -1.51386    0.51442
        -1.55600   -3.47890    1.35086
         0.74051    1.01997   -1.93780
    site 3:
        -2.12247   -1.57439    0.50865
        -1.76726   -3.81278    1.53669
         0.73510    1.13425   -1.82319
    site 4:
         2.58212   -0.00044   -0.56021
        -0.03126    2.33224    0.40154
         0.33429    0.25390    2.63587
    site 5:
         3.03131    0.99517    0.80520
         0.60393    3.07901   -0.55583
        -0.05944    0.25118    2.72008
    site 6:
         3.16694    0.46607    0.56974
         0.19134    3.21318   -0.52199
        -0.00048    0.03859    3.26133
    site 7:
         2.72979   -0.05350   -0.49861
        -0.07338    2.21340    0.56950
         0.35923    0.31290    2.61764
    site 8:
         2.79782    0.88341    1.04823
         0.49963    3.17593   -0.21136
        -0.08475    0.09227    2.94788
    site 9:
         3.31939    0.33682    0.84836
         0.47874    3.08416   -0.25287
        -0.21056    0.17740    3.19630
    site 10:
         2.51599   -0.09450   -0.36356
        -0.13942    2.27967    0.60987
         0.30201    0.18656    2.74593
    site 11:
         2.97196    0.90735    1.12074
         0.68402    3.22188   -0.47360
        -0.07088    0.22984    2.82010
    site 12:
         3.03920    0.39180    0.64610
         0.26761    3.16595   -0.42961
        -0.24947   -0.06912    3.20083
    site 13:
         2.71762   -0.00539   -0.58889
         0.01907    2.30722    0.49149
         0.28050    0.24304    2.62647
    site 14:
         2.77856    0.88368    0.59602
         0.44675    3.26943   -0.71218
        -0.17805    0.04510    2.78703
    site 15:
         3.32850    0.28775    0.54747
         0.47547    3.26069   -0.61649
        -0.25843    0.03174    3.13968
    site 16:
        -1.18004   -0.30866   -0.42550
        -0.09971   -1.29017   -0.65473
        -0.36080   -0.83679   -1.28818
    site 17:
        -1.23947    0.74594    0.22758
         0.61318   -2.04445    0.13119
         0.06383    0.14852   -1.92173
    site 18:
         0.51349   -0.49606   -0.05641
        -0.26960    0.67901   -0.29662
         0.16738   -0.61558   -0.13980
    site 19:
        -2.26526   -0.14106   -0.32656
        -0.09034   -0.94851    0.10296
        -0.35068    0.00330   -1.42318
    site 20:
        -0.52343    0.31154   -0.57209
        -0.00923   -0.77611    0.34145
        -0.24175    0.23118   -1.26916
    site 21:
        -0.96051   -0.06479   -0.45645
         0.24766   -0.42415    0.07847
        -0.50636   -0.07859   -0.86963
    site 22:
        -2.15240   -0.13192    0.23962
         0.00194   -0.85032   -0.11359
         0.25696   -0.12481   -1.41192
    site 23:
        -1.44813    0.75005    0.39149
         0.75765   -1.48910   -0.20786
         0.22986   -0.18988   -1.85692
    site 24:
        -1.16031   -0.26445   -0.25261
        -0.06170   -1.54369   -0.16796
        -0.12653   -0.34091   -1.37099
    site 25:
        -1.07999   -0.22308   -0.35864
        -0.01760   -1.31339   -0.66307
        -0.31391   -0.85309   -1.35496
    site 26:
        -1.15325    0.69519    0.14464
         0.64279   -2.14004    0.03848
         0.02135   -0.01237   -1.91105
    site 27:
         0.85946   -0.57420   -0.10781
        -0.41107    0.56674   -0.23831
         0.18272   -0.55760   -0.22207
    site 28:
        -2.50951   -0.02287   -0.43193
        -0.06735   -0.91205    0.08054
        -0.38870    0.02595   -1.45906
    site 29:
        -1.06293   -0.00784   -0.50734
         0.30622   -0.41080   -0.05056
        -0.58330   -0.09933   -0.97250
    site 30:
        -1.12740    0.00997   -0.45200
         0.36409   -0.40716   -0.04958
        -0.47075   -0.14391   -0.96970
    site 31:
        -2.19049   -0.21130    0.15866
        -0.08625   -0.93484   -0.06079
         0.26218   -0.04199   -1.38576
    site 32:
        -1.59604    0.62439    0.19039
         0.60355   -1.40642   -0.12521
         0.01679   -0.03610   -1.85983
    site 33:
        -1.05482   -0.20478   -0.24865
         0.01718   -1.56791   -0.22730
        -0.04001   -0.37930   -1.43828
    site 34:
        -1.15480   -0.30894   -0.48305
        -0.09105   -1.37698   -0.65876
        -0.28595   -0.82461   -1.25330
    site 35:
        -1.06109    0.71310    0.16775
         0.66785   -2.11454    0.08998
        -0.02305    0.12341   -1.90103
    site 36:
         0.73533   -0.55003   -0.05790
        -0.31427    0.62073   -0.24240
         0.23328   -0.57248   -0.25379
    site 37:
        -2.23554   -0.11284   -0.39546
        -0.08742   -0.95558    0.04941
        -0.39504    0.01782   -1.56790
    site 38:
        -0.47564    0.33223   -0.53762
        -0.04341   -0.64782    0.43522
        -0.15347    0.35759   -1.17473
    site 39:
        -1.09223   -0.06064   -0.50911
         0.26259   -0.43067    0.03633
        -0.51213   -0.13891   -0.89947
    site 40:
        -2.22028   -0.13498    0.18684
        -0.02928   -0.88176   -0.08627
         0.27590   -0.12338   -1.41641
    site 41:
        -1.45273    0.65615    0.39457
         0.71150   -1.59438   -0.12252
         0.27704   -0.08951   -1.83253
    site 42:
        -1.15617   -0.25965   -0.26759
        -0.04627   -1.54453   -0.19381
        -0.08457   -0.37331   -1.40447
    site 43:
        -1.08893   -0.20789   -0.40105
        -0.00142   -1.28180   -0.67009
        -0.24211   -0.84316   -1.41693
    site 44:
        -1.21662    0.70367    0.19089
         0.62100   -2.12792    0.09799
         0.03384    0.07877   -1.87630
    site 45:
         0.77078   -0.66114   -0.07299
        -0.38488    0.28897   -0.27320
         0.38137   -0.63266   -0.29067
    site 46:
        -2.42188    0.03928   -0.33357
         0.03487   -0.96984    0.13358
        -0.37555    0.03215   -1.39594
    site 47:
        -0.54764    0.44501   -0.52602
         0.08175   -0.79995    0.41218
        -0.17887    0.34570   -1.14254
    site 48:
        -0.51508    0.30256   -0.56790
        -0.01021   -0.52246    0.27217
        -0.16918    0.18347   -1.22240
    site 49:
        -2.11657   -0.15329    0.21369
         0.01005   -0.91418   -0.05471
         0.30896   -0.05637   -1.38488
    site 50:
        -1.43100    0.60267    0.38190
         0.71544   -1.54398   -0.09511
         0.22420   -0.05515   -1.82279
    site 51:
        -1.09274   -0.12448   -0.19534
         0.02897   -1.39726   -0.17684
        -0.06212   -0.38238   -1.47449
    site 52:
         1.63274    0.03976   -0.42746
        -0.06286    1.49545    0.12314
        -0.05962    0.30804    3.15816
    site 53:
         2.05476   -0.26303    0.20850
        -0.33211    2.27663   -0.45246
         0.06512   -0.16957    1.73774
    site 54:
         1.51594    0.00034   -0.46370
        -0.00350    1.50740    0.12486
        -0.34945    0.21398    3.17049
    site 55:
         2.08871    0.03236    0.53906
        -0.29003    2.20086   -0.22557
         0.27441    0.08228    1.98976
    site 56:
         1.61766    0.04111   -0.33845
        -0.05669    1.47988    0.18391
        -0.12673    0.25894    3.17776
    site 57:
         1.92127   -0.35875    0.22393
        -0.32289    2.35872   -0.37156
         0.13076   -0.10608    1.72713
    site 58:
         1.53819    0.02371   -0.38862
        -0.01555    1.53186    0.15106
        -0.29268    0.20638    3.20913
    site 59:
         1.95561   -0.20751    0.22276
        -0.39746    2.25544   -0.50301
         0.10406   -0.16159    1.71351
  Z* charge neutrality: 6.061e-4 e pre-enforcement
```

Its mean ε∞ is 4.0526, and its Born charges differ from the first run's by at most 0.005 e. Our DFT code warns that this run's mesh is coarse for a field.

The mean of ε∞ is 4.06 ± 0.01. Worked out again, it changes by 0.008 with the field's response from the other k-mesh.

The mean static permittivity is 6.65 ± 0.02. Worked out again, it changes by 0.016 with every frequency raised by 0.13%, as the tests moved the first frozen mode, with its noise added in quadrature; by 0.009 with the field's response from the other k-mesh. In quadrature those give 0.018.

The error bars are numerical, and rounded up. They leave out the functional's own error, which is usually the larger, and all effects of temperature.


```
Our DFT code, HSE06 with spin, ε∞ and the Born charges: 60 atoms (P1 at rest), 2×2×2 k-points, 500 eV, 5.1 min on one NVIDIA GB200 GPU
Our DFT code, HSE06 with spin, ε∞ and the Born charges on the finer mesh: 60 atoms (P1 at rest), 3×2×2 k-points, 500 eV, 6.1 min on one NVIDIA GB200 GPU
```

### Limits

The static value is harmonic, at 0 K and fixed cell shape, and leaves out any conduction by ions or electrons.

## Piezoelectricity, polarisation and second harmonics: polymorph F3 of Mn2Si3S9O

The state of this polymorph that was run is F3-1.

### Strained cells

The point group 1 has no inversion centre, so a strain can polarise the crystal. The relaxed cell was strained in each of the six ways, in both senses, with the atoms held at their fractional places. Each cell gave its polarisation as a Berry phase, its stress and its forces, in r²SCAN+rVV10 with a Hubbard U of 3.41 eV on Mn in our DFT code, on a mesh of 3×3×2 k-points. Shears are engineering strains, and a positive stress is a tension. The phases are along the cell's three vectors, in cycles, and only their changes mean anything. For each cell our DFT code printed the axis, the mesh, and the electronic, ionic and total phases, and returned the stress in GPa, as xx, yy, zz, yz, xz and xy, and the forces in eV/Å:

```
strain xx +1%
b1 3×3×2 -0.08558156 189.04254144 188.95695988
b2 3×3×2 0.17541045 203.87460600 204.05001645
b3 3×3×2 -0.84035377 192.28330237 191.44294860
stress 1.3559 0.4346 0.3180 -0.0665 0.0784 -0.0041
O1 -0.01384 -0.00321 0.01311
O2 0.04693 0.01941 -0.02272
O3 0.01614 0.02564 0.01789
O4 0.06918 0.03915 -0.03204
Si1 -0.01222 -0.00762 -0.05824
Si2 -0.06356 0.02037 -0.06611
Si3 0.13634 -0.05352 0.05362
Si4 -0.03155 -0.03187 -0.06290
Si5 -0.03933 0.01494 -0.08043
Si6 0.07450 -0.12383 0.04756
Si7 -0.01917 -0.00390 -0.05685
Si8 -0.05556 0.03113 -0.08111
Si9 0.10738 -0.07180 0.08558
Si10 -0.02133 -0.02055 -0.08186
Si11 -0.06400 -0.02183 -0.09941
Si12 0.08531 -0.11837 0.07331
S1 0.21379 0.02471 0.06875
S2 0.01851 -0.03575 -0.02845
S3 -0.21783 0.01921 -0.02472
S4 -0.25809 0.06556 -0.00621
S5 0.03179 0.03698 -0.00265
S6 0.19529 -0.06489 0.01526
S7 0.15828 -0.04066 0.09252
S8 -0.02272 0.03287 -0.05417
S9 -0.14510 0.00429 -0.00827
S10 0.19384 0.01159 0.06336
S11 0.00109 -0.01782 -0.02617
S12 -0.21468 -0.02288 -0.01563
S13 -0.24393 0.10225 -0.00297
S14 -0.21199 0.03912 -0.00457
S15 0.21735 -0.04475 0.01381
S16 0.14016 -0.03582 0.10663
S17 0.04681 0.02637 -0.04766
S18 -0.15157 0.01317 -0.01136
S19 0.20549 0.02218 0.08703
S20 0.04105 -0.04197 -0.02809
S21 -0.21339 -0.01866 -0.01238
S22 -0.25425 0.07018 -0.03563
S23 0.00783 0.05014 -0.01825
S24 0.20922 -0.04492 0.00297
S25 0.14395 -0.04773 0.10325
S26 0.00260 0.02274 -0.04927
S27 -0.14004 0.00506 -0.00804
S28 0.19634 0.00768 0.06193
S29 -0.00403 -0.00570 -0.02492
S30 0.20685 -0.00341 0.00456
S31 -0.21862 0.10288 -0.00348
S32 0.00985 0.04661 -0.01572
S33 0.00544 -0.05181 0.02074
S34 0.14251 -0.02959 0.09813
S35 0.00277 0.02915 -0.05780
S36 -0.15459 0.03273 -0.00672
Mn1 -0.00652 -0.02103 0.03160
Mn2 -0.03548 0.04267 -0.01783
Mn3 -0.00211 -0.02924 0.03400
Mn4 -0.04523 0.02598 0.00517
Mn5 -0.00081 -0.02084 0.03708
Mn6 -0.03091 0.04138 -0.02284
Mn7 0.00511 -0.02429 0.03841
Mn8 -0.03925 0.03213 -0.00085

strain xx -1%
b1 3×3×2 -0.09508896 189.04254144 188.94745248
b2 3×3×2 0.17858909 203.87460600 204.05319509
b3 3×3×2 -0.84381425 192.28330237 191.43948812
stress -1.4490 -0.4595 -0.3426 0.0671 -0.0881 0.0041
O1 0.01409 0.00118 -0.01074
O2 -0.05165 -0.02311 0.02791
O3 -0.01612 -0.02884 -0.02200
O4 -0.07088 -0.03692 0.02720
Si1 0.01438 0.00831 0.06766
Si2 0.08253 -0.02278 0.07656
Si3 -0.16397 0.06353 -0.05682
Si4 0.03911 0.03533 0.07348
Si5 0.05593 -0.01125 0.08557
Si6 -0.09679 0.13655 -0.05174
Si7 0.02195 0.00435 0.06407
Si8 0.07382 -0.03311 0.08701
Si9 -0.13408 0.07770 -0.08997
Si10 0.02512 0.02023 0.09072
Si11 0.08092 0.02062 0.11188
Si12 -0.10983 0.12819 -0.07374
S1 -0.22274 -0.03021 -0.07463
S2 -0.01845 0.03667 0.02780
S3 0.24153 -0.02809 0.03057
S4 0.29006 -0.07130 0.00863
S5 -0.03249 -0.03699 0.00107
S6 -0.21769 0.07362 -0.01593
S7 -0.17751 0.04375 -0.10507
S8 0.02240 -0.03193 0.05654
S9 0.14687 -0.00233 0.00775
S10 -0.19864 -0.01530 -0.06956
S11 0.00140 0.01826 0.02454
S12 0.24006 0.01810 0.01938
S13 0.27091 -0.11184 0.00204
S14 0.23933 -0.04512 0.00312
S15 -0.24313 0.04897 -0.01360
S16 -0.15451 0.03613 -0.11772
S17 -0.05239 -0.02665 0.04878
S18 0.15092 -0.01343 0.01007
S19 -0.21105 -0.02534 -0.09179
S20 -0.04225 0.04632 0.02651
S21 0.23867 0.01397 0.01376
S22 0.28227 -0.07649 0.04110
S23 -0.00742 -0.04854 0.01774
S24 -0.23465 0.05083 -0.00253
S25 -0.15994 0.04995 -0.11577
S26 -0.00545 -0.01884 0.05234
S27 0.13921 -0.00420 0.00798
S28 -0.20222 -0.01204 -0.06566
S29 0.00689 0.00456 0.02563
S30 -0.23125 0.01050 -0.00403
S31 0.24294 -0.11393 0.00346
S32 -0.00977 -0.04480 0.01401
S33 -0.00670 0.05336 -0.01898
S34 -0.15857 0.03083 -0.10648
S35 -0.00506 -0.02828 0.05988
S36 0.15790 -0.03290 0.00707
Mn1 0.00614 0.02060 -0.03423
Mn2 0.03673 -0.04712 0.01935
Mn3 0.00289 0.03047 -0.03724
Mn4 0.04888 -0.02912 -0.00736
Mn5 -0.00152 0.02216 -0.04038
Mn6 0.02972 -0.04253 0.02509
Mn7 -0.00752 0.02459 -0.04004
Mn8 0.04065 -0.03625 -0.00028

strain yy +1%
b1 3×3×2 -0.09312788 189.04254144 188.94941356
b2 3×3×2 0.18474122 203.87460600 204.05934722
b3 3×3×2 -0.84906871 192.28330237 191.43423366
stress 0.4341 1.4542 0.4147 -0.1364 -0.1078 -0.0845
O1 0.01781 0.09705 0.02171
O2 0.01255 -0.03744 0.04474
O3 0.05239 0.11762 0.04761
O4 0.02207 -0.07125 0.06231
Si1 -0.00989 0.01086 0.07693
Si2 0.12955 -0.02561 -0.15247
Si3 -0.16179 -0.15338 0.15197
Si4 -0.00843 0.03070 0.08762
Si5 0.16646 0.05474 -0.17395
Si6 -0.14164 -0.05661 0.17159
Si7 -0.01133 0.00659 0.08029
Si8 0.14775 0.00022 -0.17078
Si9 -0.17120 -0.15219 0.12227
Si10 -0.00046 0.02029 0.09450
Si11 0.17217 0.10583 -0.14712
Si12 -0.14934 -0.07496 0.13997
S1 0.06611 -0.15118 -0.05596
S2 0.05850 -0.09910 -0.08110
S3 -0.05288 -0.19570 0.05298
S4 0.03119 0.07281 -0.00782
S5 -0.01176 0.22976 -0.02504
S6 0.06547 -0.06725 -0.00962
S7 -0.00015 -0.05315 0.02090
S8 -0.04400 0.12106 -0.07312
S9 -0.10196 0.22881 0.04043
S10 0.08675 -0.13117 -0.03763
S11 0.04692 -0.12868 -0.07654
S12 -0.01081 -0.22324 0.03713
S13 0.00779 0.07495 -0.01339
S14 -0.04984 0.02306 0.00960
S15 0.05246 -0.02783 -0.00606
S16 -0.00759 -0.05325 0.02304
S17 -0.06261 0.13985 -0.06219
S18 -0.11949 0.18452 0.04600
S19 0.06810 -0.17532 -0.05420
S20 0.06204 -0.08389 -0.08440
S21 -0.01555 -0.21988 0.03523
S22 0.02550 0.07433 -0.01288
S23 -0.04290 0.22666 -0.00339
S24 0.06049 -0.04385 -0.00657
S25 -0.00040 -0.05791 0.02192
S26 -0.04775 0.13543 -0.07327
S27 -0.10600 0.22056 0.04697
S28 0.08504 -0.11680 -0.03120
S29 0.03974 -0.14619 -0.07999
S30 0.00420 0.16457 -0.06273
S31 0.01214 0.07763 -0.01088
S32 -0.04541 0.23918 -0.01243
S33 0.04003 -0.22249 0.02725
S34 -0.00638 -0.05384 0.01636
S35 -0.05395 0.12919 -0.06371
S36 -0.11675 0.17983 0.04010
Mn1 -0.01449 -0.02104 -0.00878
Mn2 0.01635 -0.02431 0.02847
Mn3 -0.02287 -0.01931 -0.01050
Mn4 0.03201 -0.01302 0.01481
Mn5 -0.01616 -0.01275 -0.00740
Mn6 0.00690 -0.02762 0.03383
Mn7 -0.01604 -0.01516 -0.00045
Mn8 0.03135 -0.01074 0.01903

strain yy -1%
b1 3×3×2 -0.08758555 189.04254144 188.95495590
b2 3×3×2 0.16929012 203.87460600 204.04389613
b3 3×3×2 -0.83518642 192.28330237 191.44811595
stress -0.4601 -1.5481 -0.4482 0.1438 0.1214 0.0929
O1 -0.02480 -0.11293 -0.01659
O2 -0.01583 0.03847 -0.04651
O3 -0.06158 -0.13418 -0.05099
O4 -0.02156 0.08313 -0.07697
Si1 0.01079 -0.01296 -0.08013
Si2 -0.14046 0.03898 0.16570
Si3 0.17836 0.16738 -0.16864
Si4 0.01064 -0.03462 -0.09262
Si5 -0.18008 -0.04907 0.18426
Si6 0.15350 0.05145 -0.18519
Si7 0.01361 -0.00758 -0.08585
Si8 -0.15849 0.01192 0.17935
Si9 0.18767 0.16182 -0.13378
Si10 0.00122 -0.02501 -0.10278
Si11 -0.18907 -0.11195 0.16807
Si12 0.15777 0.06992 -0.15054
S1 -0.06864 0.16394 0.06405
S2 -0.06375 0.09951 0.08771
S3 0.05632 0.21731 -0.05822
S4 -0.03323 -0.07545 0.01027
S5 0.01153 -0.25320 0.03200
S6 -0.06678 0.06870 0.01193
S7 0.00109 0.05594 -0.02419
S8 0.04784 -0.12429 0.07674
S9 0.10894 -0.24899 -0.04660
S10 -0.09130 0.14179 0.04175
S11 -0.04945 0.13119 0.08216
S12 0.00699 0.24720 -0.04288
S13 -0.01003 -0.07662 0.01357
S14 0.05070 -0.02256 -0.01142
S15 -0.05194 0.02668 0.00951
S16 0.01071 0.05369 -0.02399
S17 0.06927 -0.14543 0.06366
S18 0.12585 -0.20025 -0.05301
S19 -0.07010 0.19235 0.06292
S20 -0.06600 0.08539 0.09033
S21 0.01218 0.24504 -0.04206
S22 -0.02948 -0.07717 0.01563
S23 0.04770 -0.25002 0.00893
S24 -0.06119 0.04455 0.00953
S25 0.00198 0.05935 -0.02404
S26 0.05074 -0.13653 0.07769
S27 0.11052 -0.24087 -0.05318
S28 -0.09077 0.12503 0.03687
S29 -0.04192 0.14990 0.08786
S30 0.00029 -0.18133 0.07178
S31 -0.01375 -0.08057 0.01224
S32 0.05100 -0.26266 0.01753
S33 -0.04520 0.24288 -0.03324
S34 0.00837 0.05565 -0.01523
S35 0.05848 -0.13207 0.06563
S36 0.12613 -0.19429 -0.04567
Mn1 0.01677 0.02124 0.00766
Mn2 -0.01883 0.02746 -0.03076
Mn3 0.02652 0.02165 0.00852
Mn4 -0.03600 0.01500 -0.01754
Mn5 0.01672 0.01351 0.00619
Mn6 -0.01084 0.03429 -0.03706
Mn7 0.01688 0.01659 0.00041
Mn8 -0.03597 0.01170 -0.02079

strain zz +1%
b1 3×3×2 -0.09193711 189.04254144 188.95060433
b2 3×3×2 0.17168864 203.87460600 204.04629464
b3 3×3×2 -0.83670798 192.28330237 191.44659439
stress 0.3208 0.4179 1.3334 -0.0103 0.0185 0.0189
O1 -0.04556 -0.03886 0.08205
O2 -0.00169 -0.02083 0.02824
O3 -0.06164 -0.07115 0.11939
O4 0.00096 -0.02668 0.02926
Si1 -0.01044 -0.00704 0.06372
Si2 0.05470 0.14591 0.04864
Si3 -0.07271 -0.01293 -0.11739
Si4 0.02214 0.00504 0.06018
Si5 0.01079 0.10388 0.09768
Si6 -0.05494 -0.02286 -0.14275
Si7 -0.00692 -0.01690 0.05880
Si8 0.04298 0.12640 0.07557
Si9 -0.03707 0.01125 -0.13112
Si10 0.00372 -0.00606 0.06015
Si11 0.03042 0.08587 0.09879
Si12 -0.06534 0.00069 -0.11950
S1 0.05612 -0.01668 -0.01116
S2 0.05149 -0.06637 -0.07532
S3 -0.02357 -0.02754 0.02997
S4 0.03887 0.03662 0.04769
S5 0.05968 0.02020 0.21760
S6 0.00783 -0.05839 -0.27166
S7 -0.03781 -0.05458 0.13217
S8 -0.03815 0.06565 -0.13455
S9 -0.03979 0.00171 0.00953
S10 0.07185 -0.00240 0.01733
S11 0.03198 -0.08587 -0.05862
S12 -0.01829 -0.02285 0.01591
S13 0.04324 0.03670 0.03943
S14 0.01181 -0.00346 0.30061
S15 0.02708 -0.03580 -0.28498
S16 -0.01977 -0.05181 0.11852
S17 -0.03461 0.08478 -0.12045
S18 -0.04585 0.00292 0.00018
S19 0.05953 -0.00694 0.02908
S20 0.05448 -0.06156 -0.06651
S21 -0.01735 -0.01753 0.01954
S22 0.02766 0.05100 0.01472
S23 0.02916 -0.00231 0.23611
S24 0.01221 -0.04891 -0.28670
S25 -0.03679 -0.05301 0.12401
S26 -0.03070 0.07662 -0.12391
S27 -0.04291 0.00317 0.00843
S28 0.07645 0.00306 0.01645
S29 0.02644 -0.08167 -0.07513
S30 0.00153 0.02775 -0.08998
S31 0.03790 0.03957 0.02392
S32 0.03665 0.00030 0.23455
S33 -0.01693 -0.05053 -0.23073
S34 -0.02352 -0.04665 0.12166
S35 -0.02817 0.07675 -0.12064
S36 -0.05901 -0.00426 0.03780
Mn1 0.00742 0.00272 -0.02974
Mn2 -0.03260 -0.00971 -0.01487
Mn3 0.01964 0.02036 -0.02849
Mn4 -0.01564 -0.00338 -0.00522
Mn5 0.01298 0.00922 -0.02929
Mn6 -0.03317 0.00137 -0.00788
Mn7 0.01796 0.00736 -0.02328
Mn8 -0.03471 -0.01134 -0.01786

strain zz -1%
b1 3×3×2 -0.08875122 189.04254144 188.95379022
b2 3×3×2 0.18224653 203.87460600 204.05685253
b3 3×3×2 -0.84746829 192.28330237 191.43583408
stress -0.3398 -0.4448 -1.4220 0.0050 -0.0240 -0.0223
O1 0.04807 0.03902 -0.08341
O2 0.00080 0.02010 -0.02693
O3 0.06583 0.07355 -0.12850
O4 0.00168 0.03316 -0.03779
Si1 0.01006 0.00639 -0.06251
Si2 -0.05974 -0.15952 -0.06333
Si3 0.07936 0.01630 0.13654
Si4 -0.02515 -0.00598 -0.05780
Si5 -0.00970 -0.10875 -0.12487
Si6 0.05835 0.02327 0.16593
Si7 0.00714 0.01756 -0.05970
Si8 -0.04490 -0.13662 -0.10026
Si9 0.03891 -0.01578 0.15387
Si10 -0.00531 0.00372 -0.06081
Si11 -0.03332 -0.09497 -0.11684
Si12 0.06595 -0.00586 0.14303
S1 -0.05685 0.01720 0.01524
S2 -0.05669 0.07209 0.07222
S3 0.02677 0.02679 -0.02882
S4 -0.04039 -0.03759 -0.05195
S5 -0.06711 -0.01839 -0.24070
S6 -0.00612 0.06527 0.29839
S7 0.04275 0.05943 -0.13898
S8 0.04223 -0.06991 0.13730
S9 0.03950 -0.00095 -0.01058
S10 -0.07467 0.00149 -0.01693
S11 -0.03362 0.09239 0.05385
S12 0.01902 0.02271 -0.01695
S13 -0.04657 -0.03746 -0.04469
S14 -0.01505 0.00494 -0.33018
S15 -0.02624 0.03943 0.31632
S16 0.02366 0.05363 -0.12038
S17 0.04014 -0.09194 0.12081
S18 0.04469 -0.00375 -0.00091
S19 -0.05920 0.00859 -0.02746
S20 -0.05890 0.07007 0.06154
S21 0.01878 0.01819 -0.02201
S22 -0.03062 -0.05272 -0.01739
S23 -0.03258 0.00804 -0.26040
S24 -0.01046 0.05468 0.31615
S25 0.04152 0.05580 -0.12820
S26 0.03298 -0.07882 0.12627
S27 0.04062 -0.00365 -0.00815
S28 -0.08110 -0.00528 -0.01342
S29 -0.02737 0.08679 0.07364
S30 -0.00129 -0.02671 0.09505
S31 -0.04020 -0.04172 -0.02703
S32 -0.04143 0.00513 -0.25901
S33 0.01840 0.05416 0.25834
S34 0.02666 0.04947 -0.12198
S35 0.03192 -0.08191 0.12089
S36 0.06239 0.00490 -0.04066
Mn1 -0.00858 -0.00557 0.03252
Mn2 0.03589 0.00917 0.02000
Mn3 -0.02184 -0.02335 0.02919
Mn4 0.01749 0.00299 0.00814
Mn5 -0.01650 -0.01058 0.03202
Mn6 0.03439 -0.00015 0.01222
Mn7 -0.02215 -0.00990 0.02707
Mn8 0.03772 0.01142 0.02300

strain yz +2%
b1 3×3×2 -0.07068636 189.04254144 188.97185508
b2 3×3×2 0.16756751 203.87460600 204.04217351
b3 3×3×2 -0.84954867 192.28330237 191.43375370
stress -0.1463 -0.3120 -0.0445 1.0815 0.0181 -0.2142
O1 0.05779 0.01474 -0.07156
O2 0.00016 0.08575 -0.05705
O3 0.08178 0.10013 -0.15038
O4 0.01170 0.15269 -0.09444
Si1 -0.23435 0.12407 -0.03920
Si2 -0.15716 -0.28338 0.36031
Si3 0.07373 0.37081 -0.05626
Si4 -0.22039 0.15411 -0.00851
Si5 -0.14553 -0.34036 0.26154
Si6 0.13980 0.35388 -0.10093
Si7 -0.23803 0.13032 -0.05474
Si8 -0.15945 -0.31199 0.30918
Si9 0.04921 0.29781 0.01761
Si10 -0.21308 0.16285 -0.02941
Si11 -0.11527 -0.34934 0.21242
Si12 0.10519 0.32028 -0.00171
S1 0.08480 -0.13278 -0.06552
S2 0.05729 -0.19900 -0.13779
S3 0.03068 0.11734 -0.10818
S4 -0.00038 -0.02295 0.08654
S5 0.01048 -0.03417 0.10517
S6 -0.04318 -0.07882 -0.15577
S7 0.02986 0.08791 -0.12168
S8 0.13096 -0.18597 0.16376
S9 -0.01008 0.09628 0.03451
S10 0.10352 -0.08649 -0.03605
S11 0.06488 -0.17669 -0.18958
S12 -0.00514 0.09992 -0.10098
S13 0.00983 -0.02693 0.09911
S14 0.00663 0.06306 0.02305
S15 -0.02487 -0.07065 -0.10390
S16 0.04769 0.09464 -0.11328
S17 0.11236 -0.16274 0.20414
S18 -0.02925 0.11472 0.03567
S19 0.08466 -0.08438 -0.04081
S20 0.05480 -0.20371 -0.13071
S21 0.00919 0.09607 -0.09478
S22 -0.00336 -0.04123 0.10586
S23 -0.00682 0.00509 0.04450
S24 -0.02183 -0.08515 -0.12662
S25 0.03402 0.08846 -0.11684
S26 0.12016 -0.18483 0.18312
S27 -0.01007 0.11248 0.03252
S28 0.11282 -0.08043 -0.02947
S29 0.07367 -0.18941 -0.17036
S30 -0.01444 -0.17305 0.10086
S31 -0.00183 -0.03240 0.10260
S32 0.00770 -0.00674 0.04773
S33 -0.01857 0.03612 -0.18050
S34 0.05162 0.08260 -0.09868
S35 0.11220 -0.16054 0.19207
S36 -0.04768 0.13093 0.04195
Mn1 0.07444 -0.00719 0.00645
Mn2 -0.11781 0.06463 -0.01942
Mn3 0.07499 -0.00921 0.04350
Mn4 -0.09982 0.04175 -0.01493
Mn5 0.08487 -0.00527 0.01020
Mn6 -0.11517 0.08199 -0.00094
Mn7 0.07414 0.00218 0.02355
Mn8 -0.12403 0.04219 -0.02698

strain yz -2%
b1 3×3×2 -0.11006264 189.04254144 188.93247881
b2 3×3×2 0.18635990 203.87460600 204.06096591
b3 3×3×2 -0.83425124 192.28330237 191.44905113
stress 0.1210 0.2483 -0.0134 -1.0740 -0.0063 0.2137
O1 -0.05044 -0.01349 0.06650
O2 0.00115 -0.07705 0.05355
O3 -0.06991 -0.08992 0.13271
O4 -0.00527 -0.13238 0.07902
Si1 0.23313 -0.12646 0.02702
Si2 0.14009 0.26378 -0.34372
Si3 -0.05968 -0.36598 0.04501
Si4 0.21870 -0.15946 -0.00584
Si5 0.13079 0.32508 -0.25378
Si6 -0.12614 -0.35259 0.09020
Si7 0.23847 -0.13026 0.04037
Si8 0.14322 0.29614 -0.29976
Si9 -0.03950 -0.30440 -0.02339
Si10 0.21031 -0.16812 0.01022
Si11 0.10050 0.32879 -0.19534
Si12 -0.09553 -0.33153 -0.00678
S1 -0.09344 0.14436 0.07109
S2 -0.06767 0.21241 0.14687
S3 -0.02798 -0.10712 0.10874
S4 -0.00147 0.02163 -0.08666
S5 -0.00935 0.02573 -0.10806
S6 0.04242 0.08151 0.16714
S7 -0.02467 -0.08479 0.11141
S8 -0.12235 0.17367 -0.14841
S9 0.01136 -0.09755 -0.03964
S10 -0.11358 0.09349 0.03551
S11 -0.07021 0.19542 0.19583
S12 0.00469 -0.09361 0.10129
S13 -0.01328 0.02490 -0.10078
S14 -0.00412 -0.06371 -0.02915
S15 0.02432 0.07041 0.11207
S16 -0.03984 -0.09138 0.10603
S17 -0.10136 0.14239 -0.19304
S18 0.02997 -0.11698 -0.04141
S19 -0.08971 0.09252 0.04375
S20 -0.06466 0.21766 0.13844
S21 -0.00940 -0.08881 0.09333
S22 -0.00182 0.03786 -0.10486
S23 0.00982 -0.00726 -0.04816
S24 0.02172 0.08627 0.13593
S25 -0.02772 -0.08646 0.10892
S26 -0.11306 0.17122 -0.16732
S27 0.00994 -0.11596 -0.03728
S28 -0.12543 0.08610 0.03057
S29 -0.07726 0.20796 0.18059
S30 0.01822 0.16137 -0.09439
S31 -0.00184 0.02896 -0.10243
S32 -0.00560 0.00346 -0.05296
S33 0.01239 -0.02241 0.18276
S34 -0.04484 -0.07886 0.09342
S35 -0.10271 0.14375 -0.18042
S36 0.05434 -0.13214 -0.04692
Mn1 -0.07080 0.00752 0.00128
Mn2 0.11628 -0.06037 0.01697
Mn3 -0.07194 0.00734 -0.03514
Mn4 0.09447 -0.03869 0.01268
Mn5 -0.08310 0.00456 -0.00238
Mn6 0.11322 -0.07596 -0.00210
Mn7 -0.07363 -0.00350 -0.01423
Mn8 0.11982 -0.03905 0.02510

strain xz +2%
b1 3×3×2 -0.08233098 189.04254144 188.96021047
b2 3×3×2 0.18710714 203.87460600 204.06171315
b3 3×3×2 -0.83795473 192.28330237 191.44534764
stress 0.1480 -0.2439 0.0177 0.0112 0.8643 -0.1209
O1 0.04930 0.02425 -0.10173
O2 -0.07110 -0.03904 -0.00222
O3 0.06554 0.04689 -0.13780
O4 -0.07294 -0.03473 -0.00720
Si1 -0.12720 -0.25670 -0.03006
Si2 -0.15954 -0.14856 0.15972
Si3 0.09423 0.09949 -0.17203
Si4 -0.15690 -0.24266 0.03994
Si5 -0.16346 -0.13439 0.06337
Si6 0.12987 0.17014 -0.14334
Si7 -0.11620 -0.25188 -0.03489
Si8 -0.18544 -0.15339 0.12235
Si9 0.15246 0.06533 -0.09840
Si10 -0.18452 -0.22967 0.00000
Si11 -0.15314 -0.09710 0.10552
Si12 0.13354 0.12558 -0.14647
S1 0.13512 0.10446 0.15368
S2 -0.08242 0.07127 0.11543
S3 -0.07297 0.00619 -0.06618
S4 -0.01595 -0.00592 0.03839
S5 0.06257 0.00724 0.12420
S6 -0.00814 -0.00955 0.03207
S7 0.25521 0.03420 -0.06705
S8 -0.13801 0.12063 -0.08546
S9 0.00505 -0.00644 -0.11647
S10 0.12560 0.11701 0.19215
S11 -0.07051 0.07017 0.06857
S12 -0.06212 -0.01870 -0.05551
S13 -0.01540 0.00359 0.03209
S14 0.05202 -0.01218 -0.02518
S15 -0.01247 0.00099 0.08387
S16 0.26715 0.05506 -0.03154
S17 -0.11777 0.09140 -0.08155
S18 0.00147 -0.02654 -0.13287
S19 0.15832 0.09150 0.16777
S20 -0.07652 0.06857 0.12920
S21 -0.05143 -0.01422 -0.05357
S22 -0.09440 -0.00438 0.01131
S23 0.03761 0.00458 0.04512
S24 -0.02290 0.00000 0.05194
S25 0.27419 0.03714 -0.06530
S26 -0.13178 0.10915 -0.06942
S27 0.00119 -0.00795 -0.11354
S28 0.11705 0.12506 0.20848
S29 -0.07596 0.07609 0.05747
S30 0.00399 0.00336 0.05854
S31 -0.01303 -0.00216 0.03785
S32 0.04072 0.00242 0.06848
S33 -0.02998 -0.01927 -0.02234
S34 0.24085 0.05859 -0.04490
S35 -0.15412 0.10514 -0.06449
S36 -0.00092 -0.04571 -0.14692
Mn1 0.04572 0.07413 0.02595
Mn2 -0.01386 -0.11187 -0.06409
Mn3 0.05253 0.07167 0.05371
Mn4 0.03235 -0.08872 -0.03186
Mn5 0.05953 0.07772 0.04501
Mn6 -0.02306 -0.11442 -0.06932
Mn7 0.05725 0.07420 0.05973
Mn8 0.02375 -0.11707 -0.07018

strain xz -2%
b1 3×3×2 -0.09851148 189.04254144 188.94402997
b2 3×3×2 0.16680351 203.87460600 204.04140951
b3 3×3×2 -0.84589701 192.28330237 191.43740536
stress -0.1846 0.2142 -0.0672 -0.0135 -0.8724 0.1089
O1 -0.04684 -0.01837 0.09537
O2 0.06502 0.03535 0.00321
O3 -0.06138 -0.03965 0.12563
O4 0.07180 0.03807 -0.00120
Si1 0.13204 0.25599 0.04714
Si2 0.16397 0.13558 -0.14434
Si3 -0.08958 -0.09458 0.17617
Si4 0.15955 0.24499 -0.02250
Si5 0.17466 0.13013 -0.05562
Si6 -0.12429 -0.16151 0.14065
Si7 0.12164 0.25171 0.05085
Si8 0.19342 0.14109 -0.11171
Si9 -0.15295 -0.06701 0.09919
Si10 0.18770 0.22845 0.01972
Si11 0.16068 0.09017 -0.09498
Si12 -0.13310 -0.12423 0.14968
S1 -0.14924 -0.10867 -0.16515
S2 0.07578 -0.06480 -0.11089
S3 0.07671 -0.00742 0.07184
S4 0.00978 0.00271 -0.04098
S5 -0.06657 -0.00735 -0.13216
S6 0.00874 0.01151 -0.02913
S7 -0.25314 -0.02869 0.04436
S8 0.14133 -0.12321 0.09320
S9 0.00478 0.01140 0.11874
S10 -0.14141 -0.12142 -0.20754
S11 0.06957 -0.06772 -0.06611
S12 0.06463 0.01829 0.05715
S13 0.00824 -0.00733 -0.03634
S14 -0.05414 0.01357 0.02118
S15 0.01349 -0.00028 -0.07973
S16 -0.26699 -0.05091 0.01322
S17 0.11661 -0.09585 0.08816
S18 0.00490 0.02864 0.13653
S19 -0.17077 -0.09504 -0.18045
S20 0.07059 -0.05801 -0.12725
S21 0.05277 0.01476 0.05405
S22 0.08906 -0.00040 -0.01236
S23 -0.03959 -0.00314 -0.04609
S24 0.02446 0.00079 -0.04829
S25 -0.27288 -0.03223 0.04232
S26 0.13049 -0.10803 0.07613
S27 0.00501 0.01164 0.11752
S28 -0.13333 -0.13010 -0.22110
S29 0.07547 -0.07568 -0.05194
S30 -0.00422 -0.00428 -0.06193
S31 0.00477 -0.00372 -0.04158
S32 -0.04252 -0.00030 -0.07304
S33 0.02967 0.02299 0.02564
S34 -0.23753 -0.05399 0.03087
S35 0.15306 -0.10793 0.07137
S36 0.01333 0.04967 0.15041
Mn1 -0.05114 -0.07464 -0.03200
Mn2 0.02185 0.10610 0.07087
Mn3 -0.05840 -0.06961 -0.06275
Mn4 -0.02522 0.08547 0.03447
Mn5 -0.06796 -0.07526 -0.05166
Mn6 0.02871 0.11074 0.07647
Mn7 -0.06589 -0.07214 -0.06620
Mn8 -0.01516 0.11376 0.07288

strain xy +2%
b1 3×3×2 -0.08995456 189.04254144 188.95258689
b2 3×3×2 0.17542447 203.87460600 204.05003047
b3 3×3×2 -0.83322121 192.28330237 191.45008116
stress -0.0266 -0.2050 0.0249 -0.2111 -0.1066 1.0625
O1 -0.02074 0.03369 0.05471
O2 0.03446 0.02681 -0.00126
O3 0.04509 0.10081 0.06796
O4 0.06567 0.04498 -0.00189
Si1 -0.02220 -0.00240 -0.27721
Si2 0.11695 0.31678 -0.14871
Si3 -0.15290 -0.36216 0.04500
Si4 -0.06533 -0.00148 -0.26601
Si5 0.07856 0.39546 -0.12604
Si6 -0.28408 -0.32178 0.12261
Si7 -0.01733 -0.01975 -0.27874
Si8 0.13966 0.34762 -0.14172
Si9 -0.18248 -0.37437 0.02978
Si10 -0.03535 0.00641 -0.24994
Si11 0.03622 0.40916 -0.07665
Si12 -0.29425 -0.31445 0.09483
S1 0.04261 0.19237 0.11922
S2 -0.10624 0.13093 0.05904
S3 0.07687 -0.08511 -0.00143
S4 0.19486 0.02712 0.00826
S5 0.04071 -0.02169 0.02664
S6 -0.16274 0.09996 -0.00716
S7 -0.14347 0.00366 0.02286
S8 0.07550 -0.11387 0.12808
S9 0.05274 -0.25877 -0.00749
S10 0.01265 0.24390 0.14402
S11 -0.05678 0.10388 0.05625
S12 0.00789 0.00400 -0.02491
S13 0.26250 -0.01357 0.00927
S14 0.10482 -0.07716 0.00438
S15 -0.11805 0.06603 -0.00291
S16 -0.12961 -0.01463 0.03516
S17 0.06991 -0.15424 0.09913
S18 0.07606 -0.30049 -0.03804
S19 0.02270 0.20627 0.10909
S20 -0.12524 0.14841 0.05455
S21 0.01963 0.00219 -0.01019
S22 0.19785 0.01850 0.00989
S23 0.05226 -0.08725 0.00255
S24 -0.12490 0.08126 -0.00392
S25 -0.15832 0.00084 0.02105
S26 0.05111 -0.11296 0.11443
S27 0.05025 -0.26367 -0.01325
S28 0.00810 0.24426 0.15006
S29 -0.04320 0.08114 0.06571
S30 -0.07384 -0.01091 0.00174
S31 0.27642 -0.01972 0.01236
S32 0.04696 -0.07775 0.01217
S33 -0.08534 0.08219 -0.02779
S34 -0.11998 -0.00988 0.03271
S35 0.06857 -0.13797 0.10873
S36 0.09087 -0.30804 -0.05666
Mn1 -0.02934 -0.03119 0.09746
Mn2 0.08997 0.03072 -0.12274
Mn3 -0.05948 -0.04333 0.10378
Mn4 0.04845 0.07140 -0.09922
Mn5 -0.03960 -0.02951 0.10389
Mn6 0.08380 0.01465 -0.12296
Mn7 -0.05257 -0.03503 0.10652
Mn8 0.06275 0.06774 -0.12710

strain xy -2%
b1 3×3×2 -0.09050062 189.04254144 188.95204082
b2 3×3×2 0.17854933 203.87460600 204.05315533
b3 3×3×2 -0.85097191 192.28330237 191.43233046
stress -0.0109 0.1491 -0.0576 0.2169 0.1234 -1.0730
O1 0.02013 -0.04373 -0.05528
O2 -0.04373 -0.03584 0.00827
O3 -0.05281 -0.12082 -0.07348
O4 -0.07514 -0.05186 0.00016
Si1 0.02156 -0.00001 0.27889
Si2 -0.12378 -0.31591 0.16818
Si3 0.16136 0.37663 -0.06330
Si4 0.06694 0.00338 0.26649
Si5 -0.08956 -0.39194 0.14173
Si6 0.29320 0.34007 -0.14533
Si7 0.01976 0.01699 0.27811
Si8 -0.14763 -0.34911 0.15750
Si9 0.19533 0.39057 -0.04742
Si10 0.03387 -0.00752 0.24998
Si11 -0.04639 -0.40853 0.09930
Si12 0.29900 0.33533 -0.11309
S1 -0.05286 -0.18912 -0.11796
S2 0.10163 -0.12258 -0.05425
S3 -0.06578 0.08166 0.00727
S4 -0.19418 -0.03270 -0.00619
S5 -0.03846 0.02225 -0.02629
S6 0.15330 -0.09584 0.00524
S7 0.14304 -0.00082 -0.02929
S8 -0.07609 0.10666 -0.11929
S9 -0.04348 0.25111 -0.00086
S10 -0.02615 -0.23828 -0.14269
S11 0.05721 -0.10099 -0.05153
S12 -0.00576 -0.00188 0.02591
S13 -0.25726 0.00719 -0.00895
S14 -0.09970 0.07678 -0.00313
S15 0.11692 -0.06472 0.00420
S16 0.13288 0.01701 -0.03978
S17 -0.06836 0.14457 -0.09506
S18 -0.06313 0.28924 0.02712
S19 -0.03054 -0.19905 -0.10606
S20 0.12064 -0.13544 -0.05125
S21 -0.01602 0.00101 0.01061
S22 -0.19700 -0.02316 -0.00671
S23 -0.05081 0.08572 -0.00153
S24 0.12201 -0.07928 0.00453
S25 0.15916 0.00109 -0.02663
S26 -0.05534 0.10945 -0.10709
S27 -0.04249 0.25518 0.00518
S28 -0.02477 -0.23902 -0.14605
S29 0.04624 -0.08046 -0.05849
S30 0.06953 0.00912 -0.00099
S31 -0.26923 0.01140 -0.01001
S32 -0.04656 0.07547 -0.01144
S33 0.08360 -0.07714 0.02612
S34 0.12167 0.01214 -0.03481
S35 -0.06850 0.12894 -0.10364
S36 -0.07495 0.29519 0.04626
Mn1 0.03453 0.03470 -0.09993
Mn2 -0.08891 -0.03809 0.12329
Mn3 0.06511 0.05143 -0.10795
Mn4 -0.04898 -0.07141 0.09850
Mn5 0.04255 0.03515 -0.10672
Mn6 -0.08461 -0.02002 0.12323
Mn7 0.05401 0.04127 -0.10895
Mn8 -0.06615 -0.07144 0.12531
```

A change of one cycle is a polarisation of one electron's charge times that vector over the volume. For the strain yy the phases change by -0.00554, 0.01545, -0.01388 over 2%. Multiplying by the unstrained vectors, dividing by 1396.96 Å³ and by the strain, and taking 1 e/Å² as 16.022 C/m² gives -0.049, 0.082, -0.099 C/m² along x, y and z. Here and below a 3×6 matrix has the polarisation along x, y and z as rows and the strains xx, yy, zz, yz, xz and xy as columns. With the atoms held, and averaged over the symmetry, the piezoelectric tensor e in C/m² is:

```
 0.058  -0.049  -0.002   0.082   0.064   0.021
-0.016   0.082  -0.054  -0.074   0.074   0.003
 0.025  -0.099   0.077  -0.054   0.028   0.063
```

Real atoms don't stay put. The strain's forces on them, Λ, shift them by Φ⁻¹Λ, where Φ is the force constants, and the Born charges turn those shifts into a polarisation. The shifts, in Å for a strain of 1, are the following for one atom of each site, along x, y and z:

| Site | xx | yy | zz | yz | xz | xy |
| --- | --- | --- | --- | --- | --- | --- |
| O1 | -2.42 1.18 0.64 | -2.04 0.82 -0.02 | -4.09 1.96 -0.73 | 1.30 -0.32 -0.17 | 1.37 0.27 1.89 | -1.85 1.50 0.17 |
| O2 | 2.29 -2.74 -1.16 | 1.99 -3.69 -1.36 | 2.65 -5.12 -4.19 | -1.25 1.91 0.57 | 0.32 1.31 1.88 | 1.19 -1.51 0.03 |
| O3 | -1.29 2.16 2.71 | -0.45 3.01 3.13 | -2.26 4.68 5.45 | 0.87 -0.49 -0.66 | 1.64 -0.22 1.67 | -1.07 2.23 1.30 |
| O4 | 3.30 -1.41 -0.28 | 3.90 -1.32 2.89 | 5.59 -2.54 -0.26 | -1.54 1.35 0.15 | 1.08 0.15 1.27 | 2.20 -1.03 0.15 |
| Si1 | 2.39 1.27 0.18 | 0.69 -0.03 -0.14 | 1.29 0.55 1.41 | -0.70 -0.59 -0.33 | -0.52 0.29 0.41 | 0.30 0.55 0.19 |
| Si2 | -1.14 1.30 1.55 | -0.52 2.12 1.29 | -1.88 2.98 2.95 | 0.09 -0.68 -0.40 | 0.71 -0.52 1.38 | -0.76 1.63 0.23 |
| Si3 | -0.87 0.17 0.48 | -1.13 -0.30 1.19 | -1.55 1.54 1.48 | 1.20 0.36 0.08 | 0.82 0.36 0.81 | -0.67 0.43 0.38 |
| Si4 | 0.10 0.26 -0.07 | -0.69 0.32 -0.50 | -3.15 -0.93 -0.29 | 0.26 -0.41 -0.40 | -0.92 -0.40 -0.41 | -0.36 -0.24 0.04 |
| Si5 | 1.44 -1.66 -0.56 | 0.67 -1.61 -0.90 | 1.68 -2.69 -2.15 | -1.28 0.82 0.03 | 0.17 0.16 0.64 | 0.48 -0.79 -0.34 |
| Si6 | 0.58 -1.75 -0.83 | 0.84 -2.98 -0.04 | 1.19 -2.43 -0.94 | -0.29 1.50 0.15 | 0.13 0.41 -0.76 | 0.63 -1.62 0.39 |
| Si7 | 3.48 2.09 -0.15 | 1.70 2.19 -1.13 | 3.05 3.17 0.23 | -0.77 -1.14 -0.32 | -0.02 -0.03 0.25 | 0.72 1.20 0.03 |
| Si8 | -1.46 0.42 0.14 | -1.22 0.24 -0.98 | -2.42 1.07 -1.15 | 0.37 -0.55 -0.21 | 0.32 -0.44 0.93 | -1.21 1.11 -0.54 |
| Si9 | -0.71 0.98 1.04 | -0.78 1.45 1.37 | -1.96 3.52 2.41 | 1.01 0.01 -0.01 | 1.00 -0.05 0.34 | -0.54 0.96 0.40 |
| Si10 | 0.31 -0.70 0.07 | -0.91 -2.54 -1.04 | -2.02 -3.13 0.49 | 0.35 0.34 -0.66 | -1.30 0.27 -1.28 | -0.61 -0.91 0.01 |
| Si11 | 1.86 -0.83 -0.55 | 2.26 -1.02 0.18 | 3.57 -1.48 -0.73 | -1.53 0.46 -0.17 | 0.74 -0.40 0.51 | 1.14 -0.33 -0.26 |
| Si12 | 1.47 -0.83 -0.79 | 0.43 -0.41 1.15 | 1.65 -0.34 -1.60 | -0.31 0.99 0.32 | 0.50 0.12 -0.58 | 1.26 -1.02 0.25 |
| S1 | 2.58 -0.20 -1.46 | -0.08 -1.44 -0.21 | -0.85 -0.41 -3.76 | 0.18 0.46 -0.13 | 0.32 0.85 -1.45 | 0.37 -0.47 -0.13 |
| S2 | 2.35 1.58 -0.61 | -0.61 -0.41 -1.82 | 1.86 1.21 0.20 | -1.71 -2.01 -0.73 | -1.52 0.53 0.30 | -0.52 0.68 0.35 |
| S3 | -1.67 0.64 0.14 | -0.84 -0.30 1.68 | -2.70 4.08 4.03 | 0.34 0.92 -1.18 | -0.56 -0.15 0.65 | -1.26 0.67 0.21 |
| S4 | -3.01 -1.29 0.20 | -0.95 0.43 0.84 | -1.86 -0.83 2.09 | 1.15 0.59 1.52 | 0.77 0.84 0.04 | -0.47 -0.99 0.20 |
| S5 | -0.15 0.71 0.28 | -1.15 1.43 1.06 | 0.45 3.81 2.72 | 2.19 0.76 -0.07 | 1.10 -0.12 1.20 | -0.15 0.75 0.19 |
| S6 | -0.24 -0.17 1.92 | -0.59 -0.15 1.93 | -3.74 0.69 1.80 | -0.40 -1.02 -0.90 | -0.93 -1.47 1.62 | -1.80 1.07 0.41 |
| S7 | 0.54 1.57 1.62 | -0.46 1.05 0.26 | -1.80 1.80 3.35 | 0.36 -0.20 -0.98 | 1.54 0.58 0.79 | -1.12 0.86 0.33 |
| S8 | -1.05 0.56 0.39 | 0.42 2.53 -0.22 | -4.43 -2.80 -2.42 | -0.02 -1.18 0.48 | -2.03 -0.67 -0.99 | 0.80 -0.23 0.07 |
| S9 | -2.96 1.09 0.52 | -0.22 4.21 0.48 | 0.07 3.96 1.92 | 0.04 -0.63 0.77 | 0.50 -0.49 0.25 | 0.84 1.54 -0.46 |
| S10 | 3.14 1.84 0.50 | 0.15 -1.56 1.78 | 0.29 1.10 3.20 | 0.12 -0.72 -0.59 | 0.38 0.66 0.71 | 0.33 1.89 0.18 |
| S11 | -2.42 -0.94 -0.21 | -3.05 -1.61 -1.01 | -6.48 -3.74 0.56 | 1.12 -0.82 -0.83 | -2.84 -0.81 -0.33 | -2.71 -0.98 0.45 |
| S12 | 1.41 -1.77 -1.79 | 0.38 -3.65 -0.43 | 2.82 -3.56 -2.94 | -1.68 1.75 -0.31 | -0.73 -1.19 -0.57 | 0.13 -1.63 -0.55 |
| S13 | -0.73 -0.04 -1.15 | 1.86 0.99 0.16 | 2.17 0.35 -0.25 | -0.62 0.42 0.89 | 0.14 0.68 -1.47 | 1.62 -0.57 0.41 |
| S14 | -0.32 -1.02 -0.75 | 1.19 -2.28 -0.21 | 2.64 -0.65 0.77 | -0.51 1.52 0.20 | -0.11 -2.29 -0.58 | 0.84 -2.07 0.29 |
| S15 | 3.45 -0.97 -0.64 | 1.08 -0.21 -1.14 | 3.67 0.33 -4.65 | -2.08 -0.63 -0.07 | -0.77 -1.62 1.02 | -0.12 -0.80 -0.42 |
| S16 | 2.48 0.50 0.66 | 0.28 -0.79 -0.65 | 0.72 -0.68 1.31 | -0.80 0.36 -0.63 | 0.95 0.56 0.66 | 0.01 0.37 0.25 |
| S17 | 1.87 1.93 0.21 | 0.80 3.38 -0.76 | 1.18 1.69 -1.38 | -0.32 -1.32 0.72 | -0.03 0.47 -0.16 | 0.49 0.07 -0.26 |
| S18 | -2.90 -3.40 -0.76 | -1.21 -1.02 -0.37 | -0.53 -4.14 -0.95 | 0.19 1.74 0.93 | 0.65 0.64 -1.18 | 0.03 -1.97 -0.65 |
| S19 | 2.05 -1.88 0.25 | -0.62 -5.40 0.31 | -1.71 -5.12 2.12 | 0.49 1.45 -0.87 | 0.52 1.76 -2.99 | -0.18 -1.18 0.24 |
| S20 | 4.81 2.65 -0.40 | 2.17 2.08 -2.00 | 6.25 4.25 0.24 | -1.61 -2.48 -0.67 | -1.49 -0.17 0.24 | -0.13 1.16 0.38 |
| S21 | -2.09 -0.69 -0.52 | -1.54 -2.30 -0.57 | -3.43 -0.25 0.53 | 0.46 0.99 -0.77 | -1.06 -0.79 0.29 | -1.85 0.02 -0.49 |
| S22 | -2.56 0.09 -0.25 | -0.26 2.36 -0.50 | -1.62 2.17 -0.67 | 0.81 -0.02 1.55 | 0.89 0.56 -0.77 | -0.20 -0.22 -0.25 |
| S23 | -2.23 -0.36 0.97 | -3.73 -0.36 1.42 | -6.28 0.03 4.54 | 2.68 1.15 -0.20 | 0.66 -0.52 0.48 | -1.30 0.01 0.34 |
| S24 | -0.05 -0.38 0.36 | -1.10 -0.74 -0.74 | -2.78 1.68 -3.12 | -0.03 -1.42 -0.47 | -1.32 -2.21 1.37 | -2.06 0.97 -0.51 |
| S25 | -0.17 0.18 1.03 | -1.64 -1.65 -0.97 | -3.31 -1.51 1.32 | 0.79 0.37 -0.99 | 1.40 0.89 0.17 | -1.75 0.08 -0.08 |
| S26 | 0.44 0.38 0.65 | 1.40 0.81 -0.16 | 0.00 -2.11 -0.77 | -0.11 -0.44 0.28 | -3.19 -0.51 -1.90 | 0.72 -0.85 0.02 |
| S27 | -2.90 0.17 -0.20 | -0.55 2.42 -1.36 | -0.43 1.82 -0.73 | 0.27 -0.45 0.74 | 0.10 -0.33 -0.44 | 0.41 1.00 -0.93 |
| S28 | 3.62 3.32 0.50 | 1.24 1.95 -0.11 | 1.66 5.93 1.06 | -0.05 -1.28 -0.37 | 0.82 0.18 0.68 | 0.78 3.06 -0.33 |
| S29 | -2.10 -1.28 -0.67 | -4.11 -4.13 -2.34 | -4.87 -4.34 -0.57 | 1.08 -0.39 -0.82 | -2.57 -0.12 -0.86 | -2.45 -1.33 0.26 |
| S30 | 1.51 -0.80 -0.18 | 1.16 -2.30 -0.55 | 2.28 -0.92 -2.46 | -0.86 -0.78 0.61 | -0.04 -1.94 -0.08 | 0.61 -0.94 -0.36 |
| S31 | 0.16 0.87 -0.78 | 1.85 4.18 -0.74 | 3.11 3.53 -2.26 | -0.72 -0.20 1.24 | 0.61 0.75 -1.63 | 2.35 0.17 0.27 |
| S32 | 1.01 -1.60 -0.78 | -3.72 -2.06 1.66 | -1.72 -3.67 0.82 | 0.61 1.90 0.18 | -0.20 -1.06 -0.18 | 1.04 -1.60 0.14 |
| S33 | 2.38 -0.97 -0.56 | 1.84 -3.71 0.63 | 3.85 -1.14 -2.86 | -2.73 -0.70 -0.22 | 0.26 -1.64 0.58 | 0.46 -0.65 -0.21 |
| S34 | 3.29 1.11 0.02 | 2.47 0.60 -0.93 | 3.47 1.24 0.80 | -1.07 -0.09 -0.79 | 1.32 0.59 0.66 | 0.73 1.12 0.37 |
| S35 | 1.14 1.81 0.88 | 1.78 2.94 0.88 | 1.79 1.32 0.56 | -0.39 -0.80 0.75 | -1.13 0.38 -0.06 | 0.49 -0.10 0.12 |
| S36 | -2.02 -2.41 -0.97 | 0.55 -0.07 -0.65 | 1.06 -3.11 -0.10 | -0.12 1.45 0.77 | 0.71 -0.15 -1.33 | 0.45 -1.73 -0.57 |
| Mn1 | -1.54 0.33 0.15 | -1.51 1.49 -0.91 | 0.96 0.24 -1.05 | 1.67 -0.78 -0.16 | 0.80 1.95 0.03 | -0.68 -0.08 0.17 |
| Mn2 | -2.42 0.24 -0.77 | 2.03 0.91 0.47 | 1.01 0.31 -0.84 | -0.86 -0.18 0.39 | -1.43 -0.65 -1.27 | 2.26 0.99 -0.62 |
| Mn3 | -3.72 -1.18 0.26 | -2.41 -0.07 -0.16 | 0.50 -3.43 -1.03 | 2.54 -0.41 0.02 | 0.66 1.51 0.12 | -1.26 -1.26 0.26 |
| Mn4 | -1.45 -0.83 -0.39 | 0.70 0.09 0.06 | -0.09 -1.66 -1.03 | -0.16 0.50 0.87 | 0.13 -0.50 -1.05 | 0.51 0.07 -0.87 |
| Mn5 | -1.09 1.60 0.23 | 0.74 3.81 -0.16 | 4.07 3.34 -0.44 | 0.98 -0.96 0.19 | 1.23 2.61 0.53 | 0.30 0.68 0.34 |
| Mn6 | -2.47 1.26 -0.20 | 0.91 2.38 0.55 | -0.39 1.85 -1.33 | -0.74 -0.64 0.62 | -1.25 -1.20 -1.19 | 2.53 1.32 -0.46 |
| Mn7 | -2.34 -0.44 0.04 | 0.46 0.50 -0.47 | 2.86 -1.26 -0.78 | 1.71 -0.54 0.00 | 0.74 1.66 -0.26 | -0.28 -0.87 0.25 |
| Mn8 | -2.96 -1.73 -0.19 | 0.12 -0.60 0.85 | -1.02 -2.19 0.04 | 0.02 1.20 1.08 | -0.07 0.67 -0.61 | 0.32 -0.20 -0.75 |

They add this to e, in C/m²:

```
-0.221   0.051   0.095  -0.034  -0.023   0.043
-0.018  -0.070   0.034   0.070  -0.057   0.009
 0.012   0.179  -0.233  -0.035   0.017  -0.040
```

So the whole tensor is:

```
-0.164   0.002   0.093   0.048   0.041   0.064
-0.034   0.011  -0.020  -0.004   0.017   0.012
 0.036   0.080  -0.157  -0.090   0.046   0.023
```

Its largest entry has a size of 0.16 ± 0.01 C/m². None of the tests changes it in these digits.

The same shifts lower the elastic constants by ΛᵀΦ⁻¹Λ/V, from a mean of 142.7 GPa for C₁₁, C₂₂ and C₃₃ with the atoms held to 41.5. At zero field, in GPa, they are:

```
30.0  18.9  13.8  -1.9  -1.1  10.7
18.9  46.8  13.6  -6.0  -0.8   1.8
13.8  13.6  47.5   0.3  -0.2   0.5
-1.9  -6.0   0.3  10.4  -1.2   1.7
-1.1  -0.8  -0.2  -1.2   9.0  -2.9
10.7   1.8   0.5   1.7  -2.9  17.4
```

The response to a stress is d = e C⁻¹, in pC/N:

```
-14.80    4.66    4.81    3.20    8.09   13.19
 -2.89    1.29    0.04   -0.37    2.49    2.80
  0.96    1.56   -3.98   -7.23    4.96    2.24
```

Over all directions, the largest longitudinal coefficient, the charge on two faces for a force across them, is 16.1 ± 0.8 pC/N, along (-0.98, 0.13, 0.12). Worked out again, it changes by 0.70 with every frequency raised by 0.13%, as the tests moved the first frozen mode, with its noise added in quadrature; by 0.01 with the field's response from the other k-mesh. In quadrature those give 0.70. The strained cells' mesh, cutoff and step weren't tested, and aren't in these error bars. In Kelvin's form, which doubles the shear constants, the lowest eigenvalue of the elastic constants is 10.1 GPa.

The log of the vibrations tells of the spins and the U.

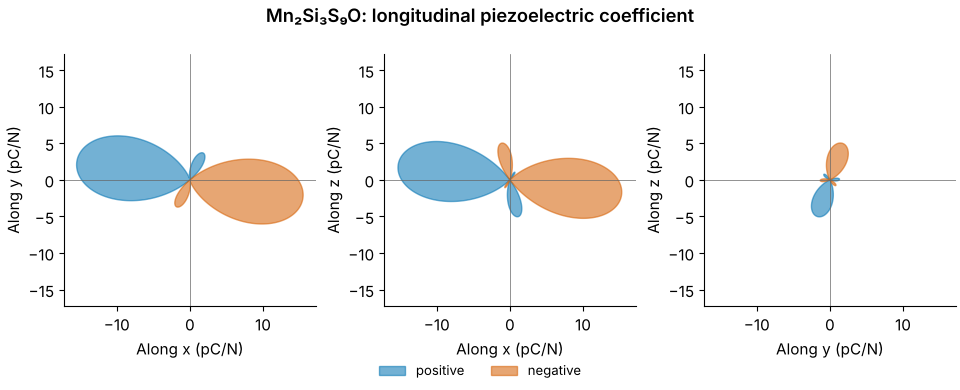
The longitudinal piezoelectric coefficient of polymorph F3 of Mn2Si3S9O in the three Cartesian planes. The distance from the centre is its size along that direction, and the colour its sign. A plane that looks empty has almost none.

### Polarisation

The point group 1 is polar. A polarisation has a meaning only against a non-polar reference, and the nearest centrosymmetric arrangement that was found in this cell needs an atom to move by 1.54 Å, so none is given.

### Second harmonics

The second-harmonic coefficients weren't calculated, since third-order perturbation theory was used only without spin.

The error bars are numerical, and rounded up. They leave out the functional's own error, which is usually the larger, and all effects of temperature.


```
Our DFT code, r²SCAN+rVV10+U with spin, the stress and forces of a strained cell: 60 atoms (P1 at rest), 3×3×2 k-points, 500 eV, 38 s (median of 12 runs) on one NVIDIA GB200 GPU
```

### Limits

All values are at 0 K, for a single domain.

## Infrared spectrum and reflectivity: polymorph F3 of Mn2Si3S9O

The state of this polymorph that was run is F3-1.

### The lines

A vibration absorbs infrared light if it moves charge. Its dipole p is the sum over the atoms of the Born charge times the mass-weighted eigenvector over the root of the mass. The modes are from r²SCAN+rVV10 with a Hubbard U of 3.41 eV on Mn and the Born charges from HSE06, both in our DFT code. A line's strength, averaged over directions, is 974.88 |p|² in km/mol of cells, with p in e/√amu. For the strongest, at 1073 cm⁻¹ (A), that is 974.88 × 4.12697 = 4023.3 km/mol, or 1005.8 for each of the cell's 4 formula units.

The log of the vibrations tells of the spins and the U.

| cm⁻¹ | µm | Symmetry | Strength (km/mol per formula unit) | Share of all (%) | Share along x, y, z (%) | Kinetic energy and motion |
| --- | --- | --- | --- | --- | --- | --- |
| 19.7 | 508.3 | A | 0.285 | 0.0 | 83 6 11 | S 68% |
| 24.2 | 413.5 | A | 0.294 | 0.0 | 82 6 12 | S 67% |
| 33.0 | 303.1 | A | 0.111 | 0.0 | 60 38 2 | S 58%, Mn 23% |
| 34.2 | 292.5 | A | 0.461 | 0.0 | 98 2 0 | S 66% |
| 39.6 | 252.4 | A | 0.284 | 0.0 | 87 1 13 | S 61%, Mn 23% |
| 43.1 | 232.1 | A | 0.698 | 0.0 | 81 8 10 | S 64%, Mn 16% |
| 43.7 | 229.0 | A | 1.04 | 0.0 | 81 7 12 | S 71%, Mn 18% |
| 48.4 | 206.8 | A | 1.55 | 0.0 | 30 44 26 | S 68%, Mn 21% |
| 49.0 | 204.2 | A | 0.889 | 0.0 | 95 1 4 | S 60%, Mn 31% |
| 53.7 | 186.2 | A | 0.351 | 0.0 | 13 11 75 | S 62%, Mn 29% |
| 55.3 | 180.8 | A | 0.735 | 0.0 | 88 0 12 | S 56%, Mn 33% |
| 58.9 | 169.8 | A | 0.232 | 0.0 | 95 3 2 | S 65%, Mn 25% |
| 60.7 | 164.8 | A | 1.50 | 0.0 | 84 7 8 | S 46%, Mn 46% |
| 63.3 | 158.0 | A | 4.51 | 0.1 | 31 23 46 | S 63%, Mn 31% |
| 65.1 | 153.7 | A | 8.13 | 0.1 | 22 14 64 | S 53%, Mn 40% |
| 67.3 | 148.5 | A | 0.820 | 0.0 | 13 35 52 | S 72%, Mn 18% |
| 68.1 | 146.8 | A | 10.0 | 0.1 | 58 13 28 | S 62%, Mn 28% |
| 71.2 | 140.5 | A | 6.28 | 0.1 | 37 13 50 | S 72%, Mn 24% |
| 73.7 | 135.6 | A | 2.69 | 0.0 | 73 13 15 | S 67%, Mn 28% |
| 74.0 | 135.1 | A | 11.6 | 0.2 | 88 1 11 | S 67%, Mn 26% |
| 75.8 | 131.9 | A | 7.25 | 0.1 | 37 22 41 | S 55%, Mn 39% |
| 78.7 | 127.1 | A | 0.405 | 0.0 | 41 30 30 | S 54%, Mn 36% |
| 80.9 | 123.6 | A | 5.92 | 0.1 | 81 7 11 | S 51%, Mn 42% |
| 83.1 | 120.3 | A | 0.752 | 0.0 | 19 37 43 | S 69%, Mn 22% |
| 85.6 | 116.8 | A | 0.324 | 0.0 | 53 35 12 | S 64%, Mn 27% |
| 89.4 | 111.8 | A | 0.541 | 0.0 | 97 2 1 | S 65%, Mn 28% |
| 90.7 | 110.3 | A | 1.37 | 0.0 | 4 55 41 | S 56%, Mn 34% |
| 92.3 | 108.3 | A | 0.895 | 0.0 | 80 20 0 | S 77%, Mn 15% |
| 93.3 | 107.2 | A | 0.601 | 0.0 | 97 2 1 | S 63%, Mn 31% |
| 96.3 | 103.8 | A | 1.64 | 0.0 | 0 94 5 | S 56%, Mn 36% |
| 97.6 | 102.5 | A | 0.547 | 0.0 | 11 74 16 | S 60%, Mn 26% |
| 97.9 | 102.2 | A | 14.1 | 0.2 | 34 49 16 | S 56%, Mn 33% |
| 100.5 | 99.6 | A | 3.57 | 0.1 | 20 47 33 | S 63%, Mn 26% |
| 102.1 | 97.9 | A | 1.33 | 0.0 | 30 37 33 | S 73%, Mn 16% |
| 105.9 | 94.5 | A | 2.18 | 0.0 | 37 38 25 | S 77%, Mn 17% |
| 110.5 | 90.5 | A | 0.217 | 0.0 | 73 7 21 | S 64%, Mn 24% |
| 113.7 | 88.0 | A | 4.55 | 0.1 | 0 2 98 | S 62%, Mn 21% |
| 116.6 | 85.8 | A | 3.41 | 0.1 | 4 2 94 | S 73% |
| 117.5 | 85.1 | A | 8.76 | 0.1 | 0 6 93 | S 58%, Mn 26% |
| 119.5 | 83.7 | A | 9.04 | 0.1 | 1 1 99 | S 64%, Mn 25% |
| 120.8 | 82.8 | A | 0.348 | 0.0 | 15 19 65 | S 60%, Mn 23% |
| 123.2 | 81.2 | A | 0.366 | 0.0 | 84 6 10 | S 67%, Mn 17% |
| 124.7 | 80.2 | A | 1.57 | 0.0 | 4 15 81 | S 63%, Mn 21% |
| 127.4 | 78.5 | A | 0.219 | 0.0 | 48 25 27 | S 55%, Mn 26% |
| 128.8 | 77.7 | A | 0.626 | 0.0 | 0 78 22 | S 62%, Mn 21% |
| 131.3 | 76.2 | A | 2.61 | 0.0 | 1 75 23 | S 60%, Mn 23% |
| 132.0 | 75.8 | A | 2.89 | 0.0 | 6 5 89 | S 72% |
| 133.3 | 75.0 | A | 1.14 | 0.0 | 7 42 52 | S 67%, Mn 25% |
| 136.5 | 73.2 | A | 6.56 | 0.1 | 2 44 54 | S 64%, Mn 21% |
| 140.1 | 71.4 | A | 0.145 | 0.0 | 3 94 4 | S 56%, Mn 30% |
| 141.3 | 70.8 | A | 0.934 | 0.0 | 38 61 1 | S 60%, Si 17% |
| 144.9 | 69.0 | A | 1.72 | 0.0 | 73 4 23 | S 70%, Si 15% |
| 146.7 | 68.2 | A | 5.73 | 0.1 | 1 67 32 | S 62%, Si 18%, Mn 18% |
| 149.3 | 67.0 | A | 11.0 | 0.2 | 7 91 3 | S 65%, Mn 17%, Si 16% |
| 150.9 | 66.3 | A | 5.27 | 0.1 | 3 80 17 | S 69% |
| 151.4 | 66.0 | A | 1.20 | 0.0 | 24 8 68 | S 71% |
| 154.1 | 64.9 | A | 1.04 | 0.0 | 16 17 67 | S 70% |
| 158.6 | 63.0 | A | 0.560 | 0.0 | 8 65 27 | S 60%, Mn 26% |
| 159.9 | 62.5 | A | 2.65 | 0.0 | 0 1 98 | S 56%, Mn 31% |
| 162.6 | 61.5 | A | 0.465 | 0.0 | 34 51 15 | S 55%, Mn 21%, Si 18% |
| 165.8 | 60.3 | A | 0.348 | 0.0 | 15 1 84 | S 50%, Si 23%, Mn 22% |
| 170.0 | 58.8 | A | 0.174 | 0.0 | 22 10 67 | S 62%, Mn 23% |
| 174.5 | 57.3 | A | 0.211 | 0.0 | 87 10 2 | S 68%, Mn 15% |
| 179.2 | 55.8 | A | 40.4 | 0.6 | 2 0 98 | S 54%, Mn 31% |
| 181.4 | 55.1 | A | 0.114 | 0.0 | 75 18 7 | S 63%, Si 19%, Mn 16% |
| 185.0 | 54.1 | A | 2.25 | 0.0 | 66 32 2 | S 58%, Mn 23%, Si 15% |
| 186.2 | 53.7 | A | 33.5 | 0.5 | 3 6 91 | S 74% |
| 187.8 | 53.3 | A | 5.33 | 0.1 | 11 21 68 | S 65%, Mn 17%, Si 15% |
| 192.7 | 51.9 | A | 3.54 | 0.1 | 0 1 99 | S 75% |
| 192.9 | 51.8 | A | 6.26 | 0.1 | 38 20 42 | S 60%, Mn 20%, Si 17% |
| 198.3 | 50.4 | A | 0.376 | 0.0 | 46 51 3 | S 71% |
| 199.4 | 50.1 | A | 1.91 | 0.0 | 3 89 8 | S 65%, Si 18% |
| 204.9 | 48.8 | A | 1.47 | 0.0 | 80 17 4 | S 60%, Si 19%, Mn 17% |
| 206.4 | 48.5 | A | 5.46 | 0.1 | 0 88 12 | S 69% |
| 208.1 | 48.1 | A | 2.82 | 0.0 | 6 79 15 | S 64%, Si 17% |
| 210.7 | 47.5 | A | 13.3 | 0.2 | 10 42 49 | S 62% |
| 212.9 | 47.0 | A | 1.68 | 0.0 | 39 1 59 | S 65%, Mn 16% |
| 216.4 | 46.2 | A | 1.41 | 0.0 | 61 35 4 | S 64%, Mn 20% |
| 217.5 | 46.0 | A | 3.64 | 0.1 | 73 10 17 | S 67%, Mn 18% |
| 220.8 | 45.3 | A | 2.96 | 0.0 | 16 74 11 | S 70% |
| 222.2 | 45.0 | A | 0.979 | 0.0 | 75 2 23 | S 65%, Mn 17% |
| 225.1 | 44.4 | A | 3.49 | 0.1 | 13 65 22 | S 73%, Si 15% |
| 227.7 | 43.9 | A | 2.42 | 0.0 | 68 2 29 | S 63%, Si 16% |
| 231.8 | 43.1 | A | 3.15 | 0.0 | 32 62 7 | S 67% |
| 234.5 | 42.6 | A | 12.1 | 0.2 | 76 1 23 | S 66% |
| 237.3 | 42.1 | A | 10.2 | 0.1 | 9 64 27 | S 58%, Mn 17%, Si 15% |
| 240.4 | 41.6 | A | 5.09 | 0.1 | 56 1 43 | S 56%, Mn 16% |
| 241.3 | 41.4 | A | 7.77 | 0.1 | 88 9 4 | S 69%, Si 15% |
| 243.1 | 41.1 | A | 6.91 | 0.1 | 73 11 17 | S 68%, Si 16% |
| 246.1 | 40.6 | A | 8.80 | 0.1 | 4 96 0 | S 65% |
| 248.3 | 40.3 | A | 20.2 | 0.3 | 89 11 0 | S 60% |
| 249.4 | 40.1 | A | 62.9 | 0.9 | 99 0 0 | S 46%, O 20%, Mn 18% |
| 251.7 | 39.7 | A | 4.26 | 0.1 | 80 10 11 | S 47%, Mn 18%, Si 18% |
| 255.6 | 39.1 | A | 23.4 | 0.3 | 10 4 86 | S 66%, Mn 16% |
| 260.7 | 38.4 | A | 17.5 | 0.3 | 58 12 30 | S 59% |
| 262.3 | 38.1 | A | 5.22 | 0.1 | 68 29 3 | S 67% |
| 265.6 | 37.6 | A | 21.6 | 0.3 | 28 6 66 | S 68%, Mn 17% |
| 266.5 | 37.5 | A | 21.2 | 0.3 | 15 9 76 | S 69%, Si 16% |
| 270.7 | 36.9 | A | 37.9 | 0.6 | 4 6 90 | S 61%, Si 22% |
| 272.3 | 36.7 | A | 0.745 | 0.0 | 4 0 96 | S 65%, Mn 25% |
| 279.2 | 35.8 | A | 2.75 | 0.0 | 32 34 34 | S 54%, Si 17% |
| 286.1 | 35.0 | A | 35.6 | 0.5 | 41 59 0 | S 73% |
| 287.1 | 34.8 | A | 138 | 2.0 | 14 13 74 | S 58%, O 29% |
| 293.0 | 34.1 | A | 122 | 1.8 | 21 47 32 | S 73%, Mn 15% |
| 294.5 | 34.0 | A | 21.4 | 0.3 | 64 35 2 | S 76% |
| 300.5 | 33.3 | A | 25.3 | 0.4 | 9 3 88 | S 63%, O 16% |
| 302.5 | 33.1 | A | 17.4 | 0.3 | 71 0 28 | S 67%, O 16% |
| 306.9 | 32.6 | A | 32.2 | 0.5 | 23 0 77 | S 49%, O 35% |
| 307.8 | 32.5 | A | 65.7 | 1.0 | 44 56 0 | S 73%, Mn 16% |
| 309.5 | 32.3 | A | 42.1 | 0.6 | 11 16 74 | S 63%, O 18% |
| 312.7 | 32.0 | A | 64.0 | 0.9 | 27 54 19 | S 68%, O 16% |
| 316.3 | 31.6 | A | 0.436 | 0.0 | 6 87 7 | S 64%, O 17% |
| 317.2 | 31.5 | A | 6.75 | 0.1 | 47 44 9 | S 68%, O 23% |
| 323.1 | 30.9 | A | 8.65 | 0.1 | 10 18 72 | S 70%, Mn 18% |
| 325.9 | 30.7 | A | 21.5 | 0.3 | 40 46 13 | S 63%, O 17%, Mn 16% |
| 327.5 | 30.5 | A | 0.0533 | 0.0 | 17 47 36 | S 52%, O 31% |
| 330.9 | 30.2 | A | 40.7 | 0.6 | 32 47 21 | S 55%, O 24%, Mn 16% |
| 350.8 | 28.5 | A | 3.27 | 0.0 | 55 9 36 | S 83% |
| 356.2 | 28.1 | A | 24.3 | 0.4 | 23 12 65 | S 82% |
| 359.7 | 27.8 | A | 85.5 | 1.3 | 31 10 60 | S 79% |
| 366.1 | 27.3 | A | 2.19 | 0.0 | 1 3 96 | S 72% |
| 371.5 | 26.9 | A | 3.86 | 0.1 | 2 18 80 | S 87% |
| 376.3 | 26.6 | A | 7.07 | 0.1 | 0 17 83 | S 86% |
| 378.9 | 26.4 | A | 23.1 | 0.3 | 2 1 97 | S 87% |
| 383.2 | 26.1 | A | 11.1 | 0.2 | 4 0 96 | S 83% |
| 390.2 | 25.6 | A | 2.54 | 0.0 | 4 4 93 | S 85% |
| 394.3 | 25.4 | A | 0.706 | 0.0 | 1 10 89 | S 87% |
| 403.2 | 24.8 | A | 29.2 | 0.4 | 21 79 0 | S 79%, Si 16% |
| 406.4 | 24.6 | A | 55.0 | 0.8 | 5 8 87 | S 90% |
| 409.5 | 24.4 | A | 14.3 | 0.2 | 20 35 46 | S 91% |
| 412.2 | 24.3 | A | 84.8 | 1.2 | 21 70 9 | S 79%, Si 18%; stretches Si–S |
| 419.6 | 23.8 | A | 1.53 | 0.0 | 10 2 88 | S 85%; stretches Si–S |
| 425.5 | 23.5 | A | 14.3 | 0.2 | 62 10 29 | S 85% |
| 429.7 | 23.3 | A | 252 | 3.7 | 72 1 27 | S 94%; stretches S–S |
| 432.0 | 23.2 | A | 0.323 | 0.0 | 98 1 0 | S 89%; stretches S–S |
| 437.2 | 22.9 | A | 27.7 | 0.4 | 49 10 42 | S 95%; stretches S–S |
| 443.4 | 22.6 | A | 96.2 | 1.4 | 58 1 41 | S 91%; stretches S–S |
| 469.4 | 21.3 | A | 97.2 | 1.4 | 77 9 14 | S 92%; stretches S–S |
| 471.9 | 21.2 | A | 92.2 | 1.4 | 81 19 0 | S 91%; stretches S–S |
| 473.3 | 21.1 | A | 10.5 | 0.2 | 49 39 13 | S 98%; stretches S–S |
| 474.3 | 21.1 | A | 169 | 2.5 | 86 13 0 | S 63%, Si 36%; stretches Si–S |
| 476.3 | 21.0 | A | 23.9 | 0.4 | 88 8 4 | S 52%, Si 47%; stretches Si–S |
| 478.8 | 20.9 | A | 22.8 | 0.3 | 82 0 18 | S 95%; stretches S–S |
| 481.9 | 20.7 | A | 11.6 | 0.2 | 92 4 4 | S 51%, Si 48%; stretches Si–S |
| 485.9 | 20.6 | A | 43.5 | 0.6 | 94 5 1 | S 52%, Si 47%; stretches Si–S |
| 505.9 | 19.8 | A | 82.5 | 1.2 | 25 2 73 | Si 59%, S 40%; stretches Si–S |
| 509.1 | 19.6 | A | 326 | 4.8 | 2 9 89 | Si 59%, S 40%; stretches Si–S |
| 512.8 | 19.5 | A | 69.5 | 1.0 | 8 9 83 | Si 55%, S 44%; stretches Si–S |
| 513.2 | 19.5 | A | 18.8 | 0.3 | 5 22 73 | Si 55%, S 44%; stretches Si–S |
| 517.9 | 19.3 | A | 65.6 | 1.0 | 19 80 1 | Si 61%, S 38%; stretches Si–S |
| 523.5 | 19.1 | A | 125 | 1.8 | 15 65 20 | Si 60%, S 40%; stretches Si–S |
| 523.8 | 19.1 | A | 33.7 | 0.5 | 16 60 24 | Si 61%, S 38%; stretches Si–S |
| 525.7 | 19.0 | A | 38.1 | 0.6 | 0 34 66 | Si 60%, S 39%; stretches Si–S |
| 537.7 | 18.6 | A | 9.40 | 0.1 | 63 26 11 | Si 64%, S 35%; stretches Si–S |
| 538.0 | 18.6 | A | 278 | 4.1 | 45 51 4 | Si 63%, S 36%; stretches Si–S |
| 541.7 | 18.5 | A | 96.5 | 1.4 | 54 34 12 | Si 63%, S 37%; stretches Si–S |
| 544.3 | 18.4 | A | 63.7 | 0.9 | 5 86 9 | Si 65%, S 35%; stretches Si–S |
| 547.2 | 18.3 | A | 38.7 | 0.6 | 32 41 27 | Si 64%, S 35%; stretches Si–S |
| 547.6 | 18.3 | A | 35.3 | 0.5 | 25 57 18 | Si 64%, S 35%; stretches Si–S |
| 552.1 | 18.1 | A | 12.5 | 0.2 | 63 4 33 | Si 63%, S 36%; stretches Si–S |
| 555.6 | 18.0 | A | 22.7 | 0.3 | 17 2 81 | Si 63%, S 37%; stretches Si–S |
| 558.6 | 17.9 | A | 152 | 2.2 | 4 19 77 | Si 64%, S 35%; stretches Si–S |
| 561.6 | 17.8 | A | 76.6 | 1.1 | 0 30 70 | Si 64%, S 35%; stretches Si–S |
| 565.9 | 17.7 | A | 35.3 | 0.5 | 2 28 70 | Si 65%, S 35%; stretches Si–S |
| 572.3 | 17.5 | A | 3.31 | 0.0 | 1 68 31 | Si 66%, S 33%; stretches Si–S |
| 589.6 | 17.0 | A | 206 | 3.0 | 63 15 21 | Si 68%, S 31%; stretches Si–S |
| 590.0 | 16.9 | A | 6.81 | 0.1 | 55 20 25 | Si 69%, S 30%; stretches Si–S |
| 594.0 | 16.8 | A | 227 | 3.3 | 65 24 11 | Si 69%, S 30%; stretches Si–S |
| 599.9 | 16.7 | A | 1.08 | 0.0 | 78 19 2 | Si 68%, S 32%; stretches Si–S |
| 659.3 | 15.2 | A | 11.8 | 0.2 | 91 5 3 | Si 91%; stretches Si–O symmetrically |
| 662.8 | 15.1 | A | 13.5 | 0.2 | 26 4 69 | Si 91%; stretches Si–O symmetrically |
| 663.3 | 15.1 | A | 27.2 | 0.4 | 81 7 12 | Si 92%; stretches Si–O symmetrically |
| 668.1 | 15.0 | A | 19.4 | 0.3 | 20 6 73 | Si 88%; stretches Si–O symmetrically |
| 1072.9 | 9.3 | A | 1006 | 14.8 | 20 64 16 | O 80%, Si 19%; stretches Si–O out of phase |
| 1094.9 | 9.1 | A | 793 | 11.7 | 19 66 15 | O 81%, Si 19%; stretches Si–O out of phase |
| 1101.8 | 9.1 | A | 464 | 6.8 | 18 63 19 | O 81%, Si 19%; stretches Si–O out of phase |
| 1113.9 | 9.0 | A | 14.8 | 0.2 | 8 88 4 | O 80%, Si 19%; stretches Si–O out of phase |

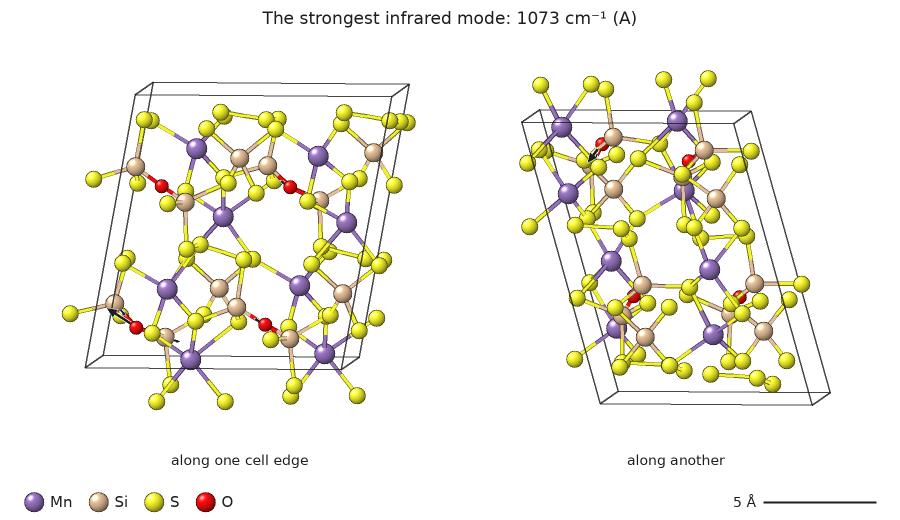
The strongest infrared mode of polymorph F3 of Mn2Si3S9O, at 1073 cm⁻¹ (A). Its kinetic energy and motion: O 80%, Si 19%; stretches Si–O out of phase. The arrows give the atoms' displacements, much enlarged and seen along two edges of the cell. Those under 15% of the largest are left out.

### The spectrum

A line's oscillator tensor is S(αβ) = 4π(e²/4πε₀) p(α) p(β)/V, with e²/4πε₀ = 14.400 eV Å and V = 1396.96 Å³, times 521.47² to put it in cm⁻². With ε∞, from the permittivity's run, in the last row:

| cm⁻¹ | S xx | yy | zz | yz | xz | xy |
| --- | --- | --- | --- | --- | --- | --- |
| 19.7 | 34 | 2 | 5 | -3 | -13 | 9 |
| 24.2 | 35 | 2 | 5 | -4 | -13 | 9 |
| 33.0 | 10 | 6 | 0 | -1 | -2 | 8 |
| 34.2 | 65 | 2 | 0 | 0 | -2 | -10 |
| 39.6 | 36 | 0 | 5 | 1 | -14 | -4 |
| 43.1 | 82 | 8 | 11 | -9 | -29 | 26 |
| 43.7 | 122 | 10 | 18 | -14 | -47 | 36 |
| 48.4 | 68 | 99 | 57 | 75 | 62 | 82 |
| 49.0 | 122 | 1 | 6 | 2 | -26 | -10 |
| 53.7 | 7 | 6 | 38 | 15 | -16 | -6 |
| 55.3 | 93 | 0 | 13 | 0 | 35 | 0 |
| 58.9 | 32 | 1 | 1 | -1 | -5 | 5 |
| 60.7 | 183 | 16 | 18 | 17 | 58 | 54 |
| 63.3 | 202 | 151 | 299 | 213 | -246 | -175 |
| 65.1 | 265 | 161 | 750 | 348 | -445 | -207 |
| 67.3 | 15 | 41 | 62 | 51 | -31 | -25 |
| 68.1 | 848 | 193 | 410 | 281 | -589 | -405 |
| 71.2 | 332 | 120 | 457 | 234 | -389 | -199 |
| 73.7 | 283 | 49 | 57 | 53 | -127 | -117 |
| 74.0 | 1482 | 17 | 180 | 56 | -517 | -160 |
| 75.8 | 383 | 235 | 430 | 318 | -406 | -300 |
| 78.7 | 24 | 17 | 17 | 17 | -20 | -20 |
| 80.9 | 697 | 61 | 98 | 77 | -262 | -206 |
| 83.1 | 21 | 40 | 47 | 44 | -31 | -29 |
| 85.6 | 25 | 16 | 6 | -10 | 12 | -20 |
| 89.4 | 76 | 2 | 1 | -1 | -6 | 12 |
| 90.7 | 8 | 110 | 80 | 94 | 25 | 29 |
| 92.3 | 103 | 26 | 0 | -2 | 3 | -52 |
| 93.3 | 85 | 2 | 1 | -1 | -8 | 11 |
| 96.3 | 1 | 224 | 12 | -52 | 3 | -14 |
| 97.6 | 8 | 58 | 12 | 27 | 10 | 22 |
| 97.9 | 697 | 1005 | 331 | 577 | 480 | 837 |
| 100.5 | 104 | 242 | 170 | 203 | 133 | 158 |
| 102.1 | 57 | 71 | 64 | 67 | 61 | 64 |
| 105.9 | 116 | 121 | 78 | 97 | 95 | 118 |
| 110.5 | 23 | 2 | 7 | 4 | 12 | 7 |
| 113.7 | 1 | 13 | 643 | 93 | -20 | -3 |
| 116.6 | 20 | 10 | 463 | -67 | -97 | 14 |
| 117.5 | 6 | 79 | 1181 | 306 | 83 | 21 |
| 119.5 | 9 | 7 | 1292 | 93 | -105 | -8 |
| 120.8 | 8 | 10 | 33 | -18 | -16 | 9 |
| 123.2 | 44 | 3 | 5 | -4 | -16 | 12 |
| 124.7 | 9 | 35 | 183 | -80 | 41 | -18 |
| 127.4 | 15 | 8 | 8 | -8 | 11 | -11 |
| 128.8 | 0 | 70 | 20 | -38 | 0 | 0 |
| 131.3 | 5 | 284 | 87 | -158 | 21 | -38 |
| 132.0 | 27 | 20 | 370 | 87 | -100 | -24 |
| 133.3 | 11 | 69 | 85 | -76 | 30 | -27 |
| 136.5 | 22 | 415 | 511 | -460 | -106 | 96 |
| 140.1 | 1 | 20 | 1 | -4 | -1 | 3 |
| 141.3 | 52 | 82 | 1 | 11 | 9 | 65 |
| 144.9 | 181 | 10 | 58 | -24 | -103 | 42 |
| 146.7 | 10 | 555 | 263 | 382 | 51 | 75 |
| 149.3 | 104 | 1440 | 44 | 251 | 67 | 387 |
| 150.9 | 23 | 605 | 133 | 283 | -56 | -119 |
| 151.4 | 41 | 15 | 118 | 42 | -69 | -24 |
| 154.1 | 24 | 26 | 101 | -51 | -49 | 25 |
| 158.6 | 6 | 53 | 22 | -34 | -12 | 18 |
| 159.9 | 1 | 5 | 377 | 44 | 23 | 3 |
| 162.6 | 23 | 35 | 10 | 18 | 15 | 28 |
| 165.8 | 8 | 1 | 42 | -5 | 18 | -2 |
| 170.0 | 6 | 3 | 17 | 7 | -10 | -4 |
| 174.5 | 27 | 3 | 1 | 2 | 4 | 9 |
| 179.2 | 111 | 2 | 5727 | 113 | -798 | -16 |
| 181.4 | 12 | 3 | 1 | 2 | 4 | 6 |
| 185.0 | 214 | 104 | 7 | 28 | 40 | 149 |
| 186.2 | 121 | 305 | 4412 | 1159 | 731 | 192 |
| 187.8 | 82 | 164 | 525 | 293 | 208 | 116 |
| 192.7 | 0 | 7 | 504 | 58 | -8 | -1 |
| 192.9 | 347 | 180 | 378 | 261 | 362 | 250 |
| 198.3 | 25 | 28 | 1 | 6 | 6 | 26 |
| 199.4 | 9 | 245 | 21 | 72 | 14 | 47 |
| 204.9 | 170 | 35 | 7 | 16 | 36 | 78 |
| 206.4 | 0 | 694 | 95 | 257 | 0 | 0 |
| 208.1 | 24 | 323 | 61 | 140 | 38 | 87 |
| 210.7 | 186 | 802 | 933 | 865 | 417 | 387 |
| 212.9 | 96 | 3 | 144 | 22 | 117 | 18 |
| 216.4 | 125 | 72 | 8 | -23 | 31 | -95 |
| 217.5 | 385 | 53 | 89 | -68 | 185 | -142 |
| 220.8 | 67 | 315 | 45 | -119 | 55 | -145 |
| 222.2 | 106 | 3 | 32 | -10 | 58 | -19 |
| 225.1 | 66 | 326 | 112 | 191 | 86 | 147 |
| 227.7 | 239 | 8 | 103 | 29 | -157 | -44 |
| 231.8 | 143 | 282 | 30 | 91 | 65 | 201 |
| 234.5 | 1328 | 13 | 411 | -73 | 739 | -130 |
| 237.3 | 132 | 932 | 403 | 613 | -231 | -351 |
| 240.4 | 410 | 10 | 317 | 55 | 360 | 63 |
| 241.3 | 984 | 99 | 40 | -63 | 198 | -312 |
| 243.1 | 727 | 105 | 166 | -132 | 348 | -277 |
| 246.1 | 56 | 1216 | 0 | 24 | -5 | -261 |
| 248.3 | 2592 | 320 | 2 | -24 | -69 | 911 |
| 249.4 | 9024 | 36 | 36 | -36 | 570 | -568 |
| 251.7 | 491 | 59 | 65 | 62 | 179 | 170 |
| 255.6 | 332 | 137 | 2916 | 632 | -984 | -213 |
| 260.7 | 1459 | 298 | 766 | 478 | -1057 | -660 |
| 262.3 | 512 | 217 | 26 | 75 | 115 | 333 |
| 265.6 | 865 | 184 | 2073 | 618 | 1339 | 399 |
| 266.5 | 453 | 271 | 2344 | -797 | -1031 | 350 |
| 270.7 | 197 | 351 | 4931 | -1316 | -986 | 263 |
| 272.3 | 4 | 0 | 103 | 2 | -21 | 0 |
| 279.2 | 128 | 135 | 134 | -135 | -131 | 132 |
| 286.1 | 2122 | 3030 | 0 | 20 | 17 | 2536 |
| 287.1 | 2732 | 2494 | 14651 | 6045 | 6326 | 2610 |
| 293.0 | 3715 | 8357 | 5567 | 6821 | 4547 | 5572 |
| 294.5 | 1975 | 1071 | 51 | 233 | 317 | 1455 |
| 300.5 | 322 | 121 | 3211 | 623 | 1017 | 197 |
| 302.5 | 1794 | 6 | 712 | 66 | -1130 | -105 |
| 306.9 | 1052 | 3 | 3599 | -105 | 1945 | -57 |
| 307.8 | 4142 | 5337 | 18 | -307 | 271 | -4701 |
| 309.5 | 650 | 942 | 4487 | 2056 | -1707 | -782 |
| 312.7 | 2536 | 4973 | 1737 | -2939 | 2099 | -3552 |
| 316.3 | 4 | 55 | 4 | 16 | 4 | 15 |
| 317.2 | 463 | 427 | 86 | -191 | 199 | -445 |
| 323.1 | 129 | 221 | 899 | -446 | 341 | -169 |
| 325.9 | 1255 | 1438 | 411 | -769 | 718 | -1343 |
| 327.5 | 1 | 4 | 3 | -3 | 2 | -2 |
| 330.9 | 1890 | 2753 | 1237 | -1845 | 1529 | -2281 |
| 350.8 | 259 | 44 | 170 | -87 | -210 | 107 |
| 356.2 | 809 | 418 | 2285 | -977 | -1359 | 582 |
| 359.7 | 3793 | 1201 | 7364 | -2975 | -5285 | 2135 |
| 366.1 | 4 | 9 | 304 | -51 | -35 | 6 |
| 371.5 | 10 | 103 | 444 | -214 | -68 | 33 |
| 376.3 | 0 | 172 | 848 | -383 | 19 | -8 |
| 378.9 | 66 | 31 | 3247 | -319 | -462 | 45 |
| 383.2 | 58 | 3 | 1537 | -68 | 299 | -13 |
| 390.2 | 13 | 13 | 341 | 67 | -67 | -13 |
| 394.3 | 1 | 10 | 91 | -30 | 11 | -4 |
| 403.2 | 899 | 3314 | 1 | -64 | -33 | 1726 |
| 406.4 | 383 | 620 | 6951 | -2076 | -1631 | 487 |
| 409.5 | 409 | 712 | 939 | -818 | -620 | 540 |
| 412.2 | 2535 | 8565 | 1160 | -3152 | -1715 | 4660 |
| 419.6 | 22 | 5 | 195 | -31 | 65 | -10 |
| 425.5 | 1273 | 197 | 598 | 343 | 873 | 501 |
| 429.7 | 26232 | 367 | 9839 | -1900 | 16066 | -3102 |
| 432.0 | 46 | 1 | 0 | 0 | 3 | -6 |
| 437.2 | 1945 | 389 | 1669 | -806 | 1801 | -870 |
| 443.4 | 8048 | 101 | 5760 | -763 | 6809 | -902 |
| 469.4 | 10773 | 1266 | 2007 | 1594 | 4650 | 3692 |
| 471.9 | 10732 | 2558 | 40 | -319 | -653 | 5240 |
| 473.3 | 736 | 584 | 192 | -335 | -376 | 655 |
| 474.3 | 21123 | 3255 | 73 | 487 | 1241 | 8292 |
| 476.3 | 3051 | 271 | 133 | 189 | 636 | 909 |
| 478.8 | 2708 | 0 | 586 | 2 | 1260 | 4 |
| 481.9 | 1538 | 66 | 65 | -66 | -316 | 319 |
| 485.9 | 5894 | 301 | 90 | 164 | 727 | 1331 |
| 505.9 | 3008 | 199 | 8712 | 1318 | 5119 | 774 |
| 509.1 | 867 | 4281 | 41912 | 13395 | 6030 | 1927 |
| 512.8 | 816 | 868 | 8367 | 2696 | 2613 | 842 |
| 513.2 | 140 | 604 | 1979 | 1093 | 527 | 291 |
| 517.9 | 1818 | 7543 | 116 | 935 | -459 | -3703 |
| 523.5 | 2686 | 11801 | 3571 | 6492 | -3097 | -5631 |
| 523.8 | 766 | 2930 | 1171 | 1853 | -947 | -1498 |
| 525.7 | 2 | 1858 | 3653 | 2605 | -92 | -65 |
| 537.7 | 861 | 350 | 148 | 227 | -357 | -549 |
| 538.0 | 18059 | 20567 | 1613 | 5760 | -5397 | -19272 |
| 541.7 | 7599 | 4676 | 1673 | 2797 | -3565 | -5961 |
| 544.3 | 451 | 7947 | 804 | -2527 | -602 | 1894 |
| 547.2 | 1788 | 2302 | 1507 | -1863 | -1641 | 2028 |
| 547.6 | 1268 | 2900 | 941 | -1652 | -1092 | 1917 |
| 552.1 | 1131 | 73 | 602 | -210 | -826 | 288 |
| 555.6 | 553 | 74 | 2659 | 443 | -1213 | -202 |
| 558.6 | 829 | 4271 | 16820 | 8475 | -3733 | -1881 |
| 561.6 | 49 | 3278 | 7745 | 5039 | -613 | -399 |
| 565.9 | 117 | 1409 | 3574 | 2244 | 646 | 406 |
| 572.3 | 5 | 325 | 149 | 220 | -26 | -39 |
| 589.6 | 18911 | 4606 | 6303 | -5388 | 10917 | -9333 |
| 590.0 | 541 | 198 | 245 | -220 | 364 | -327 |
| 594.0 | 21419 | 7822 | 3605 | -5310 | 8787 | -12944 |
| 599.9 | 122 | 30 | 4 | -11 | 22 | -61 |
| 659.3 | 1553 | 87 | 58 | -71 | 301 | -368 |
| 662.8 | 510 | 88 | 1355 | 345 | 831 | 212 |
| 663.3 | 3192 | 274 | 460 | -355 | 1212 | -936 |
| 668.1 | 571 | 171 | 2057 | 593 | 1084 | 313 |
| 1072.9 | 28748 | 93714 | 22906 | -46332 | -25661 | 51904 |
| 1094.9 | 22052 | 75409 | 17149 | -35961 | -19446 | 40779 |
| 1101.8 | 11867 | 42182 | 13035 | -23449 | -12437 | 22373 |
| 1113.9 | 164 | 1891 | 87 | -405 | -119 | 557 |
| ε∞ | 4.097 | 3.882 | 4.203 | 0.012 | 0.254 | -0.241 |

Each line is a damped oscillator, which adds S/(ω₀² − ω² − iγω) to ε∞. A harmonic calculation gives no γ, so for drawing and tabulating the curves it is set to 3 cm⁻¹ plus 2% of ω₀, which is a setting and not a result. The peaks' heights rest on that, and their areas don't. With the complex index N = √ε, the reflectivity at normal incidence is |(N − 1)/(N + 1)|² and the absorption coefficient is 4πω Im N, with ω in cm⁻¹. Where a line is strong enough for its longitudinal frequency to lie well above it compared with the damping, the real part of the permittivity along its polarisation is negative over much of the range between the two, so light of that polarisation is strongly reflected there (a reststrahlen band), with a peak reflectivity that depends on the assumed damping. The permittivity has off-diagonal entries, which mix the polarisations, so these curves from its diagonal are approximate.

| cm⁻¹ | ε xx (real, imaginary) | ε yy (real, imaginary) | ε zz (real, imaginary) | Reflectivity along x, y, z (%) | Mean absorption (cm⁻¹) |
| --- | --- | --- | --- | --- | --- |
| 15 | 7.38, 0.10 | 5.73, 0.01 | 7.18, 0.03 | 21.3 16.9 20.8 | 1.71 |
| 30 | 7.43, 0.24 | 5.82, 0.05 | 7.30, 0.05 | 21.5 17.1 21.1 | 8.03 |
| 45 | 7.16, 1.13 | 6.07, 0.25 | 7.72, 0.30 | 21.2 17.9 22.2 | 59.5 |
| 60 | 8.65, 1.68 | 6.47, 0.45 | 9.23, 1.10 | 24.8 19.1 25.7 | 139 |
| 75 | 3.35, 6.29 | 5.44, 1.08 | 5.44, 2.48 | 27.9 16.6 18.7 | 667 |
| 90 | 4.59, 0.87 | 6.10, 0.67 | 6.49, 0.50 | 13.7 18.1 19.1 | 164 |
| 105 | 4.34, 0.57 | 4.35, 0.71 | 6.99, 0.72 | 12.6 12.7 20.5 | 195 |
| 120 | 5.09, 0.18 | 5.22, 0.28 | 4.55, 3.66 | 14.9 15.3 20.0 | 454 |
| 135 | 5.44, 0.16 | 5.54, 0.86 | 5.64, 1.16 | 16.0 16.7 17.2 | 259 |
| 150 | 5.50, 0.31 | 4.44, 2.54 | 6.24, 0.74 | 16.2 16.6 18.5 | 500 |
| 165 | 5.79, 0.12 | 4.63, 0.21 | 7.09, 0.62 | 17.1 13.4 20.7 | 130 |
| 180 | 6.15, 0.29 | 5.28, 0.21 | 6.48, 5.59 | 18.1 15.5 27.1 | 847 |
| 195 | 6.10, 0.38 | 5.33, 0.40 | 3.64, 1.34 | 18.0 15.7 11.4 | 415 |
| 210 | 6.67, 0.47 | 5.07, 1.08 | 5.35, 1.01 | 19.6 15.5 16.2 | 480 |
| 225 | 7.22, 0.70 | 5.25, 0.55 | 5.94, 0.47 | 21.1 15.6 17.6 | 326 |
| 240 | 8.24, 2.37 | 5.42, 0.82 | 6.56, 0.84 | 24.5 16.2 19.5 | 753 |
| 255 | 3.47, 2.80 | 5.39, 0.54 | 7.74, 2.21 | 15.6 16.0 23.4 | 1294 |
| 270 | 4.69, 1.12 | 6.00, 0.72 | 6.29, 3.96 | 14.4 17.9 23.4 | 1311 |
| 285 | 6.60, 2.56 | 7.44, 3.05 | 8.11, 5.93 | 21.4 23.8 29.4 | 2412 |
| 300 | 4.82, 2.31 | 4.04, 2.17 | 3.64, 3.54 | 16.9 14.7 18.5 | 2365 |
| 315 | 3.21, 1.89 | 2.44, 2.61 | 2.04, 2.08 | 11.8 13.7 10.9 | 2534 |
| 330 | 4.02, 1.18 | 3.14, 1.48 | 3.55, 1.02 | 12.3 10.3 10.4 | 1335 |
| 345 | 4.75, 0.45 | 3.62, 0.34 | 4.79, 0.65 | 13.9 9.8 14.1 | 493 |
| 360 | 4.72, 1.38 | 3.99, 0.57 | 4.26, 2.74 | 14.8 11.3 16.8 | 1647 |
| 375 | 5.08, 0.34 | 4.35, 0.27 | 4.56, 1.39 | 14.9 12.4 14.3 | 726 |
| 390 | 5.87, 0.37 | 4.94, 0.35 | 4.38, 0.84 | 17.3 14.5 13.0 | 580 |
| 405 | 6.79, 1.02 | 5.17, 1.70 | 5.26, 2.02 | 20.2 16.6 17.4 | 1690 |
| 420 | 7.93, 2.09 | 3.43, 0.89 | 4.96, 1.23 | 23.7 9.8 15.3 | 1547 |
| 435 | 3.85, 4.12 | 4.16, 0.38 | 3.98, 2.00 | 20.7 11.8 14.1 | 2777 |
| 450 | 4.47, 1.87 | 4.66, 0.28 | 3.77, 0.96 | 15.1 13.5 11.1 | 1398 |
| 465 | 7.60, 3.92 | 5.36, 0.74 | 4.98, 0.71 | 25.4 16.0 14.8 | 1964 |
| 480 | 0.78, 4.94 | 4.53, 0.87 | 5.64, 0.85 | 27.7 13.5 16.9 | 3691 |
| 495 | 2.00, 1.41 | 5.49, 0.64 | 7.62, 1.90 | 7.2 16.3 22.8 | 1972 |
| 510 | 3.29, 1.39 | 6.39, 2.09 | 3.83, 8.76 | 10.5 20.3 34.2 | 5292 |
| 525 | 4.05, 1.71 | 4.67, 3.90 | 1.42, 2.90 | 13.5 20.9 16.2 | 4850 |
| 540 | 2.91, 3.94 | 3.16, 4.94 | 2.99, 1.79 | 19.8 23.5 10.9 | 6009 |
| 555 | 2.14, 1.37 | 1.73, 2.11 | 3.59, 3.34 | 7.3 11.1 17.8 | 4571 |
| 570 | 3.41, 0.86 | 2.01, 1.02 | 1.02, 1.75 | 9.7 5.4 10.1 | 3078 |
| 585 | 4.70, 2.78 | 3.00, 1.05 | 2.29, 1.14 | 17.8 8.6 6.6 | 3136 |
| 600 | 0.58, 2.34 | 2.05, 0.88 | 1.80, 0.71 | 16.5 4.9 3.6 | 3816 |
| 615 | 1.68, 0.54 | 2.58, 0.24 | 2.39, 0.24 | 2.6 5.5 4.7 | 924 |
| 630 | 2.36, 0.26 | 2.92, 0.13 | 2.76, 0.15 | 4.6 6.9 6.2 | 442 |
| 645 | 2.79, 0.23 | 3.14, 0.09 | 3.04, 0.14 | 6.4 7.8 7.4 | 368 |
| 660 | 2.95, 0.56 | 3.28, 0.11 | 3.22, 0.32 | 7.4 8.3 8.2 | 775 |
| 675 | 2.75, 0.24 | 3.35, 0.07 | 3.04, 0.21 | 6.2 8.6 7.4 | 432 |
| 690 | 2.97, 0.10 | 3.45, 0.05 | 3.20, 0.08 | 7.1 9.0 8.0 | 182 |
| 705 | 3.13, 0.06 | 3.53, 0.04 | 3.33, 0.05 | 7.7 9.3 8.5 | 123 |
| 720 | 3.24, 0.05 | 3.60, 0.03 | 3.42, 0.04 | 8.2 9.6 8.9 | 96.9 |
| 735 | 3.33, 0.04 | 3.66, 0.03 | 3.49, 0.03 | 8.5 9.8 9.2 | 82.0 |
| 750 | 3.40, 0.03 | 3.72, 0.03 | 3.56, 0.03 | 8.8 10.0 9.4 | 72.3 |
| 765 | 3.47, 0.03 | 3.77, 0.03 | 3.61, 0.02 | 9.1 10.2 9.6 | 65.8 |
| 780 | 3.52, 0.03 | 3.81, 0.03 | 3.66, 0.02 | 9.3 10.4 9.8 | 61.3 |
| 795 | 3.57, 0.02 | 3.86, 0.03 | 3.70, 0.02 | 9.5 10.6 10.0 | 58.3 |
| 810 | 3.62, 0.02 | 3.90, 0.03 | 3.74, 0.02 | 9.7 10.7 10.1 | 56.7 |
| 825 | 3.66, 0.02 | 3.94, 0.03 | 3.78, 0.02 | 9.8 10.9 10.3 | 56.1 |
| 840 | 3.70, 0.02 | 3.99, 0.03 | 3.81, 0.02 | 10.0 11.1 10.4 | 56.6 |
| 855 | 3.73, 0.02 | 4.03, 0.03 | 3.85, 0.02 | 10.1 11.2 10.5 | 58.3 |
| 870 | 3.77, 0.02 | 4.07, 0.03 | 3.88, 0.02 | 10.2 11.4 10.7 | 61.2 |
| 885 | 3.80, 0.02 | 4.12, 0.04 | 3.91, 0.02 | 10.4 11.6 10.8 | 65.5 |
| 900 | 3.84, 0.02 | 4.18, 0.04 | 3.94, 0.02 | 10.5 11.8 10.9 | 71.7 |
| 915 | 3.87, 0.02 | 4.23, 0.05 | 3.97, 0.02 | 10.6 12.0 11.0 | 80.2 |
| 930 | 3.90, 0.02 | 4.30, 0.05 | 4.00, 0.02 | 10.8 12.2 11.1 | 91.9 |
| 945 | 3.94, 0.03 | 4.38, 0.07 | 4.03, 0.02 | 10.9 12.5 11.2 | 108 |
| 960 | 3.98, 0.03 | 4.47, 0.08 | 4.07, 0.02 | 11.0 12.8 11.4 | 131 |
| 975 | 4.03, 0.04 | 4.58, 0.10 | 4.10, 0.03 | 11.2 13.2 11.5 | 165 |
| 990 | 4.08, 0.05 | 4.73, 0.14 | 4.15, 0.04 | 11.4 13.7 11.7 | 217 |
| 1005 | 4.15, 0.06 | 4.92, 0.19 | 4.21, 0.05 | 11.7 14.4 11.9 | 301 |
| 1020 | 4.24, 0.09 | 5.20, 0.30 | 4.29, 0.08 | 12.0 15.3 12.2 | 451 |
| 1035 | 4.38, 0.16 | 5.62, 0.51 | 4.40, 0.13 | 12.5 16.7 12.6 | 760 |
| 1050 | 4.59, 0.33 | 6.30, 1.08 | 4.58, 0.27 | 13.3 18.9 13.2 | 1561 |
| 1065 | 4.76, 0.95 | 6.84, 3.11 | 4.72, 0.76 | 14.3 22.7 14.0 | 4331 |
| 1080 | 3.96, 1.26 | 4.24, 4.20 | 4.10, 1.03 | 12.3 21.3 12.3 | 6765 |
| 1095 | 3.56, 1.40 | 2.88, 4.81 | 3.79, 1.20 | 11.3 23.2 11.6 | 8432 |
| 1110 | 2.95, 0.74 | 0.66, 2.59 | 3.19, 0.67 | 7.7 17.4 8.5 | 6527 |
| 1125 | 3.16, 0.28 | 1.33, 0.97 | 3.37, 0.25 | 7.9 4.1 8.8 | 2561 |
| 1140 | 3.35, 0.14 | 1.96, 0.47 | 3.54, 0.12 | 8.6 3.4 9.4 | 1134 |
| 1155 | 3.47, 0.08 | 2.35, 0.28 | 3.64, 0.07 | 9.1 4.6 9.8 | 638 |
| 1170 | 3.55, 0.06 | 2.61, 0.18 | 3.71, 0.05 | 9.4 5.6 10.0 | 413 |
| 1185 | 3.61, 0.04 | 2.79, 0.13 | 3.76, 0.03 | 9.6 6.3 10.2 | 292 |
| 1200 | 3.65, 0.03 | 2.93, 0.10 | 3.80, 0.03 | 9.8 6.9 10.4 | 219 |
| 1215 | 3.69, 0.02 | 3.03, 0.08 | 3.83, 0.02 | 9.9 7.3 10.5 | 171 |
| 1230 | 3.72, 0.02 | 3.11, 0.06 | 3.86, 0.02 | 10.0 7.7 10.6 | 138 |
| 1245 | 3.74, 0.02 | 3.18, 0.05 | 3.88, 0.01 | 10.1 7.9 10.7 | 114 |
| 1260 | 3.76, 0.01 | 3.24, 0.04 | 3.90, 0.01 | 10.2 8.2 10.7 | 96.7 |
| 1275 | 3.78, 0.01 | 3.29, 0.04 | 3.91, 0.01 | 10.3 8.4 10.8 | 83.0 |
| 1290 | 3.80, 0.01 | 3.33, 0.03 | 3.93, 0.01 | 10.3 8.5 10.8 | 72.3 |
| 1305 | 3.81, 0.01 | 3.36, 0.03 | 3.94, 0.01 | 10.4 8.7 10.9 | 63.7 |

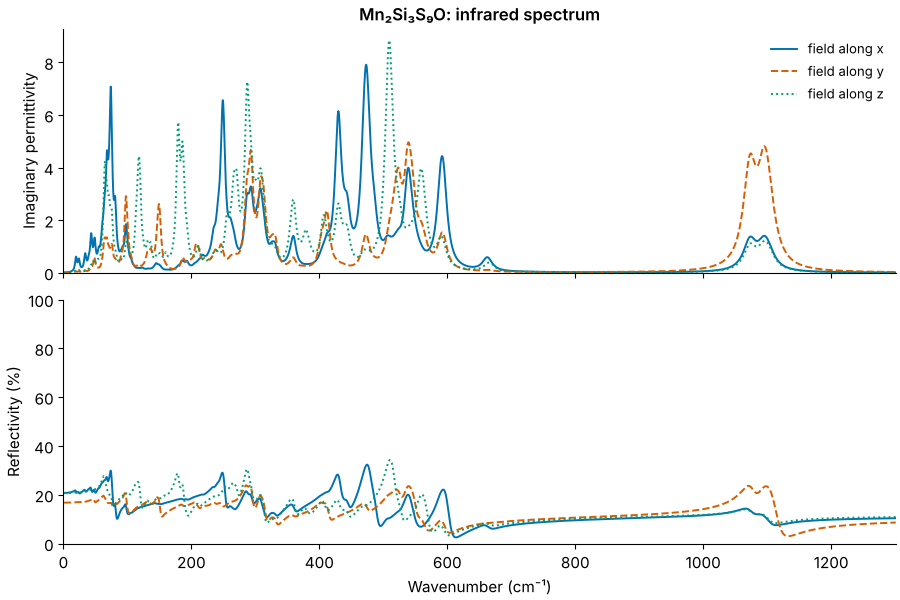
The imaginary permittivity (top) and the reflectivity at normal incidence (bottom) of polymorph F3 of Mn2Si3S9O, for light polarised along each Cartesian axis. Each line has an assumed width of 3 cm⁻¹ plus 2% of its frequency.

Without damping, the widest bands of negative permittivity are 594–604 cm⁻¹ along x; 1102–1113 cm⁻¹ along y; 513–519 cm⁻¹ along z.

### Error bars

The whole strength is 6798 ± 1 km/mol per formula unit. Worked out again, it changes by 0.1 with the field's response from the other k-mesh.

The error bars are numerical, and rounded up. They leave out the functional's own error, which is usually the larger, and all effects of temperature.

### Limits

Widths are assumed. Overtones, combinations, free carriers and the shifts that a powder's grains cause are left out.

## Phonon polaritons: polymorph F3 of Mn2Si3S9O

The state of this polymorph that was run is F3-1.

The modes are from r²SCAN+rVV10 with a Hubbard U of 3.41 eV on Mn, and the response to a field from HSE06, in our DFT code. The log of the vibrations tells of the spins and the U.

Light and a polar vibration of the same frequency mix into a phonon polariton. Its wave vector is k = 2πν√ε(ν), where ε(ν) is ε∞ plus each mode's S/(ν₀² − ν²). The strengths S follow from the Born charges and the modes, and are printed in the log of the infrared spectrum.

With ε∞ of 4.097, 3.882 and 4.203 along x, y and z, and without damping, these give the following. A dash marks a negative permittivity, at which no wave travels. Only the diagonal is used, which is approximate in a crystal of this low symmetry.

| cm⁻¹ | ε xx | ε yy | ε zz | k/2π along x, y, z's fields (cm⁻¹) |
| --- | --- | --- | --- | --- |
| 20.4 | 6.22 | 5.68 | 7.06 | 51 49 54 |
| 40.4 | 7.55 | 6.01 | 7.60 | 111 99 111 |
| 60.4 | 13.96 | 7.16 | 10.39 | 226 162 195 |
| 80.4 | 11.31 | 5.99 | 6.40 | 270 197 203 |
| 100.4 | 13.45 | 26.45 | 22.88 | 368 516 480 |
| 120.4 | 5.16 | 5.27 | -1.83 | 273 276 – |
| 140.4 | 5.80 | 5.56 | 5.50 | 338 331 329 |
| 160.4 | 5.69 | 4.24 | 4.17 | 383 330 328 |
| 180.4 | 6.02 | 5.37 | -5.25 | 443 418 – |
| 200.4 | 6.31 | 4.99 | 4.43 | 503 448 422 |
| 220.4 | 7.20 | 6.94 | 5.86 | 591 581 534 |
| 240.4 | 42.46 | 6.19 | 30.95 | 1566 598 1337 |
| 260.4 | 13.38 | 7.68 | 12.38 | 953 722 916 |
| 280.4 | 6.65 | 7.72 | 8.56 | 723 779 821 |
| 300.4 | 10.34 | 5.54 | 47.83 | 966 707 2077 |
| 320.4 | 3.55 | 2.67 | 3.04 | 604 524 559 |
| 340.4 | 4.34 | 3.19 | 4.30 | 709 608 706 |
| 360.4 | -2.98 | 1.52 | -10.76 | – 445 – |
| 380.4 | 5.32 | 4.46 | 1.89 | 878 804 523 |
| 400.4 | 7.03 | 6.87 | 6.05 | 1062 1049 985 |
| 420.4 | 8.97 | 3.04 | 5.01 | 1259 734 941 |
| 440.4 | 5.48 | 4.22 | 5.06 | 1031 905 990 |
| 460.4 | 7.58 | 5.30 | 4.70 | 1268 1060 998 |
| 480.4 | -2.43 | 4.14 | 5.37 | – 977 1113 |
| 500.4 | 3.00 | 6.28 | 11.46 | 867 1254 1694 |
| 520.4 | 4.16 | 7.10 | 1.13 | 1061 1387 552 |
| 540.4 | 1.85 | 0.69 | 3.92 | 734 449 1070 |
| 560.4 | 1.97 | 2.13 | -0.07 | 787 819 – |
| 580.4 | 5.45 | 2.94 | 2.10 | 1355 995 842 |
| 600.4 | -1.75 | 1.27 | 1.34 | – 678 695 |
| 620.4 | 1.89 | 2.69 | 2.51 | 853 1018 984 |
| 640.4 | 2.67 | 3.07 | 2.96 | 1047 1122 1102 |
| 660.4 | 2.77 | 3.32 | 3.79 | 1099 1203 1286 |
| 680.4 | 2.78 | 3.38 | 3.04 | 1135 1251 1186 |
| 700.4 | 3.08 | 3.51 | 3.29 | 1229 1312 1270 |
| 720.4 | 3.24 | 3.60 | 3.42 | 1297 1368 1332 |
| 740.4 | 3.36 | 3.68 | 3.52 | 1356 1421 1389 |
| 760.4 | 3.45 | 3.75 | 3.60 | 1412 1473 1442 |
| 780.4 | 3.52 | 3.81 | 3.66 | 1465 1524 1493 |
| 800.4 | 3.59 | 3.87 | 3.72 | 1517 1575 1544 |
| 820.4 | 3.65 | 3.93 | 3.77 | 1567 1626 1593 |
| 840.4 | 3.70 | 3.99 | 3.82 | 1616 1678 1642 |
| 860.4 | 3.75 | 4.05 | 3.86 | 1666 1731 1690 |
| 880.4 | 3.79 | 4.11 | 3.90 | 1715 1785 1738 |
| 900.4 | 3.84 | 4.18 | 3.94 | 1764 1841 1787 |
| 920.4 | 3.88 | 4.26 | 3.98 | 1814 1900 1836 |
| 940.4 | 3.93 | 4.36 | 4.02 | 1865 1963 1886 |
| 960.4 | 3.98 | 4.48 | 4.07 | 1917 2033 1937 |
| 980.4 | 4.05 | 4.64 | 4.12 | 1973 2113 1991 |
| 1000.4 | 4.13 | 4.88 | 4.20 | 2034 2210 2049 |
| 1020.4 | 4.26 | 5.27 | 4.30 | 2107 2342 2117 |
| 1040.4 | 4.51 | 6.04 | 4.50 | 2208 2556 2208 |
| 1060.4 | 5.33 | 8.71 | 5.17 | 2448 3130 2412 |
| 1080.4 | 3.00 | 1.21 | 3.35 | 1873 1190 1978 |
| 1100.4 | 5.39 | 9.66 | 6.39 | 2556 3419 2781 |
| 1120.4 | 2.89 | 0.34 | 3.13 | 1905 653 1981 |
| 1140.4 | 3.32 | 1.84 | 3.51 | 2077 1548 2136 |
| 1160.4 | 3.49 | 2.41 | 3.66 | 2167 1802 2219 |
| 1180.4 | 3.59 | 2.72 | 3.74 | 2235 1947 2284 |
| 1200.4 | 3.65 | 2.92 | 3.80 | 2293 2051 2340 |
| 1220.4 | 3.70 | 3.06 | 3.84 | 2346 2134 2391 |
| 1240.4 | 3.73 | 3.16 | 3.87 | 2396 2204 2440 |
| 1260.4 | 3.76 | 3.24 | 3.90 | 2444 2268 2488 |
| 1280.4 | 3.79 | 3.30 | 3.92 | 2491 2326 2534 |
| 1300.4 | 3.81 | 3.35 | 3.94 | 2537 2381 2580 |
| 1320.4 | 3.82 | 3.40 | 3.95 | 2582 2433 2624 |
| 1340.4 | 3.84 | 3.43 | 3.96 | 2626 2483 2669 |
| 1360.4 | 3.85 | 3.46 | 3.98 | 2670 2532 2713 |
| 1380.4 | 3.86 | 3.49 | 3.99 | 2713 2579 2756 |
| 1400.4 | 3.87 | 3.52 | 4.00 | 2756 2626 2800 |

Where some of the whole tensor's principal values are negative and others positive the crystal is hyperbolic, and guides light on cones. These are the ranges over which the number of negative values stays the same, leaving out those narrower than 3 cm⁻¹:

| From (cm⁻¹) | To (cm⁻¹) | Signs |
| --- | --- | --- |
| 250 | 253 | one principal value negative |
| 295 | 299 | one principal value negative |
| 308 | 313 | one principal value negative |
| 360 | 364 | one principal value negative |
| 412 | 417 | one principal value negative |
| 430 | 434 | one principal value negative |
| 443 | 448 | one principal value negative |
| 486 | 492 | one principal value negative |
| 513 | 518 | one principal value negative |
| 526 | 531 | one principal value negative |
| 562 | 565 | one principal value negative |
| 566 | 572 | one principal value negative |
| 573 | 579 | one principal value negative |
| 594 | 609 | one principal value negative |
| 1073 | 1081 | one principal value negative |
| 1095 | 1099 | one principal value negative |
| 1102 | 1114 | one principal value negative |
| 1114 | 1131 | one principal value negative |

A flat face binds a surface polariton near where ε rises through −1, and a small sphere resonates where it rises through −2. Taking each axis as if it were isotropic, and leaving out crossings that lie within 1 cm⁻¹ of a mode with strength along that axis:

| Axis | ε = −1 (cm⁻¹) | ε = −2 (cm⁻¹) |
| --- | --- | --- |
| x | 253, 314, 434, 445, 481, 489, 540, 549, 591, 602, 1075, 1097, 1103 | 433, 445, 481, 488, 540, 591, 1075, 1096, 1103 |
| y | 296, 315, 332, 414, 540, 546, 550, 563, 596, 1079, 1099, 1112, 1115 | 296, 314, 414, 540, 546, 550, 596, 1078, 1098, 1110 |
| z | 189, 290, 311, 314, 362, 408, 432, 445, 528, 560, 564, 569, 591, 595, 1075, 1096, 1103 | 290, 311, 361, 408, 431, 445, 527, 560, 564, 568, 1075, 1096, 1103 |

With a break of under 0.5 cm⁻¹ taken as none, the widest band in which ε is under −1 is 594.0–601.6 cm⁻¹ along x, 1101.8–1111.6 cm⁻¹ along y and 512.8–518.6 cm⁻¹ along z. Such a band can end within 1 cm⁻¹ of a mode, and so at a crossing that the table leaves out.

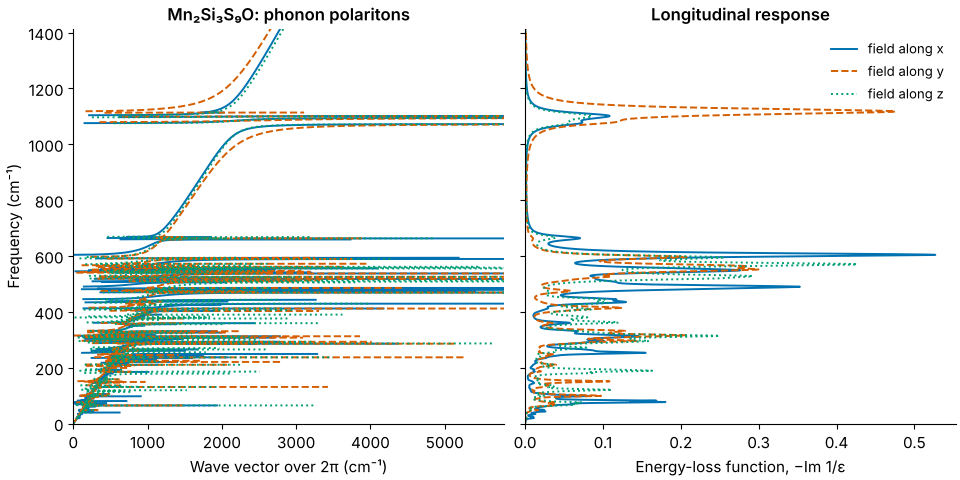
Left: the dispersion of light in polymorph F3 of Mn2Si3S9O, without damping, for a field along each Cartesian axis. No wave travels where a curve is missing. Right: the energy-loss function with the assumed widths, which peaks at the longitudinal frequencies.

The widest ranges over which it is hyperbolic without a break, on a grid with steps of 0.24 cm⁻¹, are 1114–1131, 594–609 and 1102–1114 cm⁻¹.

## Isotope shifts of the vibrations: polymorph F3 of Mn2Si3S9O

The state of this polymorph that was run is F3-1.

The modes are from r²SCAN+rVV10 with a Hubbard U of 3.41 eV on Mn, in our DFT code. The log of the vibrations tells of the spins and the U.

Changing an isotope changes the masses and leaves the force constants alone, so the shifts show which atoms each line belongs to. The dynamical matrix was built again from the force constants that were calculated for the vibrations at Γ, with each of the elements below in turn given another mass, and modes were paired by the overlap of their eigenvectors. A star marks a pair whose squared overlap is under 0.7, where the new mass mixes neighbouring modes and the shift means little. The masses are physical constants.

| Element | Usual mass (amu) | Substituted mass (amu) |
| --- | --- | --- |
| O | 15.999 | 17.999 |
| Si | 28.085 | 29.974 |
| S | 32.060 | 33.968 |

| cm⁻¹ | Symmetry | O's share (%), and shift with ¹⁸O (cm⁻¹) | Si's share (%), and shift with ³⁰Si (cm⁻¹) | S's share (%), and shift with ³⁴S (cm⁻¹) |
| --- | --- | --- | --- | --- |
| 19.7 | A | 8, -0.10 | 15, -0.10 | 68, -0.39 |
| 24.2 | A | 9, -0.13 | 11, -0.09 | 67, -0.47 |
| 33.0 | A | 6, -0.12 | 13, -0.15 | 58, -0.56 |
| 34.2 | A | 7, -0.16 | 12, -0.14 | 66, -0.65 |
| 39.6 | A | 2, -0.05 | 13, -0.18 | 61, -0.71 |
| 43.1 | A | 8, -0.22 | 12, -0.17 | 64, -0.80 |
| 43.7 | A | 3, -0.07 | 8, -0.12 | 71, -0.89 |
| 48.4 | A | 5, -0.15 | 7, -0.11 | 68, -0.95 |
| 49.0 | A | 2, -0.05 | 8, -0.12 | 60, -0.86 |
| 53.7 | A | 3, -0.10 | 7, -0.12 | 62, -0.96 |
| 55.3 | A | 4, -0.13 | 7, -0.13 | 56, -0.91 |
| 58.9 | A | 1, -0.05 | 9, -0.17 | 65, -1.12 |
| 60.7 | A | 3, -0.12 | 5, -0.10 | 46, -0.80 |
| 63.3 | A | 2, -0.07 | 4, -0.08 | 63, -1.17 |
| 65.1 | A | 4, -0.16 | 3, -0.07 | 53, -1.02 |
| 67.3 | A | 5, -0.19 | 5, -0.12 | 72, -1.45 |
| 68.1 | A | 2, -0.09 | 7, -0.16 | 62, -1.16 |
| 71.2 | A | 1, -0.04 | 4, -0.09 | 72, -1.47 |
| 73.7 | A | 1, -0.07 | 3, -0.09 | 67, -1.71* |
| 74.0 | A | 3, -0.12 | 4, -0.10 | 67, -1.14* |
| 75.8 | A | 1, -0.03 | 6, -0.15 | 55, -1.21 |
| 78.7 | A | 3, -0.13 | 7, -0.17 | 54, -1.24 |
| 80.9 | A | 2, -0.10 | 5, -0.14 | 51, -1.20 |
| 83.1 | A | 2, -0.11 | 6, -0.17 | 69, -1.64 |
| 85.6 | A | 1, -0.07 | 8, -0.22 | 64, -1.56 |
| 89.4 | A | 2, -0.11 | 5, -0.15 | 65, -1.69 |
| 90.7 | A | 3, -0.16 | 7, -0.22 | 56, -1.47 |
| 92.3 | A | 3, -0.16 | 4, -0.14 | 77, -2.08 |
| 93.3 | A | 1, -0.08 | 5, -0.15 | 63, -1.70 |
| 96.3 | A | 1, -0.09 | 7, -0.23 | 56, -1.55 |
| 97.6 | A | 2, -0.13 | 12, -0.40 | 60, -1.67 |
| 97.9 | A | 3, -0.15 | 9, -0.29 | 56, -1.59 |
| 100.5 | A | 2, -0.12 | 9, -0.31 | 63, -1.84 |
| 102.1 | A | 2, -0.10 | 9, -0.31 | 73, -2.13 |
| 105.9 | A | 1, -0.07 | 5, -0.19 | 77, -2.31 |
| 110.5 | A | 4, -0.26 | 8, -0.29 | 64, -2.04 |
| 113.7 | A | 5, -0.37 | 12, -0.45 | 62, -2.05 |
| 116.6 | A | 5, -0.40 | 9, -0.34 | 73, -2.45 |
| 117.5 | A | 3, -0.24 | 12, -0.48 | 58, -2.02 |
| 119.5 | A | 3, -0.20 | 9, -0.36 | 64, -2.19 |
| 120.8 | A | 4, -0.31 | 13, -0.53 | 60, -2.11 |
| 123.2 | A | 5, -0.38 | 11, -0.44 | 67, -2.38 |
| 124.7 | A | 4, -0.34 | 13, -0.53 | 63, -2.25 |
| 127.4 | A | 6, -0.50 | 13, -0.55 | 55, -2.07 |
| 128.8 | A | 4, -0.32 | 12, -0.54 | 62, -2.36 |
| 131.3 | A | 4, -0.31 | 13, -0.57 | 60, -2.22 |
| 132.0 | A | 3, -0.24 | 11, -0.47 | 72, -2.70 |
| 133.3 | A | 1, -0.07 | 8, -0.33 | 67, -2.53 |
| 136.5 | A | 4, -0.33 | 11, -0.53 | 64, -2.48 |
| 140.1 | A | 2, -0.25 | 12, -0.58 | 56, -2.26 |
| 141.3 | A | 11, -0.86 | 17, -0.77 | 60, -2.44 |
| 144.9 | A | 3, -0.28 | 15, -0.77 | 70, -2.95 |
| 146.7 | A | 2, -0.22 | 18, -0.88 | 62, -2.63 |
| 149.3 | A | 1, -0.08 | 16, -0.82 | 65, -2.85 |
| 150.9 | A | 2, -0.26 | 14, -0.70 | 69, -2.94 |
| 151.4 | A | 2, -0.20 | 12, -0.59 | 71, -3.08 |
| 154.1 | A | 3, -0.25 | 14, -0.70 | 70, -3.11 |
| 158.6 | A | 3, -0.29 | 11, -0.59 | 60, -2.89 |
| 159.9 | A | 1, -0.07 | 12, -0.66 | 56, -2.59 |
| 162.6 | A | 6, -0.61 | 18, -0.97 | 55, -2.47 |
| 165.8 | A | 5, -0.53 | 23, -1.26 | 50, -2.35 |
| 170.0 | A | 1, -0.09 | 15, -0.83 | 62, -3.04 |
| 174.5 | A | 4, -0.45 | 12, -0.70 | 68, -3.43 |
| 179.2 | A | 2, -0.28 | 12, -0.74 | 54, -2.84 |
| 181.4 | A | 3, -0.32 | 19, -1.15 | 63, -3.29 |
| 185.0 | A | 4, -0.46 | 15, -0.98 | 58, -3.12 |
| 186.2 | A | 3, -0.37 | 12, -0.74 | 74, -3.93 |
| 187.8 | A | 3, -0.31 | 15, -0.99 | 65, -3.51 |
| 192.7 | A | 2, -0.31* | 12, -0.54* | 75, -4.17 |
| 192.9 | A | 3, -0.25* | 17, -1.31* | 60, -3.31 |
| 198.3 | A | 4, -0.58 | 14, -0.90 | 71, -4.06 |
| 199.4 | A | 2, -0.23 | 18, -1.24 | 65, -3.77 |
| 204.9 | A | 4, -0.53 | 19, -1.33 | 60, -3.55 |
| 206.4 | A | 7, -1.03 | 14, -1.00 | 69, -4.16 |
| 208.1 | A | 5, -0.61 | 17, -1.13 | 64, -3.86 |
| 210.7 | A | 11, -1.47 | 14, -1.00 | 62, -3.76 |
| 212.9 | A | 10, -1.42 | 9, -0.67 | 65, -3.97 |
| 216.4 | A | 3, -0.46 | 13, -0.89 | 64, -4.18 |
| 217.5 | A | 6, -0.88 | 9, -0.69 | 67, -4.11 |
| 220.8 | A | 5, -0.79 | 12, -0.89 | 70, -4.48 |
| 222.2 | A | 7, -0.99 | 11, -0.78 | 65, -4.12 |
| 225.1 | A | 5, -0.80 | 15, -1.10 | 73, -4.62 |
| 227.7 | A | 9, -1.24 | 16, -1.25 | 63, -4.14 |
| 231.8 | A | 11, -1.69 | 13, -1.06 | 67, -4.50 |
| 234.5 | A | 9, -1.49 | 11, -0.84 | 66, -4.48 |
| 237.3 | A | 10, -1.67 | 15, -1.19 | 58, -4.08 |
| 240.4 | A | 13, -2.05 | 15, -1.19 | 56, -4.16* |
| 241.3 | A | 5, -0.75 | 15, -1.27 | 69, -4.49* |
| 243.1 | A | 7, -1.66 | 16, -1.31 | 68, -4.80 |
| 246.1 | A | 12, -1.74 | 9, -0.73 | 65, -4.61 |
| 248.3 | A | 12, -2.22* | 14, -1.13 | 60, -4.37 |
| 249.4 | A | 20, -1.77* | 16, -1.29 | 46, -3.06 |
| 251.7 | A | 17, -2.59 | 18, -1.47 | 47, -3.44 |
| 255.6 | A | 7, -1.06 | 11, -0.94 | 66, -4.77 |
| 260.7 | A | 12, -1.89 | 14, -1.21 | 59, -4.42 |
| 262.3 | A | 8, -1.09 | 11, -1.00 | 67, -4.90 |
| 265.6 | A | 5, -0.82 | 10, -0.94 | 68, -5.01 |
| 266.5 | A | 4, -0.63 | 16, -1.29 | 69, -5.20 |
| 270.7 | A | 8, -1.35 | 22, -1.89 | 61, -4.69 |
| 272.3 | A | 1, -0.22 | 9, -0.73 | 65, -4.98 |
| 279.2 | A | 15, -2.96 | 17, -1.56 | 54, -4.35 |
| 286.1 | A | 7, -0.45 | 7, -0.58 | 73, -6.12 |
| 287.1 | A | 29, -4.62* | 6, -0.54 | 58, -4.61 |
| 293.0 | A | 6, -1.51 | 6, -0.54 | 73, -6.16 |
| 294.5 | A | 5, -1.06 | 10, -0.91 | 76, -6.30 |
| 300.5 | A | 16, -3.80* | 6, -0.65 | 63, -5.59 |
| 302.5 | A | 16, -2.75 | 5, -0.50 | 67, -5.71 |
| 306.9 | A | 35, -5.94 | 11, -1.16 | 49, -4.24 |
| 307.8 | A | 9, -0.81* | 2, -0.23 | 73, -6.51 |
| 309.5 | A | 18, -3.65* | 5, -0.57 | 63, -5.73 |
| 312.7 | A | 16, -2.98* | 4, -0.41 | 68, -5.87 |
| 316.3 | A | 17, -4.23* | 4, -0.46 | 64, -6.45* |
| 317.2 | A | 23, -2.03* | 5, -0.45 | 68, -5.35* |
| 323.1 | A | 10, -2.53* | 3, -0.28 | 70, -6.47 |
| 325.9 | A | 17, -1.16* | 4, -0.48 | 63, -5.90 |
| 327.5 | A | 31, -6.19 | 5, -0.50 | 52, -4.74 |
| 330.9 | A | 24, -3.63 | 4, -0.47 | 55, -5.10 |
| 350.8 | A | 4, -0.73 | 4, -0.49 | 83, -8.28 |
| 356.2 | A | 5, -0.85 | 4, -0.53 | 82, -8.32 |
| 359.7 | A | 7, -1.42 | 5, -0.58 | 79, -8.03 |
| 366.1 | A | 12, -2.28 | 5, -0.60 | 72, -7.44 |
| 371.5 | A | 6, -1.00 | 4, -0.56 | 87, -9.23 |
| 376.3 | A | 7, -1.23 | 4, -0.49 | 86, -9.23 |
| 378.9 | A | 6, -1.12 | 4, -0.56 | 87, -9.42 |
| 383.2 | A | 12, -2.38 | 2, -0.31 | 83, -9.04 |
| 390.2 | A | 2, -0.37 | 9, -1.10 | 85, -9.37 |
| 394.3 | A | 1, -0.23 | 7, -0.88 | 87, -9.78 |
| 403.2 | A | 3, -0.77 | 16, -2.09 | 79, -9.12 |
| 406.4 | A | 1, -0.29 | 6, -0.88 | 90, -10.40 |
| 409.5 | A | 1, -0.22 | 4, -0.59 | 91, -10.61 |
| 412.2 | A | 3, -0.82 | 18, -2.24 | 79, -9.17 |
| 419.6 | A | 2, -0.47 | 12, -1.56 | 85, -10.17 |
| 425.5 | A | 2, -0.60 | 12, -1.66 | 85, -10.38 |
| 429.7 | A | 0, -0.11 | 6, -0.84 | 94, -11.48 |
| 432.0 | A | 1, -0.28 | 10, -1.36 | 89, -10.82 |
| 437.2 | A | 0, -0.08 | 4, -0.67 | 95, -11.86 |
| 443.4 | A | 0, -0.10 | 9, -1.41 | 91, -11.56 |
| 469.4 | A | 0, -0.03 | 8, -0.18* | 92, -12.53 |
| 471.9 | A | 0, -0.03 | 9, -0.35* | 91, -12.82 |
| 473.3 | A | 0, -0.02 | 1, -0.13 | 98, -13.35 |
| 474.3 | A | 0, -0.13 | 36, -8.08* | 63, -6.46* |
| 476.3 | A | 1, -0.15 | 47, -7.45 | 52, -6.73 |
| 478.8 | A | 0, -0.05 | 4, -0.55 | 95, -14.41* |
| 481.9 | A | 0, -0.10 | 48, -7.13 | 51, -6.91 |
| 485.9 | A | 0, -0.10 | 47, -6.72 | 52, -6.99 |
| 505.9 | A | 0, -0.14 | 59, -9.46 | 40, -5.67 |
| 509.1 | A | 0, -0.11 | 59, -9.48 | 40, -5.75 |
| 512.8 | A | 1, -0.17 | 55, -9.11 | 44, -6.44 |
| 513.2 | A | 0, -0.08 | 55, -8.78 | 44, -6.21 |
| 517.9 | A | 0, -0.09 | 61, -9.98 | 38, -5.56 |
| 523.5 | A | 1, -0.15 | 60, -9.91 | 40, -5.84 |
| 523.8 | A | 1, -0.21 | 61, -10.15 | 38, -5.58 |
| 525.7 | A | 1, -0.23 | 60, -9.76 | 39, -5.64 |
| 537.7 | A | 0, -0.11 | 64, -10.94 | 35, -5.28 |
| 538.0 | A | 0, -0.04 | 63, -10.77 | 36, -5.41 |
| 541.7 | A | 0, -0.04 | 63, -10.77 | 37, -5.60 |
| 544.3 | A | 0, -0.06 | 65, -11.20 | 35, -5.27 |
| 547.2 | A | 0, -0.05 | 64, -11.11 | 35, -5.43 |
| 547.6 | A | 0, -0.12 | 64, -11.13 | 35, -5.41 |
| 552.1 | A | 0, -0.07 | 63, -11.11 | 36, -5.58 |
| 555.6 | A | 0, -0.06 | 63, -11.07 | 37, -5.67 |
| 558.6 | A | 1, -0.18 | 64, -11.39 | 35, -5.43 |
| 561.6 | A | 0, -0.12 | 64, -11.42 | 35, -5.52 |
| 565.9 | A | 0, -0.07 | 65, -11.58 | 35, -5.54 |
| 572.3 | A | 0, -0.14 | 66, -11.92 | 33, -5.36 |
| 589.6 | A | 1, -0.18 | 68, -12.79 | 31, -5.15 |
| 590.0 | A | 1, -0.20 | 69, -12.96 | 30, -5.02 |
| 594.0 | A | 0, -0.13 | 69, -13.07 | 30, -5.05 |
| 599.9 | A | 0, -0.06 | 68, -12.90 | 32, -5.36 |
| 659.3 | A | 3, -1.21 | 91, -19.20 | 5, -0.96 |
| 662.8 | A | 3, -1.21 | 91, -19.32 | 5, -0.98 |
| 663.3 | A | 2, -0.55 | 92, -19.40 | 7, -1.21 |
| 668.1 | A | 8, -2.93 | 88, -18.64 | 4, -0.80 |
| 1072.9 | A | 80, -48.88 | 19, -6.57 | 0, -0.08 |
| 1094.9 | A | 81, -50.09 | 19, -6.61 | 0, -0.07 |
| 1101.8 | A | 81, -50.46 | 19, -6.60 | 0, -0.08 |
| 1113.9 | A | 80, -50.87 | 19, -6.79 | 0, -0.05 |

For a small change of mass, or a mode that the element dominates, and unless the mode mixes with a near one of its own symmetry, a shift is close to ω[√(1 − s(1 − m/m′)) − 1], where m and m′ are the two masses and s is the element's share of the kinetic energy. That is exact for a diatomic molecule, and for any mode to first order in the change of mass. For the mode at 1114 cm⁻¹ (A) with ¹⁸O that is 1113.9 × [√(1 − 0.805 × 0.1111) − 1] = -50.96 cm⁻¹, against -50.87 from the whole matrix. The shifts are harmonic, and leave out the change of volume and the disorder of a mixture of isotopes.

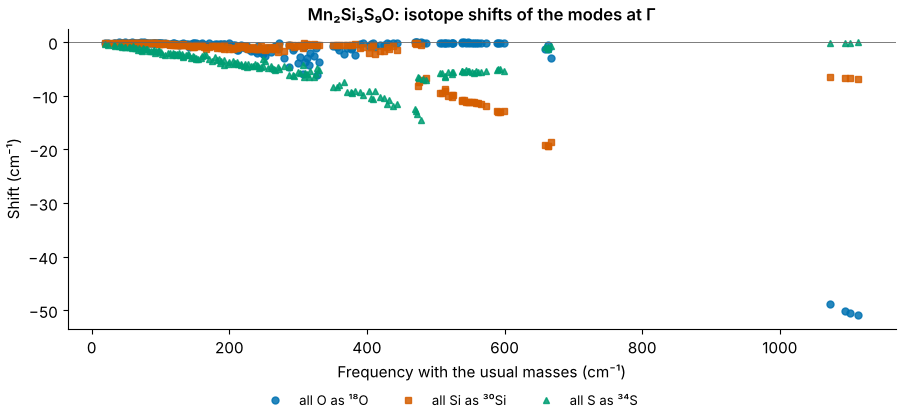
How far each real mode at Γ of polymorph F3 of Mn2Si3S9O moves when all atoms of one element are given another isotope's mass.
